# Simulated properties of Y2V4Cu3O16, polymorph S4 (part 1 of 2)

The nominal charges in Y2V4Cu3O16 are Y +3, V +5, Cu +2 and O -2. A structure search gave the polymorphs and their orderings their names. “The learned potential” is the interatomic potential of that search. PET-MAD and PET-OMat are open learned potentials, and are named wherever they're used. Our DFT code, like VASP, is a plane-wave DFT code. These logs supplement a report on the compound, whose other calculations supply the inputs that aren't derived here.

S4, an ordered state, as relaxed in r²SCAN+rVV10 with no U, in fractional coordinates:
P1; a 5.122, b 6.501, c 9.886, α 99.7, β 99.7, γ 112.5
Y 0.677 0.267 0.478
Y 0.916 0.810 0.358
V 0.379 0.880 0.114
V 0.201 0.200 0.725
V 0.146 0.337 0.240
V 0.465 0.736 0.599
Cu 0.740 0.440 0.030
Cu 0.786 0.020 0.922
Cu 0.013 0.671 0.775
O 0.003 0.366 0.705
O 0.008 0.972 0.795
O 0.269 0.099 0.568
O 0.111 0.609 0.496
O 0.121 0.194 0.077
O 0.566 0.101 0.040
O 0.630 0.557 0.625
O 0.511 0.367 0.848
O 0.327 0.984 0.276
O 0.507 0.469 0.338
O 0.446 0.851 0.766
O 0.055 0.696 0.986
O 0.938 0.163 0.331
O 0.674 0.925 0.516
O 0.589 0.734 0.139
O 0.992 0.527 0.212
Y has 8 O at 2.29–2.44 Å; V has 4 O at 1.66–1.76 Å; Cu has 4 or 5 O at 1.85–2.10 Å.
By those neighbours, the Y polyhedra share edges with one another and form sheets; no two V share an anion; the Cu polyhedra share corners with one another and form sheets. All the bonds between cations and anions together form a three-dimensional network.

A calculation below may use another cell or other axes, or relax the structure again.

## Magnetism of Y2V4Cu3O16, polymorph S4

The report has this polymorph's magnetic study, which fixed its Hubbard U as follows.

Our DFT code, linear response in r²SCAN+U, polymorph S4, in a first state, with U in = Cu 4.0 eV, cell repeated 2×1×1
Crystal: 50 atoms, lattice volume = 579.752 Å³
Cu (atom 20 and its equivalents): n₀ = 9.2234, χ₀ = -0.0855 eV⁻¹, χ = -0.0661 eV⁻¹, U = 3.436 eV
Cu (atom 21 and its equivalents): n₀ = 9.2535, χ₀ = -0.0897 eV⁻¹, χ = -0.0669 eV⁻¹, U = 3.804 eV
Cu (atom 22 and its equivalents): n₀ = 9.1990, χ₀ = -0.0844 eV⁻¹, χ = -0.0666 eV⁻¹, U = 3.163 eV

Our DFT code, linear response in r²SCAN+U, polymorph S4, in the lowest state of that study, with U in = Cu 3.47 eV, cell repeated 2×1×1
Crystal: 50 atoms, lattice volume = 579.752 Å³
Cu (atom 20 and its equivalents): n₀ = 9.2287, χ₀ = -0.0890 eV⁻¹, χ = -0.0677 eV⁻¹, U = 3.536 eV
Cu (atom 21 and its equivalents): n₀ = 9.2568, χ₀ = -0.0924 eV⁻¹, χ = -0.0680 eV⁻¹, U = 3.878 eV
Cu (atom 22 and its equivalents): n₀ = 9.2063, χ₀ = -0.0890 eV⁻¹, χ = -0.0689 eV⁻¹, U = 3.276 eV

U by element, polymorph S4. The U used comes from the state before the last search, as the mean over that element's sites, and the last column is how far it moves when recalculated in that search's lowest state
element  U used (eV)  from             change (eV)
Cu       3.47         linear response  0.09

## The Hubbard U of Y2V4Cu3O16, polymorph S4

Semilocal functionals spread the electrons of a partly filled d or f shell too far, because each electron partly repels itself. DFT+U adds a penalty on fractional occupations of that shell, and its strength U has to come from somewhere. Here it is calculated in two ways, in VASP 6.6.1 with r²SCAN.

The structure is polymorph S4. These are its lattice vectors in Å, and its atoms with their fractional coordinates:

```
   5.1215    0.0053    0.0068
  -2.4890    6.0058   -0.0234
  -1.6832   -2.4583    9.4261
1 O 0.0031 0.3659 0.7054
2 O 0.0083 0.9716 0.7945
3 O 0.2694 0.0987 0.5683
4 O 0.1105 0.6087 0.4965
5 O 0.1209 0.1936 0.0771
6 O 0.5659 0.1006 0.0402
7 O 0.6302 0.5566 0.6250
8 O 0.5106 0.3671 0.8481
9 O 0.3269 0.9840 0.2756
10 O 0.5074 0.4687 0.3380
11 O 0.4462 0.8508 0.7662
12 O 0.0553 0.6959 0.9864
13 O 0.9379 0.1631 0.3312
14 O 0.6737 0.9248 0.5158
15 O 0.5885 0.7344 0.1388
16 O 0.9920 0.5272 0.2118
17 V 0.3794 0.8795 0.1139
18 V 0.2010 0.2004 0.7253
19 V 0.1464 0.3369 0.2403
20 V 0.4650 0.7364 0.5992
21 Cu 0.7398 0.4396 0.0300
22 Cu 0.7865 0.0197 0.9224
23 Cu 0.0135 0.6711 0.7748
24 Y 0.6771 0.2671 0.4779
25 Y 0.9163 0.8099 0.3578
```

### The U that matches a hybrid functional

A hybrid functional removes part of the same self-interaction error as a U does, with no parameter for each element. So one way to fix U is to ask at which value r²SCAN+U leaves the same moment on the open shell as HSE06 does. That moment measures how far the shell's electrons are shared with its neighbours. All these runs have the cell of 25 atoms, a 3×2×2 k-mesh and a cutoff of 500 eV, so that they can be compared directly. The U has Dudarev's form, in which it stands for U − J. Every run starts from the orbitals at U = 4 eV, directly or through its neighbours in U, and is restarted if it doesn't settle, sometimes from free atoms. The inputs shown are excerpts, and the cycles shown are the last start's last. HSE06 has PRECFOCK = Fast. In the tables of moments, ion 21 is Cu, ion 22 is Cu, ion 23 is Cu.

#### r²SCAN+U at U = 0 eV

```
DAV:  13    -0.295040845661E+03    0.41116E-04   -0.39483E-05  2840   0.135E-01    0.457E-02
DAV:  14    -0.295040856719E+03   -0.11058E-04   -0.22534E-04  5416   0.116E-01
   1 F= -.29504086E+03 E0= -.29504086E+03  d E =-.797208E-24  mag=     3.0000

 magnetization (x)
# of ion       s       p       d       f       tot
   21        0.003  -0.004   0.668  -0.000   0.666
   22       -0.005  -0.006   0.644  -0.000   0.632
   23        0.000  -0.004   0.706   0.000   0.703
```

| Spin | Highest filled level (eV) | Lowest empty level (eV) |
| --- | --- | --- |
| 1 | 3.8818 | 6.1729 |
| 2 | 3.5476 | 4.7347 |

The gap is 4.7347 − (3.8818) = 0.8529 eV.

#### r²SCAN+U at U = 2 eV

```
DAV:  12    -0.293128482729E+03   -0.17773E-03   -0.94047E-05  4456   0.187E-01    0.629E-02
DAV:  13    -0.293128476901E+03    0.58277E-05   -0.27505E-05  3080   0.943E-02
   1 F= -.29312848E+03 E0= -.29312848E+03  d E =-.502503E-20  mag=     3.0000

 magnetization (x)
# of ion       s       p       d       f       tot
   21        0.003  -0.003   0.721  -0.000   0.721
   22       -0.004  -0.005   0.693  -0.000   0.684
   23        0.001  -0.002   0.759   0.000   0.758
```

| Spin | Highest filled level (eV) | Lowest empty level (eV) |
| --- | --- | --- |
| 1 | 3.6404 | 6.1690 |
| 2 | 3.1716 | 5.1887 |

The gap is 5.1887 − (3.6404) = 1.5483 eV.

#### r²SCAN+U at U = 4 eV

```
ENCUT = 500
LASPH = True
LMAXMIX = 6
EDIFF = 2.4999999999999998e-05
ISMEAR = 0
SIGMA = 0.03
ISPIN = 2
LDAU = True
LDAUTYPE = 2
LDAUL = -1 -1 2 -1
LDAUU = 0 0 4 0
LDAUJ = 0 0 0 0
METAGGA = R2SCAN
ISTART = 0
ICHARG = 2
```

```
DAV:  22    -0.291419152472E+03   -0.43811E-04   -0.28152E-05  3552   0.861E-02    0.311E-02
DAV:  23    -0.291419147954E+03    0.45179E-05   -0.99009E-06  3432   0.107E-01
   1 F= -.29141915E+03 E0= -.29141915E+03  d E =-.222243E-54  mag=     3.0000

 magnetization (x)
# of ion       s       p       d       f       tot
   21        0.004  -0.002   0.771  -0.000   0.774
   22       -0.003  -0.004   0.743  -0.000   0.736
   23        0.002  -0.001   0.809   0.000   0.811
```

| Spin | Highest filled level (eV) | Lowest empty level (eV) |
| --- | --- | --- |
| 1 | 3.4681 | 6.1740 |
| 2 | 3.0165 | 5.6749 |

The gap is 5.6749 − (3.4681) = 2.2068 eV.

#### r²SCAN+U at U = 6 eV

```
DAV:  14    -0.289899036980E+03   -0.33091E-04   -0.17953E-04  5232   0.110E-01    0.381E-02
DAV:  15    -0.289899044110E+03   -0.71298E-05   -0.26080E-05  2992   0.887E-02
   1 F= -.28989904E+03 E0= -.28989904E+03  d E =-.386382E-52  mag=     3.0000

 magnetization (x)
# of ion       s       p       d       f       tot
   21        0.005  -0.000   0.816  -0.000   0.821
   22       -0.002  -0.002   0.789  -0.000   0.785
   23        0.003   0.001   0.851   0.000   0.855
```

| Spin | Highest filled level (eV) | Lowest empty level (eV) |
| --- | --- | --- |
| 1 | 3.3631 | 6.1843 |
| 2 | 2.9804 | 5.9686 |

The gap is 5.9686 − (3.3631) = 2.6055 eV.

#### r²SCAN+U at U = 8 eV

```
DAV:  13    -0.288550527283E+03   -0.14516E-03   -0.19302E-04  5456   0.242E-01    0.298E-02
DAV:  14    -0.288550542752E+03   -0.15469E-04   -0.38059E-05  3360   0.111E-01
   1 F= -.28855054E+03 E0= -.28855054E+03  d E =-.153930E-42  mag=     3.0000

 magnetization (x)
# of ion       s       p       d       f       tot
   21        0.005   0.001   0.854   0.000   0.861
   22       -0.000  -0.001   0.831  -0.000   0.830
   23        0.004   0.002   0.884   0.000   0.890
```

| Spin | Highest filled level (eV) | Lowest empty level (eV) |
| --- | --- | --- |
| 1 | 3.2961 | 6.1934 |
| 2 | 2.9768 | 6.1209 |

The gap is 6.1209 − (3.2961) = 2.8248 eV.

#### r²SCAN+U at U = 10 eV

```
DAV:  14    -0.287352739020E+03   -0.41016E-04   -0.54998E-05  3856   0.884E-02    0.304E-02
DAV:  15    -0.287352743988E+03   -0.49677E-05   -0.12776E-05  2880   0.764E-02
   1 F= -.28735274E+03 E0= -.28735274E+03  d E =-.104545E-40  mag=     3.0000

 magnetization (x)
# of ion       s       p       d       f       tot
   21        0.006   0.002   0.884   0.000   0.892
   22        0.001   0.001   0.866  -0.000   0.867
   23        0.004   0.003   0.908   0.000   0.916
```

| Spin | Highest filled level (eV) | Lowest empty level (eV) |
| --- | --- | --- |
| 1 | 3.2523 | 6.2021 |
| 2 | 2.9816 | 6.2065 |

The gap is 6.2021 − (3.2523) = 2.9498 eV.

#### HSE06

```
ENCUT = 500
LASPH = True
LMAXMIX = 6
EDIFF = 9.999999999999999e-05
ISMEAR = 0
SIGMA = 0.03
ISPIN = 2
GGA = PE
LHFCALC = True
HFSCREEN = 0.20787
PRECFOCK = Fast
ISTART = 1
ICHARG = 0
```

```
DAV:   8    -0.247327839550E+03    0.13754E-03   -0.26828E-04  4016   0.317E-01    0.397E-01
DAV:   9    -0.247327767798E+03    0.71753E-04   -0.52940E-04  4496   0.248E-01
   1 F= -.24732777E+03 E0= -.24732777E+03  d E =-.188725E-19  mag=     3.0000

 magnetization (x)
# of ion       s       p       d       f       tot
   21        0.003  -0.004   0.760   0.000   0.760
   22       -0.004  -0.006   0.736   0.000   0.726
   23        0.001  -0.003   0.794   0.000   0.792
```

| Spin | Highest filled level (eV) | Lowest empty level (eV) |
| --- | --- | --- |
| 1 | 2.9321 | 6.6752 |
| 2 | 2.3932 | 5.9260 |

The gap is 5.9260 − (2.9321) = 2.9939 eV.

#### Matching

HSE06's gap is 2.9939 eV, and the scan's gaps run from 0.8529 to 2.9498 eV. No two neighbouring runs with a gap and HSE06's spin state lie on either side of it, so the gap fixes no U.

The gap reaches half of HSE06's at U = 0 + 2 × (1.4970 − 0.8529) / (1.5483 − 0.8529) = 1.85 eV. No shell that gets a U is given a lower one, so that the crystal stays clearly an insulator, as it is in HSE06.

Cu's mean moment is 0.7633 μB in HSE06, and 0.7243 and 0.7743 at U = 2 and 4 eV. So U = 2 + 2 × (0.7633 − 0.7243) / (0.7743 − 0.7243) = 3.56 eV. Atom by atom the same working gives 3.56, 3.72, 3.40, and those that match have a standard deviation of 0.13 eV. The moment changes by 0.0250 μB per eV there, so its last printed digit is worth 0.04 eV. In quadrature these give ± 0.14 eV, which is numerical only.

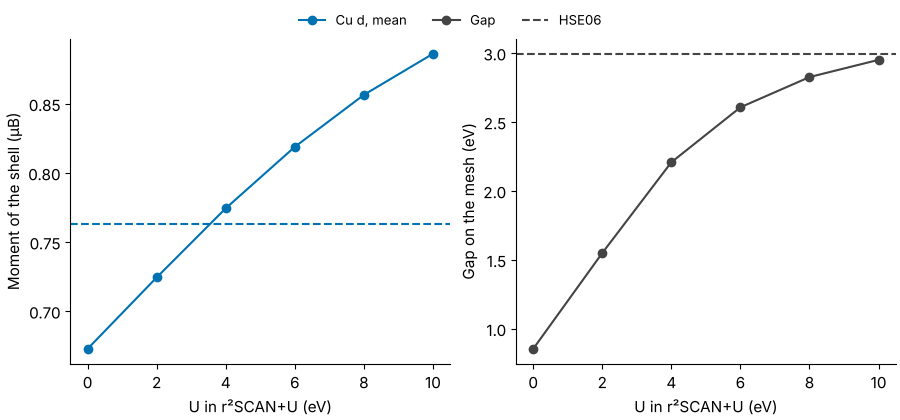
The open shell's moment (left) and the gap (right) in r²SCAN+U against U. The dashed lines are HSE06's values on the same cell and k-mesh.

### Linear response

The exact energy is straight between whole numbers of electrons, and a semilocal functional's is curved. DFT+U assumes that the same should hold for one shell. Linear response measures that curvature. The levels of one atom's shell are lowered by a small amount α, and the shell's electrons N are counted. With the density held the answer is χ₀ = dN/dα, which comes from the orbitals mixing anew, and in a metal also from their refilling. Once the density is self-consistent it is χ, which the electrons' repulsion has made smaller. Then U = 1/χ − 1/χ₀. In VASP the shift is LDAUTYPE = 3, whose LDAUU and LDAUJ lower the two spins' levels. It can't be joined with a U, so the state that answers is plain r²SCAN's. A meta-GGA's potential depends on the kinetic-energy density too, so that is held along with the density. The occupation matrices are held with them, which is why the bare count is read from the table of charges. Only the shifted atom's own answer is inverted, and not the matrix over all sites.

#### Cu (atom 23), in a cell of 25 atoms

The cell is the primitive one, which puts the shifted atom's nearest image 5.12 Å away, and the k-mesh is 4×3×2. The shifted atom is made a species of its own, so these outputs number the ions anew, with it as ion 1. Of the other Cu, ion 24 lies 3.38 Å from it, ion 25 lies 3.18 Å from it.

The main lines of the ground state's input and its cycles, both from its last start if it needed several, the shell's occupation matrix for each spin, and the charges and moments:

```
ENCUT = 500
LASPH = True
LMAXMIX = 6
EDIFF = 5e-07
ISMEAR = 0
SIGMA = 0.03
ISPIN = 2
METAGGA = R2SCAN
LDAU = True
LDAUTYPE = 3
LDAUL = 2 -1 -1 -1 2
LDAUU = 0 0 0 0 0
LDAUJ = 0 0 0 0 0
ISTART = 0
ICHARG = 2
```

```
       N       E                     dE             d eps       ncg     rms          rms(c)
DAV:   1     0.654414096990E+04    0.65441E+04   -0.10079E+05  8776   0.240E+03
DAV:   2     0.127750462876E+04   -0.52666E+04   -0.50207E+04  9596   0.120E+03
DAV:   3    -0.478137381795E+02   -0.13253E+04   -0.12305E+04 13616   0.738E+02
DAV:   4    -0.378965602453E+03   -0.33115E+03   -0.30350E+03 14958   0.457E+02
DAV:   5    -0.436364522255E+03   -0.57399E+02   -0.56317E+02 14728   0.211E+02
DAV:   6    -0.444676729577E+03   -0.83122E+01   -0.82108E+01 15360   0.555E+01    0.733E+01
DAV:   7    -0.302947517865E+03    0.14173E+03   -0.10756E+02 13664   0.151E+02    0.498E+01
DAV:   8    -0.302537918849E+03    0.40960E+00   -0.13545E+02 14656   0.110E+02    0.471E+01
DAV:   9    -0.296224755861E+03    0.63132E+01   -0.24466E+01 14312   0.691E+01    0.383E+01
DAV:  10    -0.295574902900E+03    0.64985E+00   -0.34789E+00 14072   0.259E+01    0.274E+01
DAV:  11    -0.295992563712E+03   -0.41766E+00   -0.23185E+00 14110   0.157E+01    0.896E+00
DAV:  12    -0.295113462906E+03    0.87910E+00   -0.24861E+00 14208   0.300E+01    0.298E+00
DAV:  13    -0.295157420298E+03   -0.43957E-01   -0.55192E-01 12634   0.648E+00    0.327E+00
DAV:  14    -0.295133971164E+03    0.23449E-01   -0.12544E-01 14296   0.326E+00    0.266E+00
DAV:  15    -0.295050566429E+03    0.83405E-01   -0.85821E-02 14708   0.484E+00    0.955E-01
DAV:  16    -0.295047296824E+03    0.32696E-02   -0.28699E-02 14872   0.158E+00    0.469E-01
DAV:  17    -0.295047040009E+03    0.25682E-03   -0.61422E-03 14712   0.100E+00    0.240E-01
DAV:  18    -0.295046908981E+03    0.13103E-03   -0.20508E-03 14568   0.457E-01    0.172E-01
DAV:  19    -0.295046906284E+03    0.26964E-05   -0.54924E-04 14158   0.375E-01    0.136E-01
DAV:  20    -0.295046960040E+03   -0.53756E-04   -0.14453E-04 14792   0.105E-01    0.113E-01
DAV:  21    -0.295046924291E+03    0.35750E-04   -0.55639E-05 14462   0.999E-02    0.733E-02
DAV:  22    -0.295046908971E+03    0.15320E-04   -0.31073E-05 13824   0.754E-02    0.440E-02
DAV:  23    -0.295046895343E+03    0.13627E-04   -0.68053E-06 11142   0.384E-02    0.266E-02
DAV:  24    -0.295046886758E+03    0.85850E-05   -0.11799E-06  6608   0.204E-02    0.224E-02
DAV:  25    -0.295046881241E+03    0.55176E-05   -0.84114E-07  6078   0.266E-02    0.138E-02
DAV:  26    -0.295046877484E+03    0.37563E-05   -0.31685E-06  8624   0.152E-02    0.660E-03
DAV:  27    -0.295046874597E+03    0.28873E-05   -0.11072E-06  6622   0.128E-02    0.467E-03
DAV:  28    -0.295046872917E+03    0.16799E-05   -0.45342E-07  6048   0.132E-02    0.326E-03
DAV:  29    -0.295046872067E+03    0.85039E-06   -0.37262E-07  6022   0.113E-02    0.998E-04
DAV:  30    -0.295046871397E+03    0.66975E-06   -0.30528E-07  5848   0.101E-02    0.105E-03
DAV:  31    -0.295046871010E+03    0.38726E-06   -0.25797E-07  5648   0.797E-03
   1 F= -.29504687E+03 E0= -.29504687E+03  d E =-.336404E-71  mag=     3.0000
```

```
spin component  1
  0.9608 -0.0021  0.0044  0.0038  0.0071
 -0.0021  0.9521 -0.0013 -0.0029 -0.0022
  0.0044 -0.0013  0.9553  0.0031  0.0048
  0.0038 -0.0029  0.0031  0.9507  0.0041
  0.0071 -0.0022  0.0048  0.0041  0.9569
spin component  2
  0.6887  0.0920 -0.1758 -0.1122 -0.2199
  0.0920  0.9131  0.0632  0.0345  0.0743
 -0.1758  0.0632  0.8195 -0.0793 -0.1482
 -0.1122  0.0345 -0.0793  0.8889 -0.0957
 -0.2199  0.0743 -0.1482 -0.0957  0.7595
```

```
 total charge
# of ion       s       p       d       f       tot
    1        2.192   6.372   8.821   0.010  17.395
   24        2.212   6.391   8.828   0.013  17.445
   25        2.236   6.424   8.831   0.014  17.505

 magnetization (x)
# of ion       s       p       d       f       tot
    1        0.000  -0.003   0.706   0.000   0.703
   24        0.003  -0.004   0.668  -0.000   0.666
   25       -0.005  -0.006   0.644  -0.000   0.632
```

The two traces add to 4.7758 + 4.0697 = 8.8455 d electrons. The table of charges is a slightly different projection, and has 8.821. A run with the density held has this input, and a self-consistent one ICHARG = 1 in place of 11:

```
ENCUT = 500
LASPH = True
LMAXMIX = 6
EDIFF = 5e-07
ISMEAR = 0
SIGMA = 0.03
ISPIN = 2
METAGGA = R2SCAN
LDAU = True
LDAUTYPE = 3
LDAUL = 2 -1 -1 -1 2
LDAUU = 0.2 0.0 0.0 0.0 0.0
LDAUJ = 0.2 0.0 0.0 0.0 0.0
ISTART = 1
ICHARG = 11
```

With the density held, and LDAUU = 0 and LDAUJ = 0, which should give back the ground state:

```
DAV:   5    -0.295046870435E+03   -0.11452E-07   -0.11405E-07  4920   0.508E-03
DAV:   6    -0.295046870445E+03   -0.96916E-08   -0.97125E-08  4776   0.383E-03
   1 F= -.29504687E+03 E0= -.29504687E+03  d E =-.618839E-65  mag=     3.0000

 total charge
# of ion       s       p       d       f       tot
    1        2.192   6.372   8.821   0.010  17.395
   24        2.212   6.391   8.828   0.013  17.445
   25        2.236   6.424   8.831   0.014  17.505

 magnetization (x)
# of ion       s       p       d       f       tot
    1        0.000  -0.003   0.706   0.000   0.703
   24        0.003  -0.004   0.668  -0.000   0.666
   25       -0.005  -0.006   0.644  -0.000   0.632
```

With the density held, and LDAUU = 0.2 and LDAUJ = 0.2:

```
DAV:   5    -0.296819150957E+03   -0.13332E-06   -0.13343E-06  5288   0.167E-02
DAV:   6    -0.296819151034E+03   -0.76267E-07   -0.76143E-07  4840   0.899E-03
   1 F= -.29681915E+03 E0= -.29681915E+03  d E =-.685458E-68  mag=     3.0000

 total charge
# of ion       s       p       d       f       tot
    1        2.191   6.372   8.852   0.010  17.426
   24        2.212   6.391   8.827   0.013  17.443
   25        2.236   6.424   8.829   0.014  17.503

 magnetization (x)
# of ion       s       p       d       f       tot
    1        0.000  -0.003   0.686   0.000   0.683
   24        0.003  -0.004   0.669  -0.000   0.667
   25       -0.005  -0.006   0.646  -0.000   0.634
```

With the density held, and LDAUU = -0.2 and LDAUJ = -0.2:

```
DAV:   5    -0.293280984947E+03   -0.15907E-06   -0.15908E-06  5344   0.166E-02
DAV:   6    -0.293280985028E+03   -0.80254E-07   -0.79903E-07  4808   0.905E-03
   1 F= -.29328099E+03 E0= -.29328099E+03  d E =-.249685E-61  mag=     3.0000

 total charge
# of ion       s       p       d       f       tot
    1        2.192   6.372   8.789   0.010  17.363
   24        2.212   6.391   8.830   0.013  17.446
   25        2.236   6.424   8.833   0.015  17.507

 magnetization (x)
# of ion       s       p       d       f       tot
    1        0.000  -0.003   0.725   0.000   0.722
   24        0.003  -0.004   0.666  -0.000   0.664
   25       -0.005  -0.006   0.642  -0.000   0.630
```

Self-consistent, with LDAUU = 0.2 and LDAUJ = 0.2:

```
DAV:  11    -0.296817134816E+03   -0.64685E-06   -0.18095E-07  4792   0.795E-03    0.492E-04
DAV:  12    -0.296817134956E+03   -0.14004E-06   -0.10923E-07  4752   0.470E-03
   1 F= -.29681713E+03 E0= -.29681713E+03  d E =-.840719E-62  mag=     3.0000

spin component  1
  0.9611 -0.0021  0.0044  0.0038  0.0071
 -0.0021  0.9524 -0.0013 -0.0029 -0.0022
  0.0044 -0.0013  0.9556  0.0030  0.0048
  0.0038 -0.0029  0.0030  0.9510  0.0041
  0.0071 -0.0022  0.0048  0.0041  0.9571
spin component  2
  0.6926  0.0906 -0.1737 -0.1110 -0.2170
  0.0906  0.9141  0.0622  0.0342  0.0733
 -0.1737  0.0622  0.8219 -0.0785 -0.1464
 -0.1110  0.0342 -0.0785  0.8900 -0.0946
 -0.2170  0.0733 -0.1464 -0.0946  0.7623
```

The traces are 4.7772 + 4.0809 = 8.8581.

Self-consistent, with LDAUU = -0.2 and LDAUJ = -0.2:

```
DAV:  10    -0.293279157805E+03    0.81216E-06   -0.33887E-07  4888   0.803E-03    0.573E-04
DAV:  11    -0.293279157705E+03    0.10005E-06   -0.21913E-07  4792   0.902E-03
   1 F= -.29327916E+03 E0= -.29327916E+03  d E =-.791304E-58  mag=     3.0000

spin component  1
  0.9605 -0.0021  0.0045  0.0038  0.0071
 -0.0021  0.9518 -0.0013 -0.0030 -0.0023
  0.0045 -0.0013  0.9548  0.0031  0.0049
  0.0038 -0.0030  0.0031  0.9503  0.0041
  0.0071 -0.0023  0.0049  0.0041  0.9566
spin component  2
  0.6849  0.0933 -0.1778 -0.1133 -0.2227
  0.0933  0.9121  0.0641  0.0348  0.0753
 -0.1778  0.0641  0.8172 -0.0802 -0.1499
 -0.1133  0.0348 -0.0802  0.8877 -0.0967
 -0.2227  0.0753 -0.1499 -0.0967  0.7567
```

The traces are 4.7740 + 4.0586 = 8.8326.

With the density held, and LDAUU = 0.1 and LDAUJ = 0.1:

```
DAV:   5    -0.295932210939E+03   -0.12372E-06   -0.12370E-06  4960   0.159E-02
DAV:   6    -0.295932211019E+03   -0.80181E-07   -0.80145E-07  4824   0.899E-03
   1 F= -.29593221E+03 E0= -.29593221E+03  d E =-.176390E-66  mag=     3.0000

 total charge
# of ion       s       p       d       f       tot
    1        2.191   6.372   8.836   0.010  17.411
   24        2.212   6.391   8.828   0.013  17.444
   25        2.236   6.424   8.830   0.014  17.504

 magnetization (x)
# of ion       s       p       d       f       tot
    1        0.000  -0.003   0.696   0.000   0.693
   24        0.003  -0.004   0.668  -0.000   0.666
   25       -0.005  -0.006   0.645  -0.000   0.633
```

With the density held, and LDAUU = -0.1 and LDAUJ = -0.1:

```
DAV:   5    -0.294163127289E+03   -0.12555E-06   -0.12563E-06  4944   0.156E-02
DAV:   6    -0.294163127372E+03   -0.82786E-07   -0.82494E-07  4808   0.925E-03
   1 F= -.29416313E+03 E0= -.29416313E+03  d E =-.319826E-63  mag=     3.0000

 total charge
# of ion       s       p       d       f       tot
    1        2.192   6.372   8.805   0.010  17.379
   24        2.212   6.391   8.829   0.013  17.445
   25        2.236   6.424   8.832   0.014  17.506

 magnetization (x)
# of ion       s       p       d       f       tot
    1        0.000  -0.003   0.715   0.000   0.712
   24        0.003  -0.004   0.667  -0.000   0.665
   25       -0.005  -0.006   0.643  -0.000   0.631
```

Self-consistent, with LDAUU = 0.1 and LDAUJ = 0.1:

```
DAV:   9    -0.295931681743E+03   -0.12653E-05   -0.98795E-08  4904   0.116E-02    0.652E-04
DAV:  10    -0.295931682201E+03   -0.45752E-06   -0.11550E-07  4840   0.676E-03
   1 F= -.29593168E+03 E0= -.29593168E+03  d E =-.143959E-62  mag=     3.0000

spin component  1
  0.9610 -0.0021  0.0044  0.0038  0.0071
 -0.0021  0.9522 -0.0013 -0.0029 -0.0022
  0.0044 -0.0013  0.9554  0.0031  0.0048
  0.0038 -0.0029  0.0031  0.9508  0.0041
  0.0071 -0.0022  0.0048  0.0041  0.9570
spin component  2
  0.6907  0.0913 -0.1747 -0.1116 -0.2185
  0.0913  0.9136  0.0627  0.0344  0.0738
 -0.1747  0.0627  0.8207 -0.0789 -0.1473
 -0.1116  0.0344 -0.0789  0.8894 -0.0952
 -0.2185  0.0738 -0.1473 -0.0952  0.7609
```

The traces are 4.7764 + 4.0753 = 8.8517.

Self-consistent, with LDAUU = -0.1 and LDAUJ = -0.1:

```
DAV:   9    -0.294162695945E+03    0.10628E-05   -0.12138E-07  4912   0.105E-02    0.493E-04
DAV:  10    -0.294162695485E+03    0.45996E-06   -0.13718E-07  4832   0.544E-03
   1 F= -.29416270E+03 E0= -.29416270E+03  d E =-.995984E-61  mag=     3.0000

spin component  1
  0.9607 -0.0021  0.0045  0.0038  0.0071
 -0.0021  0.9519 -0.0013 -0.0030 -0.0023
  0.0045 -0.0013  0.9551  0.0031  0.0048
  0.0038 -0.0030  0.0031  0.9505  0.0041
  0.0071 -0.0023  0.0048  0.0041  0.9567
spin component  2
  0.6868  0.0927 -0.1768 -0.1127 -0.2213
  0.0927  0.9126  0.0636  0.0347  0.0748
 -0.1768  0.0636  0.8184 -0.0798 -0.1490
 -0.1127  0.0347 -0.0798  0.8883 -0.0962
 -0.2213  0.0748 -0.1490 -0.0962  0.7581
```

The traces are 4.7749 + 4.0642 = 8.8391.

With the density held, and LDAUU = 0.2 and LDAUJ = -0.2:

```
DAV:   5    -0.295191231554E+03   -0.15313E-06   -0.15318E-06  5352   0.164E-02
DAV:   6    -0.295191231630E+03   -0.76107E-07   -0.75832E-07  4800   0.883E-03
   1 F= -.29519123E+03 E0= -.29519123E+03  d E =-.386495E-68  mag=     3.0000

 total charge
# of ion       s       p       d       f       tot
    1        2.191   6.372   8.801   0.010  17.376
   24        2.212   6.391   8.830   0.013  17.446
   25        2.236   6.424   8.833   0.015  17.507

 magnetization (x)
# of ion       s       p       d       f       tot
    1        0.000  -0.004   0.737   0.000   0.734
   24        0.003  -0.004   0.666  -0.000   0.664
   25       -0.005  -0.006   0.642  -0.000   0.630
```

With the density held, and LDAUU = -0.2 and LDAUJ = 0.2:

```
DAV:   5    -0.294908904350E+03   -0.13929E-06   -0.13933E-06  5280   0.169E-02
DAV:   6    -0.294908904431E+03   -0.80414E-07   -0.80214E-07  4848   0.921E-03
   1 F= -.29490890E+03 E0= -.29490890E+03  d E =-.429217E-61  mag=     3.0000

 total charge
# of ion       s       p       d       f       tot
    1        2.192   6.372   8.840   0.010  17.414
   24        2.212   6.391   8.827   0.013  17.444
   25        2.236   6.424   8.829   0.014  17.503

 magnetization (x)
# of ion       s       p       d       f       tot
    1        0.000  -0.003   0.674   0.000   0.671
   24        0.003  -0.004   0.669  -0.000   0.667
   25       -0.005  -0.006   0.646  -0.000   0.635
```

Self-consistent, with LDAUU = 0.2 and LDAUJ = -0.2:

```
DAV:  10    -0.295191048074E+03    0.13357E-05   -0.27636E-07  4944   0.905E-03    0.517E-04
DAV:  11    -0.295191047593E+03    0.48127E-06   -0.20289E-07  4824   0.680E-03
   1 F= -.29519105E+03 E0= -.29519105E+03  d E =-.446737E-63  mag=     3.0000

spin component  1
  0.9628 -0.0022  0.0044  0.0039  0.0073
 -0.0022  0.9539 -0.0015 -0.0028 -0.0023
  0.0044 -0.0015  0.9575  0.0030  0.0048
  0.0039 -0.0028  0.0030  0.9527  0.0041
  0.0073 -0.0023  0.0048  0.0041  0.9588
spin component  2
  0.6823  0.0942 -0.1791 -0.1139 -0.2245
  0.0942  0.9112  0.0648  0.0349  0.0759
 -0.1791  0.0648  0.8153 -0.0807 -0.1509
 -0.1139  0.0349 -0.0807  0.8866 -0.0973
 -0.2245  0.0759 -0.1509 -0.0973  0.7548
```

The traces are 4.7857 + 4.0502 = 8.8359.

Self-consistent, with LDAUU = -0.2 and LDAUJ = 0.2:

```
DAV:  10    -0.294908810443E+03   -0.12622E-05   -0.29035E-07  4928   0.129E-02    0.606E-04
DAV:  11    -0.294908810739E+03   -0.29534E-06   -0.25366E-07  4808   0.718E-03
   1 F= -.29490881E+03 E0= -.29490881E+03  d E =-.512915E-56  mag=     3.0000

spin component  1
  0.9586 -0.0020  0.0044  0.0037  0.0068
 -0.0020  0.9501 -0.0012 -0.0031 -0.0022
  0.0044 -0.0012  0.9527  0.0032  0.0048
  0.0037 -0.0031  0.0032  0.9484  0.0040
  0.0068 -0.0022  0.0048  0.0040  0.9548
spin component  2
  0.6956  0.0896 -0.1721 -0.1102 -0.2149
  0.0896  0.9151  0.0615  0.0340  0.0726
 -0.1721  0.0615  0.8239 -0.0778 -0.1451
 -0.1102  0.0340 -0.0778  0.8911 -0.0939
 -0.2149  0.0726 -0.1451 -0.0939  0.7645
```

The traces are 4.7646 + 4.0902 = 8.8548.

For shifts of ±0.2 eV, χ₀ = (8.852 − 8.789) / 0.4 = 0.15750 and χ = (8.8581 − 8.8326) / 0.4 = 0.06375 electrons per eV. So U = 1/χ − 1/χ₀ = 15.69 − 6.35 = 9.34 eV, which the rounding of the printed numbers leaves uncertain by 0.09.

The energy falls by Nα + χα²/2, so the last cycles' energies give the same quantities by another road: χ₀ = (2 × (-295.0468704) − (-296.8191510) − (-293.2809850)) / 0.2² = 0.15988, and χ = (2 × (-295.0468710) − (-296.8171350) − (-293.2791577)) / 0.2² = 0.06377. From these U = 9.43 eV.

For shifts of ±0.1 eV, χ₀ = (8.836 − 8.805) / 0.2 = 0.15500 and χ = (8.8517 − 8.8391) / 0.2 = 0.06300 electrons per eV. So U = 1/χ − 1/χ₀ = 15.87 − 6.45 = 9.42 eV, which the rounding of the printed numbers leaves uncertain by 0.18.

The energy falls by Nα + χα²/2, so the last cycles' energies give the same quantities by another road: χ₀ = (2 × (-295.0468704) − (-295.9322110) − (-294.1631274)) / 0.1² = 0.15975, and χ = (2 × (-295.0468710) − (-295.9316822) − (-294.1626955)) / 0.1² = 0.06357. From these U = 9.47 eV.

For Hund's J the two spins are counted apart. With the density held they are half the sum and half the difference of the charge and the moment.

| Run | Lowering of ↑ (eV) | Of ↓ (eV) | ↑ electrons | ↓ electrons |
| --- | --- | --- | --- | --- |
| bare | 0.2 | 0.2 | 4.7690 | 4.0830 |
| bare | -0.2 | -0.2 | 4.7570 | 4.0320 |
| bare | 0.2 | -0.2 | 4.7690 | 4.0320 |
| bare | -0.2 | 0.2 | 4.7570 | 4.0830 |
| screened | 0.2 | 0.2 | 4.7772 | 4.0809 |
| screened | -0.2 | -0.2 | 4.7740 | 4.0586 |
| screened | 0.2 | -0.2 | 4.7857 | 4.0502 |
| screened | -0.2 | 0.2 | 4.7646 | 4.0902 |

Half the sum of the two kinds of shift's slopes is the answer to ↑ alone, and half their difference that to ↓ alone. With a row for each spin that answers and a column for each that is shifted, χ₀ = [[0.0300, 0.0000], [0.0000, 0.1275]] and χ = [[0.0304, -0.0224], [-0.0221, 0.0779]]. Then f = χ⁻¹ − χ₀⁻¹ = [[8.30, 11.96], [11.83, 8.40]] eV, and J = (f↑↓ + f↓↑ − f↑↑ − f↓↓) / 4 = 1.77 eV. With no numerical error f↑↓ and f↓↑ would be equal. That formula weighs the two spins equally. Under opposite shifts they really change by a = 0.0528 and b = -0.1000 per eV, and with those weights J = −((f↑↑ − f↓↑)a + (f↑↓ − f↓↓)b) / (2(a − b)) = 1.78 eV. The latter is the one quoted, and moving the printed numbers at random by their rounding moves it by 0.112 eV.

#### Cu (atom 23), in a cell of 50 atoms

The cell is the primitive one repeated 2×1×1, which puts the shifted atom's nearest image 6.5 Å away, and the k-mesh is 2×3×2. The shifted atom is made a species of its own, so these outputs number the ions anew, with it as ion 1. Of the other Cu, ion 46 lies 4.85 Å from it, ion 47 lies 3.61 Å from it, ion 48 lies 3.38 Å from it, ion 49 lies 3.18 Å from it, ion 50 lies 5.12 Å from it.

The main lines of the ground state's input and its cycles, both from its last start if it needed several, the shell's occupation matrix for each spin, and the charges and moments:

```
ENCUT = 500
LASPH = True
LMAXMIX = 6
EDIFF = 1e-06
ISMEAR = 0
SIGMA = 0.03
ISPIN = 2
METAGGA = R2SCAN
LDAU = True
LDAUTYPE = 3
LDAUL = 2 -1 -1 -1 2
LDAUU = 0 0 0 0 0
LDAUJ = 0 0 0 0 0
ISTART = 0
ICHARG = 2
```

```
       N       E                     dE             d eps       ncg     rms          rms(c)
DAV:   1     0.136585618703E+05    0.13659E+05   -0.19421E+05  9920   0.241E+03
DAV:   2     0.285174586036E+04   -0.10807E+05   -0.10320E+05 10112   0.118E+03
DAV:   3     0.673078033374E+02   -0.27844E+04   -0.25825E+04 15368   0.776E+02
DAV:   4    -0.699733006304E+03   -0.76704E+03   -0.68813E+03 17168   0.512E+02
DAV:   5    -0.861501590887E+03   -0.16177E+03   -0.15783E+03 16104   0.284E+02
DAV:   6    -0.887411905877E+03   -0.25910E+02   -0.25463E+02 17496   0.900E+01    0.104E+02
DAV:   7    -0.605313964953E+03    0.28210E+03   -0.21670E+02 15464   0.152E+02    0.703E+01
DAV:   8    -0.606808439507E+03   -0.14945E+01   -0.29080E+02 16680   0.116E+02    0.685E+01
DAV:   9    -0.593641697967E+03    0.13167E+02   -0.53477E+01 16460   0.718E+01    0.554E+01
DAV:  10    -0.592698558006E+03    0.94314E+00   -0.65210E+00 16336   0.229E+01    0.426E+01
DAV:  11    -0.592245346417E+03    0.45321E+00   -0.43985E+00 15952   0.163E+01    0.137E+01
DAV:  12    -0.590161560243E+03    0.20838E+01   -0.54061E+00 16648   0.332E+01    0.404E+00
DAV:  13    -0.590305229854E+03   -0.14367E+00   -0.12881E+00 16320   0.757E+00    0.496E+00
DAV:  14    -0.590347321891E+03   -0.42092E-01   -0.21750E-01 16952   0.329E+00    0.453E+00
DAV:  15    -0.590107648119E+03    0.23967E+00   -0.19807E-01 16576   0.587E+00    0.172E+00
DAV:  16    -0.590095116436E+03    0.12532E-01   -0.12531E-01 16688   0.258E+00    0.568E-01
DAV:  17    -0.590096350549E+03   -0.12341E-02   -0.96607E-03 15500   0.767E-01    0.418E-01
DAV:  18    -0.590095532144E+03    0.81841E-03   -0.52346E-03 16264   0.432E-01    0.269E-01
DAV:  19    -0.590095466210E+03    0.65934E-04   -0.12430E-03 16504   0.349E-01    0.207E-01
DAV:  20    -0.590095444176E+03    0.22033E-04   -0.35001E-04 16944   0.127E-01    0.124E-01
DAV:  21    -0.590095359172E+03    0.85004E-04   -0.15035E-04 16144   0.963E-02    0.837E-02
DAV:  22    -0.590095384903E+03   -0.25731E-04   -0.89932E-05 16104   0.945E-02    0.595E-02
DAV:  23    -0.590095366200E+03    0.18703E-04   -0.17636E-05 14312   0.451E-02    0.342E-02
DAV:  24    -0.590095354695E+03    0.11505E-04   -0.17034E-06  7128   0.181E-02    0.307E-02
DAV:  25    -0.590095340802E+03    0.13893E-04   -0.33272E-06  7888   0.332E-02    0.151E-02
DAV:  26    -0.590095331231E+03    0.95711E-05   -0.13527E-05 13360   0.140E-02    0.792E-03
DAV:  27    -0.590095323674E+03    0.75567E-05   -0.46329E-07  6912   0.889E-03    0.598E-03
DAV:  28    -0.590095320329E+03    0.33457E-05   -0.66919E-07  6880   0.135E-02    0.196E-03
DAV:  29    -0.590095318369E+03    0.19602E-05   -0.44483E-07  6728   0.871E-03    0.116E-03
DAV:  30    -0.590095319032E+03   -0.66304E-06   -0.44826E-07  6528   0.683E-03
   1 F= -.59009532E+03 E0= -.59009532E+03  d E =-.743328E-62  mag=     6.0000
```

```
spin component  1
  0.9608 -0.0021  0.0044  0.0038  0.0071
 -0.0021  0.9521 -0.0013 -0.0029 -0.0023
  0.0044 -0.0013  0.9552  0.0031  0.0048
  0.0038 -0.0029  0.0031  0.9507  0.0041
  0.0071 -0.0023  0.0048  0.0041  0.9569
spin component  2
  0.6887  0.0920 -0.1758 -0.1122 -0.2199
  0.0920  0.9131  0.0632  0.0345  0.0743
 -0.1758  0.0632  0.8195 -0.0793 -0.1482
 -0.1122  0.0345 -0.0793  0.8889 -0.0957
 -0.2199  0.0743 -0.1482 -0.0957  0.7595
```

```
 total charge
# of ion       s       p       d       f       tot
    1        2.192   6.372   8.821   0.010  17.395
   46        2.212   6.391   8.828   0.013  17.445
   47        2.236   6.424   8.831   0.014  17.505
   48        2.212   6.391   8.828   0.013  17.445
   49        2.236   6.424   8.831   0.014  17.505
   50        2.192   6.372   8.821   0.010  17.395

 magnetization (x)
# of ion       s       p       d       f       tot
    1        0.000  -0.003   0.706   0.000   0.703
   46        0.003  -0.004   0.668  -0.000   0.666
   47       -0.005  -0.006   0.644  -0.000   0.632
   48        0.003  -0.004   0.668  -0.000   0.666
   49       -0.005  -0.006   0.644  -0.000   0.632
   50        0.000  -0.003   0.706   0.000   0.703
```

The two traces add to 4.7757 + 4.0697 = 8.8454 d electrons. The table of charges is a slightly different projection, and has 8.821. A run with the density held has this input, and a self-consistent one ICHARG = 1 in place of 11:

```
ENCUT = 500
LASPH = True
LMAXMIX = 6
EDIFF = 1e-06
ISMEAR = 0
SIGMA = 0.03
ISPIN = 2
METAGGA = R2SCAN
LDAU = True
LDAUTYPE = 3
LDAUL = 2 -1 -1 -1 2
LDAUU = 0.2 0.0 0.0 0.0 0.0
LDAUJ = 0.2 0.0 0.0 0.0 0.0
ISTART = 1
ICHARG = 11
```

With the density held, and LDAUU = 0 and LDAUJ = 0, which should give back the ground state:

```
DAV:   5    -0.590095319921E+03   -0.39785E-07   -0.39679E-07  5720   0.702E-03
DAV:   6    -0.590095319951E+03   -0.30574E-07   -0.30485E-07  5624   0.556E-03
   1 F= -.59009532E+03 E0= -.59009532E+03  d E =-.190589E-57  mag=     6.0000

 total charge
# of ion       s       p       d       f       tot
    1        2.192   6.372   8.821   0.010  17.395
   46        2.212   6.391   8.828   0.013  17.445
   47        2.236   6.424   8.831   0.014  17.505
   48        2.212   6.391   8.828   0.013  17.445
   49        2.236   6.424   8.831   0.014  17.505
   50        2.192   6.372   8.821   0.010  17.395

 magnetization (x)
# of ion       s       p       d       f       tot
    1        0.000  -0.003   0.706   0.000   0.703
   46        0.003  -0.004   0.668  -0.000   0.666
   47       -0.005  -0.006   0.644  -0.000   0.632
   48        0.003  -0.004   0.668  -0.000   0.666
   49       -0.005  -0.006   0.644  -0.000   0.632
   50        0.000  -0.003   0.706   0.000   0.703
```

With the density held, and LDAUU = 0.2 and LDAUJ = 0.2:

```
DAV:   5    -0.591867606180E+03   -0.25853E-06   -0.25859E-06  5912   0.176E-02
DAV:   6    -0.591867606330E+03   -0.15047E-06   -0.15040E-06  5704   0.904E-03
   1 F= -.59186761E+03 E0= -.59186761E+03  d E =-.751648E-59  mag=     6.0000

 total charge
# of ion       s       p       d       f       tot
    1        2.191   6.372   8.853   0.010  17.426
   46        2.212   6.391   8.828   0.013  17.444
   47        2.236   6.424   8.830   0.014  17.504
   48        2.212   6.391   8.828   0.013  17.444
   49        2.236   6.424   8.830   0.014  17.504
   50        2.192   6.372   8.820   0.010  17.395

 magnetization (x)
# of ion       s       p       d       f       tot
    1        0.000  -0.003   0.686   0.000   0.683
   46        0.003  -0.004   0.668  -0.000   0.666
   47       -0.005  -0.006   0.645  -0.000   0.633
   48        0.003  -0.004   0.668  -0.000   0.667
   49       -0.005  -0.006   0.645  -0.000   0.634
   50        0.000  -0.003   0.706   0.000   0.703
```

With the density held, and LDAUU = -0.2 and LDAUJ = -0.2:

```
DAV:   5    -0.588329446004E+03   -0.30894E-06   -0.30864E-06  6008   0.176E-02
DAV:   6    -0.588329446173E+03   -0.16905E-06   -0.16951E-06  5648   0.967E-03
   1 F= -.58832945E+03 E0= -.58832945E+03  d E =-.105087E-55  mag=     6.0000

 total charge
# of ion       s       p       d       f       tot
    1        2.192   6.372   8.789   0.010  17.363
   46        2.212   6.391   8.829   0.013  17.445
   47        2.236   6.424   8.832   0.014  17.506
   48        2.212   6.391   8.829   0.013  17.446
   49        2.236   6.424   8.832   0.014  17.507
   50        2.192   6.372   8.821   0.010  17.395

 magnetization (x)
# of ion       s       p       d       f       tot
    1        0.000  -0.003   0.725   0.000   0.722
   46        0.003  -0.004   0.667  -0.000   0.666
   47       -0.005  -0.006   0.643  -0.000   0.632
   48        0.003  -0.004   0.667  -0.000   0.665
   49       -0.005  -0.006   0.643  -0.000   0.631
   50        0.000  -0.003   0.706   0.000   0.703
```

Self-consistent, with LDAUU = 0.2 and LDAUJ = 0.2:

```
DAV:  10    -0.591865581357E+03   -0.10862E-05   -0.50416E-07  5648   0.676E-03    0.709E-04
DAV:  11    -0.591865581909E+03   -0.55238E-06   -0.33434E-07  5512   0.806E-03
   1 F= -.59186558E+03 E0= -.59186558E+03  d E =-.351748E-55  mag=     6.0000

spin component  1
  0.9611 -0.0021  0.0044  0.0038  0.0071
 -0.0021  0.9524 -0.0013 -0.0029 -0.0022
  0.0044 -0.0013  0.9556  0.0030  0.0048
  0.0038 -0.0029  0.0030  0.9510  0.0041
  0.0071 -0.0022  0.0048  0.0041  0.9571
spin component  2
  0.6926  0.0907 -0.1737 -0.1110 -0.2170
  0.0907  0.9141  0.0622  0.0342  0.0733
 -0.1737  0.0622  0.8218 -0.0784 -0.1464
 -0.1110  0.0342 -0.0784  0.8901 -0.0946
 -0.2170  0.0733 -0.1464 -0.0946  0.7623
```

The traces are 4.7772 + 4.0809 = 8.8581.

Self-consistent, with LDAUU = -0.2 and LDAUJ = -0.2:

```
DAV:   9    -0.588327607055E+03    0.15012E-05   -0.58879E-07  6112   0.230E-02    0.104E-03
DAV:  10    -0.588327606476E+03    0.57922E-06   -0.35204E-07  5712   0.723E-03
   1 F= -.58832761E+03 E0= -.58832761E+03  d E =-.102718E-52  mag=     6.0000

spin component  1
  0.9605 -0.0021  0.0045  0.0038  0.0071
 -0.0021  0.9518 -0.0013 -0.0030 -0.0023
  0.0045 -0.0013  0.9548  0.0031  0.0049
  0.0038 -0.0030  0.0031  0.9503  0.0041
  0.0071 -0.0023  0.0049  0.0041  0.9566
spin component  2
  0.6850  0.0933 -0.1778 -0.1133 -0.2227
  0.0933  0.9121  0.0641  0.0348  0.0753
 -0.1778  0.0641  0.8172 -0.0802 -0.1499
 -0.1133  0.0348 -0.0802  0.8877 -0.0967
 -0.2227  0.0753 -0.1499 -0.0967  0.7567
```

The traces are 4.7740 + 4.0587 = 8.8327.

With the density held, and LDAUU = 0.2 and LDAUJ = -0.2:

```
DAV:   5    -0.590239690760E+03   -0.30315E-06   -0.30312E-06  6008   0.174E-02
DAV:   6    -0.590239690924E+03   -0.16383E-06   -0.16365E-06  5680   0.962E-03
   1 F= -.59023969E+03 E0= -.59023969E+03  d E =-.642484E-59  mag=     6.0000

 total charge
# of ion       s       p       d       f       tot
    1        2.192   6.372   8.801   0.010  17.375
   46        2.212   6.391   8.829   0.013  17.445
   47        2.236   6.424   8.832   0.014  17.506
   48        2.212   6.391   8.829   0.013  17.446
   49        2.236   6.424   8.832   0.014  17.507
   50        2.192   6.372   8.821   0.010  17.395

 magnetization (x)
# of ion       s       p       d       f       tot
    1        0.000  -0.004   0.738   0.000   0.734
   46        0.003  -0.004   0.667  -0.000   0.665
   47       -0.005  -0.006   0.643  -0.000   0.632
   48        0.003  -0.004   0.667  -0.000   0.665
   49       -0.005  -0.006   0.643  -0.000   0.631
   50        0.000  -0.003   0.706   0.000   0.703
```

With the density held, and LDAUU = -0.2 and LDAUJ = 0.2:

```
DAV:   5    -0.589957361424E+03   -0.26450E-06   -0.26411E-06  5912   0.178E-02
DAV:   6    -0.589957361580E+03   -0.15605E-06   -0.15626E-06  5672   0.908E-03
   1 F= -.58995736E+03 E0= -.58995736E+03  d E =-.122374E-55  mag=     6.0000

 total charge
# of ion       s       p       d       f       tot
    1        2.192   6.372   8.840   0.010  17.414
   46        2.212   6.391   8.828   0.013  17.444
   47        2.236   6.424   8.830   0.014  17.504
   48        2.212   6.391   8.828   0.013  17.444
   49        2.236   6.424   8.830   0.014  17.504
   50        2.192   6.372   8.820   0.010  17.395

 magnetization (x)
# of ion       s       p       d       f       tot
    1        0.000  -0.003   0.674   0.000   0.671
   46        0.003  -0.004   0.668  -0.000   0.666
   47       -0.005  -0.006   0.645  -0.000   0.633
   48        0.003  -0.004   0.668  -0.000   0.667
   49       -0.005  -0.006   0.645  -0.000   0.634
   50        0.000  -0.003   0.706   0.000   0.703
```

Self-consistent, with LDAUU = 0.2 and LDAUJ = -0.2:

```
DAV:   9    -0.590239500362E+03    0.26869E-05   -0.51428E-07  5792   0.161E-02    0.155E-03
DAV:  10    -0.590239499904E+03    0.45882E-06   -0.47080E-07  5800   0.915E-03
   1 F= -.59023950E+03 E0= -.59023950E+03  d E =-.220143E-55  mag=     6.0000

spin component  1
  0.9628 -0.0022  0.0044  0.0039  0.0073
 -0.0022  0.9539 -0.0015 -0.0028 -0.0023
  0.0044 -0.0015  0.9575  0.0030  0.0048
  0.0039 -0.0028  0.0030  0.9527  0.0041
  0.0073 -0.0023  0.0048  0.0041  0.9588
spin component  2
  0.6823  0.0942 -0.1790 -0.1140 -0.2245
  0.0942  0.9112  0.0647  0.0349  0.0759
 -0.1790  0.0647  0.8153 -0.0808 -0.1509
 -0.1140  0.0349 -0.0808  0.8865 -0.0974
 -0.2245  0.0759 -0.1509 -0.0974  0.7548
```

The traces are 4.7857 + 4.0501 = 8.8358.

Self-consistent, with LDAUU = -0.2 and LDAUJ = 0.2:

```
DAV:  10    -0.589957262821E+03   -0.12753E-05   -0.57052E-07  5688   0.857E-03    0.640E-04
DAV:  11    -0.589957263133E+03   -0.31137E-06   -0.39046E-07  5544   0.736E-03
   1 F= -.58995726E+03 E0= -.58995726E+03  d E =-.433792E-52  mag=     6.0000

spin component  1
  0.9586 -0.0020  0.0044  0.0037  0.0068
 -0.0020  0.9501 -0.0012 -0.0031 -0.0022
  0.0044 -0.0012  0.9527  0.0031  0.0048
  0.0037 -0.0031  0.0031  0.9484  0.0040
  0.0068 -0.0022  0.0048  0.0040  0.9548
spin component  2
  0.6956  0.0897 -0.1721 -0.1102 -0.2149
  0.0897  0.9151  0.0615  0.0340  0.0726
 -0.1721  0.0615  0.8239 -0.0778 -0.1451
 -0.1102  0.0340 -0.0778  0.8912 -0.0938
 -0.2149  0.0726 -0.1451 -0.0938  0.7646
```

The traces are 4.7646 + 4.0904 = 8.8550.

For shifts of ±0.2 eV, χ₀ = (8.853 − 8.789) / 0.4 = 0.16000 and χ = (8.8581 − 8.8327) / 0.4 = 0.06350 electrons per eV. So U = 1/χ − 1/χ₀ = 15.75 − 6.25 = 9.50 eV, which the rounding of the printed numbers leaves uncertain by 0.09.

The energy falls by Nα + χα²/2, so the last cycles' energies give the same quantities by another road: χ₀ = (2 × (-590.0953200) − (-591.8676063) − (-588.3294462)) / 0.2² = 0.16032, and χ = (2 × (-590.0953190) − (-591.8655819) − (-588.3276065)) / 0.2² = 0.06376. From these U = 9.45 eV.

For Hund's J the two spins are counted apart. With the density held they are half the sum and half the difference of the charge and the moment.

| Run | Lowering of ↑ (eV) | Of ↓ (eV) | ↑ electrons | ↓ electrons |
| --- | --- | --- | --- | --- |
| bare | 0.2 | 0.2 | 4.7695 | 4.0835 |
| bare | -0.2 | -0.2 | 4.7570 | 4.0320 |
| bare | 0.2 | -0.2 | 4.7695 | 4.0315 |
| bare | -0.2 | 0.2 | 4.7570 | 4.0830 |
| screened | 0.2 | 0.2 | 4.7772 | 4.0809 |
| screened | -0.2 | -0.2 | 4.7740 | 4.0587 |
| screened | 0.2 | -0.2 | 4.7857 | 4.0501 |
| screened | -0.2 | 0.2 | 4.7646 | 4.0904 |

Half the sum of the two kinds of shift's slopes is the answer to ↑ alone, and half their difference that to ↓ alone. With a row for each spin that answers and a column for each that is shifted, χ₀ = [[0.0313, 0.0000], [0.0000, 0.1287]] and χ = [[0.0304, -0.0224], [-0.0226, 0.0781]]. Then f = χ⁻¹ − χ₀⁻¹ = [[9.85, 11.99], [12.12, 8.50]] eV, and J = (f↑↓ + f↓↑ − f↑↑ − f↓↓) / 4 = 1.44 eV. With no numerical error f↑↓ and f↓↑ would be equal. That formula weighs the two spins equally. Under opposite shifts they really change by a = 0.0528 and b = -0.1008 per eV, and with those weights J = −((f↑↑ − f↓↑)a + (f↑↓ − f↓↓)b) / (2(a − b)) = 1.53 eV. The latter is the one quoted, and moving the printed numbers at random by their rounding moves it by 0.104 eV.

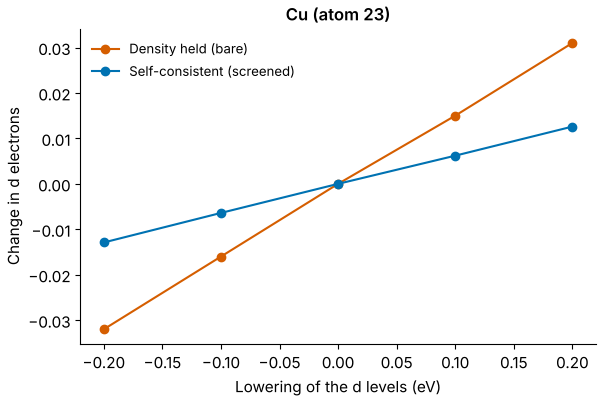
The electrons that one atom's shell gains as its levels are lowered, in the cell of 25 atoms. U is the inverse slope of the screened line less that of the bare one.

#### Results of the linear response

Cu (atom 23) has U = 9.50 eV in the cell of 50 atoms, from the counts. Its errors are 0.09 eV from the printed digits, 0.05 eV from the difference between counts and energies, 0.04 eV from halving the shift (by the energies), 0.16 eV from the change from the smaller cell, or 0.20 eV in quadrature. Its J is 1.53 ± 0.28 eV, with 0.10 from the printed digits, 0.09 from the weighting of the spins, 0.24 from the cell.

### The U that is adopted

All of this crystal's polymorphs share one U for each element, so that their results can be compared. It was fixed on polymorph S4, and is rounded to 0.1 eV. Cu takes the U that matches HSE06's moment, since a d shell's sharing of electrons with its neighbours sets bond lengths and magnetic couplings.

| Element | U (eV) | Fixed by |
| --- | --- | --- |
| Cu | 3.6 | HSE06's moment |


```
```

### Limits

The open shells' moments start parallel. That need not be the lowest spin order, so gaps in another order or on another k-mesh will differ. There is no spin–orbit coupling, and the atoms are held where r²SCAN+rVV10 put them. The runs leave out rVV10. A U belongs to the projectors on which it acts, here those of VASP's Cu_sv_GW, and doesn't carry over to another code or another PAW file. The structure was relaxed with Cu_GW. Only the atoms named were shifted. Any other kind of site may answer differently, which the errors leave out. A matched U is a fit to HSE06, and the linear response's is a curvature of r²SCAN's energy, so the two need not agree, and neither's error covers their difference.

## Charges and bonding of Y2V4Cu3O16 in polymorph S4

It is one ordered structure, in space group P1.

Bader's analysis divides space at the surfaces across which the electron density has no gradient, so that each nucleus has a basin. The basins were found in the density of all electrons, rebuilt from the projector-augmented waves, with the weights of Yu and Trinkle in critic2. The smooth valence density was then added up in them, since a grid can't resolve the cusps at the nuclei.

The cell has 25 atoms, and these vectors in Å, which fix the axes x, y and z and all fractional coordinates: a₁ = (5.1215, 0.0053, 0.0068); a₂ = (-2.4890, 6.0058, -0.0234); a₃ = (-1.6832, -2.4583, 9.4261). The density is that of r²SCAN+rVV10 in VASP at 600 eV, on a 5×4×3 mesh of k-points, and is tabulated on a grid of 90×120×180 points. A Hubbard U − J of 3.6 eV on the d shell of Cu is added, as calculated in VASP for this composition, chosen within the range tried to match HSE06's moment, and the structure is kept as it was relaxed, without a U and with the relaxation's own spins. The spins are in the lowest collinear order that was found for a cell of 25 atoms, with opposed sublattices.

```
       N       E                     dE             d eps       ncg     rms          rms(c)
DAV:   1     0.727567460280E+04    0.72757E+04   -0.10619E+05 20032   0.307E+03
DAV:   2     0.167124059292E+04   -0.56044E+04   -0.53264E+04 21066   0.140E+03
DAV:   3     0.891096191531E+02   -0.15821E+04   -0.14872E+04 30564   0.895E+02
DAV:   4    -0.306594321187E+03   -0.39570E+03   -0.34893E+03 33798   0.541E+02
DAV:   5    -0.409900381324E+03   -0.10331E+03   -0.98478E+02 34192   0.332E+02
DAV:   6    -0.428375219558E+03   -0.18475E+02   -0.18277E+02 34152   0.145E+02    0.725E+01
DAV:   7    -0.292575037376E+03    0.13580E+03   -0.96792E+01 30992   0.173E+02    0.494E+01
DAV:   8    -0.297940134637E+03   -0.53651E+01   -0.16812E+02 32528   0.149E+02    0.519E+01
DAV:   9    -0.292627130639E+03    0.53130E+01   -0.32145E+01 33112   0.803E+01    0.449E+01
DAV:  10    -0.293549923981E+03   -0.92279E+00   -0.34107E+00 34104   0.195E+01    0.438E+01
DAV:  11    -0.285108298315E+03    0.84416E+01   -0.13384E+01 31736   0.861E+01    0.908E+00
DAV:  12    -0.285355318650E+03   -0.24702E+00   -0.35001E+00 33144   0.182E+01    0.795E+00
DAV:  13    -0.285359306453E+03   -0.39878E-02   -0.55295E-01 33000   0.110E+01    0.584E+00
DAV:  14    -0.285382374427E+03   -0.23068E-01   -0.13718E-01 33720   0.508E+00    0.496E+00
DAV:  15    -0.285393621583E+03   -0.11247E-01   -0.72739E-02 32440   0.391E+00    0.282E+00
DAV:  16    -0.285384472606E+03    0.91490E-02   -0.74531E-02 32464   0.343E+00    0.903E-01
DAV:  17    -0.285380515783E+03    0.39568E-02   -0.18605E-02 32976   0.227E+00    0.635E-01
DAV:  18    -0.285379325166E+03    0.11906E-02   -0.61075E-03 32112   0.134E+00    0.350E-01
DAV:  19    -0.285378720941E+03    0.60423E-03   -0.33935E-03 32144   0.558E-01    0.182E-01
DAV:  20    -0.285378727048E+03   -0.61072E-05   -0.44800E-04 29512   0.286E-01    0.135E-01
DAV:  21    -0.285378606466E+03    0.12058E-03   -0.45793E-04 32376   0.402E-01    0.594E-02
DAV:  22    -0.285378623267E+03   -0.16801E-04   -0.10675E-04 25680   0.171E-01    0.334E-02
DAV:  23    -0.285378625846E+03   -0.25795E-05   -0.17593E-05 14176   0.144E-01
   1 F= -.28537863E+03 E0= -.28537863E+03  d E =-.590925E-11  mag=     1.0000
```

This is critic2's table, with the atoms in order of atomic number. Volumes are in bohr³, each of 0.14818 Å³. The last column has the valence electrons in each basin, and the columns cp, ncp and mult, which label the sites, aren't used. Nor are Pop and Lap, the sums of the whole density and its Laplacian, which the cusps spoil.

```
* Integrated atomic properties
# Integrable properties 1 to 4
# Id   cp   ncp   Name  Z   mult     Volume            Pop             Lap          electrons
  1    1    1      O    8   --   9.41860883E+01  9.14365387E+00 -3.13809011E+00  7.13169473E+00
  2    2    2      O    8   --   7.82511040E+01  9.09291326E+00 -2.26253230E-01  7.08953404E+00
  3    3    3      O    8   --   8.93891510E+01  9.13791325E+00 -6.22520167E-01  7.14329722E+00
  4    4    4      O    8   --   8.75181555E+01  9.15317100E+00 -5.11051975E-01  7.14652728E+00
  5    5    5      O    8   --   9.02163841E+01  8.99599611E+00  3.96303047E-01  6.98251894E+00
  6    6    6      O    8   --   7.97370154E+01  9.08062962E+00  2.14568402E-01  7.05477011E+00
  7    7    7      O    8   --   8.13692790E+01  9.07752366E+00  9.59349280E-01  7.08703594E+00
  8    8    8      O    8   --   9.60736687E+01  8.97769417E+00  1.07394597E+00  6.96697479E+00
  9    9    9      O    8   --   8.72076350E+01  9.14690650E+00 -7.94339912E-01  7.16243068E+00
  10   10   10     O    8   --   8.93635503E+01  9.16034105E+00 -6.56602749E-01  7.16790926E+00
  11   11   11     O    8   --   8.52342552E+01  9.09883420E+00  3.30962121E-01  7.05439667E+00
  12   12   12     O    8   --   9.17200406E+01  9.05653448E+00  3.33419180E-01  7.07159323E+00
  13   13   13     O    8   --   8.53415836E+01  9.14161053E+00  2.31899560E+00  7.15921438E+00
  14   14   14     O    8   --   8.57599067E+01  9.16450014E+00  2.13671862E+01  7.15996765E+00
  15   15   15     O    8   --   9.89302397E+01  9.12446694E+00  1.69508946E-01  7.06447996E+00
  16   16   16     O    8   --   8.05414803E+01  9.13440423E+00 -4.54107411E-01  7.11691621E+00
  17   17   17     V    23  --   4.87995540E+01  2.01769637E+01 -2.87656159E-01  1.07495625E+01
  18   18   18     V    23  --   4.91678319E+01  2.06233274E+01  1.75462672E+00  1.07420487E+01
  19   19   19     V    23  --   4.77215601E+01  2.06808801E+01  1.44425914E+00  1.07436392E+01
  20   20   20     V    23  --   4.77186471E+01  2.05866877E+01 -2.54285147E-01  1.07454579E+01
  21   21   21     Cu   29  --   6.72647602E+01  2.67506553E+01 -3.13312640E-01  1.76848791E+01
  22   22   22     Cu   29  --   7.22107989E+01  2.72986721E+01  4.16112333E-01  1.77372410E+01
  23   23   23     Cu   29  --   6.23041935E+01  2.67155489E+01 -6.30183074E-01  1.76556251E+01
  24   24   24     Y    39  --   7.96765895E+01  5.54455393E+01 -2.16525690E+01  8.69392052E+00
  25   25   25     Y    39  --   8.04756123E+01  3.54206429E+01 -1.23826533E+00  8.68836499E+00
------------------------------------------------------------------------------------------------
  Sum                            1.95617908E+03  3.99386010E+02 -3.59907659E-11  2.27000000E+02
```

critic2 took 6.5 s, reading the grids included, with 16 threads (AMD EPYC).

The basins hold 227.000 of the cell's 227 valence electrons, and fill 289.88 of its 289.88 Å³. An atom's charge is the valence count that the calculation gives it, less the electrons N in its basin. Its radius is that of a sphere of the basin's volume.

The moments are sums of VASP's spin density in soft-edged spheres round the atoms, as large as can be without overlapping (radii Cu 0.84 Å). They miss the spin between the spheres, so they can lie below VASP's projected moments.

| Site | Atoms | Fractional position | Valence | N | Charge (e) | Volume (Å³) | Radius (Å) | Moment in a sphere (μB) |
| --- | --- | --- | --- | --- | --- | --- | --- | --- |
| Y1 | 1 | 0.677 0.267 0.478 | 11 | 8.694 | +2.306 | 11.81 | 1.41 | 0.00 |
| Y2 | 1 | 0.916 0.810 0.358 | 11 | 8.688 | +2.312 | 11.93 | 1.42 | 0.00 |
| V1 | 1 | 0.379 0.880 0.114 | 13 | 10.750 | +2.250 | 7.23 | 1.20 | +0.01 |
| V2 | 1 | 0.201 0.200 0.725 | 13 | 10.742 | +2.258 | 7.29 | 1.20 | +0.02 |
| V3 | 1 | 0.146 0.337 0.240 | 13 | 10.744 | +2.256 | 7.07 | 1.19 | -0.01 |
| V4 | 1 | 0.465 0.736 0.599 | 13 | 10.745 | +2.255 | 7.07 | 1.19 | 0.00 |
| Cu1 | 1 | 0.740 0.440 0.030 | 19 | 17.685 | +1.315 | 9.97 | 1.34 | +0.74 |
| Cu2 | 1 | 0.786 0.020 0.922 | 19 | 17.737 | +1.263 | 10.70 | 1.37 | -0.71 |
| Cu3 | 1 | 0.013 0.671 0.775 | 19 | 17.656 | +1.344 | 9.23 | 1.30 | +0.77 |
| O1 | 1 | 0.003 0.366 0.705 | 6 | 7.132 | -1.132 | 13.96 | 1.49 | +0.03 |
| O2 | 1 | 0.008 0.972 0.795 | 6 | 7.090 | -1.090 | 11.60 | 1.40 | +0.01 |
| O3 | 1 | 0.269 0.099 0.568 | 6 | 7.143 | -1.143 | 13.25 | 1.47 | 0.00 |
| O4 | 1 | 0.111 0.609 0.496 | 6 | 7.146 | -1.146 | 12.97 | 1.46 | 0.00 |
| O5 | 1 | 0.121 0.194 0.077 | 6 | 6.982 | -0.982 | 13.37 | 1.47 | -0.03 |
| O6 | 1 | 0.566 0.101 0.040 | 6 | 7.055 | -1.055 | 11.82 | 1.41 | -0.02 |
| O7 | 1 | 0.630 0.557 0.625 | 6 | 7.087 | -1.087 | 12.06 | 1.42 | +0.03 |
| O8 | 1 | 0.511 0.367 0.848 | 6 | 6.967 | -0.967 | 14.24 | 1.50 | +0.04 |
| O9 | 1 | 0.327 0.984 0.276 | 6 | 7.162 | -1.162 | 12.92 | 1.46 | 0.00 |
| O10 | 1 | 0.507 0.469 0.338 | 6 | 7.168 | -1.168 | 13.24 | 1.47 | 0.00 |
| O11 | 1 | 0.446 0.851 0.766 | 6 | 7.054 | -1.054 | 12.63 | 1.44 | -0.02 |
| O12 | 1 | 0.055 0.696 0.986 | 6 | 7.072 | -1.072 | 13.59 | 1.48 | +0.06 |
| O13 | 1 | 0.938 0.163 0.331 | 6 | 7.159 | -1.159 | 12.65 | 1.45 | 0.00 |
| O14 | 1 | 0.674 0.925 0.516 | 6 | 7.160 | -1.160 | 12.71 | 1.45 | 0.00 |
| O15 | 1 | 0.589 0.734 0.139 | 6 | 7.064 | -1.064 | 14.66 | 1.52 | 0.00 |
| O16 | 1 | 0.992 0.527 0.212 | 6 | 7.117 | -1.117 | 11.93 | 1.42 | +0.04 |

For an error bar the charges were found again in r²SCAN+U with lighter settings: 500 eV, a 2×2×1 mesh, a grid of 72×90×144 points and no rVV10.

```
* Integrated atomic properties
# Integrable properties 1 to 4
# Id   cp   ncp   Name  Z   mult     Volume            Pop             Lap          electrons
  1    1    1      O    8   --   9.39810215E+01  9.10904999E+00  8.36871102E-01  7.12671417E+00
  2    2    2      O    8   --   7.81207463E+01  9.03987682E+00 -2.15397986E+00  7.08393000E+00
  3    3    3      O    8   --   8.92765383E+01  9.12587023E+00 -3.98112653E-02  7.13806765E+00
  4    4    4      O    8   --   8.73855921E+01  9.12852640E+00  7.23776794E-03  7.14112088E+00
  5    5    5      O    8   --   9.02253049E+01  8.95036791E+00  2.52967171E-03  6.97674969E+00
  6    6    6      O    8   --   7.96587109E+01  9.07795188E+00 -2.10878584E-01  7.05049341E+00
  7    7    7      O    8   --   8.11815752E+01  9.10565761E+00 -4.53957454E-02  7.08195696E+00
  8    8    8      O    8   --   9.59717006E+01  9.00428700E+00 -4.30143281E-02  6.96088238E+00
  9    9    9      O    8   --   8.70872364E+01  9.12467807E+00 -1.94326593E-01  7.15734924E+00
  10   10   10     O    8   --   8.92378394E+01  9.12589566E+00  1.73451331E-01  7.16300249E+00
  11   11   11     O    8   --   8.52135610E+01  9.01735156E+00  3.71042419E-01  7.04995733E+00
  12   12   12     O    8   --   9.17523533E+01  9.08122424E+00 -4.47709805E-01  7.06837503E+00
  13   13   13     O    8   --   8.51695276E+01  9.12950461E+00 -2.13593716E+00  7.15436167E+00
  14   14   14     O    8   --   8.55810770E+01  9.13240738E+00 -3.94899578E+00  7.15504573E+00
  15   15   15     O    8   --   9.87910083E+01  9.08158165E+00  1.98069967E+00  7.05947508E+00
  16   16   16     O    8   --   8.03346445E+01  9.06918934E+00 -1.41382633E-01  7.11125757E+00
  17   17   17     V    23  --   4.91705244E+01  2.04542040E+01 -1.86033968E+00  1.07675329E+01
  18   18   18     V    23  --   4.95216170E+01  1.98741066E+01 -3.65980269E-01  1.07600224E+01
  19   19   19     V    23  --   4.81567098E+01  1.97715924E+01  1.16319508E-01  1.07629127E+01
  20   20   20     V    23  --   4.81891676E+01  2.01912036E+01 -6.31943089E-01  1.07649610E+01
  21   21   21     Cu   29  --   6.70884330E+01  2.64723247E+01  1.69358172E-01  1.76854699E+01
  22   22   22     Cu   29  --   7.22777594E+01  2.80762743E+01  1.50645102E+00  1.77395901E+01
  23   23   23     Cu   29  --   6.23568994E+01  2.63537612E+01  6.53046203E-01  1.76566247E+01
  24   24   24     Y    39  --   7.98267259E+01  3.80938169E+01  4.15390519E+00  8.69486732E+00
  25   25   25     Y    39  --   8.06228111E+01  3.55339126E+01  2.24878273E+00  8.68928237E+00
------------------------------------------------------------------------------------------------
  Sum                            1.95617908E+03  3.80124617E+02  1.38111744E-13  2.27000003E+02
```

critic2 took 2.9 s, reading the grids included, with 16 threads (AMD EPYC).

Then they were found with those settings in the hybrid HSE06, with no U.

```
       N       E                     dE             d eps       ncg     rms          rms(c)
DAV:   1    -0.247625740179E+03   -0.24763E+03   -0.41772E+00  3820   0.348E+01    0.438E+00
DAV:   2    -0.247393915577E+03    0.23182E+00   -0.55930E-01  3888   0.123E+01    0.225E+00
DAV:   3    -0.247425076154E+03   -0.31161E-01   -0.22924E-01  3980   0.674E+00    0.211E+00
DAV:   4    -0.247415750912E+03    0.93252E-02   -0.27796E-02  3592   0.291E+00    0.149E+00
DAV:   5    -0.247414098207E+03    0.16527E-02   -0.20885E-02  3532   0.164E+00    0.970E-01
DAV:   6    -0.247413981548E+03    0.11666E-03   -0.11708E-03  1592   0.862E-01    0.721E-01
DAV:   7    -0.247413410581E+03    0.57097E-03   -0.10451E-03  1600   0.705E-01    0.531E-01
DAV:   8    -0.247413326907E+03    0.83674E-04   -0.88440E-04  1416   0.417E-01    0.395E-01
DAV:   9    -0.247413250554E+03    0.76353E-04   -0.74532E-04  1404   0.481E-01    0.297E-01
DAV:  10    -0.247413222225E+03    0.28329E-04   -0.44920E-04  1436   0.424E-01    0.224E-01
DAV:  11    -0.247413233416E+03   -0.11191E-04   -0.52464E-04  1344   0.375E-01    0.171E-01
DAV:  12    -0.247413253489E+03   -0.20073E-04   -0.39249E-04  1344   0.433E-01    0.131E-01
DAV:  13    -0.247413283252E+03   -0.29764E-04   -0.38428E-04  1344   0.318E-01    0.105E-01
DAV:  14    -0.247413314244E+03   -0.30992E-04   -0.32428E-04  1320   0.381E-01
   1 F= -.24741331E+03 E0= -.24741331E+03  d E =-.763175E-49  mag=     1.0000
```

```
* Integrated atomic properties
# Integrable properties 1 to 4
# Id   cp   ncp   Name  Z   mult     Volume            Pop             Lap          electrons
  1    1    1      O    8   --   9.41203269E+01  9.13026812E+00  8.32975214E-01  7.14737562E+00
  2    2    2      O    8   --   7.81815511E+01  9.06070353E+00 -2.13320798E+00  7.10415719E+00
  3    3    3      O    8   --   8.94928367E+01  9.14989298E+00 -1.01763329E-01  7.16138607E+00
  4    4    4      O    8   --   8.75690985E+01  9.15164093E+00  3.03867614E-02  7.16365101E+00
  5    5    5      O    8   --   9.03228247E+01  8.97064904E+00  1.18692567E-01  6.99618143E+00
  6    6    6      O    8   --   7.98213306E+01  9.10243567E+00 -2.46457101E-01  7.07419526E+00
  7    7    7      O    8   --   8.13326041E+01  9.12856288E+00 -4.41898883E-02  7.10418186E+00
  8    8    8      O    8   --   9.61347307E+01  9.02202334E+00  4.33147560E-03  6.97771682E+00
  9    9    9      O    8   --   8.73085523E+01  9.15006490E+00 -1.22445516E-01  7.18190563E+00
  10   10   10     O    8   --   8.94570811E+01  9.15037358E+00  1.74574340E-01  7.18685245E+00
  11   11   11     O    8   --   8.52719155E+01  9.03834437E+00  3.51918042E-01  7.07040007E+00
  12   12   12     O    8   --   9.19215580E+01  9.10393032E+00 -4.33836698E-01  7.09041116E+00
  13   13   13     O    8   --   8.53663020E+01  9.15360170E+00 -1.95610540E+00  7.17782927E+00
  14   14   14     O    8   --   8.57867129E+01  9.15620332E+00 -3.36708605E+00  7.17824013E+00
  15   15   15     O    8   --   9.89105454E+01  9.10227181E+00  2.09235195E+00  7.07942732E+00
  16   16   16     O    8   --   8.04578678E+01  9.09118226E+00 -1.36266484E-01  7.13262820E+00
  17   17   17     V    23  --   4.87569846E+01  2.03842094E+01 -2.05818897E+00  1.06999701E+01
  18   18   18     V    23  --   4.91173972E+01  1.98046059E+01 -3.66983684E-01  1.06929709E+01
  19   19   19     V    23  --   4.77432384E+01  1.97009760E+01  9.73157638E-02  1.06949935E+01
  20   20   20     V    23  --   4.77615352E+01  2.01195266E+01 -5.83203325E-01  1.06960324E+01
  21   21   21     Cu   29  --   6.70834925E+01  2.64634118E+01  1.27499510E-01  1.76762072E+01
  22   22   22     Cu   29  --   7.22267646E+01  2.80655929E+01  1.52523862E+00  1.77287288E+01
  23   23   23     Cu   29  --   6.24174804E+01  2.63481939E+01  6.38166180E-01  1.76507229E+01
  24   24   24     Y    39  --   7.94115001E+01  3.80681211E+01  3.53611772E+00  8.66984205E+00
  25   25   25     Y    39  --   8.02048536E+01  3.55079437E+01  2.02016627E+00  8.66399541E+00
------------------------------------------------------------------------------------------------
  Sum                            1.95617908E+03  3.80124730E+02  2.14095408E-12  2.27000003E+02
```

The error bar is the root of the sum of the squares of the two changes in each element's mean. It covers the settings and the choice between these two functionals, and not the choice of how to divide space.

| Element | First run (e) | Lighter settings (e) | HSE06 (e) | ± |
| --- | --- | --- | --- | --- |
| Y | +2.309 | +2.308 | +2.333 | 0.025 |
| V | +2.255 | +2.236 | +2.304 | 0.070 |
| Cu | +1.307 | +1.306 | +1.315 | 0.009 |
| O | -1.097 | -1.092 | -1.114 | 0.022 |

Hirshfeld's rule divides space otherwise. It shares the density at each point among the atoms in proportion to their free, neutral densities, and usually gives smaller charges. Here it was applied to the smooth valence density of the first run.

```
* Integrated atomic properties
# Integrable properties 1 to 4
# Id   cp   ncp   Name  Z   mult     Volume            Pop             Lap          electrons
  1    1    1      O    8   --   5.72903237E+01  8.33459769E+00 -2.09679335E+00  6.32812211E+00
  2    2    2      O    8   --   5.16923736E+01  8.31679170E+00 -1.86533863E+00  6.32402836E+00
  3    3    3      O    8   --   5.48624542E+01  8.29798863E+00 -2.34858811E+00  6.30548196E+00
  4    4    4      O    8   --   5.40270954E+01  8.30721081E+00 -2.35519794E+00  6.30282551E+00
  5    5    5      O    8   --   5.88273804E+01  8.30725124E+00 -1.71953872E+00  6.30064950E+00
  6    6    6      O    8   --   5.34498546E+01  8.33443711E+00 -1.81256179E+00  6.31769070E+00
  7    7    7      O    8   --   5.26780382E+01  8.29404237E+00 -2.08617647E+00  6.30825742E+00
  8    8    8      O    8   --   6.19135265E+01  8.31717794E+00 -1.59164719E+00  6.31435352E+00
  9    9    9      O    8   --   5.36612166E+01  8.29164667E+00 -2.39985565E+00  6.30920804E+00
  10   10   10     O    8   --   5.45347025E+01  8.30668184E+00 -2.37494188E+00  6.31625381E+00
  11   11   11     O    8   --   5.50652541E+01  8.35470034E+00 -1.83370008E+00  6.31868345E+00
  12   12   12     O    8   --   5.79879241E+01  8.31878820E+00 -1.80540380E+00  6.34159093E+00
  13   13   13     O    8   --   5.29360263E+01  8.29087182E+00 -2.38311857E+00  6.31043795E+00
  14   14   14     O    8   --   5.29321925E+01  8.30918549E+00 -2.39521404E+00  6.30668372E+00
  15   15   15     O    8   --   6.08377384E+01  8.37229579E+00 -2.04111550E+00  6.31473344E+00
  16   16   16     O    8   --   5.17404329E+01  8.32274215E+00 -2.11120559E+00  6.31236354E+00
  17   17   17     V    23  --   1.21570148E+02  2.19051636E+01  4.43792948E+00  1.24735276E+01
  18   18   18     V    23  --   1.24975362E+02  2.23449086E+01  4.38930137E+00  1.24590157E+01
  19   19   19     V    23  --   1.14496983E+02  2.23914626E+01  4.25090010E+00  1.24483921E+01
  20   20   20     V    23  --   1.12216277E+02  2.22997441E+01  4.27622207E+00  1.24533263E+01
  21   21   21     Cu   29  --   9.98715118E+01  2.75007476E+01  1.54317384E+00  1.84127922E+01
  22   22   22     Cu   29  --   9.96100352E+01  2.80236936E+01  1.37752066E+00  1.84384660E+01
  23   23   23     Cu   29  --   9.33155438E+01  2.74887908E+01  1.60049225E+00  1.84072799E+01
  24   24   24     Y    39  --   1.52120178E+02  5.71933549E+01  5.65195727E+00  1.04443629E+01
  25   25   25     Y    39  --   1.53566512E+02  3.71617348E+01  5.69290026E+00  1.04314733E+01
------------------------------------------------------------------------------------------------
  Sum                            1.95617908E+03  3.99386010E+02 -5.05675501E-11  2.27000000E+02
```

critic2 took 18.5 s, reading the grids included, with 16 threads (AMD EPYC).

| Element | Valence | Mean N | Hirshfeld charge (e) | Bader charge (e) |
| --- | --- | --- | --- | --- |
| Y | 11 | 10.438 | +0.562 | +2.309 |
| V | 13 | 12.459 | +0.541 | +2.255 |
| Cu | 19 | 18.420 | +0.580 | +1.307 |
| O | 6 | 6.314 | -0.314 | -1.097 |

The nominal charges are oxidation states that were assumed with the composition, and not calculated, so they need not be this structure's. Against them the mean Bader charges are Y +2.31 for +3 (77%), V +2.25 for +5 (45%), Cu +1.31 for +2 (65%) and O -1.10 for -2 (55%).

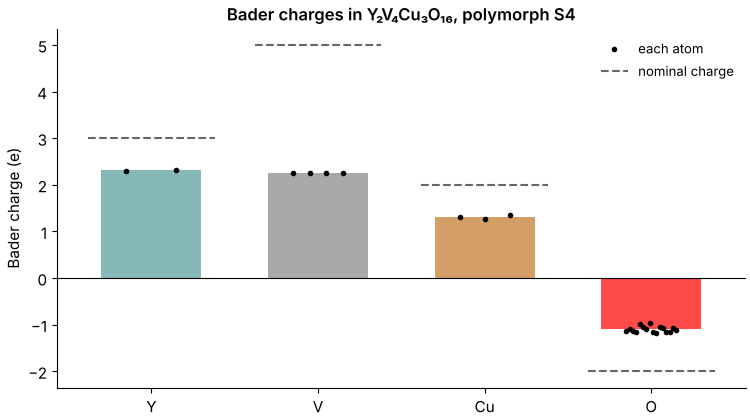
The Bader charge of each atom (dots) and each element's mean (bars), with the assumed nominal charges (dashed).

Neighbours are pairs with no third atom in the sphere that they span, and within 1.2 times either atom's nearest distance, with each distance scaled by the two covalent radii. A contact with under a fifth of the density of the densest one between the same elements is left out, as is one whose line dips twice. Along each pair's straight line the density of all electrons was interpolated, and its least value found. That lies close to the bond critical point of an unbent bond. It is low where closed shells touch, and higher where electrons are shared. Its place divides the distance into two radii.

| Pair | Distance (Å) | In the cell | Least density (e/Å³) | First radius (Å) | Second radius (Å) |
| --- | --- | --- | --- | --- | --- |
| V2–O8 | 1.660 | 1 | 1.534 | 0.85 | 0.81 |
| V3–O5 | 1.679 | 1 | 1.488 | 0.86 | 0.82 |
| V1–O15 | 1.690 | 1 | 1.442 | 0.86 | 0.83 |
| V4–O7 | 1.711 | 1 | 1.357 | 0.87 | 0.84 |
| V4–O4 | 1.720 | 1 | 1.323 | 0.88 | 0.84 |
| V4–O14 | 1.721 | 1 | 1.321 | 0.88 | 0.84 |
| V3–O13 | 1.723 | 1 | 1.312 | 0.88 | 0.84 |
| V4–O11 | 1.727 | 1 | 1.315 | 0.88 | 0.85 |
| V2–O3 | 1.728 | 1 | 1.297 | 0.88 | 0.85 |
| V3–O10 | 1.730 | 1 | 1.285 | 0.88 | 0.85 |
| V1–O9 | 1.735 | 1 | 1.270 | 0.88 | 0.85 |
| V3–O16 | 1.740 | 1 | 1.255 | 0.89 | 0.85 |
| V1–O12 | 1.744 | 1 | 1.250 | 0.89 | 0.85 |
| V1–O6 | 1.746 | 1 | 1.219 | 0.89 | 0.86 |
| V2–O1 | 1.749 | 1 | 1.215 | 0.89 | 0.86 |
| V2–O2 | 1.762 | 1 | 1.176 | 0.90 | 0.86 |
| Cu1–O8 | 1.847 | 1 | 0.747 | 0.91 | 0.94 |
| Cu1–O16 | 1.879 | 1 | 0.709 | 0.90 | 0.98 |
| Cu2–O6 | 1.898 | 1 | 0.690 | 0.93 | 0.97 |
| Cu2–O5 | 1.898 | 1 | 0.672 | 0.93 | 0.97 |
| Cu2–O2 | 1.900 | 1 | 0.676 | 0.93 | 0.97 |
| Cu2–O11 | 1.920 | 1 | 0.637 | 0.94 | 0.98 |
| Cu3–O2 | 1.941 | 1 | 0.592 | 0.93 | 1.01 |
| Cu3–O1 | 1.965 | 1 | 0.560 | 0.94 | 1.02 |
| Cu1–O12 | 1.999 | 1 | 0.533 | 0.98 | 1.02 |
| Cu3–O7 | 2.032 | 1 | 0.491 | 1.00 | 1.04 |
| Cu3–O12 | 2.038 | 1 | 0.493 | 1.00 | 1.04 |
| Cu1–O6 | 2.065 | 1 | 0.447 | 0.99 | 1.07 |
| Cu3–O11 | 2.098 | 1 | 0.426 | 1.03 | 1.07 |
| Y1–O7 | 2.293 | 1 | 0.385 | 1.19 | 1.10 |
| Y1–O14 | 2.312 | 1 | 0.369 | 1.20 | 1.11 |
| Y1–O13 | 2.315 | 1 | 0.368 | 1.20 | 1.11 |
| Y2–O13 | 2.318 | 1 | 0.366 | 1.21 | 1.11 |
| Y2–O9 | 2.330 | 1 | 0.356 | 1.21 | 1.12 |
| Y2–O16 | 2.335 | 1 | 0.348 | 1.21 | 1.12 |
| Y1–O10 | 2.337 | 1 | 0.352 | 1.22 | 1.12 |
| Y2–O10 | 2.348 | 1 | 0.338 | 1.22 | 1.13 |
| Y2–O14 | 2.348 | 1 | 0.341 | 1.22 | 1.13 |
| Y2–O15 | 2.352 | 1 | 0.337 | 1.22 | 1.13 |
| Y1–O3 | 2.360 | 1 | 0.332 | 1.23 | 1.13 |
| Y1–O9 | 2.373 | 1 | 0.320 | 1.23 | 1.14 |
| Y1–O1 | 2.384 | 1 | 0.318 | 1.24 | 1.14 |
| Y2–O4 | 2.391 | 1 | 0.307 | 1.24 | 1.15 |
| Y1–O4 | 2.419 | 1 | 0.283 | 1.26 | 1.16 |
| Y2–O3 | 2.438 | 1 | 0.274 | 1.24 | 1.19 |

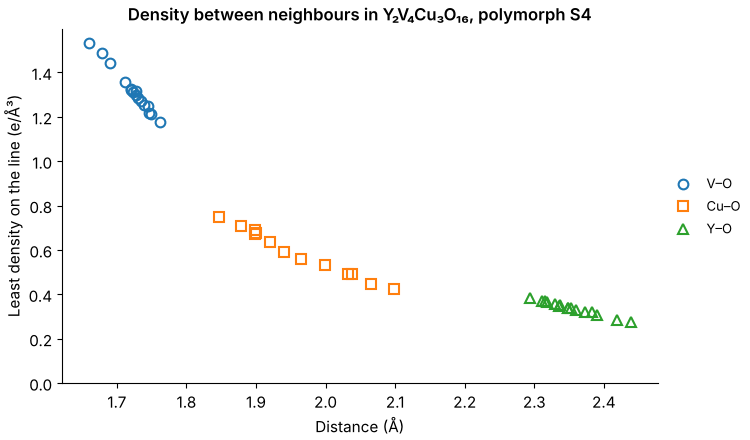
The least electron density on the straight line between each pair of neighbours, against their distance.

This is the density in e/Å³ along the densest contact of each pair of elements, against the share of the way from the first atom to the second.

| Share | V–O, 1.66 Å | Cu–O, 1.85 Å | Y–O, 2.29 Å |
| --- | --- | --- | --- |
| 0.15 | 22.9 | 37.8 | 23.9 |
| 0.20 | 12.8 | 20.7 | 6.78 |
| 0.25 | 9.61 | 9.54 | 3.9 |
| 0.30 | 6.4 | 4.25 | 2.48 |
| 0.35 | 3.99 | 2.02 | 1.46 |
| 0.40 | 2.54 | 1.12 | 0.841 |
| 0.45 | 1.81 | 0.799 | 0.518 |
| 0.50 | 1.54 | 0.754 | 0.395 |
| 0.55 | 1.61 | 0.886 | 0.407 |
| 0.60 | 1.93 | 1.19 | 0.537 |
| 0.65 | 2.5 | 1.69 | 0.818 |
| 0.70 | 3.37 | 2.46 | 1.34 |
| 0.75 | 4.53 | 3.58 | 2.23 |
| 0.80 | 5.94 | 5.07 | 3.69 |
| 0.85 | 8.08 | 6.97 | 5.74 |

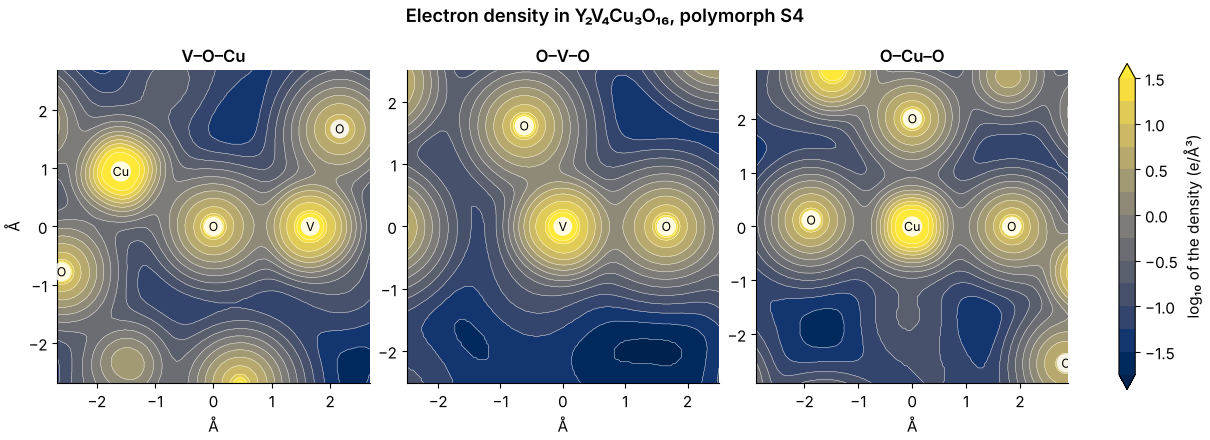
The density of all electrons in planes through V–O–Cu, O–V–O and O–Cu–O, with contours a quarter of a decade apart. Atoms within 0.35 Å of a plane are labelled.

The electron localisation function, ELF, is near 1 where electrons pair, 0.5 in a uniform gas, and near 0 between closed shells. It was found from the smooth valence orbitals, as the mean of the two spins', on a grid of 32×40×60 points, so it is only qualitative near a nucleus, and means nothing inside the cores. These are its values along the same lines.

| Share | V–O | Cu–O | Y–O |
| --- | --- | --- | --- |
| 0.25 | 0.72 | 0.45 | 0.72 |
| 0.30 | 0.70 | 0.31 | 0.70 |
| 0.35 | 0.60 | 0.18 | 0.62 |
| 0.40 | 0.44 | 0.11 | 0.45 |
| 0.45 | 0.31 | 0.10 | 0.23 |
| 0.50 | 0.30 | 0.21 | 0.13 |
| 0.55 | 0.45 | 0.46 | 0.20 |
| 0.60 | 0.65 | 0.71 | 0.47 |
| 0.65 | 0.77 | 0.83 | 0.74 |
| 0.70 | 0.79 | 0.85 | 0.85 |
| 0.75 | 0.75 | 0.82 | 0.86 |

| Pair | Mean ELF where the density is least |
| --- | --- |
| V–O | 0.32 |
| Cu–O | 0.15 |
| Y–O | 0.12 |

Its maxima above 0.6 that lie over 0.45 Å from every nucleus mark bonding pairs, lone pairs, or the closed outer shell of an anion or a cation. One this close to a heavy atom can lie inside its core. In a void with almost no density the function is unreliable. Those over 0.5 Å beyond the nearest atom's covalent radius aren't listed. This is the highest beside each site.

| Nearest site | ELF | Fractional position | Distance (Å) | Next nearest | Its distance (Å) |
| --- | --- | --- | --- | --- | --- |
| O5 | 0.87 | 0.219 0.200 0.050 | 0.60 | V3 | 2.10 |
| O16 | 0.86 | 0.969 0.600 0.250 | 0.62 | Y2 | 1.72 |
| O1 | 0.86 | 0.906 0.325 0.650 | 0.61 | Y1 | 1.78 |
| O7 | 0.86 | 0.625 0.475 0.583 | 0.60 | Y1 | 1.70 |
| O6 | 0.86 | 0.438 0.075 0.017 | 0.60 | V1 | 1.69 |
| O11 | 0.86 | 0.406 0.925 0.767 | 0.59 | V4 | 2.03 |
| O3 | 0.86 | 0.375 0.150 0.550 | 0.59 | Y1 | 1.77 |
| O8 | 0.86 | 0.594 0.425 0.817 | 0.62 | V2 | 1.92 |
| O2 | 0.86 | 0.938 0.950 0.733 | 0.61 | V2 | 1.70 |
| O4 | 0.86 | 0.000 0.525 0.483 | 0.59 | Y1 | 1.84 |
| O15 | 0.86 | 0.594 0.650 0.100 | 0.63 | Cu1 | 1.88 |
| O13 | 0.86 | 0.938 0.075 0.333 | 0.58 | Y2 | 1.75 |
| O12 | 0.85 | 0.000 0.750 0.967 | 0.57 | Cu3 | 1.90 |
| O14 | 0.85 | 0.750 0.900 0.483 | 0.60 | Y2 | 1.76 |
| O9 | 0.85 | 0.406 0.075 0.317 | 0.60 | Y1 | 1.81 |
| O10 | 0.85 | 0.594 0.550 0.333 | 0.56 | Y2 | 1.80 |
| V4 | 0.83 | 0.406 0.675 0.617 | 0.48 | O7 | 1.61 |
| V3 | 0.83 | 0.188 0.275 0.250 | 0.53 | O10 | 1.61 |
| V2 | 0.83 | 0.250 0.150 0.733 | 0.49 | O8 | 1.60 |
| V1 | 0.83 | 0.469 0.925 0.150 | 0.48 | O15 | 1.58 |
| Y2 | 0.74 | 0.938 0.800 0.300 | 0.60 | O9 | 1.98 |
| Y1 | 0.74 | 0.531 0.225 0.450 | 0.68 | O9 | 1.94 |

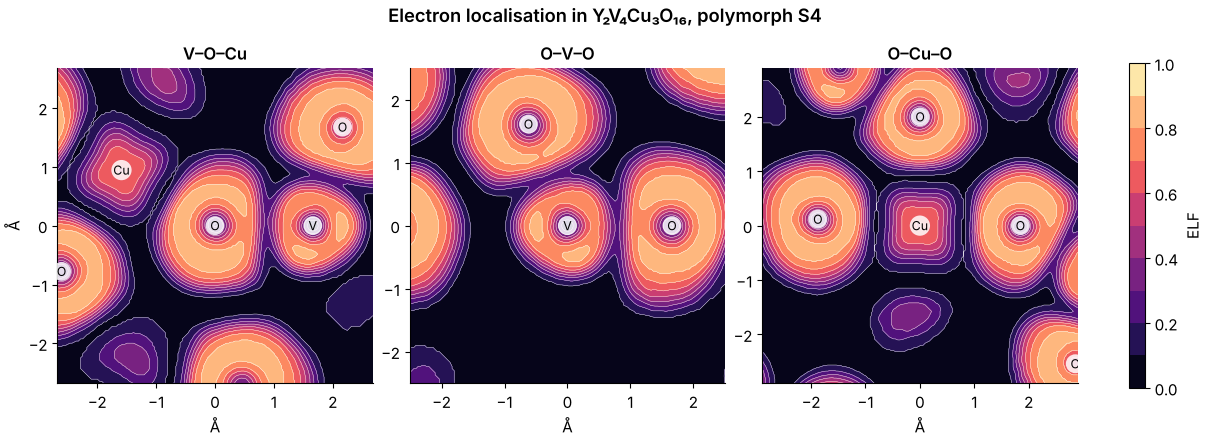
The electron localisation function of the valence electrons in planes through V–O–Cu, O–V–O and O–Cu–O. Atoms within 0.35 Å of a plane are labelled, and values inside their cores mean nothing. Any specks or ragged edges where the density is low are numerical noise.

VASP averages an electron's electrostatic energy in the smooth density over a small sphere round each nucleus. Between atoms of one element, a lower energy tends to bind the core electrons more tightly. It isn't a core level, which also feels exchange and correlation, and the true shape of the atom's own shells inside its sphere. So calculated core levels can split by more or less. These are VASP's values in eV, with the atoms in order of atomic number.

```
 average (electrostatic) potential at core
       1-119.5602       2-119.7653       3-119.3252       4-119.4918       5-119.5089
       6-119.6223       7-119.5861       8-119.7385       9-119.3166      10-119.3131
      11-119.6976      12-119.4982      13-119.3436      14-119.4906      15-119.3381
      16-119.6291      17-103.3973      18-103.5047      19-103.3800      20-103.5361
      21 -98.4623      22 -98.4066      23 -98.4508      24 -38.8943      25 -38.9825
```

| Site | Energy at the core (eV) | Below the element's mean (eV) | Madelung potential of the Bader charges (V) | Of the nominal charges (V) |
| --- | --- | --- | --- | --- |
| Y1 | -38.894 | -0.04 | -21.77 | -31.52 |
| Y2 | -38.983 | +0.04 | -21.76 | -31.52 |
| V1 | -103.397 | -0.06 | -26.30 | -54.23 |
| V2 | -103.505 | +0.05 | -26.34 | -54.24 |
| V3 | -103.380 | -0.07 | -26.21 | -53.54 |
| V4 | -103.536 | +0.08 | -25.96 | -52.94 |
| Cu1 | -98.462 | +0.02 | -16.60 | -28.20 |
| Cu2 | -98.407 | -0.03 | -15.77 | -26.58 |
| Cu3 | -98.451 | +0.01 | -16.90 | -27.54 |
| O1 | -119.560 | +0.05 | +14.25 | +25.95 |
| O2 | -119.765 | +0.25 | +13.68 | +26.45 |
| O3 | -119.325 | -0.19 | +14.60 | +26.35 |
| O4 | -119.492 | -0.02 | +15.00 | +27.18 |
| O5 | -119.509 | -0.01 | +12.04 | +25.96 |
| O6 | -119.622 | +0.11 | +13.00 | +25.65 |
| O7 | -119.586 | +0.07 | +14.12 | +26.52 |
| O8 | -119.739 | +0.22 | +11.77 | +24.42 |
| O9 | -119.317 | -0.20 | +14.95 | +26.57 |
| O10 | -119.313 | -0.20 | +15.13 | +26.85 |
| O11 | -119.698 | +0.18 | +13.30 | +26.70 |
| O12 | -119.498 | -0.02 | +12.84 | +24.25 |
| O13 | -119.344 | -0.17 | +15.26 | +27.02 |
| O14 | -119.491 | -0.02 | +15.42 | +27.59 |
| O15 | -119.338 | -0.18 | +13.15 | +25.49 |
| O16 | -119.629 | +0.12 | +14.55 | +26.84 |

The Madelung potentials are Ewald sums over point charges at the other nuclei. A higher one binds electrons more tightly, but it leaves out the atom's own charge and the shapes of its neighbours, so it need not follow small shifts. Their energy, E = ½ Σ qV, is -12.94 eV per atom with the Bader charges and -45.36 with the nominal ones.

## Elastic constants of Y2V4Cu3O16, polymorph S4

The elastic tensor says how hard the crystal is to deform in each way, and so whether it is mechanically stable, how stiff a polycrystal or a film of it would be, and how fast sound travels in it. It is found here by straining the cell a little, relaxing the atoms and reading the stress.

### The set-up

The calculations are in VASP, with the projector augmented-wave method, plane waves up to 600 eV and r²SCAN+rVV10 with a Hubbard U of 3.6 eV on Cu's d shell (fitted to HSE06's moment). The cell has 25 atoms, and its k-mesh is 4×3×2, centred on Γ. There is no spin–orbit coupling. Every distorted cell keeps that mesh and the same Fourier grids, of which the finer is 108×144×200, so that the errors of the grids cancel between cells. VASP calculates one fixed geometry at a time, which is called a point, and a quasi-Newton optimiser outside it moves the atoms between points, with a first guess at the curvatures that it corrects as it goes. The U comes from a separate calculation on this compound, and is held fixed as the cell is strained. No error bar here covers its uncertainty. The spins are in the lowest collinear order that fits this cell. A larger cell may hold a lower one. The cell's moment is 1.00 μB, and the moments within the atoms' spheres are 0.75, -0.72, 0.78 μB on Cu.

The U and these settings move the minimum a little, so the cell was relaxed again, from where an earlier relaxation had ended, and then the atoms alone. The points' volumes were 289.88, 290.14, 290.63, 290.19, 289.94, 290.09, 290.11, 290.11, 290.11, 290.11, 290.11, 290.11, 290.11, 290.11, 290.11, 290.11, 290.11, 290.11 and 290.11 Å³. A soft crystal's stress depends strongly on where its atoms sit, so the limit on forces is 3 meV/Å, or 6 after eight points. A relaxation that never meets its limits ends by calculating its best geometry again. VASP's input for the last of these points was:

```
ENCUT = 600
PREC = Normal
LASPH = True
GGA_COMPAT = False
LMAXMIX = 6
LREAL = False
ISIF = 2
ALGO = Normal
EDIFF = 1.25e-06
NELM = 100
NELMIN = 14
NBANDS = 137
ISMEAR = 0
SIGMA = 0.03
NGXF = 108
NGYF = 144
NGZF = 200
NGX = 32
NGY = 48
NGZ = 64
AMIX = 0.2
AMIX_MAG = 0.6
BMIX_MAG = 0.3
AMIN = 0.03
ISPIN = 2
MAGMOM = 0.0 0.0 0.0 0.0 0.0 0.0 0.0 0.0 0.0 0.0 0.0 0.0 0.0 0.0 0.0 0.0 0.0 0.0 0.0 0.0 0.632 -0.596 0.666 0.0 0.0
LDAU = True
LDAUTYPE = 2
LDAUL = -1 -1 2 -1
LDAUU = 0.0 0.0 3.6 0.0
LDAUJ = 0 0 0 0
METAGGA = R2SCAN
LUSE_VDW = True
IVDW_NL = 2
BPARAM = 11.95
CPARAM = 0.0093
```

At the first point the electrons settled in these cycles, whose columns are the step, the energy in eV, its change, the change of the band energy, the number of evaluations, and the residuals of the orbitals and of the density:

```
DAV:   1     0.725185385870E+04    0.72519E+04   -0.10534E+05  9140   0.301E+03
DAV:   2     0.164226939836E+04   -0.56096E+04   -0.53087E+04  9644   0.137E+03
DAV:   3     0.776792470377E+02   -0.15646E+04   -0.14655E+04 13800   0.873E+02
DAV:   4    -0.311615437731E+03   -0.38929E+03   -0.34097E+03 15432   0.531E+02
DAV:   5    -0.411282677964E+03   -0.99667E+02   -0.94717E+02 15608   0.326E+02
DAV:   6    -0.428588817910E+03   -0.17306E+02   -0.17093E+02 15640   0.141E+02    0.725E+01
DAV:   7    -0.292412369884E+03    0.13618E+03   -0.96465E+01 14176   0.169E+02    0.492E+01
DAV:   8    -0.296842578947E+03   -0.44302E+01   -0.15141E+02 14896   0.148E+02    0.505E+01
DAV:   9    -0.290841240602E+03    0.60013E+01   -0.28514E+01 15104   0.771E+01    0.431E+01
DAV:  10    -0.292006975640E+03   -0.11657E+01   -0.29645E+00 15624   0.192E+01    0.416E+01
DAV:  11    -0.285191061643E+03    0.68159E+01   -0.10320E+01 14584   0.781E+01    0.632E+00
DAV:  12    -0.285386643291E+03   -0.19558E+00   -0.28703E+00 15304   0.190E+01    0.660E+00
DAV:  13    -0.285383108915E+03    0.35344E-02   -0.35792E-01 15224   0.811E+00    0.546E+00
DAV:  14    -0.285392249419E+03   -0.91405E-02   -0.90554E-02 15240   0.480E+00    0.411E+00
DAV:  15    -0.285405886117E+03   -0.13637E-01   -0.17594E-01 15168   0.667E+00    0.146E+00
DAV:  16    -0.285382607117E+03    0.23279E-01   -0.45056E-02 14952   0.455E+00    0.740E-01
DAV:  17    -0.285381599982E+03    0.10071E-02   -0.13898E-02 15168   0.154E+00    0.476E-01
DAV:  18    -0.285380816833E+03    0.78315E-03   -0.32798E-03 14800   0.148E+00    0.254E-01
DAV:  19    -0.285380592744E+03    0.22409E-03   -0.25309E-03 14704   0.429E-01    0.103E-01
DAV:  20    -0.285380628705E+03   -0.35960E-04   -0.38312E-04 14176   0.319E-01    0.991E-02
DAV:  21    -0.285380630825E+03   -0.21198E-05   -0.19265E-04 14872   0.225E-01    0.580E-02
DAV:  22    -0.285380656130E+03   -0.25306E-04   -0.17485E-04 15144   0.205E-01    0.478E-02
DAV:  23    -0.285380654070E+03    0.20605E-05   -0.49427E-05 14168   0.895E-02    0.283E-02
DAV:  24    -0.285380655046E+03   -0.97626E-06   -0.44409E-06  7464   0.912E-02
```

For each point the next listing has VASP's last cycle, its energy in eV and its stress, and then the largest force. The stress is in kbar, in the order xx, yy, zz, xy, yz, zx, and is positive in compression. Below, stresses are multiplied by −0.1, to be in GPa and positive in tension, and are put in the order xx, yy, zz, yz, xz, xy.

```
point 1
DAV:  24    -0.285380655046E+03   -0.97626E-06   -0.44409E-06  7464   0.912E-02
   1 F= -.28538066E+03 E0= -.28538066E+03  d E =-.397219E-33  mag=     1.0000
  in kB      -8.87296   -11.08157    -6.51745    -0.20336     2.55950     0.92068
  largest force 286.8 meV/Å
point 2
DAV:  19    -0.285383592121E+03   -0.13409E-06   -0.11205E-06  5704   0.160E-02
   1 F= -.28538359E+03 E0= -.28538359E+03  d E =-.378510E-20  mag=     1.0000
  in kB     -15.01693   -12.26776   -14.05150     0.18058    -0.03037    -0.27922
  largest force 110.8 meV/Å
point 3
DAV:  19    -0.285382970976E+03   -0.78206E-06   -0.18433E-06  6144   0.206E-02
   1 F= -.28538297E+03 E0= -.28538297E+03  d E =-.448337E-34  mag=     1.0000
  in kB     -12.53313   -13.01908   -15.28640     0.22772    -2.35787    -0.43639
  largest force 156.2 meV/Å
point 4
DAV:  14    -0.285396574803E+03    0.83167E-06   -0.42042E-06  7424   0.110E-01
   1 F= -.28539657E+03 E0= -.28539657E+03  d E =-.131768E-29  mag=     1.0000
  in kB     -10.41263   -11.50897   -10.87937    -0.10555     0.06099    -0.14291
  largest force 127.9 meV/Å
point 5
DAV:  16    -0.285399270209E+03   -0.64962E-06   -0.27418E-06  6976   0.210E-02
   1 F= -.28539927E+03 E0= -.28539927E+03  d E =-.676318E-28  mag=     1.0000
  in kB     -11.34948   -11.32069   -10.78532     0.02465     0.46394     0.26852
  largest force 54.7 meV/Å
point 6
DAV:  15    -0.285400444542E+03    0.45418E-06   -0.65136E-07  5168   0.188E-02
   1 F= -.28540044E+03 E0= -.28540044E+03  d E =-.385131E-30  mag=     1.0000
  in kB     -11.82563   -11.62757   -11.95348    -0.10645    -0.12243     0.03727
  largest force 20.9 meV/Å
point 7
DAV:  11    -0.285400575079E+03    0.27430E-08   -0.32721E-06  6136   0.358E-02
   1 F= -.28540058E+03 E0= -.28540058E+03  d E =-.405048E-29  mag=     1.0000
  in kB     -11.50097   -11.62975   -11.69883     0.07292    -0.12476    -0.09770
  largest force 11.2 meV/Å
point 8
DAV:   5    -0.285400576281E+03   -0.10830E-06   -0.59868E-07  4264   0.129E-02
   1 F= -.28540058E+03 E0= -.28540058E+03  d E =-.475648E-29  mag=     1.0000
  in kB     -11.78592   -11.91905   -11.98561     0.07065    -0.11186    -0.07504
  largest force 10.3 meV/Å
point 9
DAV:  11    -0.285400329259E+03   -0.49357E-06   -0.27842E-06  6416   0.392E-02
   1 F= -.28540033E+03 E0= -.28540033E+03  d E =-.412847E-29  mag=     1.0000
  in kB     -12.53498   -12.28667   -12.68236    -0.07182     0.10547    -0.36065
  largest force 14.8 meV/Å
point 10
DAV:  12    -0.285400601976E+03    0.10286E-05   -0.20441E-06  5944   0.253E-02
   1 F= -.28540060E+03 E0= -.28540060E+03  d E =-.967050E-29  mag=     1.0000
  in kB     -11.77371   -11.78905   -11.93648     0.11023    -0.05250    -0.12700
  largest force 6.6 meV/Å
point 11
DAV:   8    -0.285400539384E+03    0.24826E-06   -0.28295E-06  6832   0.373E-02
   1 F= -.28540054E+03 E0= -.28540054E+03  d E =-.911961E-29  mag=     1.0000
  in kB     -12.05726   -11.97473   -12.18196     0.05392     0.00699    -0.28424
  largest force 10.5 meV/Å
point 12
DAV:  14    -0.285400554688E+03    0.33469E-09   -0.22216E-07  4256   0.740E-03
   1 F= -.28540055E+03 E0= -.28540055E+03  d E =-.112428E-28  mag=     1.0000
  in kB     -11.98471   -11.92327   -12.09636     0.05317    -0.02820    -0.21299
  largest force 5.6 meV/Å
point 13
DAV:  14    -0.285400524721E+03   -0.18020E-06   -0.59998E-07  4856   0.150E-02
   1 F= -.28540052E+03 E0= -.28540052E+03  d E =-.115015E-28  mag=     1.0000
  in kB     -11.65865   -11.83546   -11.81590     0.05074    -0.05977     0.06080
  largest force 23.6 meV/Å
point 14
DAV:  14    -0.285400589173E+03    0.25495E-07   -0.45167E-07  4328   0.141E-02
   1 F= -.28540059E+03 E0= -.28540059E+03  d E =-.125705E-28  mag=     1.0000
  in kB     -11.84979   -11.80780   -11.97994     0.08735    -0.03033    -0.16751
  largest force 4.3 meV/Å
point 15
DAV:  14    -0.285400584326E+03    0.11230E-06   -0.53162E-07  4336   0.134E-02
   1 F= -.28540058E+03 E0= -.28540058E+03  d E =-.108357E-28  mag=     1.0000
  in kB     -11.74101   -11.80620   -11.90437     0.12253    -0.09173    -0.02014
  largest force 11.0 meV/Å
point 16
DAV:  14    -0.285400592061E+03   -0.43976E-07   -0.70326E-07  4272   0.128E-02
   1 F= -.28540059E+03 E0= -.28540059E+03  d E =-.944132E-29  mag=     1.0000
  in kB     -11.77006   -11.84897   -11.96580     0.06512    -0.07073    -0.10330
  largest force 10.8 meV/Å
point 17
DAV:  14    -0.285400538784E+03   -0.11692E-06   -0.60808E-07  4576   0.123E-02
   1 F= -.28540054E+03 E0= -.28540054E+03  d E =-.273143E-28  mag=     1.0000
  in kB     -12.08545   -11.89996   -12.11343     0.11440    -0.03550    -0.20696
  largest force 11.4 meV/Å
point 18
DAV:  14    -0.285400607663E+03    0.11087E-06   -0.52963E-07  4304   0.105E-02
   1 F= -.28540061E+03 E0= -.28540061E+03  d E =-.130486E-28  mag=     1.0000
  in kB     -11.83448   -11.84099   -11.96820     0.09968    -0.08800    -0.10207
  largest force 4.0 meV/Å
point 19
DAV:  14    -0.285400607822E+03    0.10099E-07   -0.70747E-08  4160   0.453E-03
   1 F= -.28540061E+03 E0= -.28540061E+03  d E =-.132448E-28  mag=     1.0000
  in kB     -11.80130   -11.80630   -11.93975     0.10191    -0.08504    -0.10709
  largest force 2.7 meV/Å
```

The last point's cell, and its atoms' positions in Å and forces in eV/Å, follow. The atoms are in the order 16 O, 4 V, 3 Cu and 2 Y.

```
  volume of cell :      290.11
      direct lattice vectors                 reciprocal lattice vectors
     5.115437342  0.002138325 -0.003871867     0.195495393  0.080486508  0.055926270
    -2.477393214  6.009696740  0.011076281    -0.000036489  0.166302283  0.043635233
    -1.679363579 -2.475411957  9.432867766     0.000080287 -0.000162239  0.105984018

 POSITION                                       TOTAL-FORCE (eV/Angst)
 -----------------------------------------------------------------------------------
     -2.07141      0.43981      6.64867         0.000079     -0.000684      0.000540
     -3.68727      3.87942      7.49475        -0.000892     -0.000124     -0.000909
      0.18949     -0.81791      5.35761        -0.000438     -0.000418     -0.000386
     -1.78124      2.42444      4.70935        -0.000140     -0.000651      0.000298
      0.01388      1.02492      0.72282        -0.000107      0.001051     -0.001103
      2.58875      0.49887      0.38763         0.001458      0.001032     -0.000788
      0.79431      1.79088      5.89013        -0.000121     -0.000514     -0.000282
      0.27769      0.10921      8.00096         0.000228     -0.000333     -0.000234
     -1.21341      5.22284      2.59600        -0.000243      0.000771     -0.000303
      0.85456      1.98645      3.19274         0.000103      0.000098      0.000376
     -1.09793      3.19319      7.24352        -0.000196     -0.000469      0.000523
     -3.09414      1.75409      9.31887        -0.001635     -0.000208      0.000402
      3.84496      0.15652      3.11158        -0.000082      0.000304     -0.000124
      0.28896      4.27698      4.86837        -0.000529     -0.000423     -0.000552
      0.98464      4.04500      1.28923        -0.000840      0.000184     -0.000537
      3.38498      2.64129      2.02262        -0.000781      0.000547      0.000846
     -0.41421      4.99699      1.07385         0.001649     -0.001989      0.000340
     -0.67766     -0.59036      6.83557         0.000101      0.001762     -0.000022
     -0.49835      1.44118      2.26518         0.001906     -0.001499     -0.000108
     -0.44750      2.93965      5.66391         0.000412      0.001801      0.001244
      2.53396      2.60318      0.33467        -0.002608      0.000383      0.000500
      2.43837     -2.15425      8.69708         0.001692      0.001002      0.000753
     -2.88315      2.10676      7.31343         0.001136     -0.001289     -0.000080
      2.00206      0.42056      4.49841         0.000012      0.000089      0.000076
      2.08368      3.98513      3.38851        -0.000161     -0.000425     -0.000470
 -----------------------------------------------------------------------------------
    total drift:                                0.008858     -0.001070     -0.009670
```

This is the unstrained structure of polymorph S4. Reduced by its symmetry, with the conventional cell in Å and degrees and one atom of each site, it is:

```
P1; a 5.115, b 6.500, c 9.896, α 99.5, β 99.8, γ 112.4
Y 0.677 0.266 0.477
Y 0.918 0.811 0.359
V 0.381 0.878 0.113
V 0.202 0.200 0.725
V 0.145 0.339 0.240
V 0.466 0.736 0.600
Cu 0.724 0.447 0.035
Cu 0.790 0.021 0.922
Cu 0.015 0.670 0.775
O 0.002 0.363 0.704
O 0.011 0.972 0.793
O 0.271 0.098 0.568
O 0.110 0.609 0.499
O 0.126 0.202 0.076
O 0.568 0.100 0.041
O 0.629 0.555 0.624
O 0.511 0.367 0.848
O 0.328 0.982 0.274
O 0.506 0.470 0.338
O 0.447 0.847 0.767
O 0.057 0.698 0.987
O 0.938 0.162 0.330
O 0.673 0.924 0.515
O 0.590 0.729 0.136
O 0.987 0.527 0.214
Y has 8 O at 2.30–2.43 Å; V has 4 O at 1.66–1.75 Å; Cu has 4 or 5 O at 1.86–2.11 Å.
```

Tensors and directions refer to the frame that has x along a and y in the plane of a and b. In it the conventional cell's vectors, in Å, are:

```
a = 5.1154 0.0021 -0.0039
b = -2.4774 6.0097 0.0111
c = -1.6794 -2.4754 9.4329
```

### The strained cells

Hooke's law in Voigt's notation is σ = C ε, where the indices 1 to 6 stand for xx, yy, zz, yz, xz and xy, and a shear is the engineering strain, twice the tensor's entry. The symmetry of this cell leaves 21 independent constants. Each strain gives six stresses, and 6 strains fix them all. Each is taken with both signs, and half the difference of the two stresses is used, which cancels the stress at rest and the term of second order. In each run the first point has the atoms carried along by the strain, and the later ones relax them at a fixed cell. The last geometry is calculated again, from its own orbitals, since the stress settles later than the energy. The forces' change between such repeats is their noise, and can take them a little over the limit.

Strain 1 is ε₁ = 1%.

```
point 1
DAV:  28    -0.285370026170E+03    0.77015E-06   -0.92210E-07  6312   0.345E-02
   1 F= -.28537003E+03 E0= -.28537003E+03  d E =-.136576E-49  mag=     1.0000
  in kB     -42.14411   -24.39528   -26.84495     1.08374    -0.85218    -0.68110
  largest force 302.6 meV/Å
point 2
DAV:  15    -0.285379449199E+03   -0.18066E-06   -0.44668E-06  6568   0.431E-02
   1 F= -.28537945E+03 E0= -.28537945E+03  d E =-.160736E-22  mag=     1.0000
  in kB     -30.22760   -19.37455   -21.73428     0.03162    -0.59011     1.74529
  largest force 53.7 meV/Å
point 3
DAV:  17    -0.285378172458E+03   -0.26143E-06   -0.11840E-06  5096   0.174E-02
   1 F= -.28537817E+03 E0= -.28537817E+03  d E =-.216606E-16  mag=     1.0000
  in kB     -29.42538   -17.55444   -20.74303    -0.63813    -0.03660     0.85603
  largest force 58.8 meV/Å
point 4
DAV:  16    -0.285380095725E+03   -0.85858E-06   -0.11321E-05  8704   0.376E-02
   1 F= -.28538010E+03 E0= -.28538010E+03  d E =-.504240E-13  mag=     1.0000
  in kB     -30.61500   -18.80242   -21.54813    -0.27617    -0.42626     1.44483
  largest force 17.7 meV/Å
point 5
DAV:  14    -0.285380136480E+03    0.22307E-06   -0.66294E-07  5008   0.166E-02
   1 F= -.28538014E+03 E0= -.28538014E+03  d E =-.114380E-31  mag=     1.0000
  in kB     -31.36934   -19.40580   -22.02371    -0.30027    -0.25501     1.26211
  largest force 12.8 meV/Å
point 6
DAV:  14    -0.285379817089E+03    0.63027E-06   -0.12577E-06  5272   0.218E-02
   1 F= -.28537982E+03 E0= -.28537982E+03  d E =-.706237E-29  mag=     1.0000
  in kB     -31.76840   -19.66545   -22.27725    -0.25632    -0.19992     1.14488
  largest force 14.7 meV/Å
point 7
DAV:  14    -0.285380098624E+03   -0.51700E-06   -0.14382E-06  5096   0.138E-02
   1 F= -.28538010E+03 E0= -.28538010E+03  d E =-.532592E-27  mag=     1.0000
  in kB     -31.46432   -19.46538   -22.10419    -0.22770    -0.29617     1.26190
  largest force 35.7 meV/Å
point 8
DAV:  14    -0.285380135072E+03   -0.29362E-06   -0.43080E-07  4272   0.103E-02
   1 F= -.28538014E+03 E0= -.28538014E+03  d E =-.488059E-26  mag=     1.0000
  in kB     -31.19204   -19.35401   -22.04307    -0.22658    -0.27519     1.24536
  largest force 16.4 meV/Å
point 9
DAV:  14    -0.285380184048E+03   -0.26041E-07   -0.31339E-07  4320   0.101E-02
   1 F= -.28538018E+03 E0= -.28538018E+03  d E =-.835394E-25  mag=     1.0000
  in kB     -31.06020   -19.18520   -21.87679    -0.30778    -0.30994     1.27163
  largest force 8.2 meV/Å
point 10
DAV:  14    -0.285380178264E+03   -0.38213E-07   -0.42159E-07  4336   0.116E-02
   1 F= -.28538018E+03 E0= -.28538018E+03  d E =-.208766E-24  mag=     1.0000
  in kB     -30.97982   -19.12172   -21.78962    -0.29486    -0.27311     1.29933
  largest force 11.8 meV/Å
point 11
DAV:  14    -0.285380160833E+03   -0.57742E-07   -0.39143E-07  4360   0.107E-02
   1 F= -.28538016E+03 E0= -.28538016E+03  d E =-.349817E-24  mag=     1.0000
  in kB     -30.98456   -19.14806   -21.86308    -0.25525    -0.27368     1.25460
  largest force 7.6 meV/Å
point 12
DAV:  14    -0.285380180343E+03    0.10775E-06   -0.31499E-07  4220   0.866E-03
   1 F= -.28538018E+03 E0= -.28538018E+03  d E =-.933807E-24  mag=     1.0000
  in kB     -30.93660   -19.13127   -21.80252    -0.29178    -0.29237     1.27786
  largest force 13.2 meV/Å
point 13
DAV:  14    -0.285380190280E+03   -0.21973E-07   -0.32112E-07  4256   0.880E-03
   1 F= -.28538019E+03 E0= -.28538019E+03  d E =-.203789E-23  mag=     1.0000
  in kB     -30.94761   -19.08532   -21.76811    -0.30802    -0.28340     1.27745
  largest force 9.2 meV/Å
point 14
DAV:  14    -0.285380180676E+03    0.29104E-09   -0.29654E-07  4232   0.967E-03
   1 F= -.28538018E+03 E0= -.28538018E+03  d E =-.170704E-23  mag=     1.0000
  in kB     -30.98318   -19.14152   -21.85961    -0.28083    -0.28013     1.24255
  largest force 16.8 meV/Å
point 15
DAV:  14    -0.285380192276E+03   -0.72461E-07   -0.31083E-07  4256   0.112E-02
   1 F= -.28538019E+03 E0= -.28538019E+03  d E =-.317027E-23  mag=     1.0000
  in kB     -31.15823   -19.32611   -21.96581    -0.30549    -0.29862     1.32857
  largest force 12.2 meV/Å
point 16
DAV:  14    -0.285380192337E+03    0.18704E-06   -0.38365E-07  4256   0.988E-03
   1 F= -.28538019E+03 E0= -.28538019E+03  d E =-.317866E-23  mag=     1.0000
  in kB     -30.90150   -19.06777   -21.77116    -0.30710    -0.28678     1.24836
  largest force 10.8 meV/Å
point 17
DAV:  14    -0.285380195375E+03   -0.39239E-07   -0.31317E-07  4244   0.103E-02
   1 F= -.28538020E+03 E0= -.28538020E+03  d E =-.356423E-23  mag=     1.0000
  in kB     -31.02429   -19.19645   -21.87463    -0.29743    -0.26504     1.28371
  largest force 8.6 meV/Å
point 18
DAV:  14    -0.285380195625E+03   -0.32363E-07   -0.29611E-07  4164   0.101E-02
   1 F= -.28538020E+03 E0= -.28538020E+03  d E =-.449368E-23  mag=     1.0000
  in kB     -30.97275   -19.14652   -21.78913    -0.31143    -0.31787     1.30942
  largest force 10.9 meV/Å
point 19
DAV:  14    -0.285380160219E+03   -0.28165E-06   -0.51655E-07  4256   0.159E-02
   1 F= -.28538016E+03 E0= -.28538016E+03  d E =-.240096E-23  mag=     1.0000
  in kB     -31.08839   -19.25343   -21.97384    -0.26042    -0.27047     1.25573
  largest force 20.4 meV/Å
point 20
DAV:  14    -0.285380160810E+03   -0.23407E-07   -0.62183E-08  4100   0.415E-03
   1 F= -.28538016E+03 E0= -.28538016E+03  d E =-.247806E-23  mag=     1.0000
  in kB     -31.06802   -19.22832   -21.92535    -0.26306    -0.27208     1.25529
  largest force 11.2 meV/Å
```

The last point's cell, positions and forces are:

```
  volume of cell :      293.02
      direct lattice vectors                 reciprocal lattice vectors
     5.166591700  0.002138300 -0.003871900     0.193559796  0.080486507  0.055926270
    -2.502167100  6.009696700  0.011076300    -0.000036127  0.166302284  0.043635234
    -1.696157200 -2.475412000  9.432867800     0.000079493 -0.000162239  0.105984017

 POSITION                                       TOTAL-FORCE (eV/Angst)
 -----------------------------------------------------------------------------------
     -2.08551      0.44425      6.64623         0.000563     -0.000526     -0.000256
     -3.72032      3.88262      7.50220        -0.004794      0.001734      0.000108
      0.18269     -0.81435      5.36086         0.000238      0.000985     -0.000205
     -1.78884      2.42570      4.70672         0.000695     -0.000727      0.001599
     -0.00460      1.00646      0.73410        -0.000571      0.001204      0.000789
      2.61054      0.49562      0.37723         0.005283      0.000783      0.001348
      0.81267      1.79910      5.88716        -0.000861     -0.000071     -0.001266
      0.26911      0.11546      8.00148         0.002149     -0.001674      0.002213
     -1.22754      5.22336      2.59629         0.000822     -0.001124      0.000824
      0.85565      1.98486      3.19243        -0.001660     -0.002128      0.001921
     -1.09771      3.19410      7.23526        -0.000591      0.001961     -0.000197
     -3.11863      1.74757      9.31800         0.002781      0.000419     -0.001001
      3.88261      0.15761      3.11989         0.001670     -0.001714     -0.001104
      0.28761      4.27765      4.86664        -0.000946     -0.001266     -0.000398
      0.97824      4.05360      1.30018        -0.000796      0.000783      0.000108
      3.41691      2.63662      2.02156        -0.002188     -0.001815      0.002218
     -0.42210      4.99798      1.07550         0.002997     -0.002730     -0.004695
     -0.68827     -0.58616      6.83784        -0.001065      0.004118      0.001672
     -0.50886      1.44155      2.27364        -0.004502      0.001231     -0.004815
     -0.44533      2.93438      5.65646         0.002922      0.001795      0.001625
      2.58525      2.59898      0.32327         0.008320     -0.002626     -0.006942
      2.46240     -2.16273      8.69622        -0.004801      0.005707     -0.003241
     -2.90034      2.11613      7.30936        -0.005200     -0.004114      0.008491
      2.01958      0.41944      4.49912        -0.000562     -0.000715      0.000365
      2.10295      3.98500      3.38780         0.000098      0.000508      0.000839
 -----------------------------------------------------------------------------------
    total drift:                                0.015321     -0.000115     -0.008445
```

Strain 1 reversed is ε₁ = −1%.

```
point 1
DAV:  24    -0.285374565675E+03    0.63822E-06   -0.37517E-06  7336   0.982E-02
   1 F= -.28537457E+03 E0= -.28537457E+03  d E =-.169139E-14  mag=     1.0000
  in kB      20.06169     1.68331     4.28248    -1.13443     0.79653     0.63611
  largest force 319.4 meV/Å
point 2
DAV:  17    -0.285381322462E+03   -0.10711E-05   -0.24610E-06  6296   0.213E-02
   1 F= -.28538132E+03 E0= -.28538132E+03  d E =-.137294E-46  mag=     1.0000
  in kB       6.97826    -3.55049    -2.24147    -0.17887     0.62307    -3.00823
  largest force 67.6 meV/Å
point 3
DAV:  19    -0.285373784754E+03   -0.11772E-05   -0.39202E-06  6328   0.224E-02
   1 F= -.28537378E+03 E0= -.28537378E+03  d E =-.275220E-22  mag=     1.0000
  in kB       4.20552    -6.76397    -3.49174     1.34615    -0.21151    -1.71190
  largest force 168.2 meV/Å
point 4
DAV:  15    -0.285384148983E+03   -0.29975E-06   -0.40493E-06  7016   0.985E-02
   1 F= -.28538415E+03 E0= -.28538415E+03  d E =-.745687E-20  mag=     1.0000
  in kB       8.95302    -3.74981    -1.35671     0.40483     0.42051    -1.91172
  largest force 45.4 meV/Å
point 5
DAV:  14    -0.285384127180E+03   -0.11551E-05   -0.16820E-06  5904   0.341E-02
   1 F= -.28538413E+03 E0= -.28538413E+03  d E =-.544388E-17  mag=     1.0000
  in kB       8.97858    -3.83211    -1.24468     0.52477     0.30856    -1.58078
  largest force 26.8 meV/Å
point 6
DAV:  14    -0.285384544094E+03   -0.57634E-06   -0.21908E-06  5528   0.224E-02
   1 F= -.28538454E+03 E0= -.28538454E+03  d E =-.443189E-16  mag=     1.0000
  in kB       8.17863    -3.95688    -1.86290     0.34869     0.24827    -1.83263
  largest force 13.6 meV/Å
point 7
DAV:  14    -0.285384545508E+03   -0.87121E-06   -0.53686E-06  7208   0.229E-02
   1 F= -.28538455E+03 E0= -.28538455E+03  d E =-.107208E-14  mag=     1.0000
  in kB       8.35256    -3.82844    -1.58797     0.42506     0.22320    -1.98091
  largest force 14.4 meV/Å
point 8
DAV:  14    -0.285384517214E+03   -0.11023E-05   -0.12386E-06  5328   0.155E-02
   1 F= -.28538452E+03 E0= -.28538452E+03  d E =-.510584E-14  mag=     1.0000
  in kB       8.62387    -3.77798    -1.42250     0.43846     0.28725    -1.93873
  largest force 25.1 meV/Å
point 9
DAV:  15    -0.285384312004E+03    0.74264E-06   -0.53211E-07  4648   0.157E-02
   1 F= -.28538431E+03 E0= -.28538431E+03  d E =-.244480E-13  mag=     1.0000
  in kB       9.21415    -3.30019    -1.01837     0.43026     0.41545    -1.93132
  largest force 17.2 meV/Å
point 10
DAV:  15    -0.285384589402E+03   -0.42390E-06   -0.41500E-07  4384   0.135E-02
   1 F= -.28538459E+03 E0= -.28538459E+03  d E =-.744559E-13  mag=     1.0000
  in kB       8.78277    -3.62066    -1.29558     0.35115     0.30842    -1.91201
  largest force 26.8 meV/Å
point 11
DAV:  14    -0.285384587008E+03    0.30363E-06   -0.12835E-06  4920   0.173E-02
   1 F= -.28538459E+03 E0= -.28538459E+03  d E =-.156169E-12  mag=     1.0000
  in kB       8.73599    -3.60561    -1.37047     0.36670     0.31139    -1.87712
  largest force 26.3 meV/Å
point 12
DAV:  14    -0.285384597327E+03    0.46920E-06   -0.53720E-07  4360   0.102E-02
   1 F= -.28538460E+03 E0= -.28538460E+03  d E =-.377963E-34  mag=     1.0000
  in kB       8.31428    -3.94396    -1.70523     0.42801     0.30808    -1.87113
  largest force 25.6 meV/Å
point 13
DAV:  14    -0.285384429506E+03   -0.83851E-06   -0.22712E-06  5856   0.168E-02
   1 F= -.28538443E+03 E0= -.28538443E+03  d E =-.182169E-12  mag=     1.0000
  in kB       7.95348    -4.13460    -1.93431     0.42517     0.26519    -1.92853
  largest force 23.1 meV/Å
point 14
DAV:  14    -0.285384650314E+03   -0.37356E-06   -0.95839E-07  5056   0.147E-02
   1 F= -.28538465E+03 E0= -.28538465E+03  d E =-.708727E-34  mag=     1.0000
  in kB       8.28759    -3.94559    -1.70463     0.48489     0.30401    -1.87560
  largest force 22.1 meV/Å
point 15
DAV:  14    -0.285384622474E+03   -0.26661E-06   -0.63189E-07  4368   0.116E-02
   1 F= -.28538462E+03 E0= -.28538462E+03  d E =-.695788E-34  mag=     1.0000
  in kB       8.40713    -3.89672    -1.65143     0.42598     0.29904    -1.91627
  largest force 22.8 meV/Å
point 16
DAV:  14    -0.285384630874E+03    0.13439E-06   -0.33086E-07  4256   0.112E-02
   1 F= -.28538463E+03 E0= -.28538463E+03  d E =-.467097E-34  mag=     1.0000
  in kB       8.66210    -3.70217    -1.49173     0.40267     0.24887    -1.95831
  largest force 16.9 meV/Å
point 17
DAV:  14    -0.285384534313E+03   -0.14633E-06   -0.66063E-07  4760   0.184E-02
   1 F= -.28538453E+03 E0= -.28538453E+03  d E =-.676626E-34  mag=     1.0000
  in kB       8.67005    -3.71018    -1.60235     0.36131     0.17170    -1.87419
  largest force 42.6 meV/Å
point 18
DAV:  14    -0.285384682343E+03   -0.43801E-08   -0.54983E-07  4616   0.116E-02
   1 F= -.28538468E+03 E0= -.28538468E+03  d E =-.982071E-34  mag=     1.0000
  in kB       8.56556    -3.77188    -1.58615     0.40253     0.24739    -1.92668
  largest force 17.9 meV/Å
point 19
DAV:  14    -0.285384631008E+03    0.10525E-06   -0.39417E-07  4296   0.110E-02
   1 F= -.28538463E+03 E0= -.28538463E+03  d E =-.616436E-34  mag=     1.0000
  in kB       8.55080    -3.78585    -1.58928     0.39654     0.24750    -1.95178
  largest force 22.8 meV/Å
point 20
DAV:  14    -0.285384631030E+03    0.30341E-08   -0.45570E-08  4160   0.387E-03
   1 F= -.28538463E+03 E0= -.28538463E+03  d E =-.636058E-34  mag=     1.0000
  in kB       8.58391    -3.75674    -1.53319     0.39218     0.24416    -1.94582
  largest force 18.4 meV/Å
point 21
DAV:  27    -0.285384631792E+03   -0.29754E-06   -0.37407E-06  8100   0.197E-02
   1 F= -.28538463E+03 E0= -.28538463E+03  d E =-.888129E-34  mag=     1.0000
  in kB       8.47899    -3.85761    -1.61224     0.37614     0.24383    -1.93531
  largest force 17.7 meV/Å
point 22
DAV:  14    -0.285384588915E+03    0.69680E-06   -0.14170E-06  6375   0.157E-02
   1 F= -.28538459E+03 E0= -.28538459E+03  d E =-.851959E-34  mag=     1.0000
  in kB       8.38731    -4.01776    -1.72969     0.40892     0.25510    -1.76855
  largest force 9.1 meV/Å
point 23
DAV:  14    -0.285384604827E+03   -0.68307E-07   -0.55173E-07  5460   0.137E-02
   1 F= -.28538460E+03 E0= -.28538460E+03  d E =-.443925E-26  mag=     1.0000
  in kB       8.23004    -3.96570    -1.76532     0.41518     0.26910    -1.90291
  largest force 14.5 meV/Å
point 24
DAV:  14    -0.285384471263E+03   -0.54170E-06   -0.97482E-07  5985   0.167E-02
   1 F= -.28538447E+03 E0= -.28538447E+03  d E =-.422478E-24  mag=     1.0000
  in kB       8.14944    -3.90762    -1.74507     0.39734     0.27283    -2.11604
  largest force 15.7 meV/Å
point 25
DAV:  14    -0.285384665818E+03   -0.46348E-07   -0.34123E-06  8025   0.163E-02
   1 F= -.28538467E+03 E0= -.28538467E+03  d E =-.181038E-24  mag=     1.0000
  in kB       8.13160    -4.05546    -1.81226     0.40014     0.27734    -1.90647
  largest force 12.8 meV/Å
point 26
DAV:  14    -0.285384637130E+03    0.52701E-06   -0.82529E-07  6090   0.142E-02
   1 F= -.28538464E+03 E0= -.28538464E+03  d E =-.749023E-25  mag=     1.0000
  in kB       8.32212    -3.89458    -1.67641     0.37882     0.27010    -1.84665
  largest force 8.9 meV/Å
point 27
DAV:  14    -0.285384523857E+03    0.94542E-06   -0.12273E-06  6375   0.171E-02
   1 F= -.28538452E+03 E0= -.28538452E+03  d E =-.224039E-25  mag=     1.0000
  in kB       8.38615    -3.93381    -1.72052     0.35376     0.21003    -1.84079
  largest force 12.8 meV/Å
point 28
DAV:  14    -0.285384607063E+03   -0.17454E-06   -0.67056E-07  5850   0.928E-03
   1 F= -.28538461E+03 E0= -.28538461E+03  d E =-.962203E-25  mag=     1.0000
  in kB       8.29936    -3.94278    -1.77834     0.39767     0.23057    -1.87058
  largest force 25.4 meV/Å
point 29
DAV:  14    -0.285384535580E+03   -0.71886E-08   -0.67371E-07  5940   0.933E-03
   1 F= -.28538454E+03 E0= -.28538454E+03  d E =-.493725E-24  mag=     1.0000
  in kB       8.32944    -3.95353    -1.75823     0.38751     0.18584    -1.88322
  largest force 30.5 meV/Å
point 30
DAV:  14    -0.285384643027E+03   -0.16604E-07   -0.26355E-07  5460   0.880E-03
   1 F= -.28538464E+03 E0= -.28538464E+03  d E =-.967818E-25  mag=     1.0000
  in kB       8.31244    -3.94435    -1.73523     0.37866     0.23985    -1.84879
  largest force 8.9 meV/Å
point 31
DAV:  14    -0.285384637069E+03   -0.28173E-07   -0.17074E-07  5460   0.792E-03
   1 F= -.28538464E+03 E0= -.28538464E+03  d E =-.815142E-25  mag=     1.0000
  in kB       8.23123    -3.98007    -1.78592     0.39537     0.26950    -1.84902
  largest force 17.5 meV/Å
point 32
DAV:  14    -0.285384637092E+03    0.39290E-09   -0.11034E-08  4875   0.162E-03
   1 F= -.28538464E+03 E0= -.28538464E+03  d E =-.819733E-25  mag=     1.0000
  in kB       8.27158    -3.94831    -1.74453     0.39485     0.26910    -1.85096
  largest force 10.0 meV/Å
```

The last point's cell, positions and forces are:

```
  volume of cell :      287.21
      direct lattice vectors                 reciprocal lattice vectors
     5.064282900  0.002138300 -0.003871900     0.197470097  0.080486510  0.055926272
    -2.452619300  6.009696700  0.011076300    -0.000036857  0.166302284  0.043635234
    -1.662570000 -2.475412000  9.432867800     0.000081099 -0.000162239  0.105984017

 POSITION                                       TOTAL-FORCE (eV/Angst)
 -----------------------------------------------------------------------------------
     -2.05772      0.43396      6.65148         0.000992      0.000547     -0.001027
     -3.65169      3.87521      7.48656        -0.000739      0.000774      0.000657
      0.19646     -0.82108      5.35412         0.000539     -0.000872     -0.000484
     -1.77284      2.42334      4.71233         0.000202     -0.001235      0.000834
      0.03337      1.05028      0.70913        -0.000098     -0.004345     -0.001022
      2.56905      0.50075      0.39751         0.001885      0.002147     -0.001935
      0.77742      1.78220      5.89325        -0.001283      0.000305     -0.002990
      0.28471      0.10345      8.00175        -0.002037     -0.001651     -0.003772
     -1.19970      5.22388      2.59431        -0.001151     -0.000957      0.003210
      0.85180      1.98916      3.19328        -0.000174     -0.002048      0.000238
     -1.09529      3.19156      7.25189        -0.002836     -0.003568     -0.000514
     -3.06995      1.76039      9.32090        -0.000092      0.000552     -0.001966
      3.80756      0.15541      3.10185         0.001484     -0.000914     -0.000507
      0.29047      4.27670      4.86999        -0.000510     -0.002646     -0.000208
      0.99097      4.03482      1.27898        -0.004578      0.000337      0.000196
      3.35088      2.64502      2.02361         0.000955     -0.001691      0.002978
     -0.40626      4.99516      1.07151         0.003171     -0.003392     -0.000628
     -0.66659     -0.59487      6.83317        -0.000266      0.002991      0.003827
     -0.48816      1.44147      2.25573        -0.004547      0.004658      0.001951
     -0.44820      2.94439      5.67119         0.002636      0.007309      0.000900
      2.47101      2.60354      0.35000         0.005668      0.008164     -0.000961
      2.41654     -2.14377      8.69703         0.001957     -0.003683      0.000464
     -2.86421      2.09585      7.31923        -0.000050     -0.000972      0.002137
      1.98522      0.42218      4.49712        -0.000368     -0.000616      0.000007
      2.06505      3.98579      3.38955        -0.000761      0.000806     -0.001383
 -----------------------------------------------------------------------------------
    total drift:                               -0.003399     -0.002627     -0.008922
```

Strain 2 is ε₂ = 1%.

```
point 1
DAV:  25    -0.285372319322E+03    0.10862E-05   -0.72877E-06  8720   0.599E-02
   1 F= -.28537232E+03 E0= -.28537232E+03  d E =-.149082E-15  mag=     1.0000
  in kB     -24.39515   -40.73105   -23.82295    -0.03756     1.49251     0.20609
  largest force 294.7 meV/Å
point 2
DAV:  15    -0.285380447541E+03   -0.11435E-05   -0.99931E-06  8768   0.330E-02
   1 F= -.28538045E+03 E0= -.28538045E+03  d E =-.125715E-50  mag=     1.0000
  in kB     -19.47276   -29.66340   -20.84120    -0.00068     0.54269    -1.38142
  largest force 63.6 meV/Å
point 3
DAV:  17    -0.285380510445E+03   -0.20419E-06   -0.80819E-07  5184   0.144E-02
   1 F= -.28538051E+03 E0= -.28538051E+03  d E =-.310943E-21  mag=     1.0000
  in kB     -18.02196   -29.54707   -20.56828     0.29381    -0.04021    -0.30705
  largest force 38.0 meV/Å
point 4
DAV:  13    -0.285380640110E+03    0.23880E-06   -0.64813E-06  7176   0.785E-02
   1 F= -.28538064E+03 E0= -.28538064E+03  d E =-.506454E-18  mag=     1.0000
  in kB     -18.49205   -30.40715   -20.66199     0.41078    -0.19542    -0.48227
  largest force 47.8 meV/Å
point 5
DAV:  15    -0.285380526670E+03   -0.17869E-06   -0.67728E-07  4928   0.323E-02
   1 F= -.28538053E+03 E0= -.28538053E+03  d E =-.750476E-18  mag=     1.0000
  in kB     -19.53331   -30.64989   -21.06322     0.00053     0.53120    -1.41334
  largest force 37.9 meV/Å
point 6
DAV:  14    -0.285381118893E+03   -0.55632E-06   -0.62312E-06  6944   0.262E-02
   1 F= -.28538112E+03 E0= -.28538112E+03  d E =-.291965E-33  mag=     1.0000
  in kB     -18.81483   -30.30244   -20.57141     0.25490    -0.02035    -0.68841
  largest force 17.1 meV/Å
point 7
DAV:  14    -0.285381341202E+03   -0.20641E-06   -0.24533E-06  5664   0.173E-02
   1 F= -.28538134E+03 E0= -.28538134E+03  d E =-.110918E-29  mag=     1.0000
  in kB     -18.97076   -30.29709   -20.64176     0.14162     0.16839    -0.78776
  largest force 25.1 meV/Å
point 8
DAV:  14    -0.285380987674E+03   -0.56483E-07   -0.29525E-06  6152   0.285E-02
   1 F= -.28538099E+03 E0= -.28538099E+03  d E =-.218033E-27  mag=     1.0000
  in kB     -19.39471   -30.51112   -20.99646    -0.03724     0.40607    -0.82887
  largest force 28.8 meV/Å
point 9
DAV:  14    -0.285381387004E+03   -0.15195E-06   -0.11648E-06  4968   0.177E-02
   1 F= -.28538139E+03 E0= -.28538139E+03  d E =-.159188E-23  mag=     1.0000
  in kB     -19.07100   -30.45447   -20.91125     0.12166     0.21821    -0.71684
  largest force 23.0 meV/Å
point 10
DAV:  14    -0.285381398662E+03    0.26426E-06   -0.69992E-07  4856   0.129E-02
   1 F= -.28538140E+03 E0= -.28538140E+03  d E =-.236048E-21  mag=     1.0000
  in kB     -19.05817   -30.50674   -21.08836     0.07494     0.21813    -0.72226
  largest force 8.7 meV/Å
point 11
DAV:  14    -0.285381395676E+03    0.51463E-07   -0.50545E-07  4336   0.130E-02
   1 F= -.28538140E+03 E0= -.28538140E+03  d E =-.114134E-20  mag=     1.0000
  in kB     -18.84558   -30.27216   -20.88623     0.16482     0.16423    -0.72970
  largest force 14.3 meV/Å
point 12
DAV:  14    -0.285381413830E+03   -0.19427E-07   -0.39754E-07  4256   0.107E-02
   1 F= -.28538141E+03 E0= -.28538141E+03  d E =-.391898E-20  mag=     1.0000
  in kB     -19.09304   -30.40154   -20.93524     0.14462     0.17042    -0.77613
  largest force 6.6 meV/Å
point 13
DAV:  14    -0.285381425626E+03   -0.31495E-06   -0.33189E-07  4288   0.114E-02
   1 F= -.28538143E+03 E0= -.28538143E+03  d E =-.167442E-19  mag=     1.0000
  in kB     -18.99138   -30.41441   -20.90852     0.10683     0.21380    -0.70132
  largest force 10.3 meV/Å
point 14
DAV:  14    -0.285381422080E+03    0.95955E-07   -0.50021E-07  4256   0.140E-02
   1 F= -.28538142E+03 E0= -.28538142E+03  d E =-.282638E-19  mag=     1.0000
  in kB     -18.88187   -30.33389   -20.88663     0.15719     0.14890    -0.73363
  largest force 13.5 meV/Å
point 15
DAV:  14    -0.285381418967E+03   -0.16129E-06   -0.40212E-07  4256   0.110E-02
   1 F= -.28538142E+03 E0= -.28538142E+03  d E =-.219363E-19  mag=     1.0000
  in kB     -19.16616   -30.46119   -21.00621     0.14553     0.17084    -0.74087
  largest force 15.7 meV/Å
point 16
DAV:  14    -0.285381420255E+03    0.10645E-06   -0.31564E-07  4256   0.109E-02
   1 F= -.28538142E+03 E0= -.28538142E+03  d E =-.736151E-19  mag=     1.0000
  in kB     -18.99087   -30.39455   -20.87867     0.15601     0.18056    -0.70095
  largest force 15.6 meV/Å
point 17
DAV:  14    -0.285381427788E+03   -0.33501E-06   -0.43223E-07  4256   0.988E-03
   1 F= -.28538143E+03 E0= -.28538143E+03  d E =-.713008E-19  mag=     1.0000
  in kB     -18.96739   -30.44661   -20.94227     0.14120     0.15828    -0.72092
  largest force 5.4 meV/Å
point 18
DAV:  14    -0.285381427997E+03   -0.13817E-07   -0.48188E-08  4136   0.412E-03
   1 F= -.28538143E+03 E0= -.28538143E+03  d E =-.805954E-19  mag=     1.0000
  in kB     -18.95994   -30.42772   -20.92802     0.14140     0.15555    -0.72214
  largest force 5.2 meV/Å
```

The last point's cell, positions and forces are:

```
  volume of cell :      293.02
      direct lattice vectors                 reciprocal lattice vectors
     5.115437300  0.002159700 -0.003871900     0.195495395  0.079689612  0.055926271
    -2.477393200  6.069793700  0.011076300    -0.000036489  0.164655726  0.043635233
    -1.679363600 -2.500166100  9.432867800     0.000080288 -0.000160633  0.105984017

 POSITION                                       TOTAL-FORCE (eV/Angst)
 -----------------------------------------------------------------------------------
     -2.07020      0.44596      6.64771        -0.000845      0.001234      0.001489
     -3.68373      3.92200      7.49098         0.002626     -0.002580     -0.003693
      0.18477     -0.81848      5.36001         0.000473      0.000981     -0.000428
     -1.77753      2.45421      4.71018        -0.001230     -0.000364      0.001571
      0.00443      1.03604      0.72741         0.000429      0.000756      0.002800
      2.58503      0.49361      0.38609        -0.001844      0.000938      0.003509
      0.80371      1.81823      5.88555         0.001721     -0.001435      0.000087
      0.28011      0.09718      7.99926        -0.000015     -0.000654      0.000694
     -1.21879      5.27190      2.59572         0.000979     -0.000371      0.001227
      0.85305      2.00233      3.19036         0.001978      0.000682     -0.001022
     -1.09183      3.21497      7.24162        -0.001974     -0.000578     -0.004387
     -3.09738      1.77235      9.31970        -0.001308     -0.000748     -0.000513
      3.84631      0.16378      3.11930        -0.000647     -0.000450      0.000649
      0.28273      4.31798      4.86668         0.000217      0.000247     -0.001599
      0.97890      4.09999      1.30050         0.002023     -0.001970     -0.000417
      3.38090      2.66204      2.02447         0.000582      0.002194     -0.001160
     -0.41705      5.05082      1.07384        -0.001909      0.001885     -0.002267
     -0.68361     -0.59857      6.83744        -0.000750     -0.003812      0.001529
     -0.50510      1.45482      2.27085         0.002959     -0.001790     -0.001895
     -0.44073      2.96878      5.65986         0.000240      0.002012      0.001760
      2.55867      2.62551      0.32515        -0.002785      0.002197      0.001998
      2.43972     -2.18134      8.69707         0.000529      0.000608      0.000147
     -2.87771      2.13426      7.30893        -0.002206      0.000562      0.001619
      1.99893      0.42419      4.50017         0.000383     -0.000114     -0.000958
      2.08045      4.02600      3.38662         0.000375      0.000570     -0.000741
 -----------------------------------------------------------------------------------
    total drift:                                0.010466     -0.003343     -0.010462
```

Strain 2 reversed is ε₂ = −1%.

```
point 1
DAV:  28    -0.285375706751E+03   -0.11293E-05   -0.12168E-06  6360   0.310E-02
   1 F= -.28537571E+03 E0= -.28537571E+03  d E =-.115151E-16  mag=     1.0000
  in kB       1.53626    18.94457     0.74483     0.11450    -1.95769    -0.42585
  largest force 318.5 meV/Å
point 2
DAV:  14    -0.285384641532E+03   -0.44735E-06   -0.34356E-06  6816   0.574E-02
   1 F= -.28538464E+03 E0= -.28538464E+03  d E =-.714482E-46  mag=     1.0000
  in kB      -3.49262     7.47564    -2.26858     0.22681    -0.79697     0.89623
  largest force 55.1 meV/Å
point 3
DAV:  14    -0.285383607754E+03    0.85080E-06   -0.29098E-06  6776   0.709E-02
   1 F= -.28538361E+03 E0= -.28538361E+03  d E =-.465448E-52  mag=     1.0000
  in kB      -4.80961     7.57266    -2.42922    -0.05099     0.15848    -0.19868
  largest force 50.2 meV/Å
point 4
DAV:  15    -0.285385343059E+03   -0.21034E-06   -0.21539E-06  6008   0.194E-02
   1 F= -.28538534E+03 E0= -.28538534E+03  d E =-.101858E-45  mag=     1.0000
  in kB      -3.51459     8.83332    -1.76726    -0.02312    -0.04899     0.44875
  largest force 19.8 meV/Å
point 5
DAV:  14    -0.285385430603E+03    0.79090E-08   -0.11250E-06  5088   0.151E-02
   1 F= -.28538543E+03 E0= -.28538543E+03  d E =-.897026E-44  mag=     1.0000
  in kB      -3.92307     8.20371    -2.24503    -0.01269    -0.19797     0.39348
  largest force 22.5 meV/Å
point 6
DAV:  16    -0.285384005403E+03   -0.73459E-06   -0.13805E-06  5672   0.151E-02
   1 F= -.28538401E+03 E0= -.28538401E+03  d E =-.959851E-40  mag=     1.0000
  in kB      -4.38750     7.10184    -2.94898     0.02018    -0.66333     0.36253
  largest force 44.2 meV/Å
point 7
DAV:  14    -0.285385376834E+03   -0.26775E-06   -0.43833E-06  7272   0.210E-02
   1 F= -.28538538E+03 E0= -.28538538E+03  d E =-.935945E-38  mag=     1.0000
  in kB      -4.11594     7.86293    -2.47200     0.11415    -0.33749     0.44875
  largest force 24.2 meV/Å
point 8
DAV:  14    -0.285385447848E+03   -0.13025E-06   -0.36458E-07  4392   0.108E-02
   1 F= -.28538545E+03 E0= -.28538545E+03  d E =-.668677E-35  mag=     1.0000
  in kB      -3.98878     7.90045    -2.43609     0.08646    -0.37991     0.49607
  largest force 8.6 meV/Å
point 9
DAV:  14    -0.285385449839E+03   -0.50910E-06   -0.24324E-06  6192   0.138E-02
   1 F= -.28538545E+03 E0= -.28538545E+03  d E =-.121176E-31  mag=     1.0000
  in kB      -3.95492     8.21999    -2.31281     0.06012    -0.23951     0.46168
  largest force 15.7 meV/Å
point 10
DAV:  14    -0.285385230732E+03   -0.12272E-05   -0.13384E-06  5584   0.251E-02
   1 F= -.28538523E+03 E0= -.28538523E+03  d E =-.225410E-29  mag=     1.0000
  in kB      -3.65288     8.63563    -1.96166     0.05701    -0.10075     0.41309
  largest force 13.0 meV/Å
point 11
DAV:  14    -0.285385458578E+03    0.11765E-05   -0.13506E-06  5192   0.233E-02
   1 F= -.28538546E+03 E0= -.28538546E+03  d E =-.462550E-26  mag=     1.0000
  in kB      -3.84226     8.24351    -2.21988    -0.02213    -0.20504     0.46508
  largest force 27.7 meV/Å
point 12
DAV:  14    -0.285385430450E+03   -0.15488E-06   -0.48962E-07  4824   0.111E-02
   1 F= -.28538543E+03 E0= -.28538543E+03  d E =-.210335E-23  mag=     1.0000
  in kB      -3.79223     8.06000    -2.22174     0.02168    -0.25098     0.53475
  largest force 15.5 meV/Å
point 13
DAV:  14    -0.285385479894E+03    0.98953E-09   -0.71467E-07  4456   0.128E-02
   1 F= -.28538548E+03 E0= -.28538548E+03  d E =-.156130E-21  mag=     1.0000
  in kB      -3.90132     8.09920    -2.29432     0.04449    -0.23994     0.44478
  largest force 9.9 meV/Å
point 14
DAV:  14    -0.285385464041E+03   -0.55996E-07   -0.59771E-07  4328   0.143E-02
   1 F= -.28538546E+03 E0= -.28538546E+03  d E =-.438541E-20  mag=     1.0000
  in kB      -3.97018     8.09497    -2.30129     0.05074    -0.27440     0.52107
  largest force 13.9 meV/Å
point 15
DAV:  14    -0.285385487593E+03    0.11754E-06   -0.42956E-07  4232   0.116E-02
   1 F= -.28538549E+03 E0= -.28538549E+03  d E =-.658325E-19  mag=     1.0000
  in kB      -3.89014     8.10026    -2.25924     0.04091    -0.22428     0.45338
  largest force 11.2 meV/Å
point 16
DAV:  14    -0.285385487923E+03    0.64363E-07   -0.37402E-07  4256   0.105E-02
   1 F= -.28538549E+03 E0= -.28538549E+03  d E =-.497556E-18  mag=     1.0000
  in kB      -3.75861     8.18336    -2.18674     0.09225    -0.30869     0.49786
  largest force 10.8 meV/Å
point 17
DAV:  14    -0.285385486353E+03   -0.17686E-06   -0.29979E-07  4256   0.931E-03
   1 F= -.28538549E+03 E0= -.28538549E+03  d E =-.160611E-17  mag=     1.0000
  in kB      -4.11069     7.96545    -2.48169     0.03210    -0.25125     0.47631
  largest force 12.1 meV/Å
point 18
DAV:  14    -0.285385489205E+03    0.11860E-08   -0.53047E-07  4588   0.940E-03
   1 F= -.28538549E+03 E0= -.28538549E+03  d E =-.490732E-17  mag=     1.0000
  in kB      -3.90645     8.10201    -2.26466     0.06182    -0.26655     0.49315
  largest force 12.1 meV/Å
point 19
DAV:  14    -0.285385447025E+03    0.29893E-06   -0.13771E-06  4968   0.126E-02
   1 F= -.28538545E+03 E0= -.28538545E+03  d E =-.246756E-16  mag=     1.0000
  in kB      -3.98636     7.86661    -2.43383     0.04607    -0.36521     0.49554
  largest force 22.0 meV/Å
point 20
DAV:  14    -0.285385446975E+03   -0.21202E-07   -0.53325E-08  4236   0.332E-03
   1 F= -.28538545E+03 E0= -.28538545E+03  d E =-.452525E-16  mag=     1.0000
  in kB      -3.98439     7.87916    -2.42880     0.06599    -0.37322     0.49571
  largest force 7.1 meV/Å
```

The last point's cell, positions and forces are:

```
  volume of cell :      287.21
      direct lattice vectors                 reciprocal lattice vectors
     5.115437300  0.002116900 -0.003871900     0.195495395  0.081299504  0.055926271
    -2.477393200  5.949599700  0.011076300    -0.000036488  0.167982106  0.043635235
    -1.679363600 -2.450657900  9.432867800     0.000080288 -0.000163878  0.105984017

 POSITION                                       TOTAL-FORCE (eV/Angst)
 -----------------------------------------------------------------------------------
     -2.07207      0.43334      6.64816        -0.001748      0.001866     -0.000258
     -3.68926      3.83846      7.49991         0.000668     -0.002238     -0.004872
      0.19617     -0.81811      5.35509        -0.001268      0.001655     -0.001022
     -1.78279      2.39467      4.70713        -0.001823      0.000486      0.001650
      0.02375      1.01468      0.71801        -0.000755      0.003819      0.001593
      2.59390      0.50137      0.38768        -0.002478      0.001133      0.000106
      0.78593      1.76388      5.89580         0.002379      0.000465     -0.000967
      0.27315      0.12394      8.00326        -0.000033     -0.003010     -0.001568
     -1.20814      5.17335      2.59602        -0.002973      0.001133     -0.000827
      0.85284      1.97060      3.19672         0.002006      0.000323     -0.000845
     -1.10268      3.17237      7.24519        -0.001206     -0.003084     -0.002289
     -3.08926      1.73466      9.31828         0.000514     -0.000755     -0.001023
      3.84204      0.14913      3.10206        -0.000985      0.001016      0.002792
      0.29795      4.23576      4.87124        -0.003478      0.001430     -0.002491
      0.99079      3.98785      1.27836         0.001799      0.002423      0.002546
      3.38553      2.61904      2.01972         0.000743      0.002539      0.002439
     -0.41081      4.94193      1.07372        -0.000566     -0.000547     -0.000343
     -0.67090     -0.58141      6.83301         0.002486      0.003094      0.005843
     -0.49329      1.42799      2.25902         0.001815     -0.005534     -0.002377
     -0.45322      2.91075      5.66767         0.003472      0.001085      0.002132
      2.50064      2.58231      0.34625         0.001566     -0.002243     -0.000524
      2.43815     -2.12608      8.69643        -0.000208     -0.003630      0.000446
     -2.88659      2.07953      7.31955        -0.001008     -0.001320      0.001048
      2.00450      0.41690      4.49641         0.000216     -0.000261     -0.000691
      2.08767      3.94413      3.39077         0.000866      0.000156     -0.000498
 -----------------------------------------------------------------------------------
    total drift:                               -0.000000     -0.002619      0.000494
```

Strain 3 is ε₃ = 1%.

```
point 1
DAV:  28    -0.285365101205E+03   -0.22958E-06   -0.21256E-06  6600   0.314E-02
   1 F= -.28536510E+03 E0= -.28536510E+03  d E =-.224209E-20  mag=     1.0000
  in kB     -26.99186   -24.15145   -47.29599    -0.94092    -2.56543    -0.47731
  largest force 381.4 meV/Å
point 2
DAV:  13    -0.285375485799E+03   -0.10477E-07   -0.26676E-06  6840   0.856E-02
   1 F= -.28537549E+03 E0= -.28537549E+03  d E =-.560367E-51  mag=     1.0000
  in kB     -21.76840   -20.72325   -35.40132     0.69775    -0.75731    -2.05259
  largest force 37.5 meV/Å
point 3
DAV:  17    -0.285375052250E+03   -0.42086E-06   -0.41390E-06  6880   0.206E-02
   1 F= -.28537505E+03 E0= -.28537505E+03  d E =-.278752E-30  mag=     1.0000
  in kB     -21.69157   -21.19141   -34.97633     0.73957    -0.35497    -1.77880
  largest force 51.4 meV/Å
point 4
DAV:  15    -0.285375834295E+03   -0.32150E-06   -0.30101E-06  6568   0.198E-02
   1 F= -.28537583E+03 E0= -.28537583E+03  d E =-.347846E-26  mag=     1.0000
  in kB     -21.50053   -20.70940   -35.12595     0.57033    -0.53422    -2.12341
  largest force 6.3 meV/Å
point 5
DAV:  14    -0.285375875830E+03    0.43365E-07   -0.75698E-07  4504   0.126E-02
   1 F= -.28537588E+03 E0= -.28537588E+03  d E =-.122815E-24  mag=     1.0000
  in kB     -21.59269   -21.02862   -35.34613     0.55335    -0.54950    -1.99111
  largest force 7.8 meV/Å
point 6
DAV:  14    -0.285375883904E+03   -0.24447E-07   -0.39538E-07  4256   0.127E-02
   1 F= -.28537588E+03 E0= -.28537588E+03  d E =-.177017E-23  mag=     1.0000
  in kB     -21.69844   -20.97447   -35.36589     0.55117    -0.53836    -2.05170
  largest force 6.0 meV/Å
point 7
DAV:  14    -0.285375889691E+03   -0.85712E-06   -0.30589E-07  4256   0.125E-02
   1 F= -.28537589E+03 E0= -.28537589E+03  d E =-.928542E-23  mag=     1.0000
  in kB     -21.71807   -21.03208   -35.37133     0.55456    -0.59643    -1.97782
  largest force 5.5 meV/Å
point 8
DAV:  14    -0.285375879678E+03   -0.23525E-06   -0.31362E-07  4280   0.820E-03
   1 F= -.28537588E+03 E0= -.28537588E+03  d E =-.208184E-22  mag=     1.0000
  in kB     -21.77266   -21.05933   -35.40323     0.58404    -0.58551    -1.98913
  largest force 4.4 meV/Å
point 9
DAV:  14    -0.285375831995E+03    0.50023E-06   -0.73754E-07  4384   0.106E-02
   1 F= -.28537583E+03 E0= -.28537583E+03  d E =-.398238E-22  mag=     1.0000
  in kB     -22.00389   -21.22840   -35.58654     0.60775    -0.61092    -1.96240
  largest force 13.5 meV/Å
point 10
DAV:  16    -0.285372777016E+03   -0.25175E-08   -0.73185E-06  8336   0.276E-02
   1 F= -.28537278E+03 E0= -.28537278E+03  d E =-.628115E-22  mag=     1.0000
  in kB     -23.22438   -22.07772   -36.77364     0.97538    -0.89417    -1.77877
  largest force 64.6 meV/Å
point 11
DAV:  17    -0.285375576892E+03   -0.79420E-06   -0.30708E-06  6624   0.164E-02
   1 F= -.28537558E+03 E0= -.28537558E+03  d E =-.108977E-21  mag=     1.0000
  in kB     -22.34659   -21.41052   -35.84553     0.71349    -0.72505    -1.89603
  largest force 36.9 meV/Å
point 12
DAV:  14    -0.285375787080E+03   -0.78887E-06   -0.87199E-07  4832   0.139E-02
   1 F= -.28537579E+03 E0= -.28537579E+03  d E =-.121242E-21  mag=     1.0000
  in kB     -22.19890   -21.34971   -35.74845     0.67835    -0.66836    -1.93467
  largest force 30.0 meV/Å
point 13
DAV:  14    -0.285375820054E+03    0.25528E-06   -0.32999E-07  4256   0.105E-02
   1 F= -.28537582E+03 E0= -.28537582E+03  d E =-.134770E-21  mag=     1.0000
  in kB     -22.05589   -21.22720   -35.61726     0.65460    -0.64838    -1.94875
  largest force 6.9 meV/Å
point 14
DAV:  14    -0.285375712927E+03   -0.25421E-06   -0.18019E-06  5256   0.127E-02
   1 F= -.28537571E+03 E0= -.28537571E+03  d E =-.335566E-21  mag=     1.0000
  in kB     -22.26882   -21.37903   -35.75966     0.66012    -0.75115    -1.84704
  largest force 10.5 meV/Å
point 15
DAV:  14    -0.285375761109E+03    0.16735E-08   -0.23633E-07  4204   0.935E-03
   1 F= -.28537576E+03 E0= -.28537576E+03  d E =-.240020E-21  mag=     1.0000
  in kB     -22.09307   -21.21135   -35.62075     0.67650    -0.69311    -1.89548
  largest force 6.3 meV/Å
point 16
DAV:  14    -0.285375775602E+03   -0.60842E-07   -0.35830E-07  4208   0.931E-03
   1 F= -.28537578E+03 E0= -.28537578E+03  d E =-.220471E-21  mag=     1.0000
  in kB     -22.16450   -21.32787   -35.72873     0.65869    -0.70929    -1.88262
  largest force 10.7 meV/Å
point 17
DAV:  14    -0.285375758589E+03   -0.21566E-07   -0.33837E-07  4212   0.102E-02
   1 F= -.28537576E+03 E0= -.28537576E+03  d E =-.236264E-21  mag=     1.0000
  in kB     -22.11868   -21.24124   -35.62937     0.64455    -0.69741    -1.90815
  largest force 17.8 meV/Å
point 18
DAV:  14    -0.285375803999E+03   -0.28675E-07   -0.48654E-07  4256   0.109E-02
   1 F= -.28537580E+03 E0= -.28537580E+03  d E =-.186246E-21  mag=     1.0000
  in kB     -22.11664   -21.29537   -35.71775     0.67116    -0.65622    -1.93164
  largest force 7.7 meV/Å
point 19
DAV:  14    -0.285375880793E+03   -0.67793E-06   -0.13169E-06  4880   0.129E-02
   1 F= -.28537588E+03 E0= -.28537588E+03  d E =-.144034E-21  mag=     1.0000
  in kB     -21.91963   -21.17490   -35.55998     0.61813    -0.59495    -2.00050
  largest force 24.3 meV/Å
point 20
DAV:  14    -0.285375880456E+03    0.55166E-07   -0.84369E-08  4244   0.417E-03
   1 F= -.28537588E+03 E0= -.28537588E+03  d E =-.142433E-21  mag=     1.0000
  in kB     -21.86671   -21.13409   -35.49793     0.60040    -0.59170    -1.99251
  largest force 5.9 meV/Å
```

The last point's cell, positions and forces are:

```
  volume of cell :      293.02
      direct lattice vectors                 reciprocal lattice vectors
     5.115437300  0.002138300 -0.003910600     0.195495395  0.080486508  0.055372545
    -2.477393200  6.009696700  0.011187100    -0.000036488  0.166302284  0.043203202
    -1.679363600 -2.475412000  9.527196500     0.000080287 -0.000162240  0.104934670

 POSITION                                       TOTAL-FORCE (eV/Angst)
 -----------------------------------------------------------------------------------
     -2.06315      0.44687      6.71209        -0.000565      0.000606      0.000101
     -3.68805      3.88705      7.57406         0.001305     -0.000885      0.000813
      0.18733     -0.81292      5.42275        -0.000061      0.000553      0.000872
     -1.78054      2.42964      4.75651         0.000269      0.000532      0.000792
      0.00298      1.00445      0.74148         0.000526      0.000641      0.001430
      2.58628      0.49104      0.38351        -0.001348     -0.000717      0.001836
      0.79701      1.80090      5.94336         0.000384     -0.000139      0.000593
      0.28578      0.10941      8.08191        -0.001658      0.000725     -0.001089
     -1.21547      5.22161      2.61751         0.000739     -0.000838     -0.001119
      0.85372      1.98121      3.21916        -0.000332      0.000469     -0.000751
     -1.09422      3.19853      7.30680        -0.000068     -0.000283     -0.000725
     -3.09299      1.74995      9.41396         0.000235      0.001329      0.000783
      3.84288      0.15758      3.14740         0.000789     -0.000462     -0.000697
      0.28682      4.27779      4.91451         0.000495      0.000713      0.001227
      0.97499      4.04910      1.31447         0.002786     -0.002218     -0.001220
      3.38288      2.63338      2.03619        -0.000719      0.001106     -0.001052
     -0.42219      4.99657      1.08790        -0.003253      0.001747      0.000061
     -0.67015     -0.58443      6.90838        -0.001214     -0.001295     -0.001648
     -0.49881      1.43351      2.28590        -0.000302      0.000092      0.000809
     -0.45051      2.94561      5.72048        -0.001526      0.000776     -0.000459
      2.55062      2.59954      0.32898         0.005045     -0.002494     -0.001642
      2.43716     -2.15761      8.78208        -0.000045     -0.000648      0.001392
     -2.88098      2.11072      7.39096        -0.001811      0.000452     -0.000591
      2.00139      0.42341      4.54612         0.000264     -0.000023     -0.000020
      2.08122      3.98189      3.41823         0.000067      0.000262      0.000304
 -----------------------------------------------------------------------------------
    total drift:                                0.008045      0.001276     -0.000865
```

Strain 3 reversed is ε₃ = −1%.

```
point 1
DAV:  25    -0.285369786954E+03   -0.80261E-06   -0.75100E-06  8760   0.543E-02
   1 F= -.28536979E+03 E0= -.28536979E+03  d E =-.480780E-15  mag=     1.0000
  in kB       4.15252     0.85740    25.64555     1.09488     2.84122     0.34978
  largest force 420.6 meV/Å
point 2
DAV:  13    -0.285377729263E+03   -0.43947E-06   -0.40921E-06  7952   0.511E-02
   1 F= -.28537773E+03 E0= -.28537773E+03  d E =-.640223E-56  mag=     1.0000
  in kB      -2.52657    -2.58708    11.61766    -0.80721     1.35561     1.13248
  largest force 86.9 meV/Å
point 3
DAV:  18    -0.285354751407E+03   -0.18096E-06   -0.17703E-06  5784   0.240E-02
   1 F= -.28535475E+03 E0= -.28535475E+03  d E =-.108672E-14  mag=     1.0000
  in kB      -4.73476    -4.50207     4.22722    -0.89946    -1.42361     3.12831
  largest force 431.0 meV/Å
point 4
DAV:  17    -0.285380873944E+03   -0.10617E-05   -0.21511E-06  6312   0.209E-02
   1 F= -.28538087E+03 E0= -.28538087E+03  d E =-.332520E-18  mag=     1.0000
  in kB      -1.04419    -2.06760    13.09528    -0.34793     0.86105     1.96667
  largest force 23.4 meV/Å
point 5
DAV:  14    -0.285380754388E+03   -0.69920E-06   -0.31162E-06  6200   0.200E-02
   1 F= -.28538075E+03 E0= -.28538075E+03  d E =-.615265E-16  mag=     1.0000
  in kB      -1.49459    -1.89673    12.89604    -0.32638     0.78473     1.62855
  largest force 20.7 meV/Å
point 6
DAV:  14    -0.285381092004E+03   -0.61143E-06   -0.16886E-06  5688   0.209E-02
   1 F= -.28538109E+03 E0= -.28538109E+03  d E =-.187666E-15  mag=     1.0000
  in kB      -1.23259    -1.94696    12.81570    -0.30711     0.73071     1.92927
  largest force 6.8 meV/Å
point 7
DAV:  14    -0.285381085280E+03    0.31617E-06   -0.48505E-07  4256   0.104E-02
   1 F= -.28538109E+03 E0= -.28538109E+03  d E =-.267970E-14  mag=     1.0000
  in kB      -1.49938    -2.18214    12.60902    -0.32617     0.72744     1.96965
  largest force 9.3 meV/Å
point 8
DAV:  14    -0.285380869306E+03    0.97910E-06   -0.16034E-06  5744   0.235E-02
   1 F= -.28538087E+03 E0= -.28538087E+03  d E =-.291380E-13  mag=     1.0000
  in kB      -1.84104    -2.49839    12.35492    -0.36745     0.68707     1.99569
  largest force 19.1 meV/Å
point 9
DAV:  14    -0.285381079764E+03   -0.10670E-05   -0.22830E-06  5800   0.174E-02
   1 F= -.28538108E+03 E0= -.28538108E+03  d E =-.122265E-13  mag=     1.0000
  in kB      -1.69487    -2.36220    12.39904    -0.26564     0.72533     1.96769
  largest force 28.7 meV/Å
point 10
DAV:  14    -0.285381025634E+03   -0.65527E-07   -0.13238E-06  5256   0.157E-02
   1 F= -.28538103E+03 E0= -.28538103E+03  d E =-.883346E-14  mag=     1.0000
  in kB      -1.55356    -2.24668    12.56637    -0.27334     0.75805     1.89654
  largest force 20.9 meV/Å
point 11
DAV:  14    -0.285381080162E+03    0.23405E-06   -0.30627E-07  4560   0.142E-02
   1 F= -.28538108E+03 E0= -.28538108E+03  d E =-.108844E-13  mag=     1.0000
  in kB      -1.23369    -2.08961    12.71633    -0.31267     0.71907     1.88693
  largest force 8.8 meV/Å
point 12
DAV:  14    -0.285381077543E+03   -0.19296E-06   -0.87585E-07  4840   0.137E-02
   1 F= -.28538108E+03 E0= -.28538108E+03  d E =-.138121E-13  mag=     1.0000
  in kB      -1.50740    -2.11400    12.56436    -0.25597     0.68536     1.81280
  largest force 12.3 meV/Å
point 13
DAV:  14    -0.285381105779E+03    0.13635E-07   -0.45319E-07  4312   0.133E-02
   1 F= -.28538111E+03 E0= -.28538111E+03  d E =-.187898E-13  mag=     1.0000
  in kB      -1.50009    -2.20215    12.57671    -0.30361     0.70923     1.92812
  largest force 12.0 meV/Å
point 14
DAV:  14    -0.285381106619E+03    0.79162E-07   -0.21568E-07  4256   0.139E-02
   1 F= -.28538111E+03 E0= -.28538111E+03  d E =-.194264E-13  mag=     1.0000
  in kB      -1.37155    -2.14934    12.59802    -0.29018     0.72631     1.87542
  largest force 10.9 meV/Å
point 15
DAV:  14    -0.285381111755E+03   -0.53536E-07   -0.28927E-07  4256   0.126E-02
   1 F= -.28538111E+03 E0= -.28538111E+03  d E =-.224064E-13  mag=     1.0000
  in kB      -1.51663    -2.19471    12.56146    -0.28993     0.71612     1.92184
  largest force 11.5 meV/Å
point 16
DAV:  14    -0.285381102008E+03   -0.15323E-07   -0.37570E-07  4248   0.112E-02
   1 F= -.28538110E+03 E0= -.28538110E+03  d E =-.205866E-13  mag=     1.0000
  in kB      -1.50847    -2.16811    12.55505    -0.29429     0.71854     1.84039
  largest force 10.4 meV/Å
point 17
DAV:  14    -0.285381110182E+03    0.11685E-07   -0.38519E-07  4256   0.112E-02
   1 F= -.28538111E+03 E0= -.28538111E+03  d E =-.236109E-13  mag=     1.0000
  in kB      -1.33584    -2.10820    12.65509    -0.30964     0.71124     1.92694
  largest force 14.0 meV/Å
point 18
DAV:  14    -0.285381107078E+03   -0.95737E-07   -0.37310E-07  4256   0.118E-02
   1 F= -.28538111E+03 E0= -.28538111E+03  d E =-.227035E-13  mag=     1.0000
  in kB      -1.43786    -2.14514    12.62002    -0.28767     0.73234     1.87746
  largest force 15.0 meV/Å
point 19
DAV:  14    -0.285381092986E+03    0.36931E-06   -0.42389E-07  4256   0.102E-02
   1 F= -.28538109E+03 E0= -.28538109E+03  d E =-.147072E-13  mag=     1.0000
  in kB      -1.37449    -2.08067    12.65465    -0.29241     0.73066     1.92313
  largest force 7.2 meV/Å
point 20
DAV:  14    -0.285381093331E+03   -0.23210E-08   -0.40004E-08  4208   0.336E-03
   1 F= -.28538109E+03 E0= -.28538109E+03  d E =-.148809E-13  mag=     1.0000
  in kB      -1.43547    -2.15573    12.58153    -0.29042     0.73487     1.92482
  largest force 6.5 meV/Å
```

The last point's cell, positions and forces are:

```
  volume of cell :      287.21
      direct lattice vectors                 reciprocal lattice vectors
     5.115437300  0.002138300 -0.003833200     0.195495395  0.080486509  0.056491183
    -2.477393200  6.009696700  0.010965500    -0.000036488  0.166302284  0.044075994
    -1.679363600 -2.475412000  9.338539100     0.000080288 -0.000162238  0.107054563

 POSITION                                       TOTAL-FORCE (eV/Angst)
 -----------------------------------------------------------------------------------
     -2.08030      0.43073      6.58736        -0.000514     -0.000789     -0.000700
     -3.68401      3.87057      7.41622        -0.004321      0.000479      0.000017
      0.19215     -0.82113      5.29370         0.000995     -0.001863      0.000629
     -1.78176      2.41745      4.66292         0.000276      0.001261     -0.000908
      0.02498      1.05069      0.70207         0.000219     -0.002719     -0.001860
      2.59149      0.50716      0.39011         0.005877     -0.002267     -0.001650
      0.79317      1.78145      5.83668        -0.002610     -0.000070     -0.001588
      0.26871      0.11116      7.92102        -0.000346     -0.001737      0.000082
     -1.21213      5.22404      2.57178         0.002174     -0.000289      0.000194
      0.85403      1.99170      3.16600        -0.000253      0.000540      0.000511
     -1.10028      3.18824      7.17901         0.000976     -0.001174      0.004320
     -3.09270      1.75660      9.22576        -0.000503      0.003789      0.000176
      3.84648      0.15393      3.07331         0.001150      0.000994      0.000084
      0.29042      4.27630      4.82049         0.001294     -0.000476      0.000328
      0.99725      4.04032      1.26318        -0.000279     -0.001614     -0.001391
      3.38492      2.64749      2.00977         0.000024     -0.001195      0.001098
     -0.40396      4.99737      1.05887        -0.005179     -0.000726     -0.000235
     -0.68460     -0.59663      6.76400        -0.001437      0.005654     -0.000656
     -0.49876      1.44853      2.24344         0.000042      0.001065     -0.001001
     -0.44340      2.93314      5.60648         0.002553      0.000671      0.000155
      2.50601      2.60715      0.34520        -0.002548     -0.000030     -0.000059
      2.44028     -2.14815      8.61066         0.001190      0.001130      0.001070
     -2.88361      2.10083      7.23923         0.000528     -0.000981      0.000592
      2.00330      0.41803      4.45049         0.000116      0.000093      0.000576
      2.08635      3.98782      3.35845         0.000578      0.000254      0.000213
 -----------------------------------------------------------------------------------
    total drift:                                0.006186     -0.002443     -0.001208
```

Strain 4 is ε₄ = 1.5%.

```
point 1
DAV:  29    -0.285381914777E+03   -0.75731E-06   -0.52948E-07  6200   0.230E-02
   1 F= -.28538191E+03 E0= -.28538191E+03  d E =-.241574E-18  mag=     1.0000
  in kB     -13.07671    -9.18632   -15.99908    -0.19659   -13.67662    -1.48628
  largest force 365.4 meV/Å
point 2
DAV:  13    -0.285389585918E+03   -0.11711E-05   -0.37692E-06  7296   0.643E-02
   1 F= -.28538959E+03 E0= -.28538959E+03  d E =-.228156E-44  mag=     1.0000
  in kB     -12.81529   -10.81339   -13.56497    -0.69193    -7.30057    -0.70564
  largest force 40.0 meV/Å
point 3
DAV:  12    -0.285389854858E+03    0.10311E-05   -0.19518E-06  5832   0.515E-02
   1 F= -.28538985E+03 E0= -.28538985E+03  d E =-.399366E-27  mag=     1.0000
  in kB     -12.34204   -11.80546   -12.73409    -0.78420    -7.38877     0.11852
  largest force 30.6 meV/Å
point 4
DAV:   9    -0.285390092780E+03   -0.48042E-06   -0.93323E-06  8784   0.809E-02
   1 F= -.28539009E+03 E0= -.28539009E+03  d E =-.127448E-22  mag=     1.0000
  in kB     -12.65328   -12.14569   -13.20363    -0.82431    -7.78563    -0.12545
  largest force 19.5 meV/Å
point 5
DAV:  14    -0.285390132054E+03    0.43190E-07   -0.89374E-07  4968   0.187E-02
   1 F= -.28539013E+03 E0= -.28539013E+03  d E =-.130581E-18  mag=     1.0000
  in kB     -12.37400   -11.43625   -13.06696    -0.83624    -7.71175    -0.37362
  largest force 13.4 meV/Å
point 6
DAV:  14    -0.285390121702E+03   -0.28087E-06   -0.21037E-07  4488   0.151E-02
   1 F= -.28539012E+03 E0= -.28539012E+03  d E =-.102117E-15  mag=     1.0000
  in kB     -12.21137   -11.38666   -13.01604    -0.85166    -7.59602    -0.35470
  largest force 13.1 meV/Å
point 7
DAV:  14    -0.285390177749E+03    0.82830E-07   -0.38975E-07  4280   0.919E-03
   1 F= -.28539018E+03 E0= -.28539018E+03  d E =-.667778E-14  mag=     1.0000
  in kB     -12.11802   -11.36960   -12.79556    -0.81551    -7.60238    -0.26005
  largest force 11.4 meV/Å
point 8
DAV:  14    -0.285390197801E+03   -0.15394E-06   -0.32002E-07  4256   0.103E-02
   1 F= -.28539020E+03 E0= -.28539020E+03  d E =-.138033E-12  mag=     1.0000
  in kB     -12.28484   -11.49629   -12.86720    -0.86789    -7.64304    -0.28798
  largest force 8.4 meV/Å
point 9
DAV:  14    -0.285390138974E+03   -0.93059E-08   -0.42241E-07  4304   0.122E-02
   1 F= -.28539014E+03 E0= -.28539014E+03  d E =-.473171E-34  mag=     1.0000
  in kB     -12.36046   -11.53940   -12.93863    -0.86833    -7.66378    -0.21432
  largest force 4.9 meV/Å
point 10
DAV:  14    -0.285390139022E+03   -0.13897E-07   -0.59451E-08  4256   0.471E-03
   1 F= -.28539014E+03 E0= -.28539014E+03  d E =-.548557E-34  mag=     1.0000
  in kB     -12.40213   -11.59182   -13.01630    -0.85682    -7.66180    -0.21947
  largest force 13.8 meV/Å
```

The last point's cell, positions and forces are:

```
  volume of cell :      290.10
      direct lattice vectors                 reciprocal lattice vectors
     5.115437300  0.002109300 -0.003855900     0.195495395  0.080071566  0.055325734
    -2.477393200  6.009779800  0.056149000    -0.000036489  0.165984355  0.042390351
    -1.679363600 -2.404665500  9.414302200     0.000080288 -0.000957172  0.105991197

 POSITION                                       TOTAL-FORCE (eV/Angst)
 -----------------------------------------------------------------------------------
     -2.07005      0.47875      6.65575         0.000477      0.000984      0.001064
     -3.68043      3.92415      7.52765        -0.000323      0.000517     -0.001286
      0.18962     -0.77734      5.35320        -0.000240      0.001214     -0.000615
     -1.78130      2.46027      4.73322        -0.001083      0.001186     -0.000669
      0.00495      1.05552      0.72009        -0.000526     -0.001756     -0.000603
      2.58452      0.51061      0.38395         0.000013     -0.001040     -0.000054
      0.80019      1.83093      5.90191         0.001256      0.001261     -0.000221
      0.28862      0.16031      7.99708         0.000685      0.000057      0.002278
     -1.21777      5.24757      2.63397         0.000643      0.000451      0.000460
      0.85568      2.00941      3.20216         0.000430     -0.000563      0.000602
     -1.08867      3.22803      7.27463         0.000794     -0.000082      0.000704
     -3.10436      1.83199      9.33586        -0.000249      0.003348     -0.000614
      3.84414      0.18311      3.11225         0.000090      0.000505      0.000210
      0.28800      4.31127      4.89802         0.000163     -0.000584     -0.000256
      0.97659      4.06666      1.32560         0.001636      0.001462     -0.000460
      3.38178      2.66204      2.04507         0.000352      0.000344      0.000503
     -0.42485      5.01030      1.11088        -0.003455     -0.001023     -0.000441
     -0.66910     -0.54357      6.83468        -0.000411     -0.001304     -0.002034
     -0.49546      1.46595      2.26952         0.000170      0.002615     -0.000197
     -0.44840      2.97443      5.69135        -0.002112      0.000758      0.001488
      2.54033      2.60507      0.35140        -0.003113      0.000383      0.000044
      2.43907     -2.08650      8.67974        -0.000024     -0.011737      0.007154
     -2.88508      2.14730      7.32872         0.004593      0.002265     -0.006228
      2.00411      0.45356      4.50260        -0.000186      0.001162     -0.000078
      2.08189      4.01192      3.41896         0.000420     -0.000426     -0.000752
 -----------------------------------------------------------------------------------
    total drift:                                0.002906      0.001855     -0.010318
```

Strain 4 reversed is ε₄ = −1.5%.

```
point 1
DAV:  28    -0.285382654127E+03   -0.10825E-05   -0.24650E-06  6752   0.360E-02
   1 F= -.28538265E+03 E0= -.28538265E+03  d E =-.194172E-35  mag=     1.0000
  in kB     -10.62033   -14.31856    -7.85231     0.43766    13.46951     1.29698
  largest force 366.3 meV/Å
point 2
DAV:  15    -0.285389777817E+03   -0.11415E-05   -0.10655E-05  8448   0.314E-02
   1 F= -.28538978E+03 E0= -.28538978E+03  d E =-.225765E-29  mag=     1.0000
  in kB     -10.96701   -12.82194   -10.74872     1.02827     6.59782     0.57880
  largest force 48.7 meV/Å
point 3
DAV:  12    -0.285388228045E+03    0.23792E-08   -0.10822E-05  9736   0.802E-02
   1 F= -.28538823E+03 E0= -.28538823E+03  d E =-.160273E-26  mag=     1.0000
  in kB     -12.56608   -12.20333   -12.38783     0.87385     6.64557    -0.36702
  largest force 104.2 meV/Å
point 4
DAV:  14    -0.285390709714E+03    0.11563E-05   -0.80471E-06  8008   0.344E-02
   1 F= -.28539071E+03 E0= -.28539071E+03  d E =-.251338E-25  mag=     1.0000
  in kB     -10.92834   -11.35508   -10.47254     1.15960     7.15760     0.00689
  largest force 24.8 meV/Å
point 5
DAV:  14    -0.285390741815E+03    0.45249E-07   -0.83378E-07  4928   0.172E-02
   1 F= -.28539074E+03 E0= -.28539074E+03  d E =-.386993E-25  mag=     1.0000
  in kB     -11.12841   -11.60098   -10.73651     1.02687     7.45039     0.05283
  largest force 15.2 meV/Å
point 6
DAV:  14    -0.285390823945E+03    0.47206E-07   -0.94566E-07  5184   0.132E-02
   1 F= -.28539082E+03 E0= -.28539082E+03  d E =-.355966E-24  mag=     1.0000
  in kB     -11.27187   -11.90553   -10.85548     0.99156     7.39266     0.11960
  largest force 10.2 meV/Å
point 7
DAV:  14    -0.285390825443E+03    0.21755E-07   -0.57603E-07  5056   0.114E-02
   1 F= -.28539083E+03 E0= -.28539083E+03  d E =-.226395E-23  mag=     1.0000
  in kB     -11.37434   -11.95089   -10.94995     0.95175     7.29402    -0.02532
  largest force 7.7 meV/Å
point 8
DAV:  14    -0.285390813382E+03    0.72175E-06   -0.12395E-06  5520   0.225E-02
   1 F= -.28539081E+03 E0= -.28539081E+03  d E =-.312698E-23  mag=     1.0000
  in kB     -11.28455   -12.03415   -11.01042     1.00949     7.25437     0.14613
  largest force 15.1 meV/Å
point 9
DAV:  19    -0.285375194009E+03   -0.71781E-06   -0.15540E-06  5696   0.251E-02
   1 F= -.28537519E+03 E0= -.28537519E+03  d E =-.237420E-23  mag=     1.0000
  in kB     -11.24978   -13.32663   -13.11667     1.54689     6.63083     1.26056
  largest force 184.5 meV/Å
point 10
DAV:  18    -0.285390717825E+03   -0.11074E-05   -0.97581E-07  5656   0.342E-02
   1 F= -.28539072E+03 E0= -.28539072E+03  d E =-.267178E-23  mag=     1.0000
  in kB     -11.37460   -12.05792   -11.10528     1.12705     7.31401     0.20506
  largest force 9.5 meV/Å
point 11
DAV:  14    -0.285390800065E+03   -0.24821E-06   -0.61472E-07  5128   0.106E-02
   1 F= -.28539080E+03 E0= -.28539080E+03  d E =-.612445E-23  mag=     1.0000
  in kB     -11.48371   -12.11678   -11.17463     1.09975     7.25846     0.15052
  largest force 20.4 meV/Å
point 12
DAV:  14    -0.285390790407E+03   -0.11503E-06   -0.60995E-07  4440   0.120E-02
   1 F= -.28539079E+03 E0= -.28539079E+03  d E =-.350330E-23  mag=     1.0000
  in kB     -11.47480   -11.92119   -11.06482     1.13121     7.32936     0.13244
  largest force 9.2 meV/Å
point 13
DAV:  14    -0.285390831303E+03    0.41546E-08   -0.33465E-07  4256   0.104E-02
   1 F= -.28539083E+03 E0= -.28539083E+03  d E =-.625125E-23  mag=     1.0000
  in kB     -11.51048   -12.07107   -11.13446     1.06833     7.28790     0.12520
  largest force 4.5 meV/Å
point 14
DAV:  14    -0.285390831397E+03   -0.29177E-08   -0.46290E-08  4232   0.405E-03
   1 F= -.28539083E+03 E0= -.28539083E+03  d E =-.671933E-23  mag=     1.0000
  in kB     -11.49098   -12.05190   -11.11631     1.06502     7.28907     0.12512
  largest force 3.8 meV/Å
```

The last point's cell, positions and forces are:

```
  volume of cell :      290.10
      direct lattice vectors                 reciprocal lattice vectors
     5.115437300  0.002167300 -0.003887900     0.195495395  0.080910507  0.056533100
    -2.477393200  6.009613600 -0.033996400    -0.000036487  0.166638923  0.044885026
    -1.679363600 -2.546158500  9.451433400     0.000080287  0.000632676  0.105988762

 POSITION                                       TOTAL-FORCE (eV/Angst)
 -----------------------------------------------------------------------------------
     -2.07431      0.39945      6.64173         0.000603     -0.000250      0.001066
     -3.69277      3.83508      7.46207        -0.001052      0.000270     -0.000235
      0.18983     -0.85651      5.36274        -0.000579     -0.000354     -0.000126
     -1.78040      2.38779      4.68589        -0.000020      0.000081      0.000294
      0.02337      0.99995      0.72287         0.000351     -0.000604     -0.000280
      2.59481      0.48505      0.39106        -0.000770     -0.000236      0.000515
      0.78977      1.75158      5.87797        -0.000751     -0.000674      0.000272
      0.26364      0.06151      8.00682         0.001020     -0.000931     -0.000440
     -1.20771      5.19644      2.55544         0.000108      0.000764      0.000313
      0.85186      1.96306      3.18329         0.000647      0.000118     -0.000105
     -1.10664      3.16027      7.21135        -0.000947     -0.000268     -0.000061
     -3.07816      1.67262      9.30215        -0.001060      0.001393      0.000335
      3.84641      0.12798      3.10823        -0.000256      0.000410     -0.000001
      0.28992      4.24326      4.83819        -0.000223     -0.000387     -0.000180
      0.99771      4.01958      1.25248        -0.000372     -0.000822     -0.000180
      3.38522      2.61839      2.00148         0.001641      0.000290      0.000305
     -0.39950      4.98098      1.03590        -0.000262     -0.000106     -0.000132
     -0.68627     -0.63627      6.83704        -0.000358      0.000438      0.000186
     -0.50191      1.41629      2.25947         0.000431      0.000617      0.000650
     -0.44588      2.90517      5.63655        -0.000038      0.000444      0.000558
      2.51459      2.60268      0.32377         0.003766     -0.000063     -0.000425
      2.43750     -2.21484      8.71166        -0.001416      0.000435     -0.001502
     -2.88452      2.06257      7.30183        -0.000532     -0.000334     -0.001194
      2.00110      0.38784      4.49323         0.000099     -0.000074      0.000431
      2.08635      3.95794      3.35943        -0.000029     -0.000158     -0.000064
 -----------------------------------------------------------------------------------
    total drift:                                0.003907     -0.012517     -0.002211
```

Strain 5 is ε₅ = 1.5%.

```
point 1
DAV:  28    -0.285374414112E+03   -0.11221E-05   -0.79176E-06  8008   0.396E-02
   1 F= -.28537441E+03 E0= -.28537441E+03  d E =-.592722E-53  mag=     1.0000
  in kB     -12.35621   -11.24923   -12.10136     0.12164    -1.41684   -18.40483
  largest force 531.5 meV/Å
point 2
DAV:  19    -0.285384343197E+03    0.11465E-06   -0.10057E-06  5120   0.211E-02
   1 F= -.28538434E+03 E0= -.28538434E+03  d E =-.618231E-19  mag=     1.0000
  in kB      -8.80231   -13.49082   -14.71497     0.60501    -0.67570    -8.34882
  largest force 63.8 meV/Å
point 3
DAV:  17    -0.285383340397E+03   -0.10355E-05   -0.11252E-06  5384   0.190E-02
   1 F= -.28538334E+03 E0= -.28538334E+03  d E =-.148670E-18  mag=     1.0000
  in kB      -9.14827   -12.65648   -14.96560     0.09922     0.03365    -8.36417
  largest force 134.3 meV/Å
point 4
DAV:  13    -0.285386190567E+03   -0.84023E-06   -0.54926E-06  7664   0.549E-02
   1 F= -.28538619E+03 E0= -.28538619E+03  d E =-.165510E-17  mag=     1.0000
  in kB      -9.04436   -12.34039   -14.43502     0.36377    -0.38742    -9.16034
  largest force 29.4 meV/Å
point 5
DAV:  14    -0.285386091767E+03    0.44845E-06   -0.79473E-06  7928   0.295E-02
   1 F= -.28538609E+03 E0= -.28538609E+03  d E =-.459009E-16  mag=     1.0000
  in kB      -9.29650   -12.22895   -14.77904     0.45233    -0.54777    -9.86311
  largest force 38.9 meV/Å
point 6
DAV:  14    -0.285386553592E+03   -0.89470E-06   -0.43116E-06  6640   0.258E-02
   1 F= -.28538655E+03 E0= -.28538655E+03  d E =-.430496E-14  mag=     1.0000
  in kB      -9.21367   -12.55615   -14.85440     0.33492    -0.34993    -9.24995
  largest force 10.5 meV/Å
point 7
DAV:  14    -0.285386403581E+03   -0.32596E-08   -0.16263E-06  5424   0.202E-02
   1 F= -.28538640E+03 E0= -.28538640E+03  d E =-.140719E-33  mag=     1.0000
  in kB      -9.25544   -12.50663   -14.87093     0.20541    -0.21271    -9.40067
  largest force 23.6 meV/Å
point 8
DAV:  14    -0.285386600188E+03    0.14833E-06   -0.68151E-07  4952   0.155E-02
   1 F= -.28538660E+03 E0= -.28538660E+03  d E =-.112174E-31  mag=     1.0000
  in kB      -9.27317   -12.52491   -14.86429     0.36817    -0.32748    -9.34445
  largest force 9.4 meV/Å
point 9
DAV:  14    -0.285386600689E+03   -0.67048E-07   -0.98870E-07  4856   0.140E-02
   1 F= -.28538660E+03 E0= -.28538660E+03  d E =-.754644E-30  mag=     1.0000
  in kB      -9.46450   -12.65001   -15.01550     0.33297    -0.24685    -9.52352
  largest force 8.6 meV/Å
point 10
DAV:  14    -0.285386638186E+03   -0.90491E-07   -0.52484E-07  4328   0.120E-02
   1 F= -.28538664E+03 E0= -.28538664E+03  d E =-.782588E-28  mag=     1.0000
  in kB      -9.42944   -12.59123   -14.93385     0.37818    -0.28278    -9.46889
  largest force 6.7 meV/Å
point 11
DAV:  14    -0.285386654746E+03   -0.44209E-07   -0.35874E-07  4256   0.126E-02
   1 F= -.28538665E+03 E0= -.28538665E+03  d E =-.236629E-26  mag=     1.0000
  in kB      -9.44297   -12.68411   -15.01537     0.32034    -0.29938    -9.42681
  largest force 6.5 meV/Å
point 12
DAV:  14    -0.285386664679E+03    0.16631E-06   -0.38749E-07  4256   0.104E-02
   1 F= -.28538666E+03 E0= -.28538666E+03  d E =-.121346E-25  mag=     1.0000
  in kB      -9.31888   -12.52762   -14.88195     0.34421    -0.27283    -9.49441
  largest force 3.8 meV/Å
point 13
DAV:  14    -0.285386664573E+03    0.72760E-08   -0.47388E-08  4196   0.366E-03
   1 F= -.28538666E+03 E0= -.28538666E+03  d E =-.136824E-25  mag=     1.0000
  in kB      -9.40908   -12.62765   -14.95820     0.33457    -0.27093    -9.48821
  largest force 3.5 meV/Å
point 14
DAV:  14    -0.285386664547E+03    0.33178E-08   -0.14446E-08  4160   0.205E-03
   1 F= -.28538666E+03 E0= -.28538666E+03  d E =-.150336E-25  mag=     1.0000
  in kB      -9.39674   -12.61818   -14.94584     0.33102    -0.27018    -9.48787
  largest force 3.3 meV/Å
```

The last point's cell, positions and forces are:

```
  volume of cell :      290.10
      direct lattice vectors                 reciprocal lattice vectors
     5.115408300  0.002138300  0.034493900     0.195086920  0.080486507  0.054463118
    -2.477310100  6.009696700 -0.007504100    -0.000363773  0.166302284  0.043637962
    -1.608617100 -2.475412000  9.420272600    -0.000714633 -0.000162240  0.105989376

 POSITION                                       TOTAL-FORCE (eV/Angst)
 -----------------------------------------------------------------------------------
     -2.03067      0.43914      6.63650        -0.001094     -0.000260      0.000785
     -3.62957      3.88286      7.46483        -0.001179      0.000178     -0.001043
      0.22671     -0.81117      5.35971        -0.000828      0.000811     -0.000191
     -1.74959      2.42671      4.69873        -0.001106     -0.000057      0.000246
      0.02245      1.01246      0.71782        -0.000095      0.000699     -0.000505
      2.59131      0.49800      0.41487         0.001124     -0.000214      0.000454
      0.83499      1.79657      5.89651        -0.000530     -0.000326     -0.000097
      0.31946      0.12074      8.01522        -0.000923      0.000323      0.001400
     -1.18718      5.21509      2.58941        -0.000657      0.000501     -0.000302
      0.88067      1.98177      3.19026        -0.000725     -0.000103      0.000523
     -1.04665      3.20787      7.23525        -0.000473      0.000759     -0.000070
     -2.99850      1.74476      9.29302        -0.000093      0.000367     -0.001611
      3.87197      0.15274      3.14004        -0.000448     -0.000085     -0.000411
      0.32180      4.27859      4.86801        -0.000950     -0.000191     -0.000820
      1.01261      4.04226      1.29059        -0.001157     -0.000261     -0.000228
      3.40543      2.63695      2.04120        -0.000376      0.000067      0.000575
     -0.39419      4.98473      1.06699         0.000640     -0.001782      0.000772
     -0.63011     -0.57813      6.84065         0.001819      0.000340     -0.000107
     -0.47492      1.44109      2.25947        -0.000081     -0.000651     -0.000892
     -0.41345      2.93885      5.65677         0.001403      0.000193      0.000995
      2.52818      2.60458      0.36016         0.000911      0.000997     -0.001158
      2.50081     -2.14906      8.71314         0.002763     -0.001670      0.000464
     -2.84683      2.10340      7.29188         0.002272      0.000543      0.000434
      2.03399      0.42139      4.51221         0.000149     -0.000410      0.000347
      2.11226      3.98261      3.40531        -0.000366      0.000231      0.000439
 -----------------------------------------------------------------------------------
    total drift:                                0.007162      0.005589     -0.006490
```

Strain 5 reversed is ε₅ = −1.5%.

```
point 1
DAV:  25    -0.285375648734E+03   -0.21213E-06   -0.73682E-06  8736   0.580E-02
   1 F= -.28537565E+03 E0= -.28537565E+03  d E =-.227796E-25  mag=     1.0000
  in kB     -10.52754   -12.19439   -10.82961     0.07809     1.35318    18.25805
  largest force 535.2 meV/Å
point 2
DAV:  19    -0.285380104697E+03    0.20335E-06   -0.88618E-07  5224   0.240E-02
   1 F= -.28538010E+03 E0= -.28538010E+03  d E =-.368127E-61  mag=     1.0000
  in kB     -15.66511   -10.19066    -9.97892    -0.22728     0.62479     6.66003
  largest force 151.6 meV/Å
point 3
DAV:  19    -0.285377681760E+03   -0.65973E-06   -0.21350E-06  6144   0.304E-02
   1 F= -.28537768E+03 E0= -.28537768E+03  d E =-.107310E-22  mag=     1.0000
  in kB     -15.91145   -11.34017    -8.58276    -0.00852    -0.66584     5.29151
  largest force 330.7 meV/Å
point 4
DAV:  20    -0.285386740619E+03    0.72493E-06   -0.66059E-07  5024   0.218E-02
   1 F= -.28538674E+03 E0= -.28538674E+03  d E =-.135901E-19  mag=     1.0000
  in kB     -14.10523   -10.84996    -8.76473    -0.26881     0.51484     9.00727
  largest force 42.3 meV/Å
point 5
DAV:  16    -0.285387245529E+03   -0.82114E-06   -0.28429E-06  6112   0.248E-02
   1 F= -.28538725E+03 E0= -.28538725E+03  d E =-.746972E-14  mag=     1.0000
  in kB     -13.97506   -11.08794    -9.00480    -0.12315     0.19720     9.31782
  largest force 35.1 meV/Å
point 6
DAV:  14    -0.285387730777E+03   -0.58376E-06   -0.92897E-07  5192   0.226E-02
   1 F= -.28538773E+03 E0= -.28538773E+03  d E =-.536113E-13  mag=     1.0000
  in kB     -14.37140   -11.00914    -9.21927    -0.21775     0.06767     8.96152
  largest force 21.6 meV/Å
point 7
DAV:  14    -0.285387733775E+03    0.75858E-06   -0.17482E-06  5520   0.186E-02
   1 F= -.28538773E+03 E0= -.28538773E+03  d E =-.875638E-32  mag=     1.0000
  in kB     -14.39828   -10.90857    -8.93216    -0.13797     0.05529     8.92642
  largest force 15.4 meV/Å
point 8
DAV:  14    -0.285387690296E+03   -0.37313E-06   -0.14333E-06  5592   0.236E-02
   1 F= -.28538769E+03 E0= -.28538769E+03  d E =-.322835E-31  mag=     1.0000
  in kB     -13.85971   -10.62622    -8.57680    -0.13346     0.13716     8.98907
  largest force 23.6 meV/Å
point 9
DAV:  19    -0.285372511389E+03    0.11239E-05   -0.90346E-07  5000   0.194E-02
   1 F= -.28537251E+03 E0= -.28537251E+03  d E =-.160026E-30  mag=     1.0000
  in kB     -10.27015    -8.47407    -7.01802    -0.28008     0.90472     8.72097
  largest force 222.4 meV/Å
point 10
DAV:  17    -0.285387632690E+03   -0.74106E-06   -0.28138E-06  6680   0.246E-02
   1 F= -.28538763E+03 E0= -.28538763E+03  d E =-.140502E-31  mag=     1.0000
  in kB     -13.77142   -10.77128    -8.76283    -0.23904     0.26726     8.99153
  largest force 25.9 meV/Å
point 11
DAV:  14    -0.285387768122E+03   -0.19602E-06   -0.42730E-07  4720   0.105E-02
   1 F= -.28538777E+03 E0= -.28538777E+03  d E =-.240348E-31  mag=     1.0000
  in kB     -13.73118   -10.64338    -8.60747    -0.20263     0.18512     8.95691
  largest force 24.0 meV/Å
point 12
DAV:  14    -0.285387805926E+03    0.15527E-06   -0.45170E-07  4608   0.919E-03
   1 F= -.28538781E+03 E0= -.28538781E+03  d E =-.191220E-31  mag=     1.0000
  in kB     -13.79319   -10.76281    -8.79570    -0.20788     0.20596     8.95400
  largest force 19.4 meV/Å
point 13
DAV:  14    -0.285387842070E+03    0.45953E-06   -0.88201E-07  4576   0.108E-02
   1 F= -.28538784E+03 E0= -.28538784E+03  d E =-.129294E-31  mag=     1.0000
  in kB     -14.00120   -10.85450    -8.97098    -0.20211     0.15097     8.92317
  largest force 22.9 meV/Å
point 14
DAV:  14    -0.285387805188E+03    0.40395E-06   -0.75419E-07  4704   0.107E-02
   1 F= -.28538781E+03 E0= -.28538781E+03  d E =-.930254E-32  mag=     1.0000
  in kB     -14.32377   -11.02686    -9.13404    -0.14548     0.10052     8.91971
  largest force 16.4 meV/Å
point 15
DAV:  14    -0.285387755702E+03    0.19376E-06   -0.25557E-06  5816   0.228E-02
   1 F= -.28538776E+03 E0= -.28538776E+03  d E =-.144710E-31  mag=     1.0000
  in kB     -14.64536   -11.13063    -9.27170    -0.10154     0.01199     9.00980
  largest force 23.4 meV/Å
point 16
DAV:  14    -0.285387844328E+03   -0.27921E-06   -0.11191E-06  5072   0.123E-02
   1 F= -.28538784E+03 E0= -.28538784E+03  d E =-.160865E-31  mag=     1.0000
  in kB     -14.38638   -11.03927    -9.20024    -0.08511     0.08376     8.97649
  largest force 27.1 meV/Å
point 17
DAV:  14    -0.285387866673E+03    0.15294E-06   -0.42813E-07  4520   0.135E-02
   1 F= -.28538787E+03 E0= -.28538787E+03  d E =-.303641E-31  mag=     1.0000
  in kB     -14.16858   -10.87451    -8.98412    -0.10500     0.12976     9.12438
  largest force 26.3 meV/Å
point 18
DAV:  14    -0.285387758799E+03   -0.19079E-06   -0.84193E-07  5280   0.158E-02
   1 F= -.28538776E+03 E0= -.28538776E+03  d E =-.903004E-32  mag=     1.0000
  in kB     -14.29589   -11.07468    -9.27191    -0.16319     0.02093     9.04325
  largest force 33.4 meV/Å
point 19
DAV:  14    -0.285387806123E+03   -0.29939E-06   -0.65121E-07  5200   0.154E-02
   1 F= -.28538781E+03 E0= -.28538781E+03  d E =-.966926E-32  mag=     1.0000
  in kB     -14.32095   -11.01193    -9.14990    -0.12314     0.09931     8.91677
  largest force 25.8 meV/Å
point 20
DAV:  14    -0.285387806446E+03   -0.32451E-08   -0.87898E-08  4256   0.564E-03
   1 F= -.28538781E+03 E0= -.28538781E+03  d E =-.978371E-32  mag=     1.0000
  in kB     -14.36626   -11.06089    -9.18639    -0.12014     0.09742     8.91548
  largest force 17.4 meV/Å
point 21
DAV:  27    -0.285387806069E+03    0.47754E-06   -0.18470E-06  7635   0.164E-02
   1 F= -.28538781E+03 E0= -.28538781E+03  d E =-.631567E-14  mag=     1.0000
  in kB     -14.23573   -10.92914    -9.03480    -0.13482     0.09734     8.91967
  largest force 16.6 meV/Å
point 22
DAV:  14    -0.285387888041E+03   -0.57591E-06   -0.62850E-07  5460   0.104E-02
   1 F= -.28538789E+03 E0= -.28538789E+03  d E =-.116870-110  mag=     1.0000
  in kB     -14.43085   -11.14990    -9.22547    -0.16014     0.05221     9.06729
  largest force 14.8 meV/Å
point 23
DAV:  16    -0.285383450785E+03   -0.38967E-06   -0.10426E-06  6195   0.136E-02
   1 F= -.28538345E+03 E0= -.28538345E+03  d E =-.710174-106  mag=     1.0000
  in kB     -13.46180   -10.12441    -8.18463    -0.47465     0.07244     9.62204
  largest force 101.4 meV/Å
point 24
DAV:  14    -0.285387794489E+03   -0.18731E-06   -0.46965E-06  6735   0.465E-02
   1 F= -.28538779E+03 E0= -.28538779E+03  d E =-.538447-109  mag=     1.0000
  in kB     -13.89738   -10.71839    -8.76554    -0.22715     0.12571     9.09633
  largest force 30.0 meV/Å
point 25
DAV:  14    -0.285387877872E+03    0.34179E-06   -0.65435E-07  5850   0.769E-03
   1 F= -.28538788E+03 E0= -.28538788E+03  d E =-.889364-109  mag=     1.0000
  in kB     -14.18955   -10.95100    -8.99254    -0.19076     0.10175     9.08588
  largest force 23.4 meV/Å
point 26
DAV:  14    -0.285387882333E+03   -0.39057E-06   -0.18570E-07  5460   0.926E-03
   1 F= -.28538788E+03 E0= -.28538788E+03  d E =-.157880-109  mag=     1.0000
  in kB     -14.23327   -11.00295    -9.01164    -0.19161     0.09353     9.12134
  largest force 11.5 meV/Å
point 27
DAV:  14    -0.285387890278E+03   -0.27548E-06   -0.81785E-07  6300   0.124E-02
   1 F= -.28538789E+03 E0= -.28538789E+03  d E =-.273570-109  mag=     1.0000
  in kB     -14.30333   -10.97181    -9.06893    -0.16327     0.10259     8.97450
  largest force 13.1 meV/Å
point 28
DAV:  14    -0.285387588032E+03   -0.73875E-06   -0.38940E-06  8400   0.176E-02
   1 F= -.28538759E+03 E0= -.28538759E+03  d E =-.274893-110  mag=     1.0000
  in kB     -14.19756   -10.86500    -9.14479    -0.09573     0.07507     8.76790
  largest force 28.6 meV/Å
point 29
DAV:  14    -0.285387879573E+03    0.19150E-06   -0.15278E-06  6780   0.206E-02
   1 F= -.28538788E+03 E0= -.28538788E+03  d E =-.107872-109  mag=     1.0000
  in kB     -14.22607   -10.94619    -9.07641    -0.15212     0.08400     8.97083
  largest force 29.2 meV/Å
point 30
DAV:  14    -0.285387900034E+03   -0.40019E-06   -0.24400E-07  5460   0.106E-02
   1 F= -.28538790E+03 E0= -.28538790E+03  d E =-.103010-109  mag=     1.0000
  in kB     -14.19120   -10.94728    -9.04520    -0.15224     0.08820     9.03581
  largest force 4.0 meV/Å
point 31
DAV:  14    -0.285387899866E+03   -0.21391E-08   -0.27008E-08  4980   0.252E-03
   1 F= -.28538790E+03 E0= -.28538790E+03  d E =-.103415-109  mag=     1.0000
  in kB     -14.17913   -10.94714    -9.05142    -0.14431     0.08997     9.03323
  largest force 3.8 meV/Å
```

The last point's cell, positions and forces are:

```
  volume of cell :      290.10
      direct lattice vectors                 reciprocal lattice vectors
     5.115466300  0.002138300 -0.042237700     0.195925865  0.080486511  0.057395716
    -2.477476300  6.009696700  0.029656700     0.000290793  0.166302284  0.043637415
    -1.750110100 -2.475412000  9.445463000     0.000875217 -0.000162238  0.105990582

 POSITION                                       TOTAL-FORCE (eV/Angst)
 -----------------------------------------------------------------------------------
     -2.11162      0.44016      6.66172         0.000014     -0.000326     -0.000070
     -3.74544      3.87586      7.52370        -0.000227     -0.000798      0.000188
      0.15214     -0.82471      5.35495         0.001292     -0.000898      0.000578
     -1.81224      2.42170      4.72081         0.000262      0.000224     -0.000571
      0.00506      1.03975      0.72658         0.001103     -0.001721      0.000477
      2.58573      0.50012      0.36075         0.003612     -0.000673      0.000862
      0.75376      1.78490      5.88392        -0.000337     -0.000619     -0.000392
      0.23823      0.09618      7.98569         0.000027     -0.000946      0.001119
     -1.23942      5.23087      2.60224         0.001386     -0.000787      0.001066
      0.82863      1.99126      3.19483         0.000099     -0.000416      0.000278
     -1.14958      3.17820      7.25230         0.001284     -0.001517      0.001286
     -3.18988      1.76398      9.34533        -0.000669      0.001649      0.000195
      3.81857      0.15999      3.08232         0.000703     -0.000232      0.000330
      0.25577      4.27551      4.86880         0.000882     -0.001018      0.000271
      0.95742      4.04796      1.28749        -0.001480     -0.000855     -0.000239
      3.36423      2.64543      2.00443         0.000108     -0.001208     -0.000668
     -0.43363      5.00941      1.08064        -0.002360     -0.000259     -0.002542
     -0.72496     -0.60280      6.83017        -0.000744      0.002436     -0.001348
     -0.52153      1.44132      2.27037        -0.002067      0.002609     -0.001564
     -0.48132      2.94059      5.67210         0.000011      0.002488      0.000115
      2.53763      2.60169      0.30991        -0.000513      0.001357     -0.000481
      2.37562     -2.15865      8.68077         0.000161      0.003323     -0.000147
     -2.92245      2.10892      7.33618        -0.002906     -0.001580      0.000986
      1.97050      0.41985      4.48432         0.000053     -0.000044      0.000326
      2.05584      3.98730      3.37203         0.000305     -0.000191     -0.000054
 -----------------------------------------------------------------------------------
    total drift:                               -0.004905      0.001350     -0.015099
```

Strain 6 is ε₆ = 1.5%.

```
point 1
DAV:  29    -0.285379012554E+03   -0.30451E-06   -0.62489E-06  8096   0.191E-02
   1 F= -.28537901E+03 E0= -.28537901E+03  d E =-.155708-100  mag=     1.0000
  in kB      -9.76431   -11.53409   -13.34805   -15.49690    -0.37630    -0.09082
  largest force 475.4 meV/Å
point 2
DAV:  12    -0.285389929914E+03   -0.34188E-06   -0.25561E-06  7080   0.473E-02
   1 F= -.28538993E+03 E0= -.28538993E+03  d E =-.320279E-23  mag=     1.0000
  in kB     -11.75534   -12.20281   -11.03607    -7.27780    -0.90769     0.38330
  largest force 55.7 meV/Å
point 3
DAV:  12    -0.285388565494E+03    0.86774E-06   -0.11060E-05  9816   0.778E-02
   1 F= -.28538857E+03 E0= -.28538857E+03  d E =-.109302E-18  mag=     1.0000
  in kB     -13.22215   -11.76309   -11.76719    -6.22750    -0.76866    -0.60281
  largest force 65.8 meV/Å
point 4
DAV:  13    -0.285390658043E+03    0.24601E-06   -0.14690E-06  6024   0.371E-02
   1 F= -.28539066E+03 E0= -.28539066E+03  d E =-.492971E-14  mag=     1.0000
  in kB     -12.35251   -11.54704   -11.17213    -6.82787    -0.92052     0.14520
  largest force 12.0 meV/Å
point 5
DAV:  14    -0.285390549222E+03   -0.81166E-06   -0.16405E-06  5312   0.238E-02
   1 F= -.28539055E+03 E0= -.28539055E+03  d E =-.118429E-12  mag=     1.0000
  in kB     -12.57601   -11.67394   -11.48398    -6.75111    -0.90808     0.11165
  largest force 23.1 meV/Å
point 6
DAV:  14    -0.285390755606E+03    0.31308E-06   -0.18861E-06  5888   0.202E-02
   1 F= -.28539076E+03 E0= -.28539076E+03  d E =-.228123E-32  mag=     1.0000
  in kB     -11.95051   -11.25310   -10.96531    -6.80897    -0.93237     0.10256
  largest force 5.8 meV/Å
point 7
DAV:  14    -0.285390729156E+03   -0.97571E-07   -0.42123E-07  4256   0.101E-02
   1 F= -.28539073E+03 E0= -.28539073E+03  d E =-.223734E-31  mag=     1.0000
  in kB     -12.03235   -11.50268   -11.20161    -6.82684    -0.97031     0.12658
  largest force 8.5 meV/Å
point 8
DAV:  14    -0.285390755564E+03   -0.31813E-06   -0.50868E-07  4256   0.154E-02
   1 F= -.28539076E+03 E0= -.28539076E+03  d E =-.596945E-31  mag=     1.0000
  in kB     -12.19782   -11.51150   -11.25838    -6.79404    -0.97629     0.13311
  largest force 7.1 meV/Å
point 9
DAV:  14    -0.285390742824E+03   -0.36132E-07   -0.50068E-07  4384   0.115E-02
   1 F= -.28539074E+03 E0= -.28539074E+03  d E =-.354387E-30  mag=     1.0000
  in kB     -12.30860   -11.46773   -11.21433    -6.76103    -0.93003     0.01843
  largest force 13.5 meV/Å
point 10
DAV:  14    -0.285390760737E+03   -0.52074E-07   -0.35239E-07  4256   0.111E-02
   1 F= -.28539076E+03 E0= -.28539076E+03  d E =-.119768E-29  mag=     1.0000
  in kB     -12.17586   -11.56805   -11.21706    -6.80910    -0.97271     0.13423
  largest force 10.1 meV/Å
point 11
DAV:  14    -0.285390766104E+03   -0.62413E-07   -0.32160E-07  4256   0.103E-02
   1 F= -.28539077E+03 E0= -.28539077E+03  d E =-.121049E-29  mag=     1.0000
  in kB     -12.23093   -11.54678   -11.27023    -6.80833    -0.95840     0.10584
  largest force 12.2 meV/Å
point 12
DAV:  14    -0.285390764979E+03   -0.76812E-07   -0.34680E-07  4272   0.968E-03
   1 F= -.28539076E+03 E0= -.28539076E+03  d E =-.225655E-29  mag=     1.0000
  in kB     -12.35723   -11.57429   -11.31093    -6.79413    -0.91204     0.05804
  largest force 13.9 meV/Å
point 13
DAV:  14    -0.285390774158E+03    0.45402E-07   -0.42302E-07  4212   0.110E-02
   1 F= -.28539077E+03 E0= -.28539077E+03  d E =-.421569E-29  mag=     1.0000
  in kB     -12.05165   -11.37696   -11.04018    -6.77886    -0.99704     0.13287
  largest force 11.8 meV/Å
point 14
DAV:  14    -0.285390776776E+03   -0.32160E-06   -0.21541E-07  4248   0.110E-02
   1 F= -.28539078E+03 E0= -.28539078E+03  d E =-.356328E-29  mag=     1.0000
  in kB     -12.26652   -11.57493   -11.30267    -6.80399    -0.94654     0.09940
  largest force 9.8 meV/Å
point 15
DAV:  14    -0.285390775191E+03    0.39050E-07   -0.28903E-07  4220   0.105E-02
   1 F= -.28539078E+03 E0= -.28539078E+03  d E =-.401688E-29  mag=     1.0000
  in kB     -12.24460   -11.50790   -11.22809    -6.81081    -0.93186     0.09337
  largest force 12.1 meV/Å
point 16
DAV:  14    -0.285390776617E+03   -0.59852E-07   -0.25635E-07  4184   0.938E-03
   1 F= -.28539078E+03 E0= -.28539078E+03  d E =-.538709E-29  mag=     1.0000
  in kB     -12.27229   -11.54620   -11.26076    -6.76863    -0.97153     0.09995
  largest force 11.9 meV/Å
point 17
DAV:  14    -0.285390785751E+03   -0.25053E-06   -0.45010E-07  4228   0.111E-02
   1 F= -.28539079E+03 E0= -.28539079E+03  d E =-.605856E-29  mag=     1.0000
  in kB     -12.32248   -11.64585   -11.32246    -6.79505    -0.97364     0.14951
  largest force 14.4 meV/Å
point 18
DAV:  14    -0.285390777215E+03    0.70067E-08   -0.30573E-07  4256   0.119E-02
   1 F= -.28539078E+03 E0= -.28539078E+03  d E =-.430899E-29  mag=     1.0000
  in kB     -12.20445   -11.50957   -11.27541    -6.78453    -0.92749     0.04684
  largest force 10.5 meV/Å
point 19
DAV:  14    -0.285390756289E+03   -0.27496E-07   -0.38452E-07  4352   0.107E-02
   1 F= -.28539076E+03 E0= -.28539076E+03  d E =-.883617E-29  mag=     1.0000
  in kB     -12.37328   -11.66428   -11.35217    -6.81805    -0.93255     0.10272
  largest force 4.9 meV/Å
point 20
DAV:  14    -0.285390755932E+03   -0.14741E-07   -0.58188E-08  4208   0.472E-03
   1 F= -.28539076E+03 E0= -.28539076E+03  d E =-.891740E-29  mag=     1.0000
  in kB     -12.19073   -11.49309   -11.17602    -6.82732    -0.92890     0.10411
  largest force 5.5 meV/Å
point 21
DAV:  14    -0.285390755907E+03   -0.80036E-09   -0.16662E-08  4148   0.204E-03
   1 F= -.28539076E+03 E0= -.28539076E+03  d E =-.905831E-29  mag=     1.0000
  in kB     -12.21937   -11.52497   -11.20576    -6.82931    -0.92722     0.10394
  largest force 7.1 meV/Å
```

The last point's cell, positions and forces are:

```
  volume of cell :      290.10
      direct lattice vectors                 reciprocal lattice vectors
     5.115453300  0.040504100 -0.003871900     0.194902711  0.079024739  0.055926271
    -2.432320500  5.991116300  0.011076300    -0.001283828  0.166311911  0.043635233
    -1.697929200 -2.488007200  9.432867800     0.000081509 -0.000162850  0.105984017

 POSITION                                       TOTAL-FORCE (eV/Angst)
 -----------------------------------------------------------------------------------
     -2.06721      0.42661      6.64707         0.000943     -0.000596     -0.000406
     -3.66123      3.85718      7.49731         0.000552      0.001058     -0.001765
      0.18582     -0.81835      5.35917        -0.001004      0.000996      0.000419
     -1.76202      2.41323      4.71233        -0.000436     -0.001586      0.000490
      0.01491      1.00789      0.72327        -0.000355      0.003550      0.000903
      2.58784      0.52011      0.39021        -0.001550     -0.000262      0.002359
      0.80920      1.79714      5.89455        -0.000267      0.000323     -0.000081
      0.27713      0.10971      8.00389        -0.000694      0.000193     -0.000649
     -1.17132      5.21001      2.59370         0.000126     -0.000612     -0.001639
      0.86912      1.98915      3.18581        -0.000253      0.000221      0.000668
     -1.07565      3.19385      7.24355         0.000117      0.002033     -0.002330
     -3.07287      1.73357      9.31614         0.001617     -0.000085      0.000095
      3.84648      0.18696      3.11674        -0.001418     -0.000802     -0.001153
      0.32169      4.27442      4.86448         0.000252     -0.001094     -0.001609
      1.02602      4.04813      1.28145         0.002157     -0.002874      0.000438
      3.40484      2.66768      2.02010         0.001381     -0.001127     -0.000379
     -0.37734      4.99802      1.06700        -0.000223     -0.000311      0.001077
     -0.67576     -0.59970      6.84124         0.003182     -0.000758      0.000302
     -0.48465      1.42721      2.26800        -0.002652     -0.000883     -0.001607
     -0.43050      2.94422      5.66192         0.001971     -0.002321     -0.000136
      2.54175      2.63436      0.33953        -0.004482      0.001792      0.005167
      2.41663     -2.13497      8.69614         0.001603      0.003119     -0.000619
     -2.86459      2.08850      7.31501         0.001318      0.001618     -0.000496
      2.00356      0.43310      4.49920        -0.000639     -0.000591     -0.000060
      2.11497      3.99989      3.38764        -0.001247     -0.001000      0.001011
 -----------------------------------------------------------------------------------
    total drift:                                0.001700     -0.003866     -0.002536
```

Strain 6 reversed is ε₆ = −1.5%.

```
point 1
DAV:  28    -0.285379647093E+03    0.74976E-06   -0.30809E-06  7072   0.461E-02
   1 F= -.28537965E+03 E0= -.28537965E+03  d E =-.428278E-80  mag=     1.0000
  in kB     -13.04731   -11.44462   -10.24792    15.46893     0.28428    -0.03053
  largest force 457.6 meV/Å
point 2
DAV:  12    -0.285390082395E+03    0.32043E-06   -0.41241E-06  7480   0.475E-02
   1 F= -.28539008E+03 E0= -.28539008E+03  d E =-.246617E-29  mag=     1.0000
  in kB     -11.92180   -11.57893   -13.13121     7.39899     0.84548    -0.54353
  largest force 40.8 meV/Å
point 3
DAV:  12    -0.285389806179E+03   -0.27865E-06   -0.27424E-06  6792   0.763E-02
   1 F= -.28538981E+03 E0= -.28538981E+03  d E =-.196146E-16  mag=     1.0000
  in kB     -11.19471   -12.52096   -13.07307     6.78482     0.63864     0.21024
  largest force 43.6 meV/Å
point 4
DAV:  12    -0.285390735415E+03    0.69798E-06   -0.12600E-06  6000   0.653E-02
   1 F= -.28539074E+03 E0= -.28539074E+03  d E =-.720221E-16  mag=     1.0000
  in kB     -11.31296   -11.96428   -12.72023     7.27412     0.90240    -0.44262
  largest force 11.4 meV/Å
point 5
DAV:  14    -0.285390731275E+03   -0.39538E-06   -0.18074E-06  5624   0.209E-02
   1 F= -.28539073E+03 E0= -.28539073E+03  d E =-.184294E-13  mag=     1.0000
  in kB     -11.07723   -11.74516   -12.40598     7.24398     0.94889    -0.58545
  largest force 17.5 meV/Å
point 6
DAV:  15    -0.285389381151E+03   -0.37759E-06   -0.11283E-06  4952   0.199E-02
   1 F= -.28538938E+03 E0= -.28538938E+03  d E =-.120027E-33  mag=     1.0000
  in kB     -10.44694   -11.05215   -11.89391     7.17540     1.08180    -0.99913
  largest force 52.1 meV/Å
point 7
DAV:  14    -0.285390683885E+03   -0.10361E-05   -0.35602E-06  6360   0.271E-02
   1 F= -.28539068E+03 E0= -.28539068E+03  d E =-.164379E-31  mag=     1.0000
  in kB     -11.02215   -11.62872   -12.27680     7.15115     0.97053    -0.60833
  largest force 24.5 meV/Å
point 8
DAV:  14    -0.285390740581E+03   -0.11703E-06   -0.27572E-06  5920   0.142E-02
   1 F= -.28539074E+03 E0= -.28539074E+03  d E =-.368034E-30  mag=     1.0000
  in kB     -11.07335   -11.64233   -12.37707     7.16764     0.95830    -0.49477
  largest force 24.3 meV/Å
point 9
DAV:  14    -0.285390691675E+03   -0.39964E-06   -0.63141E-06  8208   0.264E-02
   1 F= -.28539069E+03 E0= -.28539069E+03  d E =-.951472E-29  mag=     1.0000
  in kB     -11.23485   -11.95578   -12.56092     7.09614     0.92943    -0.24153
  largest force 13.1 meV/Å
point 10
DAV:  14    -0.285390597647E+03    0.12414E-06   -0.18309E-06  5824   0.237E-02
   1 F= -.28539060E+03 E0= -.28539060E+03  d E =-.125572E-28  mag=     1.0000
  in kB     -11.48317   -12.19173   -12.91690     7.25166     0.82450    -0.16457
  largest force 15.2 meV/Å
point 11
DAV:  14    -0.285390742713E+03   -0.70861E-07   -0.72562E-07  5024   0.111E-02
   1 F= -.28539074E+03 E0= -.28539074E+03  d E =-.274728E-28  mag=     1.0000
  in kB     -11.53174   -12.13989   -12.86849     7.27888     0.86443    -0.29155
  largest force 24.9 meV/Å
point 12
DAV:  14    -0.285390753148E+03   -0.35548E-06   -0.10595E-06  4832   0.142E-02
   1 F= -.28539075E+03 E0= -.28539075E+03  d E =-.138789E-28  mag=     1.0000
  in kB     -11.54725   -12.01478   -12.82360     7.45931     0.81523    -0.39166
  largest force 15.0 meV/Å
point 13
DAV:  14    -0.285390667597E+03   -0.91488E-06   -0.19365E-06  5280   0.166E-02
   1 F= -.28539067E+03 E0= -.28539067E+03  d E =-.341168E-28  mag=     1.0000
  in kB     -11.29603   -11.99958   -12.68313     7.43942     0.81963    -0.44836
  largest force 24.4 meV/Å
point 14
DAV:  14    -0.285390800468E+03   -0.33187E-06   -0.10912E-06  4720   0.145E-02
   1 F= -.28539080E+03 E0= -.28539080E+03  d E =-.499643E-28  mag=     1.0000
  in kB     -11.29102   -11.95437   -12.67300     7.30624     0.85512    -0.32848
  largest force 19.9 meV/Å
point 15
DAV:  14    -0.285390691999E+03   -0.10464E-06   -0.99843E-07  5024   0.129E-02
   1 F= -.28539069E+03 E0= -.28539069E+03  d E =-.553758E-27  mag=     1.0000
  in kB     -10.80611   -12.00237   -12.52024     6.93541     0.98506    -0.10917
  largest force 33.9 meV/Å
point 16
DAV:  14    -0.285390827097E+03    0.60223E-07   -0.46115E-07  4256   0.110E-02
   1 F= -.28539083E+03 E0= -.28539083E+03  d E =-.662547E-28  mag=     1.0000
  in kB     -11.22143   -11.98220   -12.61825     7.17518     0.89459    -0.30604
  largest force 6.0 meV/Å
point 17
DAV:  14    -0.285390762987E+03   -0.18139E-06   -0.35580E-07  4352   0.134E-02
   1 F= -.28539076E+03 E0= -.28539076E+03  d E =-.571519E-28  mag=     1.0000
  in kB     -11.19039   -11.97067   -12.57879     7.11261     0.87417    -0.27512
  largest force 15.7 meV/Å
point 18
DAV:  14    -0.285390829900E+03    0.15058E-06   -0.41605E-07  4256   0.140E-02
   1 F= -.28539083E+03 E0= -.28539083E+03  d E =-.757148E-28  mag=     1.0000
  in kB     -11.18100   -11.87593   -12.57249     7.20214     0.88555    -0.32164
  largest force 12.8 meV/Å
point 19
DAV:  14    -0.285390827087E+03   -0.67666E-08   -0.29554E-07  4256   0.101E-02
   1 F= -.28539083E+03 E0= -.28539083E+03  d E =-.722700E-28  mag=     1.0000
  in kB     -11.19542   -11.95740   -12.59147     7.16997     0.89417    -0.30944
  largest force 7.5 meV/Å
point 20
DAV:  14    -0.285390827132E+03    0.10987E-08   -0.58684E-08  4112   0.391E-03
   1 F= -.28539083E+03 E0= -.28539083E+03  d E =-.735018E-28  mag=     1.0000
  in kB     -11.11582   -11.88459   -12.51609     7.16720     0.89385    -0.30752
  largest force 6.7 meV/Å
```

The last point's cell, positions and forces are:

```
  volume of cell :      290.10
      direct lattice vectors                 reciprocal lattice vectors
     5.115421300 -0.036227500 -0.003871900     0.196110074  0.081957334  0.055926271
    -2.522465900  6.028277100  0.011076300     0.001210848  0.166311367  0.043635235
    -1.660798000 -2.462816800  9.432867800     0.000079075 -0.000161646  0.105984017

 POSITION                                       TOTAL-FORCE (eV/Angst)
 -----------------------------------------------------------------------------------
     -2.07577      0.45233      6.64966        -0.004220      0.001837      0.000076
     -3.71369      3.90155      7.49192         0.002623     -0.001911     -0.001490
      0.19475     -0.81815      5.35650         0.000274      0.001085      0.002416
     -1.79915      2.43718      4.70627         0.000307     -0.001777      0.001757
      0.01402      1.04036      0.72197         0.000750      0.001791      0.000521
      2.59072      0.47747      0.38430        -0.003622     -0.002132      0.002407
      0.77913      1.78505      5.88508         0.002860     -0.003396      0.000241
      0.27628      0.10973      7.99862        -0.000284     -0.000662      0.000791
     -1.25414      5.23567      2.59839        -0.001417      0.000604     -0.003164
      0.84022      1.98409      3.19852         0.000193     -0.000966     -0.000529
     -1.12039      3.19162      7.24435        -0.001051      0.001246     -0.000908
     -3.11531      1.77433      9.32185         0.000069      0.002379      0.001344
      3.84437      0.12672      3.10673         0.002085     -0.000188     -0.001013
      0.25815      4.28043      4.87314        -0.001993     -0.001048     -0.001069
      0.94342      4.04216      1.29618         0.005377     -0.004004      0.000381
      3.36461      2.61390      2.02460        -0.002742      0.003093      0.000845
     -0.45121      4.99614      1.07985        -0.001738      0.001633      0.002251
     -0.67961     -0.58129      6.82962        -0.000770     -0.005346     -0.002898
     -0.51147      1.45521      2.26155         0.000522     -0.004967     -0.000106
     -0.46412      2.93651      5.66660        -0.004157      0.003080      0.001300
      2.51915      2.57148      0.33221         0.004236      0.002273     -0.001410
      2.46025     -2.17363      8.69755         0.001984      0.000717      0.001150
     -2.90318      2.12327      7.31317         0.001239      0.005663     -0.002441
      2.00123      0.40840      4.49749        -0.000509      0.000162     -0.002015
      2.05294      3.97114      3.38935        -0.000015      0.000832      0.001563
 -----------------------------------------------------------------------------------
    total drift:                                0.005871      0.012953     -0.012528
```

### From the stresses to their changes

With a finite basis, VASP's normal stresses carry an offset, which its energies don't, and which falls as one over the volume. It can be read from any strain that changes the volume, provided that both its cells settled and stayed in the same state. Between the two signs, Simpson's rule gives the work per volume as (σ₊ + 4σ₀ + σ₋)·ε/3, and the excess of that over the rise in energy per volume, divided by the change in relative volume, is the offset.

| strain | work (MPa) | rise in energy (MPa) | change in relative volume | offset (GPa) |
| --- | --- | --- | --- | --- |
| 1 | 23.33 | 2.47 | 0.020 | 1.043 |
| 2 | 23.26 | 2.22 | 0.020 | 1.052 |
| 3 | 23.56 | 2.88 | 0.020 | 1.034 |

Their median, 1.043 GPa, times the unstrained volume over the cell's own, is taken off every normal stress from here on. The values span 0.018 GPa. That leaves the unstrained cell with a stress of 0.137 0.138 0.151 0.009 0.011 -0.010 GPa.

Strain 1. Less the offset, the relaxed stress is 2.074 0.890 1.160 0.027 -0.126 0.026 GPa, and the opposite strain's -1.881 -0.659 -0.879 -0.027 0.185 -0.039. Half their difference is 1.977 0.774 1.019 0.027 -0.155 0.033 GPa. From the first points, with the atoms clamped, it is 3.121 1.314 1.567 0.082 0.066 -0.111 GPa. The atoms relaxed away from where the strain put them. Taking half the difference between the two signs, the root mean square and the largest shift of each element are, in mÅ: O 13.0 and 31.6; V 8.4 and 10.7; Cu 22.6 and 34.5; Y 2.8 and 3.3.

Strain 2. Less the offset, the relaxed stress is 0.863 2.010 1.060 -0.016 0.072 -0.014 GPa, and the opposite strain's -0.655 -1.842 -0.811 0.037 -0.050 -0.007. Half their difference is 0.759 1.926 0.935 -0.026 0.061 -0.004 GPa. From the first points, with the atoms clamped, it is 1.307 2.994 1.239 -0.173 -0.032 0.008 GPa. The atoms relaxed away from where the strain put them. Taking half the difference between the two signs, the root mean square and the largest shift of each element are, in mÅ: O 10.2 and 20.0; V 7.2 and 8.4; Cu 19.1 and 31.2; Y 3.9 and 4.3.

Strain 3. Less the offset, the relaxed stress is 1.154 1.081 2.517 0.059 0.199 -0.060 GPa, and the opposite strain's -0.910 -0.838 -2.312 -0.073 -0.192 0.029. Half their difference is 1.032 0.959 2.414 0.066 0.196 -0.045 GPa. From the first points, with the atoms clamped, it is 1.568 1.261 3.658 0.270 0.041 0.102 GPa. The atoms relaxed away from where the strain put them. Taking half the difference between the two signs, the root mean square and the largest shift of each element are, in mÅ: O 11.7 and 28.5; V 8.8 and 10.2; Cu 15.3 and 25.4; Y 4.9 and 5.6.

Strain 4. Less the offset, the relaxed stress is 0.197 0.116 0.258 0.766 0.022 0.086 GPa, and the opposite strain's 0.106 0.162 0.068 -0.729 -0.013 -0.107. Half their difference is 0.046 -0.023 0.095 0.748 0.017 0.096 GPa. From the first points, with the atoms clamped, it is 0.123 -0.257 0.407 1.357 0.139 0.032 GPa. The atoms relaxed away from where the strain put them. Taking half the difference between the two signs, the root mean square and the largest shift of each element are, in mÅ: O 13.5 and 25.8; V 11.3 and 14.3; Cu 11.0 and 14.1; Y 2.5 and 2.7.

Strain 5. Less the offset, the relaxed stress is -0.103 0.219 0.451 0.027 0.949 -0.033 GPa, and the opposite strain's 0.375 0.052 -0.138 -0.009 -0.903 0.014. Half their difference is -0.239 0.084 0.295 0.018 0.926 -0.024 GPa. From the first points, with the atoms clamped, it is 0.091 -0.047 0.064 0.139 1.833 -0.002 GPa. The atoms relaxed away from where the strain put them. Taking half the difference between the two signs, the root mean square and the largest shift of each element are, in mÅ: O 13.5 and 27.7; V 13.3 and 17.4; Cu 11.9 and 17.3; Y 3.2 and 3.8.

Strain 6. Less the offset, the relaxed stress is 0.179 0.109 0.077 0.093 -0.010 0.683 GPa, and the opposite strain's 0.068 0.145 0.208 -0.089 0.031 -0.717. Half their difference is 0.055 -0.018 -0.066 0.091 -0.021 0.700 GPa. From the first points, with the atoms clamped, it is -0.164 0.004 0.155 0.033 0.003 1.548 GPa. The atoms relaxed away from where the strain put them. Taking half the difference between the two signs, the root mean square and the largest shift of each element are, in mÅ: O 7.9 and 17.9; V 9.4 and 11.1; Cu 10.0 and 15.3; Y 2.8 and 3.4.

### Checks

The energies give a second estimate of each strain's stiffness, ε·Cε/|ε|², which owes nothing to the stresses. It can be much noisier, since the number of plane waves changes in steps with the cell, and so is only a check against gross errors. The sag is the work done on a cell, by the trapezoid rule, less its rise in energy, as a mean over the two signs. It is near zero if the response is linear, and large if the atoms or electrons fell into another state.

| strain | stiffness from the stresses (GPa) | from the energies (GPa) | mean sag (meV/atom) | largest shift of an atom (mÅ) | largest stress that the fit misses (GPa) |
| --- | --- | --- | --- | --- | --- |
| 1 | 197.7 | 201.1 | -0.012 | 40.6 | 0.008 |
| 2 | 192.6 | 189.6 | 0.011 | 35.7 | 0.012 |
| 3 | 241.4 | 244.3 | -0.010 | 31.5 | 0.012 |
| 4 | 49.8 | 49.7 | 0.001 | 28.7 | 0.005 |
| 5 | 61.7 | 65.4 | -0.030 | 27.9 | 0.002 |
| 6 | 46.7 | 48.2 | -0.012 | 18.4 | 0.004 |

To test the k-mesh, strain 1's relaxed cells were calculated again on a 6×5×3 mesh, without relaxing further. Less the offset, the stress came out, in GPa, as:

```
strain 1          2.0683 0.8844 1.1516 0.0274 -0.1257 0.0271
strain 1 reversed -1.8889 -0.6660 -0.8888 -0.0266 0.1845 -0.0398
```

Divided by the strain's smallest component, 1%, the change in half their difference moves a constant by at most 0.12 GPa.

To test the strain's size, strain 6 was repeated at half of it.

For ε₆ = 0.75%, the points were:

```
point 1
DAV:  28    -0.285395468709E+03   -0.80116E-06   -0.28202E-06  6920   0.392E-02
   1 F= -.28539547E+03 E0= -.28539547E+03  d E =-.588708E-15  mag=     1.0000
  in kB     -10.89127   -11.79200   -12.64763    -7.70709    -0.22442    -0.08078
  largest force 236.4 meV/Å
point 2
DAV:  11    -0.285398225646E+03    0.23023E-06   -0.31925E-06  7048   0.321E-02
   1 F= -.28539823E+03 E0= -.28539823E+03  d E =-.699671E-25  mag=     1.0000
  in kB     -11.90624   -12.08499   -11.53050    -3.62295    -0.48645     0.08740
  largest force 23.1 meV/Å
point 3
DAV:  11    -0.285397985723E+03    0.38057E-06   -0.88676E-06  9040   0.492E-02
   1 F= -.28539799E+03 E0= -.28539799E+03  d E =-.399659E-20  mag=     1.0000
  in kB     -12.82761   -12.13925   -12.21843    -3.25567    -0.39780    -0.33629
  largest force 26.3 meV/Å
point 4
DAV:  10    -0.285398360444E+03   -0.38559E-06   -0.10819E-05  8904   0.492E-02
   1 F= -.28539836E+03 E0= -.28539836E+03  d E =-.609365E-15  mag=     1.0000
  in kB     -12.47317   -12.09757   -11.94950    -3.47378    -0.51234     0.06168
  largest force 11.5 meV/Å
point 5
DAV:  14    -0.285398246525E+03    0.81527E-07   -0.52275E-07  4640   0.155E-02
   1 F= -.28539825E+03 E0= -.28539825E+03  d E =-.442525E-33  mag=     1.0000
  in kB     -12.06868   -11.48237   -11.61010    -3.32780    -0.49203    -0.12547
  largest force 17.4 meV/Å
point 6
DAV:  14    -0.285398369259E+03    0.65702E-08   -0.60580E-07  4264   0.126E-02
   1 F= -.28539837E+03 E0= -.28539837E+03  d E =-.776462E-30  mag=     1.0000
  in kB     -12.00371   -11.64196   -11.56799    -3.43364    -0.50553    -0.04159
  largest force 4.0 meV/Å
point 7
DAV:  14    -0.285398325670E+03   -0.37682E-07   -0.13188E-06  4856   0.117E-02
   1 F= -.28539833E+03 E0= -.28539833E+03  d E =-.176333E-29  mag=     1.0000
  in kB     -12.03821   -11.65855   -11.60654    -3.42480    -0.51171    -0.03785
  largest force 13.0 meV/Å
point 8
DAV:  14    -0.285398225370E+03    0.47571E-06   -0.12174E-06  4952   0.144E-02
   1 F= -.28539823E+03 E0= -.28539823E+03  d E =-.425230E-29  mag=     1.0000
  in kB     -12.29260   -11.87510   -11.83060    -3.37246    -0.54110    -0.02136
  largest force 21.5 meV/Å
point 9
DAV:  14    -0.285398309944E+03   -0.36233E-06   -0.43370E-07  4360   0.134E-02
   1 F= -.28539831E+03 E0= -.28539831E+03  d E =-.530883E-29  mag=     1.0000
  in kB     -12.24102   -11.83035   -11.78756    -3.35790    -0.52554    -0.04982
  largest force 17.5 meV/Å
point 10
DAV:  14    -0.285398296256E+03    0.41128E-06   -0.77520E-07  4728   0.128E-02
   1 F= -.28539830E+03 E0= -.28539830E+03  d E =-.637527E-29  mag=     1.0000
  in kB     -12.22261   -11.80991   -11.61028    -3.39072    -0.50979    -0.05456
  largest force 23.5 meV/Å
point 11
DAV:  14    -0.285398270133E+03    0.13621E-06   -0.53248E-07  4760   0.120E-02
   1 F= -.28539827E+03 E0= -.28539827E+03  d E =-.525369E-29  mag=     1.0000
  in kB     -12.03247   -11.78914   -11.74262    -3.44993    -0.52431     0.06153
  largest force 11.4 meV/Å
point 12
DAV:  14    -0.285398367008E+03   -0.34090E-06   -0.27572E-07  4432   0.119E-02
   1 F= -.28539837E+03 E0= -.28539837E+03  d E =-.123066E-28  mag=     1.0000
  in kB     -12.01549   -11.70128   -11.54961    -3.44149    -0.51346     0.01415
  largest force 9.7 meV/Å
point 13
DAV:  14    -0.285398342719E+03   -0.35245E-06   -0.51658E-07  4464   0.114E-02
   1 F= -.28539834E+03 E0= -.28539834E+03  d E =-.674041E-29  mag=     1.0000
  in kB     -12.09142   -11.82799   -11.77815    -3.40646    -0.54161     0.06970
  largest force 12.6 meV/Å
point 14
DAV:  14    -0.285398369505E+03   -0.87020E-08   -0.41261E-07  4232   0.122E-02
   1 F= -.28539837E+03 E0= -.28539837E+03  d E =-.745208E-29  mag=     1.0000
  in kB     -12.07893   -11.71598   -11.65124    -3.37724    -0.53115    -0.00009
  largest force 8.5 meV/Å
point 15
DAV:  14    -0.285398367640E+03    0.10230E-06   -0.27476E-07  4288   0.103E-02
   1 F= -.28539837E+03 E0= -.28539837E+03  d E =-.754129E-29  mag=     1.0000
  in kB     -11.94836   -11.64267   -11.49082    -3.42339    -0.53237     0.03922
  largest force 9.2 meV/Å
point 16
DAV:  14    -0.285398363216E+03   -0.10223E-06   -0.33246E-07  4260   0.971E-03
   1 F= -.28539836E+03 E0= -.28539836E+03  d E =-.700554E-29  mag=     1.0000
  in kB     -12.13313   -11.80610   -11.76329    -3.39129    -0.52852    -0.00199
  largest force 11.2 meV/Å
point 17
DAV:  14    -0.285398373649E+03    0.56607E-08   -0.32892E-07  4288   0.107E-02
   1 F= -.28539837E+03 E0= -.28539837E+03  d E =-.778320E-29  mag=     1.0000
  in kB     -12.12099   -11.76687   -11.66281    -3.39610    -0.52650     0.03523
  largest force 13.1 meV/Å
point 18
DAV:  14    -0.285398372240E+03   -0.41087E-07   -0.32316E-07  4244   0.107E-02
   1 F= -.28539837E+03 E0= -.28539837E+03  d E =-.997509E-29  mag=     1.0000
  in kB     -12.15648   -11.83127   -11.71412    -3.39832    -0.54486     0.02224
  largest force 12.3 meV/Å
point 19
DAV:  14    -0.285398369446E+03    0.82611E-07   -0.36980E-07  4448   0.117E-02
   1 F= -.28539837E+03 E0= -.28539837E+03  d E =-.708643E-29  mag=     1.0000
  in kB     -12.05240   -11.69290   -11.64529    -3.41318    -0.49817    -0.05580
  largest force 6.0 meV/Å
point 20
DAV:  14    -0.285398369662E+03   -0.42637E-08   -0.37562E-08  4172   0.346E-03
   1 F= -.28539837E+03 E0= -.28539837E+03  d E =-.698772E-29  mag=     1.0000
  in kB     -12.06139   -11.70088   -11.64703    -3.42108    -0.49825    -0.05094
  largest force 5.7 meV/Å
```

For ε₆ = −0.75%, the points were:

```
point 1
DAV:  28    -0.285395701020E+03   -0.11226E-05   -0.38711E-06  7168   0.246E-02
   1 F= -.28539570E+03 E0= -.28539570E+03  d E =-.113757E-97  mag=     1.0000
  in kB     -12.61228   -11.80822   -11.19911     7.79226     0.09367    -0.07176
  largest force 230.0 meV/Å
point 2
DAV:  12    -0.285398127757E+03    0.66114E-06   -0.18101E-06  6248   0.278E-02
   1 F= -.28539813E+03 E0= -.28539813E+03  d E =-.611480E-21  mag=     1.0000
  in kB     -12.12588   -11.91472   -12.79020     3.70835     0.44236    -0.35110
  largest force 23.8 meV/Å
point 3
DAV:  13    -0.285393559535E+03   -0.19294E-06   -0.50578E-06  7216   0.855E-02
   1 F= -.28539356E+03 E0= -.28539356E+03  d E =-.843555E-17  mag=     1.0000
  in kB     -11.08336   -12.05487   -12.91159     2.09681    -0.00061    -0.17530
  largest force 177.1 meV/Å
point 4
DAV:  14    -0.285398250838E+03    0.87377E-07   -0.31140E-06  6464   0.312E-02
   1 F= -.28539825E+03 E0= -.28539825E+03  d E =-.208170E-13  mag=     1.0000
  in kB     -10.93615   -11.70324   -11.76108     3.58165     0.30511     0.01573
  largest force 19.5 meV/Å
point 5
DAV:  14    -0.285398331967E+03   -0.11052E-06   -0.36039E-06  6664   0.212E-02
   1 F= -.28539833E+03 E0= -.28539833E+03  d E =-.701169E-34  mag=     1.0000
  in kB     -11.31428   -11.65489   -11.90607     3.83943     0.35978    -0.35745
  largest force 10.6 meV/Å
point 6
DAV:  14    -0.285398352786E+03   -0.17259E-06   -0.42026E-07  4776   0.158E-02
   1 F= -.28539835E+03 E0= -.28539835E+03  d E =-.226940E-34  mag=     1.0000
  in kB     -11.57529   -11.83475   -12.26342     3.71242     0.46149    -0.42740
  largest force 15.8 meV/Å
point 7
DAV:  14    -0.285398467691E+03    0.12205E-06   -0.11636E-06  5392   0.202E-02
   1 F= -.28539847E+03 E0= -.28539847E+03  d E =-.622407E-33  mag=     1.0000
  in kB     -11.59865   -11.89754   -12.35694     3.58657     0.42514    -0.26480
  largest force 18.6 meV/Å
point 8
DAV:  19    -0.285383521845E+03   -0.10429E-06   -0.81242E-07  4992   0.228E-02
   1 F= -.28538352E+03 E0= -.28538352E+03  d E =-.121245E-25  mag=     1.0000
  in kB     -12.61231   -13.50645   -14.61582     2.83492     0.09504     1.74833
  largest force 206.3 meV/Å
point 9
DAV:  20    -0.285398306928E+03   -0.11346E-05   -0.64553E-07  4928   0.148E-02
   1 F= -.28539831E+03 E0= -.28539831E+03  d E =-.687367E-30  mag=     1.0000
  in kB     -11.70497   -12.14145   -12.47275     3.65532     0.35911    -0.02176
  largest force 13.2 meV/Å
point 10
DAV:  14    -0.285398466490E+03   -0.41226E-06   -0.33182E-06  6680   0.194E-02
   1 F= -.28539847E+03 E0= -.28539847E+03  d E =-.995977E-30  mag=     1.0000
  in kB     -11.75116   -12.06993   -12.49277     3.63633     0.41920    -0.21830
  largest force 28.0 meV/Å
point 11
DAV:  14    -0.285398482694E+03    0.10189E-06   -0.40289E-07  4328   0.992E-03
   1 F= -.28539848E+03 E0= -.28539848E+03  d E =-.119257E-28  mag=     1.0000
  in kB     -11.58052   -11.96650   -12.37211     3.67160     0.39962    -0.22787
  largest force 5.3 meV/Å
point 12
DAV:  14    -0.285398482866E+03    0.35943E-08   -0.49416E-08  4232   0.369E-03
   1 F= -.28539848E+03 E0= -.28539848E+03  d E =-.284704E-28  mag=     1.0000
  in kB     -11.55405   -11.93604   -12.33137     3.66357     0.40076    -0.22349
  largest force 5.2 meV/Å
```

Less the offset, the relaxed stress is 0.163 0.127 0.122 0.050 0.005 0.342 GPa, and the opposite strain's 0.112 0.150 0.190 -0.040 0.022 -0.366. Half their difference is 0.025 -0.012 -0.034 0.045 -0.009 0.354 GPa. Doubled, that is 0.051 -0.024 -0.068 0.090 -0.017 0.708 GPa, against the whole strain's 0.055 -0.018 -0.066 0.091 -0.021 0.700. The difference has a part of 0.0043 GPa that is common to the three normal stresses, and at most 0.0086 GPa besides. The first is read as noise in the pressure, which any strain would have, and over a normal strain of 1% it is 0.43 GPa in a constant. The second holds noise as well as any curvature, and over the whole strain's smallest component, 1.5%, it is 0.58 GPa.

### The tensor

A least-squares fit of a tensor with the crystal's symmetry to all these stresses has 15 to spare. It leaves at most 1.20 GPa unexplained in a constant, and a standard deviation of 0.66 GPa. With the atoms relaxed it is, in GPa:

```
   197.7     76.7    102.6      2.9    -15.8      3.6
    76.7    192.6     94.7     -1.9      5.7     -0.9
   102.6     94.7    241.4      6.4     19.6     -4.4
     2.9     -1.9      6.4     49.8      1.2      6.2
   -15.8      5.7     19.6      1.2     61.7     -1.5
     3.6     -0.9     -4.4      6.2     -1.5     46.7
```

With the atoms clamped it is:

```
   312.1    131.1    156.7      8.2      6.2    -11.0
   131.1    299.4    125.0    -17.2     -3.2      0.4
   156.7    125.0    365.8     27.1      4.2     10.3
     8.2    -17.2     27.1     90.5      9.3      2.2
     6.2     -3.2      4.2      9.3    122.2      0.0
   -11.0      0.4     10.3      2.2      0.0    103.2
```

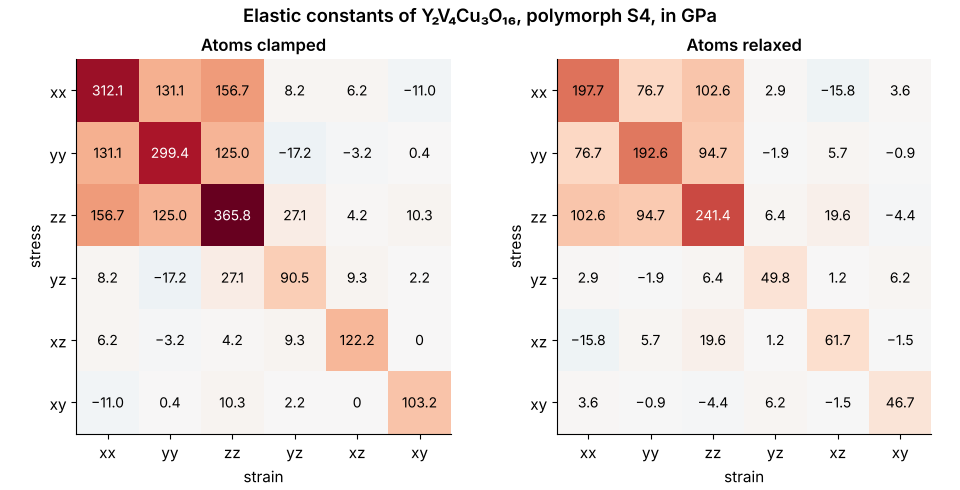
The elastic constants of polymorph S4 in GPa, with the atoms carried along by the strain (left) and after they relax (right). The atoms' own relaxation lowers the six diagonal constants by 34 to 55%.

The error bar of a constant is taken as the root of the summed squares of the fit's scatter, the change with the mesh and the change with the size of the strain, which is √(0.66² + 0.12² + 0.58²) = 0.88 GPa. A constant with an index of 1, 2 or 3 also has the noise in the pressure, which makes √(0.88² + 0.43²) = 0.98 GPa. It covers those alone, as far as the runs here test them. It leaves out the cutoff, the Fourier grids, the limit on forces, the stress left in the unstrained cell, the functional's error and the effect of temperature.

A crystal is mechanically stable if every strain costs energy, which needs all six eigenvalues to be positive in Kelvin's form, where each shear's row and column is multiplied by √2. They are 79.7, 85.9, 107.1, 122.8, 155.0 and 397.7 GPa. It is mechanically stable, since the tensor's least eigenvalue is 79.7 GPa, for a strain in the proportions ε₁ = −0.42, ε₃ = 0.41, ε₄ = −0.7, ε₅ = −0.56, ε₆ = 1. This tests uniform strains only. The atoms relax within each strained cell's own size and symmetry, so an unstable vibration need not show.

In 6 of the 15 cells the relaxation stopped above the limit on forces, at up to 11 meV/Å.

### A polycrystal's moduli

The compliance is the tensor's inverse. In 1/TPa it is:

```
    7.37    -1.69    -2.71    -0.12     2.89    -0.74
   -1.69     6.84    -1.95     0.62    -0.46    -0.01
   -2.71    -1.95     6.29    -0.76    -2.48     0.78
   -0.12     0.62    -0.76    20.55    -0.30    -2.81
    2.89    -0.46    -2.48    -0.30    17.78     0.14
   -0.74    -0.01     0.78    -2.81     0.14    21.94
```

Voigt's bound gives every grain the same strain. With A = C₁₁ + C₂₂ + C₃₃ = 631.8, B = C₁₂ + C₁₃ + C₂₃ = 274.0 and D = C₄₄ + C₅₅ + C₆₆ = 158.2 GPa, the bulk modulus is (A + 2B)/9 = 131.1 GPa and the shear modulus (A − B + 3D)/15 = 55.5 GPa. Reuss's bound gives every grain the same stress. The same sums of the compliance are A′ = 20.50, B′ = -6.35 and D′ = 60.28 per TPa, so the bulk modulus is 1/(A′ + 2B′) = 128.1 GPa and the shear modulus 15/(4A′ − 4B′ + 3D′) = 52.0 GPa.

Hill's means of the two bounds are K = 129.6 GPa and G = 53.8 GPa. Young's modulus is then 9KG/(3K + G) = 141.7 GPa, and Poisson's ratio (3K − 2G)/(6K + 2G) = 0.318. The universal index of anisotropy comes from the ratios of the bounds, as 5 × 55.497/52.043 + 131.083/128.091 − 6 = 0.36, where an isotropic solid has 0.

Pugh's ratio K/G is 2.41. The larger it is, the more easily the crystal shears for its resistance to compression.

### How it depends on direction

Written with four indices, C_ijkl is the entry of Voigt's matrix, and S_ijkl is that of the compliance above, halved for each of its two pairs of indices that is a shear. Along a unit vector n, Young's modulus is 1/(S_ijkl n_i n_j n_k n_l), and the linear compressibility, by which a pressure shortens that direction, is S_ijkk n_i n_j. The shear modulus and Poisson's ratio also depend on a second direction at right angles, so the table has their ranges. The squares of the three sound speeds are the eigenvalues of C_ijkl n_j n_l over the density. The directions are those of the conventional cell.

| direction | Young's modulus (GPa) | linear compressibility (1/TPa) | shear modulus (GPa) | Poisson's ratio | sound speeds (km/s) |
| --- | --- | --- | --- | --- | --- |
| [1 0 0] | 135.9 | 2.96 | 45.6 to 56.2 | 0.23 to 0.37 | 3.13, 3.56, 6.49 |
| [0 1 0] | 132.5 | 3.16 | 47.8 to 50.2 | 0.25 to 0.33 | 3.25, 3.27, 6.30 |
| [0 0 1] | 130.7 | 1.85 | 51.3 to 68.9 | 0.29 to 0.46 | 3.33, 3.86, 6.82 |
| [1 1 0] | 134.8 | 3.18 | 48.3 to 55.4 | 0.24 to 0.34 | 3.30, 3.45, 6.27 |
| [1 −1 0] | 115.7 | 3.04 | 45.8 to 67.6 | 0.20 to 0.45 | 3.14, 3.81, 6.17 |
| [1 0 1] | 179.9 | 1.91 | 41.6 to 57.5 | 0.18 to 0.48 | 2.99, 3.48, 7.24 |
| [1 0 −1] | 134.9 | 2.21 | 45.7 to 64.4 | 0.27 to 0.43 | 3.14, 3.83, 6.65 |
| [0 1 1] | 132.6 | 1.93 | 44.2 to 72.0 | 0.25 to 0.49 | 3.09, 3.94, 6.73 |
| [0 1 −1] | 137.5 | 2.47 | 46.2 to 63.4 | 0.26 to 0.40 | 3.22, 3.67, 6.64 |
| [1 1 1] | 168.5 | 1.75 | 49.5 to 50.5 | 0.30 to 0.41 | 3.28, 3.32, 7.20 |
| [1 1 −1] | 115.8 | 2.54 | 56.4 to 68.2 | 0.27 to 0.44 | 3.50, 3.85, 6.30 |
| [1 −1 1] | 154.4 | 2.54 | 40.3 to 62.3 | 0.16 to 0.45 | 2.92, 3.64, 6.80 |
| [1 −1 −1] | 147.5 | 2.32 | 41.6 to 56.0 | 0.26 to 0.40 | 2.98, 3.59, 6.72 |

Over all directions, given as Cartesian unit vectors, Young's modulus runs from 113.6 GPa along (0.90, -0.35, 0.26) to 198.7 GPa along (0.36, 0.10, 0.93), and the linear compressibility runs from 1.62 per TPa along (0.02, 0.08, 1.00) to 3.22 per TPa along (0.06, 0.99, -0.08). The shear modulus runs from 39.9 to 77.7 GPa, and Poisson's ratio from 0.13 to 0.53.

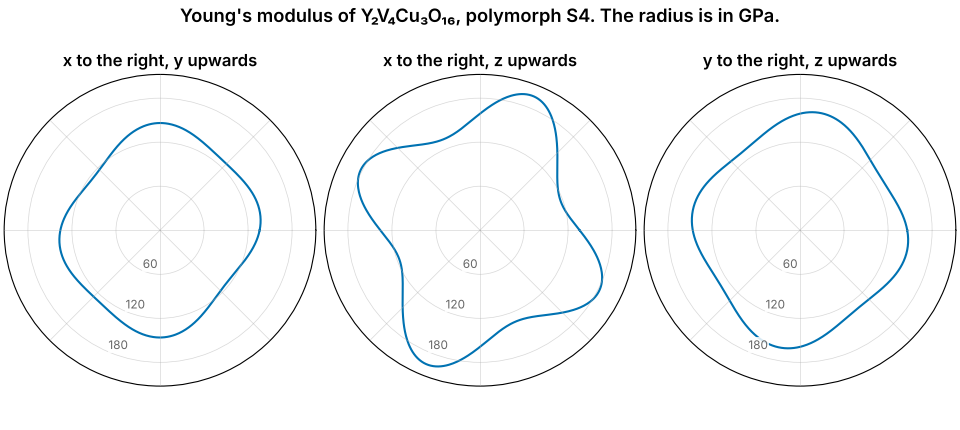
Young's modulus of polymorph S4 along each direction in the three Cartesian planes. An isotropic solid would give three equal circles. Over all directions, in these planes or not, it runs from 113.6 to 198.7 GPa.

### Sound and the Debye temperature

With the standard atomic masses, the cell's 828.20 u in 290.11 Å³ make a density ρ of 4.740 g/cm³. In a polycrystal the longitudinal speed is √((K + 4G/3)/ρ) = 6.516 km/s and the transverse √(G/ρ) = 3.368 km/s. With these as v_l and v_t, Debye's mean speed is v = [(2/v_t³ + 1/v_l³)/3]^(−1/3) = 3.770 km/s. Averaging the single crystal's own 1/v³ over directions gives 3.748 km/s instead. With 25 atoms in the cell, Debye's wave number is k_D = (6π² N/V)^(1/3) = 1.7216 per Å, and the Debye temperature is ħ k_D v/k_B = 496 K. It governs the lattice's heat capacity at low temperatures, and ignores the optical branches.

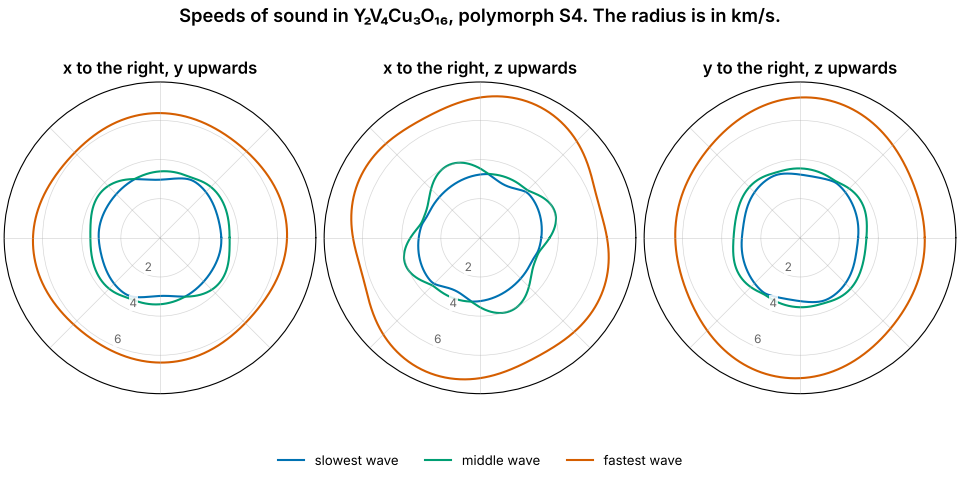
The phase speeds of the three sound waves of polymorph S4 along each direction in the three Cartesian planes. In these planes the slowest falls to 2.90 km/s, and the fastest reaches 7.37 km/s.

For error bars, the working above was repeated on 1,000 tensors. In each, every independent constant was shifted by a Gaussian draw with a standard deviation of 0.88 GPa. The noise in the pressure, 0.43 GPa, was drawn once for all the constants whose indices are both at most 3, and separately for each that has one such index. Half the range that holds the middle 68% of the results gives K = 129.6 ± 0.6 GPa, G = 53.8 ± 0.4 GPa, a Young's modulus of 141.7 ± 0.9 GPa, a Poisson's ratio of 0.318 ± 0.001, a longitudinal speed of 6.52 ± 0.01 km/s, a transverse speed of 3.37 ± 0.01 km/s and a Debye temperature of 496 ± 2 K. These leave out the uncertainty of Hill's mean itself, which the bounds put within ±1.5 GPa for K and ±1.7 GPa for G.

### Films

A film that is held to a substrate has an equal strain e in its plane and no stress on its faces. Its energy per volume is M e², where M is the plane's biaxial modulus, and its strain along the normal is proportional to e. The tensor gives these for the low-index planes:

| plane | biaxial modulus (GPa) | normal strain over e | energy at a misfit of 2% (meV/atom) |
| --- | --- | --- | --- |
| (1 0 0) | 199.1 | -1.02 | 5.8 |
| (0 1 0) | 222.4 | -0.94 | 6.4 |
| (0 0 1) | 185.4 | -0.85 | 5.4 |
| (1 1 0) | 211.8 | -0.98 | 6.1 |
| (1 0 1) | 198.6 | -0.93 | 5.8 |
| (1 0 −1) | 248.5 | -0.84 | 7.2 |
| (1 −1 0) | 198.9 | -1.07 | 5.8 |
| (0 1 1) | 190.1 | -0.96 | 5.5 |
| (0 1 −1) | 237.8 | -0.90 | 6.9 |
| (1 1 1) | 210.0 | -0.90 | 6.1 |
| (1 1 −1) | 223.7 | -0.99 | 6.5 |
| (1 −1 1) | 188.4 | -1.04 | 5.5 |
| (1 −1 −1) | 224.8 | -0.91 | 6.5 |

### How far to trust it

These are the constants of a perfect crystal at 0 K without vibrations. Warming usually softens a crystal, and pores soften a polycrystal much more. No error bar here covers the functional's own error. The cell has no centre of inversion, so a strain may polarise it. These constants are at zero electric field, and the sound speeds leave out the stiffening that such a polarisation would bring.

## Compression and biaxial strain of Y2V4Cu3O16, polymorph S4

The elastic constants hold for small strains. These calculations go further, to see how the crystal stiffens under pressure, which of its bonds give way, and what it would cost to hold it to a substrate. They also follow its gap.

### The set-up

The settings and the unstrained structure are those of the elastic constants: VASP with plane waves up to 600 eV and r²SCAN+rVV10 with a Hubbard U of 3.6 eV on Cu's d shell (fitted to HSE06's moment), in a cell of 25 atoms with a 4×3×2 k-mesh. There is no spin–orbit coupling. The spins are in the lowest collinear order that fits this cell. A larger cell may hold a lower one. Normal stresses first have the finite basis's offset taken off, which the strained cells put at 1.043 GPa, with tension positive, times the unstrained volume over the cell's own. The unstrained cell keeps a stress of 0.137 0.138 0.151 0.009 0.011 -0.010 GPa, with tension positive and in the order xx, yy, zz, yz, xz, xy. All pressures, stresses and energies here are counted from the unstrained cell's. A gap is the least over the k-mesh and the two k-points at which an earlier k-mesh had its band edges, so an edge that moved elsewhere, or to another k-point that was equivalent before the strain, would be missed. That earlier run had no U, so the true gap may be smaller even at rest. The k-points are in the calculated cell's reciprocal vectors. A relaxation starts from a guess in the open learned potential PET-OMat, as far as that stays near the start, and DFT takes it to forces under 10 meV/Å, or 20 after eight points. One that doesn't get there may end by repeating its best geometry. For each point the listings have VASP's last cycle, its energy in eV and its stress, and then the largest force. The stress is in kbar, in the order xx, yy, zz, xy, yz, zx, and is positive in compression, so a tenth of the mean of the first three is a pressure in GPa. The unstrained cell's last point was:

```
DAV:  14    -0.285400607822E+03    0.10099E-07   -0.70747E-08  4160   0.453E-03
   1 F= -.28540061E+03 E0= -.28540061E+03  d E =-.132448E-28  mag=     1.0000
  in kB     -11.80130   -11.80630   -11.93975     0.10191    -0.08504    -0.10709
```

The levels, in eV, are:

```
on the mesh  k = 0.0000 0.3333 0.5000  spin 2  highest filled 3.3485  lowest empty 5.5516
on the mesh  k = 0.0000 0.3333 0.0000  spin 2  highest filled 3.3114  lowest empty 5.5359
at an edge   k = 0.0000 0.5000 -0.5000  spin 1  highest filled 2.9121  lowest empty 5.7642
at an edge   k = 0.2000 0.5000 0.0000  spin 1  highest filled 2.8634  lowest empty 5.7517
at an edge   k = 0.0000 0.5000 -0.5000  spin 2  highest filled 3.3513  lowest empty 5.5513
at an edge   k = 0.2000 0.5000 0.0000  spin 2  highest filled 3.2461  lowest empty 5.5476
```

The gap is 5.5359 − 3.3513 = 2.1846 eV.

### Under pressure

At each pressure the cell and the atoms relax to the least enthalpy, E + PV. The cell keeps its atoms and whatever symmetry it has, so a transition that needs a larger or less symmetric one would not show. Space groups are those found within 0.01 Å.

At a target of -2.00 GPa the points were:

```
point 1
DAV:  25    -0.285367302489E+03   -0.11466E-05   -0.43254E-06  7640   0.501E-02
   1 F= -.28536730E+03 E0= -.28536730E+03  d E =-.707178E-16  mag=     1.0000
  in kB     -30.59930   -30.55083   -30.89442     0.21241     0.12817    -0.54233
  largest force 48.7 meV/Å
point 2
DAV:  13    -0.285362306167E+03   -0.71969E-06   -0.53469E-06  8200   0.448E-02
   1 F= -.28536231E+03 E0= -.28536231E+03  d E =-.199548E-38  mag=     1.0000
  in kB     -32.87318   -31.21448   -32.94457    -0.32141     0.18333     0.28539
  largest force 111.0 meV/Å
point 3
DAV:  13    -0.285367557900E+03    0.62877E-06   -0.35830E-06  6952   0.555E-02
   1 F= -.28536756E+03 E0= -.28536756E+03  d E =-.144938E-19  mag=     1.0000
  in kB     -31.41934   -31.79769   -31.79453     0.35733    -0.14453    -0.03606
  largest force 24.6 meV/Å
point 4
DAV:  14    -0.285366381142E+03   -0.11169E-05   -0.13737E-06  5616   0.387E-02
   1 F= -.28536638E+03 E0= -.28536638E+03  d E =-.184802E-31  mag=     1.0000
  in kB     -31.78716   -31.76176   -31.60702    -0.19306    -0.18388     0.16300
  largest force 31.6 meV/Å
point 5
DAV:  13    -0.285367480966E+03   -0.92064E-06   -0.12015E-05  8584   0.483E-02
   1 F= -.28536748E+03 E0= -.28536748E+03  d E =-.137431E-24  mag=     1.0000
  in kB     -31.24490   -31.22679   -31.55070     0.12908    -0.05671    -0.05276
  largest force 10.1 meV/Å
point 6
DAV:  12    -0.285365277943E+03   -0.89579E-06   -0.14419E-06  5256   0.203E-02
   1 F= -.28536528E+03 E0= -.28536528E+03  d E =-.180269E-22  mag=     1.0000
  in kB     -31.86340   -31.92959   -32.14841     0.07621    -0.10694    -0.07613
  largest force 13.7 meV/Å
point 7
DAV:   8    -0.285366729280E+03    0.10236E-05   -0.58568E-06  7872   0.486E-02
   1 F= -.28536673E+03 E0= -.28536673E+03  d E =-.475321E-21  mag=     1.0000
  in kB     -31.46027   -31.47094   -31.71112     0.07265    -0.02782    -0.05851
  largest force 9.4 meV/Å
```

The last point's cell, positions and forces are:

```
  volume of cell :      294.85
      direct lattice vectors                 reciprocal lattice vectors
     5.146404254  0.001834891 -0.005462706     0.194341144  0.079971937  0.055802360
    -2.492765419  6.050046072  0.010984862    -0.000012720  0.165203761  0.043507695
    -1.692262538 -2.493280656  9.466780927     0.000112157 -0.000145549  0.105614243

 POSITION                                       TOTAL-FORCE (eV/Angst)
 -----------------------------------------------------------------------------------
     -2.07757      0.44947      6.66937         0.001089      0.000097      0.000023
     -3.70905      3.91191      7.52360         0.000627      0.001282     -0.000472
      0.18013     -0.81539      5.38349         0.000052     -0.000014     -0.000505
     -1.78491      2.44692      4.72536         0.001288      0.000496     -0.000258
     -0.00587      1.01175      0.74001        -0.001311      0.001563      0.000162
      2.60000      0.49112      0.37929        -0.001662     -0.000826     -0.000042
      0.80961      1.81615      5.90341         0.000825      0.000646      0.000094
      0.27621      0.10167      8.02766         0.001237     -0.000846     -0.001370
     -1.22770      5.25537      2.60397         0.000240     -0.000033      0.000572
      0.85321      1.99343      3.19992        -0.000285      0.000504      0.000375
     -1.09572      3.20942      7.25970         0.000435      0.000074     -0.001738
     -3.11723      1.76233      9.35319         0.000829     -0.003169      0.000623
      3.86704      0.16161      3.13314        -0.000828      0.000897      0.000412
      0.28198      4.30438      4.88191        -0.000161      0.000001      0.000352
      0.97009      4.08787      1.31134        -0.001019      0.001193      0.000602
      3.40111      2.64908      2.02633         0.000858     -0.000892     -0.000246
     -0.42586      5.03452      1.07949         0.004721     -0.003674     -0.000272
     -0.68746     -0.59226      6.86287        -0.001830      0.000562      0.004465
     -0.50987      1.44683      2.28115        -0.002562      0.001329      0.002167
     -0.44458      2.95789      5.67679         0.001293     -0.001675     -0.001191
      2.58913      2.61221      0.31742         0.003147     -0.000838      0.001086
      2.45154     -2.18157      8.72668        -0.005734      0.006076     -0.004402
     -2.89099      2.13338      7.33461        -0.000877     -0.003214     -0.000878
      2.00922      0.42233      4.51629        -0.000108      0.000758     -0.000128
      2.09071      4.01074      3.39530        -0.000266     -0.000295      0.000569
 -----------------------------------------------------------------------------------
    total drift:                                0.010926     -0.003486     -0.004053
```

The levels, in eV, are:

```
on the mesh  k = 0.0000 0.0000 0.0000  spin 2  highest filled 3.1563  lowest empty 5.3640
on the mesh  k = 0.0000 0.3333 0.0000  spin 2  highest filled 3.1190  lowest empty 5.3524
at an edge   k = 0.0000 0.5000 -0.5000  spin 1  highest filled 2.7528  lowest empty 5.5814
at an edge   k = 0.2000 0.5000 0.0000  spin 1  highest filled 2.7065  lowest empty 5.5719
at an edge   k = 0.0000 0.5000 -0.5000  spin 2  highest filled 3.1526  lowest empty 5.3711
at an edge   k = 0.2000 0.5000 0.0000  spin 2  highest filled 3.0520  lowest empty 5.3586
```

The gap is 5.3524 − 3.1563 = 2.1961 eV.

At a target of 2.00 GPa the points were:

```
point 1
DAV:  26    -0.285378246868E+03   -0.12098E-05   -0.12310E-06  6272   0.452E-02
   1 F= -.28537825E+03 E0= -.28537825E+03  d E =-.543580E-28  mag=     1.0000
  in kB       6.68607     6.25809     6.69491    -0.21831    -0.24009     0.51725
  largest force 50.6 meV/Å
point 2
DAV:  15    -0.285376854355E+03   -0.11175E-05   -0.38819E-06  6824   0.416E-02
   1 F= -.28537685E+03 E0= -.28537685E+03  d E =-.472746E-80  mag=     1.0000
  in kB       8.23087     8.20504     7.82386     0.28252    -0.23033    -0.48753
  largest force 74.5 meV/Å
point 3
DAV:  16    -0.285377460885E+03   -0.36887E-06   -0.17839E-06  5792   0.293E-02
   1 F= -.28537746E+03 E0= -.28537746E+03  d E =-.793763E-55  mag=     1.0000
  in kB       8.11877     8.23292     7.83672     0.12510    -0.11571    -0.14804
  largest force 11.4 meV/Å
point 4
DAV:  12    -0.285377394401E+03   -0.86438E-06   -0.13897E-06  5088   0.518E-02
   1 F= -.28537739E+03 E0= -.28537739E+03  d E =-.910491E-34  mag=     1.0000
  in kB       8.37194     8.22696     8.17222     0.05941    -0.07986    -0.02205
  largest force 16.4 meV/Å
point 5
DAV:  12    -0.285376740182E+03    0.80825E-06   -0.64869E-06  7480   0.864E-02
   1 F= -.28537674E+03 E0= -.28537674E+03  d E =-.194043E-23  mag=     1.0000
  in kB       8.13697     7.86720     8.10473     0.06781    -0.05302    -0.02429
  largest force 16.9 meV/Å
point 6
DAV:  13    -0.285377434202E+03   -0.43520E-06   -0.60774E-06  7304   0.381E-02
   1 F= -.28537743E+03 E0= -.28537743E+03  d E =-.495182E-22  mag=     1.0000
  in kB       8.27938     8.16997     8.06973     0.18694    -0.08476    -0.09055
  largest force 35.8 meV/Å
point 7
DAV:  11    -0.285378324237E+03   -0.18570E-06   -0.27286E-06  5776   0.253E-02
   1 F= -.28537832E+03 E0= -.28537832E+03  d E =-.158537E-20  mag=     1.0000
  in kB       7.84365     7.87551     7.70048     0.16874    -0.09669    -0.14238
  largest force 14.4 meV/Å
point 8
DAV:   9    -0.285378662578E+03    0.57500E-06   -0.12227E-06  5672   0.611E-02
   1 F= -.28537866E+03 E0= -.28537866E+03  d E =-.697754E-20  mag=     1.0000
  in kB       7.36556     7.54767     7.55392    -0.00275    -0.06907    -0.20822
  largest force 28.0 meV/Å
point 9
DAV:   8    -0.285377846061E+03    0.10575E-05   -0.48867E-06  7832   0.395E-02
   1 F= -.28537785E+03 E0= -.28537785E+03  d E =-.271135E-19  mag=     1.0000
  in kB       8.19132     8.15397     7.95772     0.13570    -0.05226    -0.06034
  largest force 7.4 meV/Å
```

The last point's cell, positions and forces are:

```
  volume of cell :      285.77
      direct lattice vectors                 reciprocal lattice vectors
     5.086221597  0.001338599 -0.004120854     0.196633728  0.080977572  0.056083567
    -2.464164418  5.973919221  0.013985624    -0.000008620  0.167288430  0.043701425
    -1.669860200 -2.455840878  9.400594372     0.000086209 -0.000213384  0.106335821

 POSITION                                       TOTAL-FORCE (eV/Angst)
 -----------------------------------------------------------------------------------
     -2.06795      0.43154      6.62952        -0.000362     -0.001730     -0.000129
     -3.66853      3.85118      7.46843        -0.002234      0.001056     -0.000114
      0.19877     -0.81940      5.33382        -0.001444     -0.001618     -0.000896
     -1.77836      2.40724      4.69645        -0.000243      0.000347     -0.000991
      0.03373      1.04120      0.70558         0.000327     -0.001372     -0.000825
      2.58113      0.50593      0.39409        -0.001709      0.000623     -0.000489
      0.77848      1.76910      5.87613        -0.002292      0.000091      0.000444
      0.27574      0.11780      7.97576         0.000445     -0.001498     -0.000457
     -1.20468      5.19779      2.59018        -0.000240      0.000441      0.000825
      0.85355      1.98197      3.18533        -0.000657     -0.000048      0.000609
     -1.10073      3.17652      7.23161        -0.000367      0.001174      0.000362
     -3.08028      1.75336      9.28954        -0.002616      0.000907      0.000907
      3.82276      0.15335      3.08974        -0.000474      0.000588     -0.000254
      0.29439      4.25443      4.85689         0.001119      0.001051      0.000315
      0.99240      4.00803      1.27235        -0.002119      0.000298     -0.000213
      3.36782      2.63471      2.01810        -0.001094      0.000461     -0.000370
     -0.40763      4.96574      1.07047         0.003981     -0.002359      0.001207
     -0.67022     -0.58748      6.80897         0.003070      0.006240      0.002453
     -0.48888      1.43777      2.24922         0.002552     -0.001150      0.001715
     -0.45107      2.92578      5.65384        -0.001117     -0.003327     -0.000870
      2.47641      2.59142      0.35186         0.003804     -0.000673     -0.003446
      2.42670     -2.12972      8.66795        -0.000734     -0.001527      0.000266
     -2.87698      2.08336      7.29580         0.004013      0.002887     -0.002351
      1.99410      0.42048      4.48061        -0.000618     -0.000198      0.001312
      2.07515      3.96382      3.38219        -0.000990     -0.000661      0.000991
 -----------------------------------------------------------------------------------
    total drift:                                0.007299     -0.013940     -0.006524
```

The levels, in eV, are:

```
on the mesh  k = 0.0000 0.3333 0.5000  spin 2  highest filled 3.5365  lowest empty 5.7197
on the mesh  k = 0.0000 0.3333 0.0000  spin 2  highest filled 3.4957  lowest empty 5.7069
at an edge   k = 0.0000 0.5000 -0.5000  spin 1  highest filled 3.0651  lowest empty 5.9387
at an edge   k = 0.2000 0.5000 0.0000  spin 1  highest filled 3.0132  lowest empty 5.9229
at an edge   k = 0.0000 0.5000 -0.5000  spin 2  highest filled 3.5416  lowest empty 5.7178
at an edge   k = 0.2000 0.5000 0.0000  spin 2  highest filled 3.4325  lowest empty 5.7244
```

The gap is 5.7069 − 3.5416 = 2.1653 eV.

At a target of 5.00 GPa the points were:

```
point 1
DAV:  26    -0.285204229913E+03   -0.12309E-06   -0.25619E-06  6856   0.358E-02
   1 F= -.28520423E+03 E0= -.28520423E+03  d E =-.119075E-21  mag=     1.0000
  in kB      34.07563    34.50553    34.88498    -1.12303     0.05740     1.87876
  largest force 282.1 meV/Å
point 2
DAV:  19    -0.285244051430E+03    0.54090E-06   -0.53770E-06  7536   0.360E-02
   1 F= -.28524405E+03 E0= -.28524405E+03  d E =-.149595E-70  mag=     1.0000
  in kB      35.69771    32.70144    30.28674     0.19333    -2.26701     0.85663
  largest force 526.3 meV/Å
point 3
DAV:  19    -0.285225240715E+03   -0.24019E-06   -0.84474E-07  5816   0.163E-02
   1 F= -.28522524E+03 E0= -.28522524E+03  d E =-.381793E-57  mag=     1.0000
  in kB      39.70243    38.88471    38.11519    -0.48391    -0.08518     1.68910
  largest force 78.3 meV/Å
point 4
DAV:  16    -0.285249345894E+03   -0.95759E-06   -0.14954E-06  5600   0.451E-02
   1 F= -.28524935E+03 E0= -.28524935E+03  d E =-.135219E-43  mag=     1.0000
  in kB      38.65717    36.90150    36.95353    -0.06240    -0.24103     0.86039
  largest force 65.2 meV/Å
point 5
DAV:  15    -0.285258619627E+03   -0.20780E-06   -0.26476E-06  6448   0.191E-02
   1 F= -.28525862E+03 E0= -.28525862E+03  d E =-.236215E-38  mag=     1.0000
  in kB      36.83670    37.07721    36.65824     0.44620    -0.26511    -0.44085
  largest force 52.1 meV/Å
point 6
DAV:  11    -0.285252214878E+03    0.66113E-06   -0.56023E-06  7816   0.747E-02
   1 F= -.28525221E+03 E0= -.28525221E+03  d E =-.460198E-34  mag=     1.0000
  in kB      37.44535    37.21583    36.69168     0.12923    -0.11833     0.22380
  largest force 21.4 meV/Å
point 7
DAV:  11    -0.285251333228E+03   -0.76617E-06   -0.90172E-06  8352   0.465E-02
   1 F= -.28525133E+03 E0= -.28525133E+03  d E =-.475768E-32  mag=     1.0000
  in kB      38.14708    38.29846    38.21072     0.00988    -0.28601    -0.18095
  largest force 20.2 meV/Å
point 8
DAV:  10    -0.285253771299E+03    0.41371E-07   -0.26274E-06  6176   0.342E-02
   1 F= -.28525377E+03 E0= -.28525377E+03  d E =-.256373E-30  mag=     1.0000
  in kB      38.31498    38.24521    38.07443     0.24264    -0.11579    -0.18943
  largest force 21.8 meV/Å
point 9
DAV:   9    -0.285255362441E+03   -0.10244E-05   -0.20278E-06  6416   0.422E-02
   1 F= -.28525536E+03 E0= -.28525536E+03  d E =-.934136E-31  mag=     1.0000
  in kB      37.55331    37.47256    37.30065     0.13361     0.04880    -0.04507
  largest force 13.1 meV/Å
```

The last point's cell, positions and forces are:

```
  volume of cell :      279.96
      direct lattice vectors                 reciprocal lattice vectors
     5.044651749 -0.002067922 -0.008273075     0.198355692  0.081688649  0.056383280
    -2.447986677  5.928059627  0.023356414     0.000140740  0.168575274  0.043681875
    -1.662002730 -2.423529346  9.358138374     0.000175005 -0.000348520  0.106799683

 POSITION                                       TOTAL-FORCE (eV/Angst)
 -----------------------------------------------------------------------------------
      2.98257      0.42220      6.60123        -0.002519      0.004740     -0.000472
     -3.65066      3.81846      7.43530        -0.000639      0.002661     -0.002124
      0.20690     -0.82303      5.30013         0.000461      0.000126      0.000804
     -1.77937      2.38752      4.68358        -0.002060      0.002360     -0.000921
      0.05814      1.06840      0.68163         0.001876     -0.005840      0.005192
      2.56912      0.51703      0.40010         0.003919     -0.004055      0.003855
      0.74815      1.73863      5.85951        -0.000925     -0.001221     -0.001174
      0.28464      0.12321      7.93794        -0.003448     -0.000034      0.001319
     -1.20633      5.17604      2.58796         0.003593     -0.002811      0.000981
      0.84821      1.97538      3.17907         0.000045      0.002150      0.000440
     -1.11156      3.15457      7.22152         0.001191      0.003892     -0.002124
     -3.08079      1.76688      9.25666         0.000566      0.000303     -0.005543
      3.78304      0.15118      3.05782         0.001572      0.000460      0.002589
      0.29473      4.22458      4.84271         0.001595      0.003177      0.001897
      0.98572      3.96658      1.25980         0.001046     -0.001920     -0.002680
      3.34610      2.63037      2.01297        -0.002891      0.000141     -0.003189
     -0.41017      4.93223      1.07326         0.003439     -0.003269     -0.003198
     -0.65934     -0.58115      6.77323        -0.001857      0.002550      0.003568
     -0.47754      1.43380      2.22894         0.002684     -0.001206      0.001458
     -0.46183      2.90957      5.64479         0.003057     -0.003164      0.000033
      2.42518      2.57373      0.36514        -0.009505     -0.000673     -0.001174
      2.40584     -2.09438      8.62691         0.003256     -0.008869      0.004332
     -2.86998      2.05874      7.27224        -0.005227      0.011479     -0.003640
      1.97838      0.42035      4.45901        -0.000322      0.000165      0.000014
      2.05490      3.93681      3.37246         0.001093     -0.001142     -0.000244
 -----------------------------------------------------------------------------------
    total drift:                               -0.003913      0.003779     -0.009300
```

The levels, in eV, are:

```
on the mesh  k = 0.0000 0.3333 0.5000  spin 2  highest filled 3.7953  lowest empty 5.9512
on the mesh  k = 0.0000 0.3333 0.0000  spin 2  highest filled 3.7508  lowest empty 5.9414
at an edge   k = 0.0000 0.5000 -0.5000  spin 1  highest filled 3.2833  lowest empty 6.1799
at an edge   k = 0.2000 0.5000 0.0000  spin 1  highest filled 3.2298  lowest empty 6.1589
at an edge   k = 0.0000 0.5000 -0.5000  spin 2  highest filled 3.8025  lowest empty 5.9494
at an edge   k = 0.2000 0.5000 0.0000  spin 2  highest filled 3.6892  lowest empty 5.9685
```

The gap is 5.9414 − 3.8025 = 2.1389 eV.

At a target of 7.00 GPa the points were:

```
point 1
DAV:  89    -0.283742775024E+03   -0.84599E-06   -0.25026E-06  5312   0.816E-02
   1 F= -.28374278E+03 E0= -.28374060E+03  d E =-.434249E-02  mag=    -1.0000
  in kB      50.49753    58.22022    59.68284     0.17381     2.37379    -1.84641
  largest force 1079.4 meV/Å
point 2
DAV:  32    -0.284654045314E+03   -0.48625E-06   -0.14351E-06  5000   0.320E-02
   1 F= -.28465405E+03 E0= -.28465405E+03  d E =-.210211E-52  mag=    -1.0000
  in kB      62.05829    49.86664    41.36037     4.97573    -2.89965     7.48195
  largest force 1023.3 meV/Å
point 3
DAV:  19    -0.284734565839E+03   -0.49818E-06   -0.44957E-06  6944   0.383E-02
   1 F= -.28473457E+03 E0= -.28473457E+03  d E =-.261322E-79  mag=    -1.0000
  in kB      73.46252    54.04021    51.92753     5.80095     0.79709    16.05282
  largest force 1117.0 meV/Å
point 4
DAV:  21    -0.284863146825E+03   -0.61350E-06   -0.30104E-06  5904   0.408E-02
   1 F= -.28486315E+03 E0= -.28486315E+03  d E =-.197213E-84  mag=    -1.0000
  in kB      69.23067    52.49960    72.56578    10.71910     7.09997    10.10808
  largest force 1267.3 meV/Å
point 5
DAV:  20    -0.285069558735E+03   -0.71412E-06   -0.48138E-06  6520   0.392E-02
   1 F= -.28506956E+03 E0= -.28506956E+03  d E =-.566295E-65  mag=    -1.0000
  in kB      49.45360    52.03687    58.91231     1.69494     1.52724     0.20316
  largest force 726.1 meV/Å
point 6
DAV:  19    -0.285048335435E+03   -0.94980E-06   -0.49702E-06  7152   0.360E-02
   1 F= -.28504834E+03 E0= -.28504834E+03  d E =-.685233E-96  mag=    -1.0000
  in kB      52.19252    59.56965    46.13687    -0.78299    -6.53763    -1.40619
  largest force 828.2 meV/Å
point 7
DAV:  19    -0.285105711761E+03   -0.90533E-06   -0.12984E-06  5664   0.269E-02
   1 F= -.28510571E+03 E0= -.28510571E+03  d E =-.308974E-74  mag=    -1.0000
  in kB      54.59487    54.58488    54.74196     0.60506    -0.92810     1.67527
  largest force 258.1 meV/Å
point 8
DAV:  15    -0.285119857594E+03   -0.26040E-06   -0.80755E-06  6712   0.913E-02
   1 F= -.28511986E+03 E0= -.28511986E+03  d E =-.387902E-89  mag=    -1.0000
  in kB      58.95867    59.21197    57.60846     0.78943    -0.19030     0.66404
  largest force 116.4 meV/Å
point 9
DAV:  19    -0.285147200925E+03   -0.46181E-07   -0.15475E-06  5776   0.156E-02
   1 F= -.28514720E+03 E0= -.28514720E+03  d E =-.317756E-83  mag=    -1.0000
  in kB      58.69835    56.97091    56.75244     1.67158    -1.03958     0.34827
  largest force 244.3 meV/Å
point 10
DAV:  19    -0.285131133676E+03   -0.41706E-07   -0.26678E-06  5832   0.182E-02
   1 F= -.28513113E+03 E0= -.28513113E+03  d E =-.218433E-83  mag=    -1.0000
  in kB      58.23548    57.08046    56.81492     0.26057    -0.66077     0.29962
  largest force 42.5 meV/Å
point 11
DAV:  13    -0.285142172544E+03   -0.48424E-06   -0.36986E-06  6704   0.471E-02
   1 F= -.28514217E+03 E0= -.28514217E+03  d E =-.126260E-85  mag=    -1.0000
  in kB      57.49137    57.44980    57.14388     0.16123    -0.11981     0.05518
  largest force 46.3 meV/Å
point 12
DAV:  11    -0.285148266419E+03    0.91227E-06   -0.99193E-07  5960   0.425E-02
   1 F= -.28514827E+03 E0= -.28514827E+03  d E =-.268526E-83  mag=    -1.0000
  in kB      57.87143    57.93636    57.92783     0.14918     0.04594    -0.04719
  largest force 42.9 meV/Å
point 13
DAV:  10    -0.285146465554E+03   -0.12185E-05   -0.40917E-06  6464   0.554E-02
   1 F= -.28514647E+03 E0= -.28514647E+03  d E =-.133299E-82  mag=    -1.0000
  in kB      57.65743    57.54010    57.30191     0.20090    -0.18799    -0.16202
  largest force 23.8 meV/Å
point 14
DAV:  11    -0.285148620501E+03   -0.37391E-07   -0.24454E-06  5504   0.285E-02
   1 F= -.28514862E+03 E0= -.28514862E+03  d E =-.280542E-83  mag=    -1.0000
  in kB      57.28918    57.27290    57.25409     0.11815    -0.02482     0.08587
  largest force 33.0 meV/Å
point 15
DAV:  10    -0.285146829211E+03    0.10983E-05   -0.33017E-06  5792   0.291E-02
   1 F= -.28514683E+03 E0= -.28514683E+03  d E =-.134751E-83  mag=    -1.0000
  in kB      57.36535    57.38187    57.18385     0.12877    -0.11195    -0.15554
  largest force 22.1 meV/Å
point 16
DAV:  11    -0.285145226961E+03    0.16682E-06   -0.21162E-06  5416   0.258E-02
   1 F= -.28514523E+03 E0= -.28514523E+03  d E =-.148307E-83  mag=    -1.0000
  in kB      57.40461    57.68941    57.55381     0.17471    -0.08963    -0.17605
  largest force 35.7 meV/Å
point 17
DAV:   8    -0.285145360780E+03    0.24731E-06   -0.21597E-06  6184   0.322E-02
   1 F= -.28514536E+03 E0= -.28514536E+03  d E =-.668048E-83  mag=    -1.0000
  in kB      57.59896    57.51697    57.40686     0.09958    -0.03630    -0.04982
  largest force 13.2 meV/Å
```

The last point's cell, positions and forces are:

```
  volume of cell :      275.88
      direct lattice vectors                 reciprocal lattice vectors
     4.999437176  0.019524233 -0.059407300     0.200407999  0.081131491  0.059104357
    -2.400452401  5.913662451  0.021751536    -0.000128690  0.168883391  0.044673666
    -1.753845751 -2.472031034  9.340162123     0.001274978  0.000122731  0.107336414

 POSITION                                       TOTAL-FORCE (eV/Angst)
 -----------------------------------------------------------------------------------
     -2.03407      0.43151      6.60533        -0.002595      0.001515     -0.001163
     -3.66813      3.80609      7.38347         0.000793     -0.000481     -0.002125
      0.19213     -0.84210      5.25399         0.002406      0.001244     -0.000516
     -1.79393      2.35298      4.64902        -0.001835     -0.001081      0.001229
      0.12845      1.15612      0.64082         0.001965      0.003630      0.004159
      2.63999      0.50985      0.41994        -0.000580     -0.004177      0.001242
      0.69215      1.69928      5.83565        -0.001280      0.000811      0.001159
      0.33220      0.03308      7.92844         0.002406      0.004505      0.002372
     -1.21807      5.15737      2.54937        -0.000398     -0.000381     -0.000827
      0.76787      1.96365      3.15613         0.002398      0.001911     -0.000772
     -1.15640      3.16250      7.16602         0.000170     -0.006134     -0.002359
     -3.11385      1.81033      9.21588        -0.000762      0.000265     -0.001086
      3.69001      0.14132      2.97342         0.002620      0.004775     -0.001316
      0.28288      4.19399      4.77183        -0.000705     -0.003637      0.000768
      1.00810      3.88384      1.19769         0.000461      0.001296     -0.000872
      3.27936      2.63564      1.90962        -0.001459      0.003099     -0.001283
     -0.38605      4.90299      1.04836        -0.001190      0.008678      0.001960
     -0.64013     -0.58737      6.75401        -0.004435     -0.012377      0.001597
     -0.54502      1.41506      2.20162         0.000162     -0.006358      0.000857
     -0.48131      2.90166      5.60371        -0.003608      0.004817     -0.000099
      1.85464      2.27033      0.54383         0.001010      0.006326     -0.005165
      2.30956     -2.01909      8.53108         0.005749     -0.009499      0.002732
     -2.87591      2.04703      7.25798        -0.001359     -0.000408      0.000067
      1.92995      0.40469      4.42649        -0.000181      0.000325     -0.000599
      2.04248      3.93120      3.31652         0.000248      0.001337      0.000041
 -----------------------------------------------------------------------------------
    total drift:                                0.005871     -0.004269      0.020029
```

The levels, in eV, are:

```
on the mesh  k = 0.0000 0.3333 0.5000  spin 2  highest filled 4.0274  lowest empty 6.1776
at an edge   k = 0.0000 0.5000 -0.5000  spin 1  highest filled 3.5393  lowest empty 6.1634
at an edge   k = 0.2000 0.5000 0.0000  spin 1  highest filled 3.4895  lowest empty 6.2002
at an edge   k = 0.0000 0.5000 -0.5000  spin 2  highest filled 4.0486  lowest empty 6.1616
at an edge   k = 0.2000 0.5000 0.0000  spin 2  highest filled 3.8693  lowest empty 6.2124
```

The gap is 6.1616 − 4.0486 = 2.1130 eV.

At a target of 15.00 GPa the points were:

```
point 1
DAV:  47    -0.283265443044E+03   -0.28527E-05   -0.57918E-06  4984   0.699E-02
   1 F= -.28326544E+03 E0= -.28326544E+03  d E =-.807491E-14  mag=     0.9999
  in kB     115.58968   131.18933   118.01696    -6.16805    -0.91722    -2.92488
  largest force 999.2 meV/Å
point 2
DAV:  21    -0.283690809551E+03   -0.46506E-06   -0.33035E-06  6640   0.222E-02
   1 F= -.28369081E+03 E0= -.28369081E+03  d E =-.149651E-14  mag=     1.0000
  in kB     133.70090   141.35108   124.96818    -2.51435    -5.27383    10.31614
  largest force 1165.8 meV/Å
point 3
DAV:  23    -0.283789834671E+03   -0.97875E-06   -0.68550E-06  7480   0.306E-02
   1 F= -.28378983E+03 E0= -.28378983E+03  d E =-.118877-101  mag=     1.0000
  in kB     144.17746   139.62894   133.08913    -5.37598     1.09365     8.43116
  largest force 723.5 meV/Å
point 4
DAV:  20    -0.283961587766E+03   -0.62384E-06   -0.24845E-06  6168   0.207E-02
   1 F= -.28396159E+03 E0= -.28396159E+03  d E =-.158444E-15  mag=     1.0000
  in kB     138.09638   123.11528   141.81793    -1.91726     9.48555     4.74651
  largest force 1168.7 meV/Å
point 5
DAV:  17    -0.283906831576E+03   -0.69781E-06   -0.58553E-06  7376   0.118E-01
   1 F= -.28390683E+03 E0= -.28390683E+03  d E =-.242457E-22  mag=     1.0000
  in kB     140.77544   138.11895   136.51411    -0.89718    -0.82867     1.54215
  largest force 212.5 meV/Å
point 6
DAV:  18    -0.284026018814E+03   -0.62330E-06   -0.87809E-06  7552   0.294E-02
   1 F= -.28402602E+03 E0= -.28402602E+03  d E =-.479439E-19  mag=     1.0000
  in kB     139.32645   133.77540   135.72690    -0.93150     0.69058     2.86480
  largest force 169.2 meV/Å
point 7
DAV:  32    -0.284026020509E+03    0.69042E-07   -0.14762E-06  5680   0.162E-02
   1 F= -.28402602E+03 E0= -.28402602E+03  d E =-.152879E-39  mag=     1.0000
  in kB     139.30231   133.74707   135.64880    -0.94190     0.69949     2.85227
  largest force 168.0 meV/Å
point 8
DAV:  20    -0.284250419678E+03   -0.12093E-07   -0.23351E-06  6136   0.193E-02
   1 F= -.28425042E+03 E0= -.28425042E+03  d E =-.164077E-31  mag=     1.0000
  in kB     136.96330   128.77999   127.82325    -0.68596     0.29965     4.90185
  largest force 410.6 meV/Å
point 9
DAV:  19    -0.284078421967E+03    0.48850E-06   -0.11310E-06  5736   0.329E-02
   1 F= -.28407842E+03 E0= -.28407842E+03  d E =-.161340E-33  mag=     1.0000
  in kB     140.04298   137.68758   137.21702     0.01671    -0.02537     2.16888
  largest force 54.0 meV/Å
point 10
DAV:  17    -0.284156089017E+03   -0.48460E-06   -0.10286E-05  7528   0.274E-02
   1 F= -.28415609E+03 E0= -.28415609E+03  d E =-.420352E-27  mag=     1.0000
  in kB     139.58995   136.66414   136.15105     0.22255    -0.17168     1.99664
  largest force 75.5 meV/Å
point 11
DAV:  18    -0.284250668136E+03    0.57335E-07   -0.10687E-06  5488   0.210E-02
   1 F= -.28425067E+03 E0= -.28425067E+03  d E =-.869898E-23  mag=     1.0000
  in kB     135.62372   136.15433   133.55815     0.78450    -1.25084    -0.18098
  largest force 225.8 meV/Å
point 12
DAV:  17    -0.284189261154E+03   -0.69232E-06   -0.24848E-06  6544   0.241E-02
   1 F= -.28418926E+03 E0= -.28418926E+03  d E =-.351508E-24  mag=     1.0000
  in kB     137.53492   136.48448   136.27947     0.03215    -0.31727     0.75600
  largest force 30.9 meV/Å
point 13
DAV:  16    -0.284219477771E+03   -0.93496E-07   -0.81166E-07  5168   0.166E-02
   1 F= -.28421948E+03 E0= -.28421948E+03  d E =-.512868E-23  mag=     1.0000
  in kB     137.21252   136.70833   136.55795    -0.06557    -0.26300     0.14494
  largest force 25.9 meV/Å
point 14
DAV:  15    -0.284256761503E+03   -0.40523E-06   -0.80764E-06  7680   0.246E-02
   1 F= -.28425676E+03 E0= -.28425676E+03  d E =-.208650E-19  mag=     1.0000
  in kB     137.45888   136.80023   136.38620     0.32453    -0.18738    -0.12232
  largest force 81.4 meV/Å
point 15
DAV:  14    -0.284230774317E+03   -0.91128E-06   -0.91854E-06  7040   0.416E-02
   1 F= -.28423077E+03 E0= -.28423077E+03  d E =-.464531E-21  mag=     1.0000
  in kB     137.36530   137.16442   137.16548     0.15473    -0.09732    -0.11285
  largest force 16.3 meV/Å
```

The last point's cell, positions and forces are:

```
  volume of cell :      263.21
      direct lattice vectors                 reciprocal lattice vectors
     4.901323495 -0.013040926 -0.052495678     0.204872521  0.083483536  0.058248568
    -2.391324691  5.810062269  0.083644509     0.000918161  0.171873635  0.043028550
    -1.689591623 -2.306201537  9.247965689     0.001154646 -0.001080644  0.108073357

 POSITION                                       TOTAL-FORCE (eV/Angst)
 -----------------------------------------------------------------------------------
      2.85006      0.41570      6.51800        -0.004142      0.000856      0.003387
      1.26250      3.73578      7.30204         0.006080      0.000510     -0.008018
      0.22659     -0.84616      5.21653        -0.004267     -0.001186     -0.001240
     -1.79853      2.36848      4.67709        -0.001178      0.000098      0.001614
      0.13166      1.19548      0.60453        -0.002123     -0.002243     -0.003063
      2.54830      0.54127      0.41664        -0.004118      0.006592      0.002069
      0.61208      1.65814      5.80574         0.003482     -0.002618      0.002619
      0.32526      0.10705      7.82095        -0.006422     -0.002560     -0.002852
     -1.25243      5.16960      2.59767        -0.001075      0.000371     -0.000686
      0.79602      1.97470      3.16192        -0.001180     -0.001130      0.000369
     -1.17014      3.06520      7.24377        -0.003407      0.001685     -0.004043
     -3.21478      1.88893      9.20212         0.006785      0.007803     -0.002928
      3.62491      0.17047      2.96287        -0.005097     -0.005135      0.001013
      0.27540      4.16178      4.81190        -0.002045      0.003058      0.000142
      0.90287      3.86832      1.24404        -0.000234      0.001831     -0.002276
     -1.64820      2.65657      2.03733        -0.000529     -0.000543     -0.004823
     -0.46272      4.86453      1.10108         0.007169     -0.005835      0.003575
     -0.64641     -0.55454      6.66787         0.002818      0.000646      0.009332
     -0.46417      1.43001      2.16589         0.012038      0.007667      0.007853
     -0.51666      2.89879      5.65282        -0.001408     -0.000592     -0.004273
      2.26406      2.52090      0.38307         0.004398     -0.013014      0.006519
      2.30412     -1.99617      8.50684        -0.000060      0.000269      0.005281
     -2.86809      2.00992      7.23428        -0.005082      0.006341     -0.006933
      1.89888      0.43790      4.39381         0.000436     -0.001438     -0.001590
      1.95827      3.88526      3.33561        -0.000837     -0.001433     -0.001048
 -----------------------------------------------------------------------------------
    total drift:                                0.007865     -0.019168      0.011592
```

The levels, in eV, are:

```
on the mesh  k = 0.0000 0.3333 0.5000  spin 2  highest filled 4.5955  lowest empty 6.6260
on the mesh  k = 0.0000 0.0000 0.0000  spin 2  highest filled 4.5575  lowest empty 6.6112
at an edge   k = 0.0000 0.5000 -0.5000  spin 1  highest filled 3.9982  lowest empty 6.9383
at an edge   k = 0.2000 0.5000 0.0000  spin 1  highest filled 3.9538  lowest empty 6.8990
at an edge   k = 0.0000 0.5000 -0.5000  spin 2  highest filled 4.6073  lowest empty 6.6218
at an edge   k = 0.2000 0.5000 0.0000  spin 2  highest filled 4.4945  lowest empty 6.6803
```

The gap is 6.6112 − 4.6073 = 2.0039 eV.

Together, the points are:

| pressure (GPa) | volume (Å³/atom) | energy (meV/atom) | a, b, c (Å) | space group | gap (eV) | cell's moment (μB) | largest atom's moment (μB) | Cu–O (Å) | V–O (Å) | Y–O (Å) |
| --- | --- | --- | --- | --- | --- | --- | --- | --- | --- | --- |
| -1.987 | 11.794 | 1.36 | 5.1464, 6.5435, 9.9348 | P1 | 2.196 | 1.00 | 0.78 | 1.9820 | 1.7240 | 2.3688 |
| 0.000 | 11.605 | 0.00 | 5.1154, 6.5003, 9.8958 | P1 | 2.185 | 1.00 | 0.78 | 1.9739 | 1.7210 | 2.3546 |
| 2.011 | 11.431 | 0.91 | 5.0862, 6.4622, 9.8585 | P1 | 2.165 | 1.00 | 0.77 | 1.9671 | 1.7182 | 2.3416 |
| 4.967 | 11.199 | 5.81 | 5.0447, 6.4137, 9.8087 | P1 | 2.139 | 1.00 | 0.77 | 1.9563 | 1.7144 | 2.3240 |
| 6.989 | 11.035 | 10.21 | 4.9998, 6.3823, 9.8197 | P1 | 2.113 | 1.00 | 0.78 | 2.0147 | 1.7142 | 2.3159 |
| 15.015 | 10.528 | 46.79 | 4.9016, 6.2835, 9.6798 | P1 | 2.004 | 1.00 | 0.76 | 1.9291 | 1.7047 | 2.2751 |

By 4.97 GPa the crystal's lengths have changed by -1.18% on average, and its mean bond lengths by -0.89% for Cu–O, -0.38% for V–O and -1.30% for Y–O. The columns of bonds follow the same pairs of atoms at every pressure, those that at rest are within 1.2 times an atom's nearest distance and under 1 Å longer than the sum of the covalent radii, or else under 1.1 times that sum, counting only a cation's distances to anions.

The Birch–Murnaghan equation of third order is P = (3K/2)(x⁷ − x⁵)[1 + (3/4)(K′ − 4)(x² − 1)], with x = (V₀/V)^(1/3). With V₀ held at 11.605 Å³/atom, a fit to 4 points gives K = 127.9 ± 0.5 GPa and K′ = 4.89 ± 0.24, where the error bars are the standard errors of the fit. It returns the pressures -1.991 0.000 2.000 4.970 GPa, and misses none by more than 0.011. A single crystal under pressure has the same stress everywhere, so K should equal Reuss's bound from the elastic tensor, which is 128.1 GPa.

The parabola through the three points nearest to zero pressure gives the gap a slope of -7.7 ± 0.2 meV/GPa. Against the logarithm of the volume the slope, which is the gap's deformation potential, is +1.01 ± 0.04 eV. The error bar is the largest change as further points join the fit.

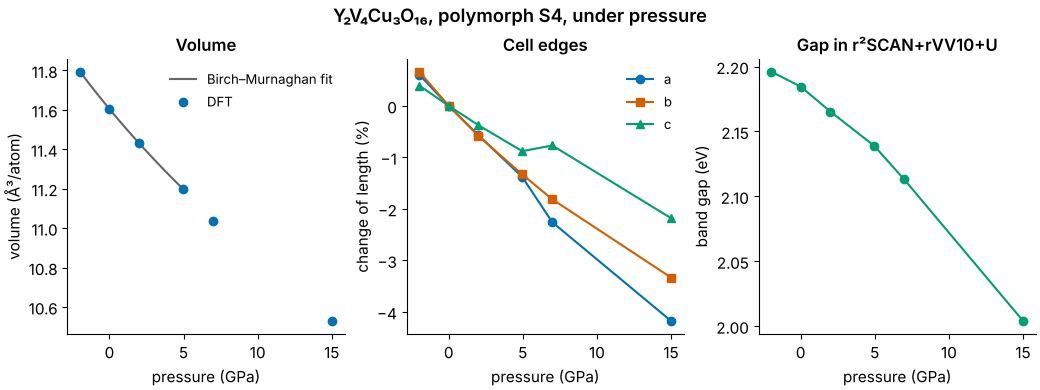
The volume of polymorph S4 against pressure (left), and the change in its cell's edges (middle) and its gap in DFT (right). That is the conventional P1 cell of these runs, whose a, b and c at rest are 5.12, 6.50 and 9.90 Å. At 15.01 GPa the volume is 9.3% smaller than at rest.

### As a strained film

The (0 0 1) planes are the lattice's most widely spaced, with the normal (0.00, 0.00, 1.00), and are the one orientation tried for a film. That plane is stretched or squeezed equally in all directions, as a substrate would hold it, with a positive misfit for a stretch, while the atoms, the thickness and the tilt of the cell's third axis relax. The cell is bulk crystal, with no surface or interface.

At a misfit of -3.0% the points were:

```
point 1
DAV:  28    -0.285043333581E+03   -0.11896E-05   -0.38980E-06  7272   0.227E-02
   1 F= -.28504333E+03 E0= -.28504333E+03  d E =-.494878E-27  mag=     1.0000
  in kB      29.08581    41.28253   -20.58255     5.93218    -0.08824     1.01853
  largest force 387.2 meV/Å
point 2
DAV:  19    -0.285041604629E+03   -0.76622E-06   -0.73251E-06  8456   0.308E-02
   1 F= -.28504160E+03 E0= -.28504160E+03  d E =-.306540E-63  mag=     1.0000
  in kB      48.51249    46.20301   -19.29152     3.85241    -1.40424    -0.88748
  largest force 561.8 meV/Å
point 3
DAV:  19    -0.285074321243E+03    0.18598E-06   -0.15481E-06  6184   0.192E-02
   1 F= -.28507432E+03 E0= -.28507432E+03  d E =-.120581E-52  mag=     1.0000
  in kB      38.83553    50.14656   -13.66834     3.25298    -0.22285     2.02105
  largest force 83.9 meV/Å
point 4
DAV:  16    -0.285085763342E+03   -0.10467E-05   -0.22194E-06  6712   0.241E-02
   1 F= -.28508576E+03 E0= -.28508576E+03  d E =-.309087E-33  mag=     1.0000
  in kB      44.09359    49.36836   -12.40775     3.70113    -0.51195     0.79118
  largest force 59.2 meV/Å
point 5
DAV:  17    -0.285085069460E+03   -0.85776E-07   -0.87126E-07  5064   0.169E-02
   1 F= -.28508507E+03 E0= -.28508507E+03  d E =-.169253E-29  mag=     1.0000
  in kB      45.79603    49.70303   -12.50803     3.72106     0.22328    -0.25950
  largest force 61.6 meV/Å
point 6
DAV:  12    -0.285086871935E+03   -0.39518E-06   -0.47913E-06  7720   0.802E-02
   1 F= -.28508687E+03 E0= -.28508687E+03  d E =-.453101E-33  mag=     1.0000
  in kB      44.13310    49.83398   -12.90503     3.85551    -0.22931     0.05133
  largest force 25.6 meV/Å
point 7
DAV:  13    -0.285087008679E+03   -0.59712E-06   -0.21835E-06  5824   0.367E-02
   1 F= -.28508701E+03 E0= -.28508701E+03  d E =-.479244E-31  mag=     1.0000
  in kB      45.47646    50.29005   -11.67175     3.75863     0.06758    -0.23528
  largest force 42.6 meV/Å
point 8
DAV:  10    -0.285087125373E+03   -0.19222E-06   -0.44937E-06  7224   0.291E-02
   1 F= -.28508713E+03 E0= -.28508713E+03  d E =-.163518E-30  mag=     1.0000
  in kB      45.51794    49.99410   -12.05689     3.74337    -0.05481    -0.06692
  largest force 16.2 meV/Å
point 9
DAV:  10    -0.285087120301E+03   -0.23458E-06   -0.77814E-06  8224   0.421E-02
   1 F= -.28508712E+03 E0= -.28508712E+03  d E =-.852544E-31  mag=     1.0000
  in kB      45.03361    49.83877   -12.64369     3.76703    -0.07557     0.12353
  largest force 19.2 meV/Å
```

The last point's cell, positions and forces are:

```
  volume of cell :      280.47
      direct lattice vectors                 reciprocal lattice vectors
     4.961572448  0.002265136 -0.041297539     0.201975706  0.082923752  0.055812859
    -2.402774718  5.829269863  0.034350418     0.000274097  0.171411597  0.042332387
    -1.698685388 -2.393742375  9.703700676     0.000858609 -0.000253874  0.103141145

 POSITION                                       TOTAL-FORCE (eV/Angst)
 -----------------------------------------------------------------------------------
     -2.04430      0.42528      6.83590        -0.001404      0.006769      0.004971
     -3.65334      3.76458      7.72966         0.007072      0.001193      0.010478
      0.19313     -0.83423      5.51981        -0.003912      0.002075     -0.001176
     -1.78753      2.35198      4.85697        -0.002534     -0.001065     -0.003889
      0.05739      1.00766      0.72985        -0.002075     -0.001931      0.008830
      2.53175      0.49813      0.38133        -0.000069     -0.007355     -0.003414
      0.67805      1.70639      6.05938         0.007608     -0.000644      0.002525
      0.28090      0.11943      8.21276         0.009380     -0.000390     -0.007331
     -1.20830      5.10278      2.66905        -0.000798     -0.002833     -0.000776
      0.81599      1.93741      3.28039        -0.003506      0.001315      0.002675
     -1.14930      3.11424      7.46853         0.005498      0.009442     -0.002759
     -3.12011      1.73347      9.60755        -0.001899      0.002443      0.005108
      3.68069      0.15414      3.14345        -0.002643      0.001352     -0.001679
      0.28547      4.14963      5.00747         0.001862      0.005697      0.004709
      0.93848      3.88544      1.31747        -0.003141     -0.003305     -0.001883
      3.27785      2.58568      2.03298        -0.007387     -0.001349     -0.003750
     -0.44348      4.85445      1.12385         0.000516     -0.001366     -0.000163
     -0.64666     -0.57277      7.01623         0.002401      0.006842     -0.001047
     -0.47355      1.37971      2.28746         0.000573     -0.012142     -0.002781
     -0.51200      2.89285      5.86535        -0.004296     -0.004034     -0.003541
      2.39100      2.53226      0.33724        -0.009024     -0.004095     -0.016465
      2.30772     -2.06930      8.91796         0.008382     -0.010489      0.007424
     -2.87084      2.00901      7.57582         0.002201      0.016672      0.001948
      1.91648      0.42018      4.61268        -0.000516      0.000284      0.002650
      2.00179      3.86409      3.46325        -0.002288     -0.003088     -0.000664
 -----------------------------------------------------------------------------------
    total drift:                               -0.000686      0.010118     -0.002960
```

The levels, in eV, are:

```
on the mesh  k = 0.0000 0.3333 0.5000  spin 2  highest filled 3.7609  lowest empty 5.9231
on the mesh  k = 0.0000 0.3333 0.0000  spin 2  highest filled 3.7308  lowest empty 5.9159
at an edge   k = 0.0000 0.5000 -0.5000  spin 1  highest filled 3.2980  lowest empty 6.1448
at an edge   k = 0.2000 0.5000 0.0000  spin 1  highest filled 3.2509  lowest empty 6.1172
at an edge   k = 0.0000 0.5000 -0.5000  spin 2  highest filled 3.7633  lowest empty 5.9222
at an edge   k = 0.2000 0.5000 0.0000  spin 2  highest filled 3.6669  lowest empty 5.9370
```

The gap is 5.9159 − 3.7633 = 2.1526 eV.

At a misfit of -1.5% the points were:

```
point 1
DAV:  28    -0.285314438817E+03   -0.10891E-05   -0.65914E-06  8584   0.264E-02
   1 F= -.28531444E+03 E0= -.28531444E+03  d E =-.237126-100  mag=     1.0000
  in kB       9.38537    14.43669   -16.69352     2.30959    -0.15113     0.52063
  largest force 180.4 meV/Å
point 2
DAV:  19    -0.285305279056E+03   -0.11891E-06   -0.30830E-06  6496   0.274E-02
   1 F= -.28530528E+03 E0= -.28530528E+03  d E =-.247188E-17  mag=     1.0000
  in kB      19.78059    16.23821   -14.27171     1.68632    -0.81567    -0.97226
  largest force 185.5 meV/Å
point 3
DAV:  19    -0.285324321829E+03   -0.99870E-07   -0.68020E-07  5216   0.185E-02
   1 F= -.28532432E+03 E0= -.28532432E+03  d E =-.218632E-20  mag=     1.0000
  in kB      16.66062    19.58511   -10.79057     0.92143     0.22726     0.26840
  largest force 63.9 meV/Å
point 4
DAV:  17    -0.285322981305E+03   -0.46937E-06   -0.12839E-06  5504   0.182E-02
   1 F= -.28532298E+03 E0= -.28532298E+03  d E =-.334654E-17  mag=     1.0000
  in kB      16.80191    18.16256   -11.49529     1.48436    -0.31672    -0.15733
  largest force 54.2 meV/Å
point 5
DAV:  14    -0.285325357558E+03   -0.23539E-06   -0.18712E-06  6192   0.453E-02
   1 F= -.28532536E+03 E0= -.28532536E+03  d E =-.709503E-19  mag=     1.0000
  in kB      16.00694    18.01867   -12.24348     1.42122    -0.07401    -0.07439
  largest force 13.0 meV/Å
point 6
DAV:   9    -0.285325417668E+03    0.86532E-06   -0.28627E-06  6912   0.593E-02
   1 F= -.28532542E+03 E0= -.28532542E+03  d E =-.207802E-18  mag=     1.0000
  in kB      16.07358    18.06942   -12.20569     1.41832    -0.07263    -0.08983
  largest force 9.0 meV/Å
```

The last point's cell, positions and forces are:

```
  volume of cell :      285.22
      direct lattice vectors                 reciprocal lattice vectors
     5.038605140  0.002168032 -0.021763386     0.198673886  0.081719525  0.055893545
    -2.440168465  5.919516164  0.018923459     0.000113472  0.168841750  0.043090602
    -1.687294542 -2.439930188  9.564812966     0.000451830 -0.000148103  0.104591801

 POSITION                                       TOTAL-FORCE (eV/Angst)
 -----------------------------------------------------------------------------------
     -2.05753      0.43233      6.74105         0.004368     -0.005214      0.001859
     -3.66992      3.81897      7.60675         0.003363      0.002266      0.005688
      0.18962     -0.82496      5.43414        -0.004072     -0.000103     -0.004860
     -1.78412      2.38554      4.77757         0.000392     -0.001956     -0.001697
      0.03615      1.01102      0.72697        -0.002067      0.007433     -0.002920
      2.55844      0.49800      0.38591        -0.003101     -0.000380     -0.007272
      0.73875      1.74697      5.97104         0.000212      0.002618     -0.001371
      0.28038      0.10970      8.10178         0.004482      0.003186     -0.001032
     -1.20529      5.15626      2.62982        -0.004160      0.003022     -0.003294
      0.83830      1.96045      3.23371        -0.003956     -0.000440      0.002141
     -1.12404      3.15398      7.34821         0.004433      0.004426      0.004050
     -3.10395      1.73612      9.45714        -0.002947     -0.001072      0.007809
      3.76653      0.15155      3.12504        -0.003016     -0.000098     -0.005386
      0.28690      4.21319      4.93514        -0.001859      0.002397      0.001948
      0.96548      3.96007      1.29543        -0.004089      0.001479      0.000291
      3.33106      2.61106      2.02596        -0.002551     -0.000851      0.003642
     -0.42608      4.92213      1.09491         0.006658      0.003244      0.005113
     -0.66324     -0.58415      6.92191         0.001115     -0.001673     -0.000595
     -0.48571      1.41000      2.27475         0.004754     -0.006710      0.001516
     -0.47812      2.91255      5.75931        -0.005310     -0.005928     -0.003426
      2.45596      2.56618      0.33734         0.002361      0.001496     -0.004009
      2.37227     -2.11594      8.80491         0.003889      0.001630     -0.003425
     -2.87519      2.05725      7.44276        -0.000421     -0.005949     -0.000287
      1.96177      0.41933      4.55306         0.001312     -0.000990      0.003430
      2.04296      3.92209      3.42271         0.000209     -0.001833      0.002088
 -----------------------------------------------------------------------------------
    total drift:                                0.004487     -0.005256      0.011896
```

The levels, in eV, are:

```
on the mesh  k = 0.0000 0.3333 0.5000  spin 2  highest filled 3.5504  lowest empty 5.7420
on the mesh  k = 0.0000 0.3333 0.0000  spin 2  highest filled 3.5164  lowest empty 5.7313
at an edge   k = 0.0000 0.5000 -0.5000  spin 1  highest filled 3.0927  lowest empty 5.9545
at an edge   k = 0.2000 0.5000 0.0000  spin 1  highest filled 3.0498  lowest empty 5.9340
at an edge   k = 0.0000 0.5000 -0.5000  spin 2  highest filled 3.5532  lowest empty 5.7422
at an edge   k = 0.2000 0.5000 0.0000  spin 2  highest filled 3.4523  lowest empty 5.7481
```

The gap is 5.7313 − 3.5532 = 2.1781 eV.

At a misfit of +1.5% the points were:

```
point 1
DAV:  29    -0.285313181071E+03    0.66273E-06   -0.89579E-07  6248   0.298E-02
   1 F= -.28531318E+03 E0= -.28531318E+03  d E =-.533279E-26  mag=     1.0000
  in kB     -32.95217   -36.21237    -7.75909    -0.48183    -0.21297    -0.88175
  largest force 165.3 meV/Å
point 2
DAV:  21    -0.285274281363E+03    0.98102E-06   -0.52307E-06  7592   0.362E-02
   1 F= -.28527428E+03 E0= -.28527428E+03  d E =-.933116E-30  mag=     1.0000
  in kB     -41.46721   -39.22479   -13.37290    -0.67702     0.21330    -1.88720
  largest force 465.4 meV/Å
point 3
DAV:  20    -0.285319131349E+03   -0.13877E-06   -0.38831E-06  6576   0.360E-02
   1 F= -.28531913E+03 E0= -.28531913E+03  d E =-.167394E-19  mag=     1.0000
  in kB     -38.87967   -40.14170   -12.42001     0.29913     0.03538     0.34854
  largest force 77.8 meV/Å
point 4
DAV:  17    -0.285321680228E+03    0.79162E-08   -0.11161E-06  5416   0.181E-02
   1 F= -.28532168E+03 E0= -.28532168E+03  d E =-.249913E-18  mag=     1.0000
  in kB     -38.21497   -39.27605   -12.71689    -0.20340    -0.17707    -0.21653
  largest force 58.8 meV/Å
point 5
DAV:  12    -0.285321854839E+03    0.67346E-07   -0.29418E-06  7064   0.567E-02
   1 F= -.28532185E+03 E0= -.28532185E+03  d E =-.326249E-17  mag=     1.0000
  in kB     -37.43104   -38.46870   -11.88778    -0.73502    -0.09283    -0.52824
  largest force 60.6 meV/Å
point 6
DAV:  11    -0.285323092274E+03   -0.71997E-06   -0.45062E-06  7768   0.572E-02
   1 F= -.28532309E+03 E0= -.28532309E+03  d E =-.771137E-15  mag=     1.0000
  in kB     -37.27192   -38.74841   -11.25186    -0.64262    -0.15395     0.15811
  largest force 13.9 meV/Å
point 7
DAV:  11    -0.285322958104E+03   -0.16852E-06   -0.21885E-06  5968   0.275E-02
   1 F= -.28532296E+03 E0= -.28532296E+03  d E =-.225087E-14  mag=     1.0000
  in kB     -37.20525   -38.47317   -11.49155    -0.61743    -0.08829    -0.14395
  largest force 26.3 meV/Å
point 8
DAV:   8    -0.285323000726E+03   -0.85439E-06   -0.92202E-06  8952   0.483E-02
   1 F= -.28532300E+03 E0= -.28532300E+03  d E =-.255691E-14  mag=     1.0000
  in kB     -37.33375   -38.79194   -11.91976    -0.57004    -0.11645    -0.12812
  largest force 12.0 meV/Å
point 9
DAV:  11    -0.285322917114E+03    0.63722E-06   -0.13767E-06  5408   0.220E-02
   1 F= -.28532292E+03 E0= -.28532292E+03  d E =-.313342E-14  mag=     1.0000
  in kB     -37.28598   -38.66000   -11.84192    -0.63333    -0.10344    -0.12434
  largest force 21.7 meV/Å
point 10
DAV:  10    -0.285323050771E+03    0.13135E-06   -0.53442E-06  6632   0.296E-02
   1 F= -.28532305E+03 E0= -.28532305E+03  d E =-.494102E-14  mag=     1.0000
  in kB     -37.50175   -38.89441   -11.72198    -0.65510    -0.12149    -0.01950
  largest force 26.0 meV/Å
point 11
DAV:  11    -0.285323121935E+03    0.71974E-06   -0.14179E-06  5120   0.188E-02
   1 F= -.28532312E+03 E0= -.28532312E+03  d E =-.739559E-14  mag=     1.0000
  in kB     -37.00264   -38.39836   -11.27734    -0.63735    -0.14434     0.02306
  largest force 18.5 meV/Å
```

The last point's cell, positions and forces are:

```
  volume of cell :      295.12
      direct lattice vectors                 reciprocal lattice vectors
     5.192082588  0.002164968  0.011013994     0.192449125  0.079239813  0.055992209
    -2.514516102  6.099836874  0.010117300    -0.000161679  0.163799150  0.044019533
    -1.677273233 -2.502779497  9.306822386    -0.000227575 -0.000271838  0.107333943

 POSITION                                       TOTAL-FORCE (eV/Angst)
 -----------------------------------------------------------------------------------
     -2.08394      0.45252      6.56166         0.000730     -0.000895     -0.000470
     -3.71010      3.94656      7.39243         0.001133      0.002445     -0.000832
      0.19026     -0.81163      5.28547        -0.000122     -0.000790     -0.001127
     -1.77505      2.46944      4.64859         0.005292      0.002160     -0.005369
     -0.01289      1.03753      0.71998         0.002183      0.002605      0.003837
      2.62002      0.49843      0.38527        -0.003724      0.000405      0.003957
      0.84891      1.83927      5.81790        -0.002207      0.001325     -0.001559
      0.27820      0.10992      7.90342         0.000205     -0.000787      0.002358
     -1.23481      5.30068      2.57064         0.006358     -0.001463      0.001456
      0.86440      2.01324      3.15626         0.001969      0.000956     -0.000890
     -1.07438      3.23343      7.14863         0.001690     -0.001239      0.001296
     -3.10169      1.78386      9.19137         0.000782     -0.000812      0.003510
      3.91327      0.16971      3.10205         0.003800      0.001089      0.001898
      0.29331      4.34228      4.80558         0.004702      0.001515     -0.000897
      0.98481      4.13899      1.29963         0.004911     -0.000091     -0.003626
      3.43925      2.67651      2.01718        -0.003517      0.000877     -0.003910
     -0.41554      5.07835      1.06151        -0.003085      0.001694     -0.001944
     -0.69155     -0.59233      6.75318         0.005826      0.001533      0.002032
     -0.51415      1.47278      2.25865         0.000619     -0.003724     -0.006006
     -0.41632      2.97323      5.57618        -0.002410     -0.007365      0.000311
      2.63509      2.63356      0.31923        -0.017188      0.000943      0.006889
      2.49977     -2.19118      8.59145         0.000856      0.007771     -0.003637
     -2.88851      2.16485      7.19799        -0.010677     -0.007262     -0.000710
      2.03588      0.42429      4.44943         0.001298      0.000155      0.000690
      2.12181      4.05277      3.35654         0.000575     -0.001045      0.002742
 -----------------------------------------------------------------------------------
    total drift:                               -0.005743      0.013818     -0.008735
```

The levels, in eV, are:

```
on the mesh  k = 0.0000 0.0000 0.0000  spin 2  highest filled 3.1658  lowest empty 5.3566
on the mesh  k = 0.0000 0.3333 0.0000  spin 2  highest filled 3.1197  lowest empty 5.3344
at an edge   k = 0.0000 0.5000 -0.5000  spin 1  highest filled 2.7517  lowest empty 5.5773
at an edge   k = 0.2000 0.5000 0.0000  spin 1  highest filled 2.6947  lowest empty 5.5736
at an edge   k = 0.0000 0.5000 -0.5000  spin 2  highest filled 3.1590  lowest empty 5.3484
at an edge   k = 0.2000 0.5000 0.0000  spin 2  highest filled 3.0519  lowest empty 5.3406
```

The gap is 5.3344 − 3.1658 = 2.1686 eV.

At a misfit of +3.0% the points were:

```
point 1
DAV:  29    -0.284730154081E+03    0.99045E-06   -0.91062E-06  8528   0.323E-02
   1 F= -.28473015E+03 E0= -.28473015E+03  d E =-.897601E-16  mag=     1.0000
  in kB    -126.60932  -121.43063   -83.86510     2.16519     1.51055    -0.84300
  largest force 1202.0 meV/Å
point 2
DAV:  17    -0.285056044480E+03    0.17939E-06   -0.38635E-06  6864   0.824E-02
   1 F= -.28505604E+03 E0= -.28505604E+03  d E =-.111562E-92  mag=     1.0000
  in kB     -81.27393   -79.09082   -37.28052    -0.30682     0.74060     3.26194
  largest force 128.8 meV/Å
point 3
DAV:  18    -0.285096930266E+03   -0.24450E-06   -0.99161E-06  8728   0.351E-02
   1 F= -.28509693E+03 E0= -.28509693E+03  d E =-.107967E-12  mag=     1.0000
  in kB     -59.60294   -59.40905   -11.19865    -1.18824    -1.47467    -1.63403
  largest force 248.0 meV/Å
point 4
DAV:  21    -0.285078815372E+03   -0.61032E-06   -0.18991E-06  5720   0.257E-02
   1 F= -.28507882E+03 E0= -.28507882E+03  d E =-.792922-107  mag=     1.0000
  in kB     -49.75052   -54.91408     5.82209     3.26817     1.01759     0.53705
  largest force 247.3 meV/Å
point 5
DAV:  19    -0.285108955999E+03   -0.11257E-06   -0.13371E-06  6112   0.498E-02
   1 F= -.28510896E+03 E0= -.28510896E+03  d E =-.118822E-80  mag=     1.0000
  in kB     -60.20979   -62.02938   -12.12831    -1.10747    -0.54737     0.11877
  largest force 66.2 meV/Å
point 6
DAV:  15    -0.285109806382E+03   -0.11909E-05   -0.65232E-06  7072   0.801E-02
   1 F= -.28510981E+03 E0= -.28510981E+03  d E =-.307318E-78  mag=     1.0000
  in kB     -60.06751   -61.92281   -11.26210    -0.15833    -0.27379    -0.47724
  largest force 39.9 meV/Å
point 7
DAV:  14    -0.285110267248E+03    0.91098E-06   -0.55596E-06  7896   0.345E-02
   1 F= -.28511027E+03 E0= -.28511027E+03  d E =-.881613E-75  mag=     1.0000
  in kB     -60.52946   -62.21839   -11.51098    -0.09970    -0.12123    -0.23061
  largest force 17.2 meV/Å
point 8
DAV:  13    -0.285110249744E+03    0.10789E-06   -0.79558E-06  7608   0.655E-02
   1 F= -.28511025E+03 E0= -.28511025E+03  d E =-.719054E-73  mag=     1.0000
  in kB     -60.26639   -62.04047   -11.54110    -0.55411    -0.21110    -0.07504
  largest force 42.3 meV/Å
point 9
DAV:  15    -0.285109869141E+03   -0.23706E-06   -0.88827E-07  5272   0.139E-02
   1 F= -.28510987E+03 E0= -.28510987E+03  d E =-.291211E-71  mag=     1.0000
  in kB     -60.27719   -62.16471   -12.07767    -0.95872    -0.24842    -0.00326
  largest force 34.6 meV/Å
point 10
DAV:  13    -0.285110078428E+03   -0.83778E-06   -0.63968E-06  6928   0.364E-02
   1 F= -.28511008E+03 E0= -.28511008E+03  d E =-.125234E-72  mag=     1.0000
  in kB     -59.86964   -61.83481   -11.74387    -0.85812    -0.31372    -0.22634
  largest force 29.8 meV/Å
point 11
DAV:  11    -0.285110437391E+03   -0.95362E-06   -0.43115E-06  7960   0.289E-02
   1 F= -.28511044E+03 E0= -.28511044E+03  d E =-.102414E-73  mag=     1.0000
  in kB     -60.47423   -62.32983   -11.95464    -0.57387    -0.19798    -0.24359
  largest force 22.8 meV/Å
point 12
DAV:  11    -0.285110670925E+03   -0.77373E-06   -0.44016E-06  6928   0.280E-02
   1 F= -.28511067E+03 E0= -.28511067E+03  d E =-.487310E-74  mag=     1.0000
  in kB     -60.37094   -62.27894   -11.38905    -0.51501    -0.17279    -0.27187
  largest force 10.6 meV/Å
```

The last point's cell, positions and forces are:

```
  volume of cell :      300.16
      direct lattice vectors                 reciprocal lattice vectors
     5.268925178  0.002152329  0.028721072     0.189455297  0.077992551  0.055929270
    -2.551714662  6.189986918  0.011854067    -0.000307356  0.161339702  0.044294303
    -1.671584629 -2.524036198  9.182072028    -0.000592210 -0.000452247  0.108675752

 POSITION                                       TOTAL-FORCE (eV/Angst)
 -----------------------------------------------------------------------------------
     -2.09198      0.46506      6.47196         0.003020      0.000606     -0.003052
     -3.72960      4.01913      7.29429        -0.002446     -0.001759      0.001530
      0.19929     -0.80511      5.21696         0.000252     -0.000516     -0.001213
     -1.75744      2.52177      4.58837        -0.000017     -0.000034      0.001408
     -0.04221      1.05726      0.71610         0.001076     -0.001585     -0.003206
      2.65231      0.49637      0.38590         0.000061     -0.001499     -0.001258
      0.91010      1.89089      5.74914         0.000355      0.000262      0.000925
      0.27882      0.11692      7.81290        -0.001871      0.001082     -0.004585
     -1.25451      5.37948      2.54892        -0.001092     -0.000943      0.001420
      0.86801      2.04096      3.12083         0.001744      0.000900      0.000074
     -1.04483      3.27292      7.06076         0.005083      0.004552      0.003791
     -3.10118      1.81920      9.06713        -0.000561      0.000697     -0.001216
      3.98025      0.18753      3.09805         0.001042      0.000895     -0.001003
      0.30822      4.40909      4.74826        -0.001760      0.000127      0.002342
      0.98843      4.23604      1.31397         0.001613     -0.001712     -0.000595
      3.48673      2.71295      2.01307         0.001718     -0.000004      0.002175
     -0.41667      5.15917      1.05150        -0.000614      0.001607      0.000567
     -0.69940     -0.59066      6.67336        -0.002753      0.000693      0.002971
     -0.53395      1.50787      2.25206        -0.002700      0.001490      0.002339
     -0.37913      3.01186      5.49404         0.004451     -0.003312     -0.007380
      2.71783      2.66716      0.31073         0.004369      0.004155      0.002543
      2.56472     -2.22079      8.49003        -0.001305      0.001504     -0.000960
     -2.89500      2.22304      7.08537        -0.006196     -0.007965      0.003158
      2.06891      0.42790      4.40260        -0.001350      0.001154      0.001155
      2.16463      4.12613      3.33038        -0.002119     -0.000392     -0.001931
 -----------------------------------------------------------------------------------
    total drift:                               -0.005649     -0.000568     -0.000771
```

The levels, in eV, are:

```
on the mesh  k = 0.0000 0.0000 0.0000  spin 2  highest filled 3.0006  lowest empty 5.1599
on the mesh  k = 0.2500 0.3333 0.0000  spin 2  highest filled 2.8503  lowest empty 5.1202
at an edge   k = 0.0000 0.5000 -0.5000  spin 1  highest filled 2.6041  lowest empty 5.3955
at an edge   k = 0.2000 0.5000 0.0000  spin 1  highest filled 2.5439  lowest empty 5.4018
at an edge   k = 0.0000 0.5000 -0.5000  spin 2  highest filled 2.9789  lowest empty 5.1294
at an edge   k = 0.2000 0.5000 0.0000  spin 2  highest filled 2.8769  lowest empty 5.1261
```

The gap is 5.1202 − 3.0006 = 2.1196 eV.

The stress that the unstrained cell keeps does work on any strain, which would favour one sign. So the strain energy is the energy less V₀ σ₀:ε, where ε is the whole strain of the relaxed cell. Together, the points are:

| misfit (%) | energy (meV/atom) | strain energy (meV/atom) | from the elastic tensor (meV/atom) | mean tension in the plane (GPa) | strain along the normal (%) | space group | gap (eV) | cell's moment (μB) | largest atom's moment (μB) |
| --- | --- | --- | --- | --- | --- | --- | --- | --- | --- |
| -3.0 | 12.54 | 12.85 | 12.09 | -5.960 | 2.75 | P1 | 2.153 | 1.00 | 0.77 |
| -1.5 | 3.01 | 3.17 | 3.02 | -2.905 | 1.33 | P1 | 2.178 | 1.00 | 0.77 |
| 0.0 | 0.00 | 0.00 | 0.00 | 0.000 | 0.00 | P1 | 2.185 | 1.00 | 0.78 |
| 1.5 | 3.10 | 2.93 | 3.02 | 2.607 | -1.26 | P1 | 2.169 | 1.00 | 0.78 |
| 3.0 | 11.60 | 11.26 | 12.09 | 4.987 | -2.48 | P1 | 2.120 | 1.00 | 0.78 |

The elastic tensor gives this plane a biaxial modulus M of 185.4 GPa, an energy of M e² per volume, and a strain along the normal of -0.85 e. The strain energies depart from that as the response stops being linear.

A strain can split a band edge or change which band it is, so the gap's slope is given for each side, from the unstrained point and the nearest other. For each 1% by which the misfit rises it is +4 ± 6 meV when squeezed and -11 ± 11 meV when stretched. The error bar is the change when the further point is used instead.

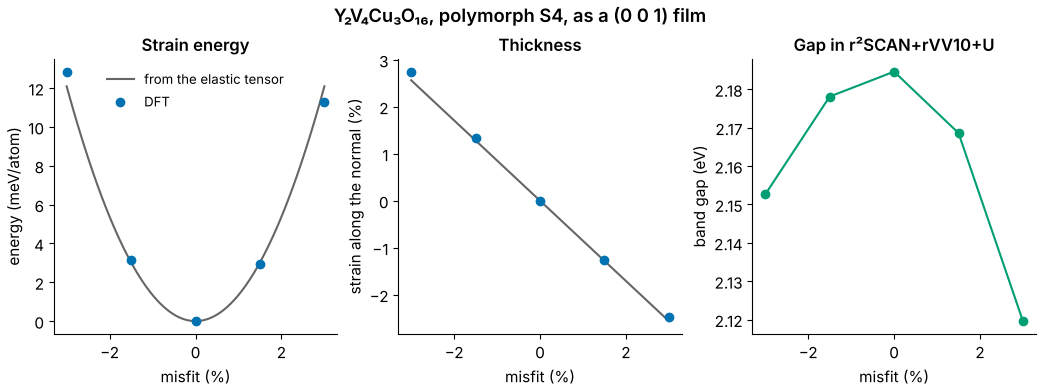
The strain energy of polymorph S4 when its (0 0 1) plane is stretched or squeezed equally in all directions (left), and its strain along the normal (middle) and its gap in DFT (right). The grey lines are what the elastic tensor predicts.

Between 4.97 and 6.99 GPa an atom of Cu moves by 0.67 Å, so the structure has rearranged, and any fits, slopes and changes of lengths use only the points before that.

### How far to trust it

The error bars are those of the fits, and leave out the functional's error and the effect of temperature. These runs follow this polymorph alone, in its own cell and symmetry, so they would miss most transitions. These gaps are those of r²SCAN+rVV10+U, which are usually too small, so their changes mean more than their sizes.

The gap's error bars under pressure are too small, as a fourth point hardly moves a fitted parabola's slope at rest. Spanning that of a cubic through four points as well gives ±0.62 meV/GPa on the slope (8.1% of it) and ±0.085 eV on the deformation potential (8.5% of it).

## Ideal strength of Y2V4Cu3O16, polymorph S4

The ideal strength is the highest stress that a perfect crystal bears before it gives way. A real one fails at its flaws far sooner, but the ideal strength sets the limit, and shows which bonds go first and whether shear or tension is the easier way to fail.

The settings and the unstrained structure are those of the elastic constants: VASP with plane waves up to 600 eV and r²SCAN+rVV10 with a Hubbard U of 3.6 eV on Cu's d shell (fitted to HSE06's moment), in a cell of 25 atoms with a 4×3×2 k-mesh. There is no spin–orbit coupling. The spins are in the lowest collinear order that fits this cell. A larger cell may hold a lower one. A load is applied in steps, each to the last one's relaxed cell. One strain is imposed, and the other five and the atoms relax until those stresses match the unstrained cell's, to forces under 10 meV/Å, or 20 after eight points. A relaxation starts from a guess in the open learned potential PET-OMat, where that stays near the start. That guess could break a bond too soon, so where the stress falls by over 3% straight after its highest, the step is done again without it. A load ends once its stress has fallen by about 2% from its highest, or after twelve steps, or at a step that doesn't settle. So only the first peak is found, which may be a slip or a change of structure rather than a fracture. The first pull is across the most widely spaced planes. The shear slides the most widely spaced planes along their shortest repeat, in one sense only. The cell keeps whatever symmetry the load leaves it, so a weaker way of failing that breaks that symmetry, or needs a larger cell, would be missed. The numbers of k-points and of points in the Fourier grids stay as they were, so along a stretch the k-mesh gets finer and the grids coarser.

For each point the listings have VASP's last cycle, its energy in eV and its stress, and then the largest force. The stress is in kbar, in the order xx, yy, zz, xy, yz, zx, and is positive in compression. In the tables it is multiplied by −0.1 and resolved on the load. It is the true stress, and the strain is the engineering one. Normal stresses first have the finite basis's offset taken off, which is 1.043 GPa, with tension positive, times the unstrained volume over the cell's own. The unstrained cell keeps a stress of 0.137 0.138 0.151 0.009 0.011 -0.010 GPa, with tension positive and in the order xx, yy, zz, yz, xz, xy. Indices are the conventional cell's, and Cartesian directions refer to the frame that has x along a and y in the plane of a and b. The unstrained cell's last point was:

```
DAV:  14    -0.285400607822E+03    0.10099E-07   -0.70747E-08  4160   0.453E-03
   1 F= -.28540061E+03 E0= -.28540061E+03  d E =-.132448E-28  mag=     1.0000
  in kB     -11.80130   -11.80630   -11.93975     0.10191    -0.08504    -0.10709
```

Gaps are followed on the k-mesh alone, whose points are in the calculated cell's reciprocal vectors, so the true one may be smaller.

The levels, in eV, are:

```
on the mesh  k = 0.0000 0.3333 0.5000  spin 2  highest filled 3.3485  lowest empty 5.5516
on the mesh  k = 0.0000 0.3333 0.0000  spin 2  highest filled 3.3114  lowest empty 5.5359
```

The gap is 5.5359 − 3.3485 = 2.1874 eV.

### The pull across (0 0 1)

In Cartesian axes the pull is along (0.00, 0.00, 1.00). Each step adds a strain of 3% to the last cell. Step 5, where the stress falls, started without a guess.

Step 1:

```
point 1
DAV:  28    -0.285263086280E+03   -0.11611E-05   -0.75883E-06  8416   0.249E-02
   1 F= -.28526309E+03 E0= -.28526309E+03  d E =-.327117E-20  mag=     1.0000
  in kB      -9.86780    -8.57405   -50.51406     0.05998     0.13419     0.41859
  largest force 255.7 meV/Å
point 2
DAV:  19    -0.285254472329E+03   -0.18037E-06   -0.17152E-06  6176   0.189E-02
   1 F= -.28525447E+03 E0= -.28525447E+03  d E =-.387917E-53  mag=     1.0000
  in kB     -11.50090   -13.59154   -61.72331     0.59770     0.22306    -0.56293
  largest force 284.5 meV/Å
point 3
DAV:  18    -0.285273340155E+03   -0.14884E-06   -0.15770E-06  6288   0.195E-02
   1 F= -.28527334E+03 E0= -.28527334E+03  d E =-.154243E-32  mag=     1.0000
  in kB     -11.23121   -11.30240   -56.26583    -0.31102    -0.02158     0.23312
  largest force 39.8 meV/Å
point 4
DAV:  17    -0.285273429183E+03   -0.52783E-06   -0.12906E-06  5200   0.177E-02
   1 F= -.28527343E+03 E0= -.28527343E+03  d E =-.835152E-13  mag=     1.0000
  in kB     -11.79504   -12.14507   -57.86212    -0.24521    -0.14963    -0.05123
  largest force 69.1 meV/Å
point 5
DAV:  12    -0.285274325893E+03   -0.41357E-06   -0.31493E-06  6736   0.752E-02
   1 F= -.28527433E+03 E0= -.28527433E+03  d E =-.964950E-27  mag=     1.0000
  in kB     -11.67318   -11.94933   -57.14854     0.04439     0.00695     0.10339
  largest force 13.6 meV/Å
point 6
DAV:  13    -0.285274454819E+03   -0.47163E-06   -0.17410E-06  5816   0.245E-02
   1 F= -.28527445E+03 E0= -.28527445E+03  d E =-.723359E-23  mag=     1.0000
  in kB     -11.24908   -11.46422   -56.94553     0.02923    -0.05450    -0.33622
  largest force 16.1 meV/Å
point 7
DAV:  13    -0.285274308530E+03   -0.10335E-05   -0.75370E-06  7984   0.279E-02
   1 F= -.28527431E+03 E0= -.28527431E+03  d E =-.139690E-21  mag=     1.0000
  in kB     -11.63569   -11.40751   -57.51375     0.10339     0.03330    -0.39638
  largest force 20.8 meV/Å
point 8
DAV:  12    -0.285274217507E+03   -0.52894E-06   -0.90997E-07  5360   0.185E-02
   1 F= -.28527422E+03 E0= -.28527422E+03  d E =-.373821E-21  mag=     1.0000
  in kB     -11.91929   -11.75017   -57.74230     0.04595     0.01912    -0.28952
  largest force 23.0 meV/Å
point 9
DAV:  14    -0.285274402860E+03   -0.67816E-06   -0.12736E-06  5016   0.146E-02
   1 F= -.28527440E+03 E0= -.28527440E+03  d E =-.309660E-21  mag=     1.0000
  in kB     -12.02309   -11.91917   -57.84150     0.16111     0.02697    -0.26192
  largest force 35.0 meV/Å
point 10
DAV:  13    -0.285274395922E+03    0.50772E-06   -0.61635E-07  5072   0.126E-02
   1 F= -.28527440E+03 E0= -.28527440E+03  d E =-.314269E-21  mag=     1.0000
  in kB     -11.94718   -11.98664   -57.59213     0.10042     0.04737    -0.15566
  largest force 29.4 meV/Å
point 11
DAV:   8    -0.285274360343E+03    0.12248E-05   -0.40763E-06  7112   0.441E-02
   1 F= -.28527436E+03 E0= -.28527436E+03  d E =-.216219E-21  mag=     1.0000
  in kB     -11.63524   -11.72975   -57.36971     0.11426     0.03350    -0.08769
  largest force 9.0 meV/Å
```

The last point's cell, positions and forces are:

```
  volume of cell :      292.35
      direct lattice vectors                 reciprocal lattice vectors
     5.050360639  0.016545019 -0.030583778     0.198076731  0.080706722  0.055396041
    -2.429042299  5.948628633  0.018818005    -0.000292418  0.167852071  0.042515954
    -1.715195591 -2.466699638  9.726680154     0.000623382 -0.000070972  0.102901929

 POSITION                                       TOTAL-FORCE (eV/Angst)
 -----------------------------------------------------------------------------------
     -2.05616      0.44068      6.84926        -0.002182      0.001703     -0.001892
     -3.67977      3.84425      7.74696        -0.001265     -0.000696     -0.001333
      0.17102     -0.81906      5.54956         0.000895      0.000483      0.001529
     -1.78768      2.40277      4.85830        -0.002155     -0.000832      0.000290
      0.00705      0.97291      0.76589         0.000244     -0.001884      0.000099
      2.55292      0.49187      0.36902         0.000944      0.003310     -0.000066
      0.74595      1.78023      6.05487        -0.001045      0.001190      0.000466
      0.28215      0.09942      8.23378        -0.003782      0.000844     -0.001177
     -1.20241      5.17331      2.66005        -0.002755     -0.000609      0.002346
      0.83756      1.96097      3.27371         0.002236     -0.000600      0.000512
     -1.12052      3.17104      7.44812        -0.000537     -0.001175     -0.001052
     -3.12159      1.72421      9.62160        -0.000293     -0.002733     -0.001989
      3.76978      0.16396      3.18743         0.001071      0.000409      0.001290
      0.28161      4.23541      5.00721        -0.001000     -0.001888     -0.000450
      0.95937      4.00087      1.33456        -0.002008      0.002474      0.001100
      3.33582      2.61351      2.04410         0.000676      0.001690      0.000457
     -0.42939      4.95630      1.11155         0.006815      0.000190     -0.000815
     -0.66975     -0.58912      7.04868        -0.001447      0.002409      0.002457
     -0.49216      1.39554      2.31803        -0.001246      0.001099      0.003230
     -0.48328      2.93712      5.84617         0.000590      0.001384     -0.001379
      2.51563      2.58192      0.31534         0.005898     -0.000877     -0.003569
      2.35064     -2.13598      8.94251         0.003080     -0.007432      0.004075
     -2.87694      2.07441      7.56569        -0.001814      0.001968     -0.005351
      1.95685      0.42767      4.63178        -0.000134     -0.000848      0.000809
      2.04543      3.94211      3.46018        -0.000786      0.000422      0.000414
 -----------------------------------------------------------------------------------
    total drift:                               -0.024781      0.006453     -0.024497
```

The levels, in eV, are:

```
on the mesh  k = 0.0000 0.3333 0.5000  spin 2  highest filled 3.2486  lowest empty 5.4627
on the mesh  k = 0.0000 0.3333 0.0000  spin 2  highest filled 3.2226  lowest empty 5.4505
```

The gap is 5.4505 − 3.2486 = 2.2019 eV.

Step 2:

```
point 1
DAV:  29    -0.284851079062E+03   -0.27761E-06   -0.20432E-06  6768   0.214E-02
   1 F= -.28485108E+03 E0= -.28485108E+03  d E =-.122299E-95  mag=     1.0000
  in kB      -9.69212   -10.15276   -80.89127    -0.07180    -0.69159    -0.73172
  largest force 460.8 meV/Å
point 2
DAV:  19    -0.284908562727E+03   -0.81465E-06   -0.53864E-06  7392   0.215E-02
   1 F= -.28490856E+03 E0= -.28490856E+03  d E =-.295371E-22  mag=     1.0000
  in kB     -11.14823   -12.20329   -95.34561    -2.89164     0.15301     0.69690
  largest force 333.3 meV/Å
point 3
DAV:  17    -0.284906073221E+03   -0.91387E-06   -0.29488E-06  6696   0.636E-02
   1 F= -.28490607E+03 E0= -.28490607E+03  d E =-.756641E-21  mag=     1.0000
  in kB     -16.39585   -11.85928   -97.42237     0.00644     0.28181     0.12299
  largest force 246.0 meV/Å
point 4
DAV:  18    -0.284917086929E+03   -0.91364E-06   -0.86471E-07  5616   0.434E-02
   1 F= -.28491709E+03 E0= -.28491709E+03  d E =-.148050E-18  mag=     1.0000
  in kB     -10.69616   -11.39389   -93.30487     0.65659     0.43069    -0.35379
  largest force 115.7 meV/Å
point 5
DAV:  18    -0.284916143253E+03   -0.39712E-06   -0.10780E-06  5136   0.237E-02
   1 F= -.28491614E+03 E0= -.28491614E+03  d E =-.117505E-18  mag=     1.0000
  in kB     -12.14412   -11.38779   -94.45589     0.62320     0.04790    -0.59109
  largest force 84.9 meV/Å
point 6
DAV:  16    -0.284919031263E+03   -0.11251E-05   -0.61797E-06  7736   0.277E-02
   1 F= -.28491903E+03 E0= -.28491903E+03  d E =-.143144E-13  mag=     1.0000
  in kB     -11.48559   -11.41367   -94.49890     0.10106     0.07938    -0.24677
  largest force 11.1 meV/Å
point 7
DAV:  10    -0.284918931997E+03   -0.97490E-06   -0.74551E-06  8120   0.369E-02
   1 F= -.28491893E+03 E0= -.28491893E+03  d E =-.176773E-12  mag=     1.0000
  in kB     -11.61459   -11.61855   -94.63199     0.16105    -0.00750    -0.22377
  largest force 11.8 meV/Å
point 8
DAV:   8    -0.284918983727E+03   -0.10101E-05   -0.18506E-06  6408   0.325E-02
   1 F= -.28491898E+03 E0= -.28491898E+03  d E =-.126016E-10  mag=     1.0000
  in kB     -11.63392   -11.66120   -94.48647     0.09363     0.01310    -0.16127
  largest force 8.4 meV/Å
```

The last point's cell, positions and forces are:

```
  volume of cell :      294.73
      direct lattice vectors                 reciprocal lattice vectors
     4.985126442  0.041608793 -0.052720712     0.200502972  0.080293796  0.054506032
    -2.368022543  5.887005445  0.038629557    -0.000978571  0.169202928  0.041009134
    -1.747685867 -2.439117746 10.022050936     0.001058512 -0.000229802  0.099908635

 POSITION                                       TOTAL-FORCE (eV/Angst)
 -----------------------------------------------------------------------------------
     -2.03658      0.45341      7.05514         0.000384      0.001090     -0.000061
     -3.64695      3.82174      8.02314        -0.003333      0.001377     -0.003011
      0.17023     -0.80488      5.77128         0.001650      0.000338      0.001190
     -1.79106      2.39974      5.01768         0.001828      0.001610      0.000671
      0.00099      0.89924      0.82030         0.000898      0.003176      0.001329
      2.51161      0.50349      0.34002         0.000930     -0.000664      0.001922
      0.70173      1.79601      6.22722        -0.000468      0.000262      0.000341
      0.29173      0.12389      8.47442         0.004532     -0.002259      0.000807
     -1.19207      5.12876      2.73253         0.000774      0.000455     -0.000727
      0.82714      1.94156      3.35630         0.000294     -0.000118     -0.000582
     -1.12201      3.15987      7.66954        -0.001273     -0.002530      0.000459
     -3.14489      1.71742      9.94013        -0.004487      0.001702      0.000821
      3.69296      0.18907      3.28572        -0.000020      0.000567     -0.000863
      0.29050      4.21034      5.15178         0.001906      0.000458      0.000519
      0.93241      3.98697      1.39233        -0.001530     -0.001681     -0.000363
      3.29779      2.59012      2.06776         0.000169      0.001878      0.000089
     -0.44791      4.93756      1.15547        -0.002565      0.000152      0.002700
     -0.65434     -0.57187      7.27973        -0.002583     -0.004713     -0.006430
     -0.47948      1.34317      2.38117        -0.001027      0.005212     -0.000930
     -0.51406      2.95886      6.03405         0.003234     -0.001379     -0.000303
      2.53630      2.55844      0.28761        -0.000799     -0.001952      0.004817
      2.27369     -2.11221      9.19982         0.001453     -0.001887      0.001124
     -2.84697      2.06128      7.81757        -0.000027     -0.000913     -0.003304
      1.91358      0.45351      4.78457        -0.000042      0.000068      0.000704
      2.00849      3.90887      3.52386         0.000102     -0.000250     -0.000918
 -----------------------------------------------------------------------------------
    total drift:                               -0.003670     -0.005371      0.016458
```

The levels, in eV, are:

```
on the mesh  k = 0.0000 0.0000 0.5000  spin 2  highest filled 3.1710  lowest empty 5.3787
on the mesh  k = 0.0000 0.0000 0.0000  spin 2  highest filled 3.1671  lowest empty 5.3647
```

The gap is 5.3647 − 3.1710 = 2.1937 eV.

Step 3:

```
point 1
DAV:  30    -0.284201979868E+03   -0.11216E-05   -0.81166E-07  6192   0.194E-02
   1 F= -.28420198E+03 E0= -.28420198E+03  d E =-.551885E-22  mag=     1.0000
  in kB     -51.29304   -46.28698  -182.21932    -1.47541    -1.78654     0.99281
  largest force 1003.3 meV/Å
point 2
DAV:  19    -0.284392545575E+03   -0.80789E-06   -0.75118E-06  7720   0.274E-02
   1 F= -.28439255E+03 E0= -.28439255E+03  d E =-.632038E-23  mag=     1.0000
  in kB     -15.36056   -12.68642  -120.72351     1.43307    -0.15295    -0.35467
  largest force 110.5 meV/Å
point 3
DAV:  17    -0.284398355452E+03   -0.53008E-06   -0.22202E-06  5792   0.216E-02
   1 F= -.28439836E+03 E0= -.28439836E+03  d E =-.147744E-94  mag=     1.0000
  in kB     -10.62964   -10.46267  -115.34323    -0.47445     0.18835    -0.02052
  largest force 60.0 meV/Å
point 4
DAV:  11    -0.284398984985E+03   -0.59178E-06   -0.11986E-06  6312   0.561E-02
   1 F= -.28439898E+03 E0= -.28439898E+03  d E =-.538280E-78  mag=     1.0000
  in kB     -10.82989   -11.89086  -114.67987    -0.16426    -0.17093     0.34383
  largest force 24.2 meV/Å
point 5
DAV:  10    -0.284399234040E+03    0.14991E-06   -0.12132E-06  5832   0.452E-02
   1 F= -.28439923E+03 E0= -.28439923E+03  d E =-.298487E-69  mag=     1.0000
  in kB     -11.84527   -11.29397  -115.34633     0.18742    -0.19742    -0.20142
  largest force 9.8 meV/Å
```

The last point's cell, positions and forces are:

```
  volume of cell :      296.88
      direct lattice vectors                 reciprocal lattice vectors
     4.910026234  0.087497547 -0.072629437     0.203051092  0.078700949  0.053316272
    -2.277399547  5.824843127  0.075170018    -0.002455833  0.170214501  0.039035796
    -1.782214235 -2.392059801 10.318386996     0.001447134 -0.000686059  0.097005279

 POSITION                                       TOTAL-FORCE (eV/Angst)
 -----------------------------------------------------------------------------------
     -1.99900      0.48552      7.26198        -0.000299      0.001586     -0.002748
     -3.58086      3.81926      8.32435         0.000843     -0.001583     -0.000281
      0.21458     -0.77077      6.04341        -0.000404      0.001911      0.004847
     -1.77848      2.42905      5.18814        -0.000394      0.001479      0.000257
      0.00435      0.83087      0.87583         0.000538     -0.002217     -0.004519
      2.46608      0.53009      0.30234         0.000355     -0.000626      0.000836
      0.66551      1.84972      6.41398         0.000040     -0.002893      0.003143
      0.30661      0.18132      8.73820        -0.000929     -0.000776     -0.005166
     -1.17714      5.08124      2.80176        -0.001246      0.000342      0.000205
      0.81940      1.91946      3.45053         0.001300      0.000373      0.000199
     -1.09818      3.16300      7.91265         0.000672      0.001045     -0.001411
     -3.16994      1.73947     10.28227         0.003730      0.005617      0.002451
      3.60344      0.23168      3.39683        -0.001450      0.000937      0.002428
      0.33495      4.21231      5.30526         0.001965     -0.001154     -0.000542
      0.91335      3.98209      1.45037        -0.005114      0.001224     -0.002752
      3.25979      2.56727      2.10049         0.003450      0.000921      0.002438
     -0.46037      4.93734      1.19745         0.004386     -0.006490     -0.001792
     -0.62430     -0.53491      7.53825         0.000412      0.001573     -0.003238
     -0.45459      1.27479      2.45544        -0.007273     -0.003373      0.000513
     -0.53494      3.02446      6.23054         0.002162      0.002615     -0.004094
      2.54753      2.55253      0.27953        -0.001620      0.005575      0.007906
      2.19087     -2.05963      9.45997        -0.002987     -0.003315      0.002478
     -2.79317      2.07491      8.04792        -0.004593     -0.001119      0.000261
      1.88317      0.51168      4.96931         0.000028     -0.000492     -0.001444
      1.96526      3.88616      3.56034         0.006428     -0.001160      0.000026
 -----------------------------------------------------------------------------------
    total drift:                               -0.001460      0.006611      0.006241
```

The levels, in eV, are:

```
on the mesh  k = 0.0000 0.0000 0.5000  spin 2  highest filled 3.1446  lowest empty 5.2992
on the mesh  k = 0.5000 0.0000 0.0000  spin 2  highest filled 2.7094  lowest empty 5.2685
```

The gap is 5.2685 − 3.1446 = 2.1239 eV.

Step 4:

```
point 1
DAV:  26    -0.283756312760E+03    0.92396E-06   -0.26902E-06  6744   0.376E-02
   1 F= -.28375631E+03 E0= -.28375631E+03  d E =-.108824E-97  mag=     1.0000
  in kB     -14.03232    -9.33148   -97.74572    -1.44722     0.67664    -1.27725
  largest force 398.3 meV/Å
point 2
DAV:  19    -0.283807740729E+03   -0.59808E-06   -0.62978E-06  7944   0.227E-02
   1 F= -.28380774E+03 E0= -.28380774E+03  d E =-.190021E-24  mag=     1.0000
  in kB     -11.90620   -13.07560  -116.07970    -2.12329     0.26069     0.17969
  largest force 240.1 meV/Å
point 3
DAV:  16    -0.283814552180E+03   -0.10796E-05   -0.49197E-06  7392   0.309E-02
   1 F= -.28381455E+03 E0= -.28381455E+03  d E =-.215018E-21  mag=     1.0000
  in kB     -10.35660   -11.79871  -116.03918     0.01871     0.11111     0.51357
  largest force 92.1 meV/Å
point 4
DAV:  18    -0.283813209732E+03   -0.70882E-06   -0.13708E-06  5904   0.155E-02
   1 F= -.28381321E+03 E0= -.28381321E+03  d E =-.211282E-21  mag=     1.0000
  in kB     -12.09370   -10.18446  -114.20889     0.79101     0.03394    -0.24087
  largest force 167.1 meV/Å
point 5
DAV:  14    -0.283816622789E+03    0.12094E-05   -0.26599E-06  6576   0.663E-02
   1 F= -.28381662E+03 E0= -.28381662E+03  d E =-.481776E-20  mag=     1.0000
  in kB     -11.37955   -11.37344  -116.12515    -0.02989     0.15581    -0.30291
  largest force 23.2 meV/Å
point 6
DAV:  16    -0.283817472115E+03   -0.17967E-06   -0.42151E-06  7216   0.244E-02
   1 F= -.28381747E+03 E0= -.28381747E+03  d E =-.104559E-14  mag=     1.0000
  in kB     -11.46174   -11.33589  -117.07157    -0.02836    -0.17718    -0.36701
  largest force 38.8 meV/Å
point 7
DAV:  11    -0.283817393069E+03   -0.98577E-06   -0.69929E-06  7600   0.455E-02
   1 F= -.28381739E+03 E0= -.28381739E+03  d E =-.294091E-16  mag=     1.0000
  in kB     -11.37228   -11.19790  -117.66409     0.10759    -0.06452    -0.43290
  largest force 16.2 meV/Å
point 8
DAV:  15    -0.283817439960E+03    0.18953E-06   -0.25288E-06  6120   0.199E-02
   1 F= -.28381744E+03 E0= -.28381744E+03  d E =-.665785E-17  mag=     1.0000
  in kB     -11.61412   -11.57764  -117.22113     0.08327    -0.05438    -0.41057
  largest force 18.5 meV/Å
point 9
DAV:  12    -0.283817411320E+03    0.42810E-06   -0.85169E-07  5152   0.160E-02
   1 F= -.28381741E+03 E0= -.28381741E+03  d E =-.769792E-18  mag=     1.0000
  in kB     -11.43270   -11.48043  -117.10546     0.03994    -0.10343    -0.42738
  largest force 26.8 meV/Å
point 10
DAV:  10    -0.283817559831E+03    0.80542E-06   -0.11901E-05  8712   0.283E-02
   1 F= -.28381756E+03 E0= -.28381756E+03  d E =-.827093E-17  mag=     1.0000
  in kB     -11.67240   -11.70502  -117.47357     0.04360    -0.11038    -0.42790
  largest force 12.4 meV/Å
```

The last point's cell, positions and forces are:

```
  volume of cell :      298.24
      direct lattice vectors                 reciprocal lattice vectors
     4.824205165  0.164245267 -0.102326007     0.205825135  0.075754375  0.052625670
    -2.145598647  5.750364720  0.114066900    -0.005043077  0.171282975  0.037171201
    -1.848485434 -2.360908533 10.628157519     0.002035773 -0.001108948  0.094197416

 POSITION                                       TOTAL-FORCE (eV/Angst)
 -----------------------------------------------------------------------------------
     -1.92951      0.50385      7.45658         0.004248     -0.000823     -0.001347
     -3.50326      3.79843      8.62625         0.000998      0.003493      0.000649
      0.29597     -0.74736      6.32741         0.000219      0.001058     -0.000197
     -1.74403      2.46191      5.37349        -0.002255      0.000877     -0.001766
      0.02711      0.81275      0.91955         0.003347     -0.000557     -0.005290
      2.42249      0.55515      0.24763        -0.001969     -0.001990     -0.000233
      0.64505      1.91829      6.63121        -0.000104     -0.003082     -0.003573
      0.31081      0.21386      9.02238        -0.000672     -0.002067      0.000123
     -1.18776      5.04391      2.85481         0.002206      0.002698      0.000827
      0.79995      1.89077      3.57046         0.000176      0.000719      0.001705
     -1.06853      3.16555      8.16772         0.002111     -0.005331     -0.003116
     -3.25559      1.74506     10.67042        -0.001508      0.000361      0.005071
      3.48550      0.29176      3.51593        -0.001705     -0.003659      0.000011
      0.40385      4.21066      5.44422        -0.002435     -0.000604     -0.001626
      0.87955      3.97167      1.51684         0.003123     -0.003393     -0.001022
      3.21240      2.53817      2.14140        -0.002871      0.003416     -0.002579
     -0.47334      4.94701      1.22433        -0.010247      0.003110      0.002870
     -0.58200     -0.52420      7.81350        -0.004059      0.001220     -0.000463
     -0.41429      1.17279      2.55101        -0.000227      0.001329      0.005688
     -0.54631      3.11635      6.42700         0.003988      0.004129      0.011026
      2.55445      2.54960      0.28572         0.003082      0.000155     -0.001729
      2.08203     -2.01180      9.72584         0.006024     -0.000949     -0.001467
     -2.73025      2.09165      8.20097         0.002205      0.001275     -0.008532
      1.86372      0.59069      5.17369        -0.002919     -0.001824      0.002837
      1.92278      3.86857      3.57967        -0.000755      0.000440      0.002131
 -----------------------------------------------------------------------------------
    total drift:                                0.004203      0.005354     -0.016859
```

The levels, in eV, are:

```
on the mesh  k = 0.0000 0.0000 0.5000  spin 2  highest filled 3.1582  lowest empty 5.2645
on the mesh  k = 0.5000 0.0000 0.0000  spin 2  highest filled 2.7278  lowest empty 5.1727
```

The gap is 5.1727 − 3.1582 = 2.0145 eV.

Step 5:

```
point 1
DAV:  26    -0.282995213037E+03   -0.52329E-06   -0.14687E-06  6384   0.292E-02
   1 F= -.28299521E+03 E0= -.28299521E+03  d E =-.438910E-90  mag=     1.0000
  in kB     -50.53721   -47.82384  -193.86922    -0.36007     1.16860     0.60143
  largest force 929.8 meV/Å
point 2
DAV:  19    -0.283217612395E+03    0.25249E-06   -0.11345E-06  6032   0.160E-02
   1 F= -.28321761E+03 E0= -.28321761E+03  d E =-.110828E-26  mag=     1.0000
  in kB     -17.75166   -14.17108  -128.83540     2.74333    -0.86822    -1.20153
  largest force 160.5 meV/Å
point 3
DAV:  19    -0.283258580385E+03    0.12224E-06   -0.95760E-07  5744   0.174E-02
   1 F= -.28325858E+03 E0= -.28325858E+03  d E =-.946061E-16  mag=     1.0000
  in kB      -9.61191   -10.22567  -108.36000    -3.40431     0.07549    -0.03758
  largest force 302.5 meV/Å
point 4
DAV:  19    -0.283246649567E+03    0.16282E-06   -0.24286E-06  6160   0.277E-02
   1 F= -.28324665E+03 E0= -.28324665E+03  d E =-.873056E-24  mag=     1.0000
  in kB      -5.63356   -10.58902   -97.59891    -1.87025    -0.03829     0.69693
  largest force 301.7 meV/Å
point 5
DAV:  17    -0.283268187954E+03    0.91735E-06   -0.43460E-06  7168   0.835E-02
   1 F= -.28326819E+03 E0= -.28326819E+03  d E =-.549504E-16  mag=     1.0000
  in kB     -11.51683   -12.91247  -103.07469     1.89233     1.05176     0.40753
  largest force 150.3 meV/Å
point 6
DAV:  17    -0.283276170652E+03   -0.96665E-06   -0.12298E-06  5800   0.183E-02
   1 F= -.28327617E+03 E0= -.28327617E+03  d E =-.178735-106  mag=     1.0000
  in kB     -12.44735   -12.10020   -99.40082     0.20973    -0.41401     0.07343
  largest force 77.3 meV/Å
point 7
DAV:  13    -0.283278002636E+03    0.54461E-06   -0.41334E-06  7080   0.453E-02
   1 F= -.28327800E+03 E0= -.28327800E+03  d E =-.823690-102  mag=     1.0000
  in kB     -10.87953   -11.48735   -98.19075    -0.37112     0.16494     0.44538
  largest force 85.0 meV/Å
point 8
DAV:  11    -0.283278306567E+03   -0.20867E-07   -0.76391E-06  8504   0.536E-02
   1 F= -.28327831E+03 E0= -.28327831E+03  d E =-.672708-103  mag=     1.0000
  in kB     -10.73537   -11.00596   -98.22642     0.39263     0.12756     0.16138
  largest force 38.3 meV/Å
point 9
DAV:  14    -0.283278414752E+03   -0.10005E-05   -0.18042E-06  5640   0.197E-02
   1 F= -.28327841E+03 E0= -.28327841E+03  d E =-.117730-103  mag=     1.0000
  in kB     -11.96050   -12.12935   -97.85304    -0.01106    -0.05930     0.19115
  largest force 35.2 meV/Å
point 10
DAV:  11    -0.283278590814E+03    0.38926E-06   -0.21182E-06  5920   0.264E-02
   1 F= -.28327859E+03 E0= -.28327859E+03  d E =-.216938-105  mag=     1.0000
  in kB     -11.71901   -11.46992   -97.93748     0.13727    -0.01273     0.06700
  largest force 20.7 meV/Å
point 11
DAV:  11    -0.283278691855E+03   -0.74728E-06   -0.43623E-06  6640   0.290E-02
   1 F= -.28327869E+03 E0= -.28327869E+03  d E =-.899740-105  mag=     1.0000
  in kB     -11.58483   -11.81106   -98.18249    -0.01332    -0.03977     0.12206
  largest force 30.4 meV/Å
point 12
DAV:   8    -0.283278805646E+03    0.14234E-06   -0.17023E-06  6360   0.332E-02
   1 F= -.28327881E+03 E0= -.28327881E+03  d E =-.171593-106  mag=     1.0000
  in kB     -10.62683   -10.82809   -97.33524     0.06584     0.03058     0.12288
  largest force 17.5 meV/Å
```

The last point's cell, positions and forces are:

```
  volume of cell :      298.56
      direct lattice vectors                 reciprocal lattice vectors
     4.743222023  0.283332447 -0.142514724     0.208157599  0.071135848  0.052575629
    -1.964202785  5.640668464  0.144743942    -0.009269850  0.173140000  0.035696137
    -1.959662434 -2.363951469 10.957173978     0.002829861 -0.001361944  0.091476690

 POSITION                                       TOTAL-FORCE (eV/Angst)
 -----------------------------------------------------------------------------------
     -1.81818      0.45497      7.67775        -0.003118      0.002548     -0.009247
     -3.42633      3.69823      8.96099        -0.001744     -0.006175     -0.001633
      0.36795     -0.68540      6.56253        -0.002878     -0.002850     -0.002691
     -1.69530      2.45924      5.53803         0.000653     -0.000893      0.001317
      0.09962      0.87254      0.98582        -0.000917      0.003834      0.011043
      2.40224      0.56395      0.17571        -0.002471     -0.001930      0.004812
      0.63970      2.00377      6.90498        -0.005745     -0.005217     -0.004933
      0.31482      0.18804      9.32843         0.002949      0.003202      0.001076
     -1.19227      4.95244      2.87582         0.004187      0.008269     -0.003105
      0.77212      1.85627      3.73116        -0.000835      0.002367      0.000082
     -1.09748      3.23716      8.38883         0.001551     -0.002185     -0.008138
      1.37026      1.96464     10.90510        -0.008005     -0.001410      0.001736
      3.38207      0.38340      3.66136        -0.005893      0.001426      0.003692
      0.46649      4.17305      5.51364         0.004201     -0.001320     -0.001993
      0.85693      3.94011      1.58078         0.001296      0.003000      0.008245
      3.14363      2.50809      2.16557         0.001421     -0.000270     -0.003176
     -0.46240      4.93424      1.20557         0.011590     -0.010725     -0.007617
     -0.50731     -0.60985      8.12516         0.003118      0.001288      0.009410
     -0.36139      1.05980      2.69101        -0.002338     -0.001529      0.002921
     -0.54045      3.20118      6.56316        -0.004591      0.007712      0.003852
      2.57154      2.54305      0.29893         0.000238      0.001038     -0.002880
     -0.03799      3.67911     10.11924         0.005113     -0.005469     -0.001040
     -2.64713      2.03814      8.39693         0.005057      0.006777      0.008798
      1.87602      0.69393      5.41302         0.000784     -0.000236     -0.003655
      1.89936      3.84810      3.58901        -0.003621     -0.001252     -0.006876
 -----------------------------------------------------------------------------------
    total drift:                               -0.017412     -0.008930     -0.026359
```

The levels, in eV, are:

```
on the mesh  k = 0.0000 0.0000 0.5000  spin 2  highest filled 3.1520  lowest empty 5.3454
on the mesh  k = 0.5000 0.3333 0.0000  spin 1  highest filled 2.7829  lowest empty 5.1534
```

The gap is 5.1534 − 3.1520 = 2.0014 eV.

The table follows the longest of each kind of bond that the unstrained crystal has, which are the contacts within 1.2 times an atom's nearest distance and under 1 Å longer than the sum of the covalent radii, or else under 1.1 times that sum, counting only a cation's distances to anions. Together, the steps are:

| strain (%) | stress (GPa) | energy (meV/atom) | volume (Å³/atom) | space group | gap on the mesh (eV) | cell's moment (μB) | largest atom's moment (μB) | longest Cu–O (Å) | longest V–O (Å) | longest Y–O (Å) |
| --- | --- | --- | --- | --- | --- | --- | --- | --- | --- | --- |
| 0.00 | 0.151 | 0.00 | 11.605 | P1 | 2.187 | 1.00 | 0.78 | 2.106 | 1.753 | 2.433 |
| 3.00 | 4.702 | 5.05 | 11.694 | P1 | 2.202 | 1.00 | 0.78 | 2.100 | 1.759 | 2.515 |
| 6.09 | 8.422 | 19.26 | 11.789 | P1 | 2.194 | 1.00 | 0.77 | 2.171 | 1.766 | 2.659 |
| 9.28 | 10.515 | 40.05 | 11.875 | P1 | 2.124 | 1.00 | 0.76 | 2.291 | 1.779 | 2.921 |
| 12.56 | 10.733 | 63.32 | 11.930 | P1 | 2.014 | 1.00 | 0.76 | 2.548 | 1.818 | 3.226 |
| 15.96 | 8.720 | 84.87 | 11.942 | P1 | 2.001 | 1.00 | 0.75 | 2.771 | 1.909 | 3.514 |

In the relaxed steps the other five stresses stay within 0.088 GPa of the unstrained cell's. The first step's rise in stress over its strain is 151.8 GPa, where the elastic tensor, calculated separately, gives 158.9 for a very small one. The work of a step is the mean of stress times volume at its two ends, times its logarithmic strain, summed over the components. Up to step 4 that comes to 62.4 meV per atom, against a rise in energy of 63.3.

The highest stress is 10.73 GPa, at step 4, so the peak lies at a strain between 9.3 and 16.0%. If the curve bends downwards, no step rises by more than the one before it, so the peak is at most 2 × 10.515 − 8.422 = 12.61 GPa. The strength is then 10.73 to 12.61 GPa. At step 5 the bond that has stretched most in proportion, which need not be the longest, is Y–O, from 2.43 Å at rest to 3.51.

### The pull along [0 1 0]

In Cartesian axes the pull is along (-0.38, 0.92, 0.00). Each step adds a strain of 3% to the last cell. Step 3, where the stress falls, started without a guess.

Step 1:

```
point 1
DAV:  26    -0.285287046574E+03   -0.11541E-05   -0.33118E-06  6920   0.458E-02
   1 F= -.28528705E+03 E0= -.28528705E+03  d E =-.375164E-63  mag=     1.0000
  in kB     -14.19173   -40.36980    -8.97609    12.98778     0.22950    -0.67654
  largest force 227.8 meV/Å
point 2
DAV:  19    -0.285288403845E+03   -0.78369E-06   -0.12601E-06  5624   0.214E-02
   1 F= -.28528840E+03 E0= -.28528840E+03  d E =-.157199E-14  mag=     1.0000
  in kB     -17.84415   -45.34682   -13.11542    13.63162    -0.49886    -0.68201
  largest force 129.1 meV/Å
point 3
DAV:  17    -0.285292857694E+03   -0.40831E-06   -0.54608E-07  5416   0.330E-02
   1 F= -.28529286E+03 E0= -.28529286E+03  d E =-.280569E-18  mag=     1.0000
  in kB     -17.67845   -44.85105   -12.49908    13.33432    -0.23491     0.26543
  largest force 80.0 meV/Å
point 4
DAV:  17    -0.285293678030E+03   -0.97069E-06   -0.56435E-06  7144   0.201E-02
   1 F= -.28529368E+03 E0= -.28529368E+03  d E =-.207338E-17  mag=     1.0000
  in kB     -16.89064   -43.09659   -11.28836    13.28180     0.02081    -0.02839
  largest force 47.2 meV/Å
point 5
DAV:  11    -0.285294199492E+03    0.59177E-06   -0.66280E-06  8264   0.693E-02
   1 F= -.28529420E+03 E0= -.28529420E+03  d E =-.657578E-16  mag=     1.0000
  in kB     -16.60783   -43.20970   -11.27156    13.30503    -0.22395    -0.23927
  largest force 16.1 meV/Å
point 6
DAV:  11    -0.285294382057E+03   -0.11585E-05   -0.24953E-06  6488   0.228E-02
   1 F= -.28529438E+03 E0= -.28529438E+03  d E =-.114658E-14  mag=     1.0000
  in kB     -17.09526   -43.70866   -11.99512    13.29487    -0.11082     0.05790
  largest force 17.5 meV/Å
point 7
DAV:  10    -0.285294194234E+03   -0.18519E-06   -0.12354E-05  9488   0.267E-02
   1 F= -.28529419E+03 E0= -.28529419E+03  d E =-.291780E-14  mag=     1.0000
  in kB     -17.63858   -44.21944   -12.32872    13.30565    -0.09507    -0.04045
  largest force 18.5 meV/Å
point 8
DAV:  11    -0.285294290821E+03    0.10333E-05   -0.96939E-07  4712   0.174E-02
   1 F= -.28529429E+03 E0= -.28529429E+03  d E =-.362058E-14  mag=     1.0000
  in kB     -17.35806   -43.87091   -12.03837    13.32765    -0.07258    -0.04761
  largest force 20.3 meV/Å
point 9
DAV:  10    -0.285294380659E+03    0.93688E-06   -0.35698E-06  5936   0.304E-02
   1 F= -.28529438E+03 E0= -.28529438E+03  d E =-.296166E-14  mag=     1.0000
  in kB     -17.28281   -43.99935   -11.90038    13.30781    -0.10973    -0.03131
  largest force 24.3 meV/Å
point 10
DAV:   9    -0.285294331352E+03    0.31234E-06   -0.24343E-06  6488   0.284E-02
   1 F= -.28529433E+03 E0= -.28529433E+03  d E =-.228072E-14  mag=     1.0000
  in kB     -16.94680   -43.71658   -11.80128    13.32522    -0.19747    -0.05841
  largest force 13.6 meV/Å
```

The last point's cell, positions and forces are:

```
  volume of cell :      293.83
      direct lattice vectors                 reciprocal lattice vectors
     5.112787673 -0.077468091 -0.007954706     0.196911570  0.081571286  0.056303551
    -2.570250865  6.182317825  0.032191890     0.002531029  0.162577363  0.043503110
    -1.646953656 -2.475173593  9.345899354     0.000158882 -0.000490568  0.106896875

 POSITION                                       TOTAL-FORCE (eV/Angst)
 -----------------------------------------------------------------------------------
     -2.08634      0.48643      6.59634        -0.001726     -0.000502      0.002479
     -3.74033      4.03031      7.42897        -0.003478     -0.000748     -0.000141
      0.19054     -0.80978      5.30267        -0.002529      0.000138     -0.003559
     -1.81607      2.52485      4.67953         0.001704     -0.004658      0.000693
     -0.00137      1.10567      0.71439        -0.001669      0.004286     -0.001687
      2.57914      0.46152      0.37721         0.004592     -0.000480     -0.001230
      0.77198      1.84544      5.83024         0.002278     -0.000373      0.001990
      0.27367      0.09947      7.91969         0.005675     -0.003691     -0.001844
     -1.31572      5.37553      2.59911         0.000451     -0.000591      0.000388
      0.82955      2.03545      3.17515        -0.002972      0.001054      0.002581
     -1.14168      3.24907      7.20404         0.003369      0.000611      0.001062
     -3.15962      1.87126      9.25526        -0.000761      0.001445      0.002009
      3.84511      0.12778      3.09073        -0.001947     -0.000203     -0.002321
      0.20851      4.38526      4.84509         0.001672     -0.001091     -0.000302
      0.88431      4.17964      1.32597        -0.000732     -0.000017     -0.001373
      3.34220      2.64886      2.02403        -0.002311     -0.001783      0.002611
     -0.50286      5.12789      1.08988        -0.005948      0.002877      0.002051
     -0.70170     -0.58092      6.76353         0.013261      0.000194      0.002949
     -0.53424      1.51625      2.25523         0.000399     -0.004905     -0.006097
     -0.47249      3.01003      5.62770        -0.003666      0.000163     -0.002160
      2.56056      2.57789      0.31305        -0.004080      0.002184     -0.001970
      2.47772     -2.22562      8.61863        -0.001595      0.008327     -0.002126
     -2.92430      2.21485      7.24594         0.000652     -0.001123      0.006960
      1.99071      0.41839      4.46010         0.000744     -0.001102     -0.001002
      2.01048      4.06000      3.37149        -0.001382     -0.000015      0.000038
 -----------------------------------------------------------------------------------
    total drift:                               -0.008473     -0.001122     -0.004247
```

The levels, in eV, are:

```
on the mesh  k = 0.0000 0.3333 0.5000  spin 2  highest filled 3.2205  lowest empty 5.3831
on the mesh  k = 0.0000 0.3333 0.0000  spin 2  highest filled 3.1842  lowest empty 5.3715
```

The gap is 5.3715 − 3.2205 = 2.1510 eV.

Step 2:

```
point 1
DAV:  28    -0.284980248936E+03   -0.66474E-06   -0.24825E-06  7152   0.380E-02
   1 F= -.28498025E+03 E0= -.28498025E+03  d E =-.267755E-30  mag=     1.0000
  in kB     -18.23533   -67.75068    -7.80004    23.64586     0.08010    -0.09738
  largest force 273.9 meV/Å
point 2
DAV:  21    -0.284940994219E+03   -0.51659E-06   -0.43986E-06  7432   0.233E-02
   1 F= -.28494099E+03 E0= -.28494099E+03  d E =-.490557E-13  mag=     1.0000
  in kB     -25.28951   -74.56733   -16.24878    25.24711    -1.14448    -1.97929
  largest force 587.9 meV/Å
point 3
DAV:  20    -0.284991847071E+03    0.75942E-06   -0.66112E-06  7848   0.367E-02
   1 F= -.28499185E+03 E0= -.28499185E+03  d E =-.283136-103  mag=     1.0000
  in kB     -21.32475   -69.99502   -12.17391    24.45769    -0.22615     0.09837
  largest force 85.5 meV/Å
point 4
DAV:  19    -0.284992321554E+03   -0.42830E-06   -0.19464E-06  5648   0.169E-02
   1 F= -.28499232E+03 E0= -.28499232E+03  d E =-.153674E-87  mag=     1.0000
  in kB     -21.81946   -71.46615   -12.03802    24.78997    -0.07476     0.37536
  largest force 115.7 meV/Å
point 5
DAV:  17    -0.284993987651E+03   -0.55838E-06   -0.52374E-06  7640   0.321E-02
   1 F= -.28499399E+03 E0= -.28499399E+03  d E =-.268943E-88  mag=     1.0000
  in kB     -21.22980   -70.50938   -11.94278    24.38605    -0.15828     0.16332
  largest force 15.4 meV/Å
point 6
DAV:  17    -0.284994396901E+03   -0.42405E-06   -0.62270E-07  4928   0.150E-02
   1 F= -.28499440E+03 E0= -.28499440E+03  d E =-.670717E-87  mag=     1.0000
  in kB     -21.58616   -70.69600   -11.44055    24.57588    -0.23243    -0.05030
  largest force 18.9 meV/Å
point 7
DAV:  11    -0.284994508604E+03   -0.21486E-06   -0.33289E-06  6136   0.351E-02
   1 F= -.28499451E+03 E0= -.28499451E+03  d E =-.188188E-85  mag=     1.0000
  in kB     -21.74771   -71.01333   -11.88872    24.56162    -0.15444    -0.01539
  largest force 18.4 meV/Å
point 8
DAV:  11    -0.284994463447E+03    0.65254E-06   -0.15804E-06  5312   0.250E-02
   1 F= -.28499446E+03 E0= -.28499446E+03  d E =-.806129E-86  mag=     1.0000
  in kB     -21.59313   -70.72060   -11.59222    24.55000    -0.19102    -0.10611
  largest force 23.6 meV/Å
point 9
DAV:  11    -0.284994462395E+03   -0.92211E-06   -0.36375E-06  6032   0.325E-02
   1 F= -.28499446E+03 E0= -.28499446E+03  d E =-.460660E-85  mag=     1.0000
  in kB     -21.47522   -70.79154   -11.72949    24.55393    -0.11976    -0.08884
  largest force 30.8 meV/Å
point 10
DAV:  12    -0.284994478290E+03    0.31158E-06   -0.84833E-07  4616   0.190E-02
   1 F= -.28499448E+03 E0= -.28499448E+03  d E =-.593050E-86  mag=     1.0000
  in kB     -21.58088   -70.65910   -11.54329    24.51782    -0.20678    -0.09874
  largest force 14.0 meV/Å
```

The last point's cell, positions and forces are:

```
  volume of cell :      297.95
      direct lattice vectors                 reciprocal lattice vectors
     5.109596652 -0.155328010 -0.018160526     0.198419675  0.082479449  0.056889345
    -2.660530554  6.362444541  0.055031209     0.004984106  0.158881111  0.043395542
    -1.626610654 -2.480998064  9.270328403     0.000359116 -0.000781585  0.107724882

 POSITION                                       TOTAL-FORCE (eV/Angst)
 -----------------------------------------------------------------------------------
      3.01575      0.36646      6.51903        -0.001357      0.000976     -0.001714
     -3.81149      4.19309      7.37262        -0.000858     -0.001688      0.000036
      0.19216     -0.81179      5.24610         0.001509     -0.000009     -0.001014
     -1.85749      2.61832      4.66434         0.001395      0.002082      0.000574
     -0.01791      1.18824      0.70405         0.000540     -0.000182      0.001328
      2.56851      0.42717      0.36460         0.001969     -0.001491     -0.000510
      0.73333      1.89520      5.78822        -0.000516     -0.000658      0.000909
      0.27081      0.08359      7.84391        -0.002401     -0.000800      0.000952
     -1.42311      5.53644      2.60168         0.001118      0.000105      0.000094
      0.80024      2.09000      3.16045         0.000382      0.001257     -0.000181
     -1.19945      3.31047      7.17835         0.000551     -0.002067      0.003919
     -3.22733      1.98592      9.20466        -0.002795     -0.000014      0.000372
      3.83329      0.10903      3.06874         0.001233      0.001620      0.000820
      0.12878      4.48037      4.82128         0.001816      0.001245      0.001046
      0.78530      4.32614      1.36514        -0.001179      0.000393     -0.001079
      3.30257      2.65655      2.02215        -0.000586      0.000188      0.000100
     -0.59315      5.27064      1.10481         0.000532     -0.001633      0.000698
     -0.72199     -0.57678      6.69382         0.000050      0.001146      0.002181
     -0.57041      1.58872      2.24578        -0.000216      0.001671     -0.001163
     -0.50697      3.08302      5.60323        -0.000360     -0.000808     -0.000151
      2.57912      2.56262      0.29328        -0.010355      0.001457      0.001387
      2.50105     -2.29107      8.54687         0.002947     -0.005425      0.004355
     -2.97410      2.33884      7.18496         0.005592      0.001845     -0.012654
      1.97088      0.42037      4.42072         0.000509      0.000857     -0.000345
      1.93585      4.13357      3.35640         0.000479     -0.000070      0.000038
 -----------------------------------------------------------------------------------
    total drift:                                0.005120      0.006272      0.021229
```

The levels, in eV, are:

```
on the mesh  k = 0.0000 0.0000 0.0000  spin 2  highest filled 3.0826  lowest empty 5.1652
on the mesh  k = 0.0000 0.3333 0.0000  spin 2  highest filled 3.0459  lowest empty 5.1400
```

The gap is 5.1400 − 3.0826 = 2.0574 eV.

Step 3:

```
point 1
DAV:  28    -0.284396135582E+03   -0.98774E-06   -0.10963E-05  9112   0.366E-02
   1 F= -.28439614E+03 E0= -.28439614E+03  d E =-.687710E-24  mag=     1.0000
  in kB     -61.85633  -133.91691   -42.87922    39.31018     4.03080    -1.58670
  largest force 931.6 meV/Å
point 2
DAV:  29    -0.284583395026E+03   -0.75842E-06   -0.80097E-06  8192   0.208E-02
   1 F= -.28458340E+03 E0= -.28458340E+03  d E =-.264424E-19  mag=     1.0000
  in kB     -23.16752   -77.08171   -11.62832    27.50861     2.03161     0.14514
  largest force 234.9 meV/Å
point 3
DAV:  19    -0.284536153129E+03    0.18957E-06   -0.31845E-06  7120   0.238E-02
   1 F= -.28453615E+03 E0= -.28453615E+03  d E =-.180757E-34  mag=     1.0000
  in kB      -3.45900   -56.67188    -5.49568    23.36183    -1.09096     2.79439
  largest force 1126.8 meV/Å
point 4
DAV:  24    -0.284603736039E+03   -0.10322E-05   -0.55532E-06  6904   0.292E-02
   1 F= -.28460374E+03 E0= -.28460374E+03  d E =-.382539E-14  mag=     1.0000
  in kB     -18.93538   -69.73297   -10.35365    25.06578     1.02021     0.49986
  largest force 212.1 meV/Å
point 5
DAV:  19    -0.284609201558E+03    0.51843E-06   -0.18147E-06  5832   0.269E-02
   1 F= -.28460920E+03 E0= -.28460920E+03  d E =-.604029E-21  mag=     1.0000
  in kB     -21.70620   -66.20332   -13.15413    23.41489    -1.35642    -0.77952
  largest force 101.7 meV/Å
point 6
DAV:  16    -0.284611609881E+03   -0.12123E-05   -0.67107E-06  7312   0.292E-02
   1 F= -.28461161E+03 E0= -.28461161E+03  d E =-.124161E-16  mag=     1.0000
  in kB     -20.98138   -68.22255   -11.22520    23.37127    -0.63447     0.51494
  largest force 74.6 meV/Å
point 7
DAV:  13    -0.284612237820E+03   -0.50122E-06   -0.35821E-06  7640   0.581E-02
   1 F= -.28461224E+03 E0= -.28461224E+03  d E =-.187901E-14  mag=     1.0000
  in kB     -20.58431   -68.10758   -11.06561    23.38648     0.16398     0.24648
  largest force 59.2 meV/Å
point 8
DAV:  11    -0.284612695666E+03    0.10981E-05   -0.49129E-06  7360   0.482E-02
   1 F= -.28461270E+03 E0= -.28461270E+03  d E =-.477058E-16  mag=     1.0000
  in kB     -21.26539   -68.12215   -11.61758    23.59253    -0.59658    -0.14659
  largest force 34.4 meV/Å
point 9
DAV:  12    -0.284612814802E+03   -0.16321E-06   -0.11189E-06  5344   0.435E-02
   1 F= -.28461281E+03 E0= -.28461281E+03  d E =-.249250E-16  mag=     1.0000
  in kB     -21.01186   -68.17423   -11.49744    23.57429    -0.54303     0.03130
  largest force 14.2 meV/Å
```

The last point's cell, positions and forces are:

```
  volume of cell :      302.05
      direct lattice vectors                 reciprocal lattice vectors
     5.110574942 -0.228344352 -0.047383044     0.199908502  0.082781316  0.057926517
    -2.746526289  6.551105700  0.116437209     0.007319654  0.154955336  0.042725502
    -1.642875619 -2.451767828  9.173439016     0.000939669 -0.001539241  0.108767268

 POSITION                                       TOTAL-FORCE (eV/Angst)
 -----------------------------------------------------------------------------------
      3.04819      0.27850      6.33988         0.007127     -0.002671      0.003429
      1.13303      4.21191      7.27274        -0.000706     -0.008098      0.002117
      0.21804     -0.84512      5.14452        -0.001223      0.000206      0.000502
     -1.95900      2.72648      4.74623         0.000635      0.000326     -0.000840
     -0.05020      1.31576      0.69561         0.001229     -0.002412     -0.000695
      2.54846      0.41148      0.36448         0.002431     -0.001215     -0.002010
      0.63660      1.93945      5.80966         0.001409      0.003657     -0.001534
      0.28467      0.07845      7.75258         0.000641     -0.001781     -0.002631
     -1.53965      5.71777      2.60528         0.000872     -0.001926     -0.000519
      0.76588      2.15442      3.16728        -0.001687      0.000764     -0.002781
     -1.30850      3.40121      7.20978         0.011784      0.005943      0.003894
     -3.31324      2.15488      9.11655         0.000098      0.001492      0.002916
      3.80662      0.13126      3.03709        -0.000208      0.000057     -0.001700
      0.04010      4.52827      4.76528        -0.000068      0.000355     -0.000122
      0.69342      4.49466      1.41956         0.001153     -0.000396     -0.001535
      3.26847      2.70031      2.03691        -0.000569     -0.001082      0.001838
     -0.68417      5.42896      1.12896        -0.003784      0.002764     -0.001671
     -0.71438     -0.55465      6.58773        -0.011797      0.007667      0.001850
     -0.61081      1.68367      2.24620         0.003227      0.004273     -0.003045
     -0.56307      3.17693      5.62386        -0.000453     -0.003639     -0.000184
      2.58680      2.59704      0.28882        -0.001996      0.001125      0.000839
      2.46653     -2.27414      8.44939        -0.001459     -0.000123      0.000804
     -3.02783      2.56797      7.09857        -0.006544     -0.005709     -0.000556
      1.92806      0.43429      4.35482        -0.000558     -0.000046      0.000070
      1.87248      4.21256      3.35092         0.000447      0.000470      0.001564
 -----------------------------------------------------------------------------------
    total drift:                               -0.003441     -0.014630      0.007299
```

The levels, in eV, are:

```
on the mesh  k = 0.0000 0.0000 0.5000  spin 2  highest filled 2.8720  lowest empty 4.9761
on the mesh  k = 0.0000 0.0000 0.0000  spin 2  highest filled 2.8525  lowest empty 4.9533
```

The gap is 4.9533 − 2.8720 = 2.0813 eV.

The table follows the longest of each kind of bond that the unstrained crystal has, which are the contacts within 1.2 times an atom's nearest distance and under 1 Å longer than the sum of the covalent radii, or else under 1.1 times that sum, counting only a cation's distances to anions. Together, the steps are:

| strain (%) | stress (GPa) | energy (meV/atom) | volume (Å³/atom) | space group | gap on the mesh (eV) | cell's moment (μB) | largest atom's moment (μB) | longest Cu–O (Å) | longest V–O (Å) | longest Y–O (Å) |
| --- | --- | --- | --- | --- | --- | --- | --- | --- | --- | --- |
| 0.00 | 0.145 | 0.00 | 11.605 | P1 | 2.187 | 1.00 | 0.78 | 2.106 | 1.753 | 2.433 |
| 3.00 | 3.892 | 4.25 | 11.753 | P1 | 2.151 | 1.00 | 0.78 | 2.117 | 1.757 | 2.438 |
| 6.09 | 7.065 | 16.25 | 11.918 | P1 | 2.057 | 1.00 | 0.78 | 2.137 | 1.764 | 2.487 |
| 9.28 | 6.792 | 31.51 | 12.082 | P1 | 2.081 | 1.00 | 0.77 | 2.385 | 1.767 | 2.619 |

In the relaxed steps the other five stresses stay within 0.035 GPa of the unstrained cell's. The first step's rise in stress over its strain is 124.9 GPa, where the elastic tensor, calculated separately, gives 132.5 for a very small one. The work of a step is the mean of stress times volume at its two ends, times its logarithmic strain, summed over the components. Up to step 2 that comes to 16.0 meV per atom, against a rise in energy of 16.2.

The highest stress is 7.07 GPa, at step 2, so the peak lies at a strain between 3.0 and 9.3%. If the curve bends downwards, no step rises by more than the one before it, so the peak is at most 2 × 7.065 − 3.892 = 10.24 GPa. The strength is then 7.07 to 10.24 GPa. At step 3 the bond that has stretched most in proportion, which need not be the longest, is Cu–O, from 1.97 Å at rest to 2.38.

### The pull along [1 0 0]

In Cartesian axes the pull is along (1.00, 0.00, 0.00). Each step adds a strain of 3% to the last cell.

Step 1:

```
point 1
DAV:  27    -0.285151007536E+03   -0.10449E-05   -0.10418E-05  9344   0.597E-02
   1 F= -.28515101E+03 E0= -.28515101E+03  d E =-.409759-102  mag=     1.0000
  in kB     -98.43643   -46.76876   -53.83801     2.80087    -2.22636    -1.72590
  largest force 846.7 meV/Å
point 2
DAV:  19    -0.285274247078E+03   -0.11010E-05   -0.63616E-06  7880   0.293E-02
   1 F= -.28527425E+03 E0= -.28527425E+03  d E =-.338481E-14  mag=     1.0000
  in kB     -48.22871   -14.45401   -12.33344     0.78134    -0.21582    -1.17406
  largest force 218.1 meV/Å
point 3
DAV:  21    -0.285261586196E+03    0.15795E-06   -0.20719E-06  6360   0.245E-02
   1 F= -.28526159E+03 E0= -.28526159E+03  d E =-.987567E-16  mag=     1.0000
  in kB     -44.65630    -1.65372    -5.05061    -0.05667    -0.03934    -0.11919
  largest force 293.7 meV/Å
point 4
DAV:  20    -0.285285131986E+03    0.22614E-07   -0.29681E-06  6456   0.221E-02
   1 F= -.28528513E+03 E0= -.28528513E+03  d E =-.953715E-31  mag=     1.0000
  in kB     -51.99634   -10.12932   -10.08271    -0.36476     0.46448     0.19220
  largest force 104.8 meV/Å
point 5
DAV:  15    -0.285288669220E+03    0.98748E-06   -0.60353E-06  7448   0.666E-02
   1 F= -.28528867E+03 E0= -.28528867E+03  d E =-.599513E-30  mag=     1.0000
  in kB     -52.66489   -12.27174   -12.81013     0.23317    -0.32763    -0.40957
  largest force 44.5 meV/Å
point 6
DAV:  18    -0.285288632703E+03   -0.59950E-06   -0.72018E-07  5048   0.153E-02
   1 F= -.28528863E+03 E0= -.28528863E+03  d E =-.139719E-27  mag=     1.0000
  in kB     -51.42457   -11.93621   -12.38303     0.29660    -0.20948    -0.31271
  largest force 45.0 meV/Å
point 7
DAV:  17    -0.285289455142E+03   -0.47125E-06   -0.15761E-06  5648   0.156E-02
   1 F= -.28528946E+03 E0= -.28528946E+03  d E =-.946463E-26  mag=     1.0000
  in kB     -51.35535   -11.66991   -11.69019     0.07206    -0.06856    -0.11374
  largest force 18.9 meV/Å
point 8
DAV:  13    -0.285289260784E+03   -0.33584E-06   -0.18527E-06  5832   0.287E-02
   1 F= -.28528926E+03 E0= -.28528926E+03  d E =-.278977E-25  mag=     1.0000
  in kB     -51.77015   -11.57548   -11.61084     0.02719    -0.03077    -0.15184
  largest force 19.6 meV/Å
point 9
DAV:  13    -0.285289470924E+03    0.70842E-06   -0.42973E-06  6616   0.253E-02
   1 F= -.28528947E+03 E0= -.28528947E+03  d E =-.609375E-24  mag=     1.0000
  in kB     -51.62016   -11.64478   -11.84944     0.17772    -0.09462    -0.19343
  largest force 21.7 meV/Å
point 10
DAV:  11    -0.285289316614E+03    0.11505E-05   -0.21739E-06  5672   0.240E-02
   1 F= -.28528932E+03 E0= -.28528932E+03  d E =-.329023E-23  mag=     1.0000
  in kB     -51.54531   -11.57798   -11.87852     0.16920    -0.09745    -0.23045
  largest force 25.1 meV/Å
point 11
DAV:   8    -0.285289504070E+03   -0.14598E-06   -0.10701E-06  5384   0.347E-02
   1 F= -.28528950E+03 E0= -.28528950E+03  d E =-.328199E-22  mag=     1.0000
  in kB     -51.35672   -11.68818   -11.56153     0.00982    -0.04521    -0.14928
  largest force 7.6 meV/Å
```

The last point's cell, positions and forces are:

```
  volume of cell :      293.72
      direct lattice vectors                 reciprocal lattice vectors
     5.268924344 -0.005799916  0.023227029     0.189636658  0.081281133  0.055548286
    -2.560716814  5.975615788 -0.001782982    -0.000010194  0.167355561  0.044101987
    -1.677606630 -2.456620175  9.321846296    -0.000472515 -0.000170516  0.107144913

 POSITION                                       TOTAL-FORCE (eV/Angst)
 -----------------------------------------------------------------------------------
     -2.09434      0.44518      6.56726         0.000262     -0.000211     -0.000382
     -3.75722      3.86308      7.41231         0.004661      0.000806     -0.000985
      0.20028     -0.80567      5.29863         0.000366      0.000317      0.000100
     -1.78837      2.40817      4.64315         0.000315      0.000656     -0.001372
     -0.01993      0.98409      0.72772         0.003874      0.000242      0.004370
      2.66393      0.49441      0.38082        -0.006105      0.001538      0.001811
      0.86728      1.79144      5.83043         0.000368     -0.000175      0.001338
      0.27510      0.14160      7.92691         0.001808      0.000375     -0.000208
     -1.24142      5.19140      2.56835         0.001293     -0.000022      0.000215
      0.87046      1.97139      3.16614         0.000686      0.001006      0.000647
     -1.07435      3.18806      7.14422        -0.001694     -0.002018     -0.003010
     -3.10394      1.72498      9.19359        -0.003275     -0.003263      0.005121
      3.97718      0.14419      3.11218         0.000533      0.000884      0.000576
      0.30688      4.25347      4.81208         0.000328      0.000215      0.000475
      0.98818      4.02858      1.29284        -0.000117      0.001576      0.000691
      3.49240      2.61253      2.01800        -0.000401      0.001589     -0.000954
     -0.42031      4.95721      1.06044        -0.003100      0.003514      0.000476
     -0.68055     -0.56702      6.76709        -0.001720      0.000280     -0.000332
     -0.51414      1.44400      2.25907         0.001408     -0.000398     -0.001748
     -0.42045      2.89813      5.57797         0.000353      0.001431      0.002476
      2.65666      2.57484      0.32498        -0.001186     -0.004017     -0.006339
      2.55515     -2.15559      8.61128         0.004546     -0.003097      0.000052
     -2.92262      2.11440      7.20917        -0.003154     -0.001913     -0.005665
      2.07913      0.41014      4.45850         0.000260      0.000292      0.002615
      2.15852      3.95659      3.36764        -0.000310      0.000394      0.000029
 -----------------------------------------------------------------------------------
    total drift:                               -0.006105      0.005848     -0.022485
```

The levels, in eV, are:

```
on the mesh  k = 0.0000 0.0000 0.0000  spin 2  highest filled 3.1744  lowest empty 5.4418
on the mesh  k = 0.0000 0.3333 0.0000  spin 2  highest filled 3.1254  lowest empty 5.4224
```

The gap is 5.4224 − 3.1744 = 2.2480 eV.

Step 2:

```
point 1
DAV:  26    -0.284824256646E+03    0.10101E-05   -0.24326E-06  6776   0.518E-02
   1 F= -.28482426E+03 E0= -.28482426E+03  d E =-.238816E-24  mag=     1.0000
  in kB    -136.06441   -45.12543   -52.13511     2.96093    -2.11576    -2.87017
  largest force 898.5 meV/Å
point 2
DAV:  20    -0.284952189358E+03    0.93904E-07   -0.12370E-06  5704   0.196E-02
   1 F= -.28495219E+03 E0= -.28495219E+03  d E =-.158065E-26  mag=     1.0000
  in kB     -85.93085   -12.90393   -12.19691     0.78844     0.15614    -0.94133
  largest force 207.2 meV/Å
point 3
DAV:  20    -0.284935227978E+03   -0.80878E-06   -0.44986E-06  6776   0.360E-02
   1 F= -.28493523E+03 E0= -.28493523E+03  d E =-.226393E-15  mag=     1.0000
  in kB     -84.21812    -4.69075    -6.26959     0.25112    -0.43441    -0.04327
  largest force 313.5 meV/Å
point 4
DAV:  20    -0.284960497579E+03    0.78246E-06   -0.13875E-06  5792   0.232E-02
   1 F= -.28496050E+03 E0= -.28496050E+03  d E =-.265524E-12  mag=     1.0000
  in kB     -88.59715   -10.28287   -10.26221     0.27131     0.44775    -0.30501
  largest force 74.4 meV/Å
point 5
DAV:  15    -0.284963601339E+03    0.12293E-05   -0.65873E-06  7664   0.682E-02
   1 F= -.28496360E+03 E0= -.28496360E+03  d E =-.599614-107  mag=     1.0000
  in kB     -90.06835   -11.64479   -12.44341     0.27697    -0.32794    -0.34884
  largest force 34.9 meV/Å
point 6
DAV:  17    -0.284963151084E+03   -0.30782E-06   -0.31624E-06  6328   0.191E-02
   1 F= -.28496315E+03 E0= -.28496315E+03  d E =-.416801-101  mag=     1.0000
  in kB     -89.07537   -11.62774   -11.87924     0.15482    -0.13688    -0.19322
  largest force 47.7 meV/Å
point 7
DAV:  12    -0.284964092598E+03   -0.12411E-06   -0.74060E-06  7592   0.119E-01
   1 F= -.28496409E+03 E0= -.28496409E+03  d E =-.325604-102  mag=     1.0000
  in kB     -89.50750   -12.07784   -11.76908    -0.08519    -0.08776    -0.13424
  largest force 17.5 meV/Å
point 8
DAV:  15    -0.284963947378E+03   -0.46536E-06   -0.90042E-07  4976   0.202E-02
   1 F= -.28496395E+03 E0= -.28496395E+03  d E =-.135798-100  mag=     1.0000
  in kB     -88.30820   -10.88382   -11.08181     0.10593     0.06713    -0.13329
  largest force 25.5 meV/Å
point 9
DAV:   8    -0.284964099277E+03   -0.28190E-06   -0.10435E-05 10576   0.529E-02
   1 F= -.28496410E+03 E0= -.28496410E+03  d E =-.162187-100  mag=     1.0000
  in kB     -89.67314   -12.12415   -12.00986     0.09726    -0.05681    -0.15753
  largest force 12.5 meV/Å
```

The last point's cell, positions and forces are:

```
  volume of cell :      297.64
      direct lattice vectors                 reciprocal lattice vectors
     5.427130897 -0.017414680  0.043188984     0.184081719  0.082087452  0.055429418
    -2.650396202  5.949534341 -0.008887445     0.000185608  0.168229555  0.044510128
    -1.687953249 -2.435643050  9.212744575    -0.000862789 -0.000222533  0.108328374

 POSITION                                       TOTAL-FORCE (eV/Angst)
 -----------------------------------------------------------------------------------
     -2.12142      0.45597      6.48999         0.000988     -0.002550      0.000051
     -3.83983      3.85450      7.33474         0.001182      0.001857     -0.000640
      0.20165     -0.79364      5.24131         0.001771      0.000396      0.000285
     -1.79912      2.40181      4.58114        -0.000515      0.000081     -0.002217
     -0.05819      0.95732      0.73509         0.001621      0.000486      0.001479
      2.74819      0.48506      0.36642         0.000070      0.000010     -0.000182
      0.94051      1.79536      5.76882        -0.001246     -0.001397     -0.001684
      0.27318      0.16735      7.85285         0.001020      0.000725     -0.000248
     -1.28715      5.17539      2.54436         0.001843     -0.000940     -0.000118
      0.87024      1.96086      3.14588         0.001413      0.000000      0.000722
     -1.05015      3.17595      7.04835         0.000454      0.001424     -0.002237
     -3.14635      1.71093      9.07128         0.002301     -0.000734      0.003657
      4.10580      0.13332      3.11151         0.000491     -0.000267      0.000041
      0.31623      4.23703      4.75597         0.000507     -0.001456     -0.001708
      0.95982      4.01972      1.31016         0.004562     -0.001432     -0.000394
      3.59232      2.58596      2.00989        -0.000385     -0.000160      0.001968
     -0.44579      4.92994      1.05019        -0.003506      0.001536     -0.002493
     -0.69082     -0.54296      6.70057        -0.000360     -0.002962     -0.000574
     -0.54205      1.45234      2.25659         0.003227     -0.002030     -0.001413
     -0.39380      2.86029      5.49207         0.002601      0.004206      0.001416
      2.80355      2.53239      0.29789        -0.010843      0.001216      0.006015
      2.67431     -2.16802      8.52364         0.000487      0.008976     -0.002571
     -2.96582      2.13194      7.10458        -0.009560     -0.005916      0.001854
      2.15097      0.40040      4.41882         0.000259     -0.000232     -0.000707
      2.22182      3.93434      3.34259         0.001619     -0.000838     -0.000305
 -----------------------------------------------------------------------------------
    total drift:                                0.007799      0.006122     -0.023773
```

The levels, in eV, are:

```
on the mesh  k = 0.0000 0.0000 0.0000  spin 2  highest filled 3.0164  lowest empty 5.3302
on the mesh  k = 0.5000 0.0000 0.0000  spin 2  highest filled 2.7199  lowest empty 5.2655
```

The gap is 5.2655 − 3.0164 = 2.2491 eV.

Step 3:

```
point 1
DAV:  25    -0.284289689998E+03   -0.56958E-06   -0.35347E-06  7752   0.502E-02
   1 F= -.28428969E+03 E0= -.28428969E+03  d E =-.178241E-32  mag=     1.0000
  in kB    -170.91715   -43.60985   -50.55482     3.36134    -2.01352    -3.95098
  largest force 964.7 meV/Å
point 2
DAV:  19    -0.284420728498E+03   -0.11356E-05   -0.99207E-06  8560   0.366E-02
   1 F= -.28442073E+03 E0= -.28442073E+03  d E =-.907799E-26  mag=     1.0000
  in kB    -116.23682   -13.52078   -10.07133    -0.01344     1.30454    -0.31475
  largest force 217.4 meV/Å
point 3
DAV:  23    -0.284410308674E+03   -0.66921E-06   -0.21195E-06  6008   0.178E-02
   1 F= -.28441031E+03 E0= -.28441031E+03  d E =-.783735-107  mag=     1.0000
  in kB    -115.79239    -3.66868    -4.83076    -0.01381    -0.94369     0.65849
  largest force 313.0 meV/Å
point 4
DAV:  19    -0.284432035342E+03   -0.10148E-05   -0.27009E-06  6248   0.348E-02
   1 F= -.28443204E+03 E0= -.28443204E+03  d E =-.171387-102  mag=     1.0000
  in kB    -120.98661   -11.00181   -11.26397    -0.18483     0.02823    -0.96440
  largest force 109.4 meV/Å
point 5
DAV:  15    -0.284433296739E+03   -0.42189E-06   -0.11972E-05  8592   0.912E-02
   1 F= -.28443330E+03 E0= -.28443330E+03  d E =-.174494E-83  mag=     1.0000
  in kB    -122.71884   -10.83533   -11.88173     0.42481    -0.47364    -0.12722
  largest force 64.8 meV/Å
point 6
DAV:  13    -0.284434684476E+03   -0.96037E-06   -0.83852E-06  7664   0.348E-02
   1 F= -.28443468E+03 E0= -.28443468E+03  d E =-.190867E-78  mag=     1.0000
  in kB    -121.84252   -11.38145   -11.39204     0.03285    -0.22429    -0.16366
  largest force 20.6 meV/Å
point 7
DAV:  13    -0.284434439072E+03    0.30228E-06   -0.74061E-06  7680   0.280E-02
   1 F= -.28443444E+03 E0= -.28443444E+03  d E =-.198837E-77  mag=     1.0000
  in kB    -121.47060   -11.23782   -11.37605    -0.08198     0.07618    -0.22331
  largest force 20.3 meV/Å
point 8
DAV:  14    -0.284434785413E+03    0.11106E-05   -0.22641E-06  5648   0.235E-02
   1 F= -.28443479E+03 E0= -.28443479E+03  d E =-.133921E-75  mag=     1.0000
  in kB    -121.97626   -11.62940   -11.78641     0.04570    -0.06986    -0.25373
  largest force 41.2 meV/Å
point 9
DAV:  18    -0.284407037657E+03    0.83339E-07   -0.11007E-06  5944   0.160E-02
   1 F= -.28440704E+03 E0= -.28440704E+03  d E =-.801308E-77  mag=     1.0000
  in kB    -124.27380   -12.57908   -12.05080     1.55257    -1.83511    -0.65696
  largest force 355.2 meV/Å
point 10
DAV:  18    -0.284434728516E+03   -0.48656E-06   -0.15869E-06  5992   0.197E-02
   1 F= -.28443473E+03 E0= -.28443473E+03  d E =-.200913E-73  mag=     1.0000
  in kB    -122.10253   -11.49929   -11.70126     0.07950    -0.18706    -0.19422
  largest force 17.5 meV/Å
```

The last point's cell, positions and forces are:

```
  volume of cell :      301.83
      direct lattice vectors                 reciprocal lattice vectors
     5.590125764 -0.015090494  0.063281300     0.178482637  0.082372782  0.055350625
    -2.727578604  5.921340017 -0.016835054    -0.000052617  0.168984239  0.044945209
    -1.705679719 -2.422143509  9.104737496    -0.001240618 -0.000260062  0.109531329

 POSITION                                       TOTAL-FORCE (eV/Angst)
 -----------------------------------------------------------------------------------
     -2.14924      0.45329      6.41144        -0.001895      0.007875      0.000142
     -3.90898      3.83943      7.26781        -0.000574     -0.002851      0.001283
      0.20045     -0.78038      5.18583         0.000286     -0.000936     -0.001093
     -1.77503      2.38943      4.51395         0.000590      0.000236      0.003388
     -0.11075      0.96101      0.74612         0.000900     -0.000092     -0.001885
      2.83863      0.47940      0.34689        -0.001170      0.002853     -0.002357
      1.05776      1.80793      5.70320         0.000676     -0.000218      0.000503
      0.26792      0.20008      7.77738        -0.003232      0.000349     -0.004860
     -1.30976      5.15307      2.51025        -0.001208      0.000643      0.000862
      0.84284      1.95392      3.13519         0.000387     -0.000390      0.002163
     -0.99008      3.15404      6.94605        -0.011897     -0.006881      0.000676
     -3.17087      1.68287      8.95257        -0.001136      0.002284     -0.006968
      4.23239      0.12421      3.10491         0.000706     -0.003010      0.000985
      0.34625      4.22635      4.69985         0.001207      0.000298      0.000377
      0.95845      4.00387      1.31848        -0.003475      0.001641     -0.000077
      3.65782      2.56434      2.00644         0.002060      0.000051     -0.000419
     -0.44595      4.90221      1.03100         0.005753     -0.002349     -0.001135
     -0.70332     -0.52669      6.63833         0.005339      0.001762     -0.000271
     -0.59331      1.46685      2.26217        -0.002029      0.001632      0.001419
     -0.33724      2.82066      5.39950        -0.000712      0.002386      0.000032
      2.90432      2.51752      0.28357         0.002330     -0.002557     -0.006803
      2.79186     -2.15790      8.43652         0.002717     -0.003966     -0.003755
     -3.01750      2.12752      7.00899         0.004824      0.000149      0.016820
      2.22730      0.39011      4.37288        -0.001720     -0.000406      0.001029
      2.29555      3.92188      3.32288         0.001274      0.001494     -0.000054
 -----------------------------------------------------------------------------------
    total drift:                                0.010245      0.007586     -0.008318
```

The levels, in eV, are:

```
on the mesh  k = 0.0000 0.0000 0.0000  spin 2  highest filled 2.8664  lowest empty 5.2227
on the mesh  k = 0.5000 0.0000 0.0000  spin 2  highest filled 2.6049  lowest empty 5.1088
```

The gap is 5.1088 − 2.8664 = 2.2424 eV.

Step 4:

```
point 1
DAV:  25    -0.283569499333E+03   -0.88789E-07   -0.15826E-06  6320   0.365E-02
   1 F= -.28356950E+03 E0= -.28356950E+03  d E =-.321457E-22  mag=     1.0000
  in kB    -200.49861   -41.68292   -48.91069     3.65871    -2.37575    -4.80202
  largest force 995.9 meV/Å
point 2
DAV:  20    -0.283742084181E+03   -0.70596E-06   -0.29954E-06  6864   0.229E-02
   1 F= -.28374208E+03 E0= -.28374208E+03  d E =-.368107-104  mag=     1.0000
  in kB    -138.85609   -12.73516   -12.15764    -0.06197     1.83535     0.53895
  largest force 289.1 meV/Å
point 3
DAV:  16    -0.283727212737E+03   -0.61881E-06   -0.31925E-06  7480   0.466E-02
   1 F= -.28372721E+03 E0= -.28372721E+03  d E =-.600967E-90  mag=     1.0000
  in kB    -136.06186    -5.73853    -5.82222    -0.89777    -0.48951    -0.12645
  largest force 412.1 meV/Å
point 4
DAV:  19    -0.283753552568E+03    0.29670E-06   -0.10127E-06  5480   0.228E-02
   1 F= -.28375355E+03 E0= -.28375355E+03  d E =-.416173E-84  mag=     1.0000
  in kB    -139.09973   -10.58116   -12.37643    -0.33988     0.40567    -0.41251
  largest force 73.0 meV/Å
point 5
DAV:  16    -0.283757657366E+03   -0.91452E-06   -0.79456E-06  8136   0.320E-02
   1 F= -.28375766E+03 E0= -.28375766E+03  d E =-.303274E-92  mag=     1.0000
  in kB    -134.90858   -11.90390   -12.04665    -0.37784     0.13003    -0.52189
  largest force 47.6 meV/Å
point 6
DAV:  19    -0.283760630997E+03    0.29016E-06   -0.17008E-06  6040   0.232E-02
   1 F= -.28376063E+03 E0= -.28376063E+03  d E =-.343679E-90  mag=     1.0000
  in kB    -129.08307   -12.26654   -10.45414     0.00703    -0.39984    -0.39007
  largest force 164.2 meV/Å
point 7
DAV:  13    -0.283765489918E+03    0.32294E-06   -0.76438E-06  7688   0.599E-02
   1 F= -.28376549E+03 E0= -.28376549E+03  d E =-.256338E-84  mag=     1.0000
  in kB    -128.54485   -11.75988   -10.83053    -0.29787    -0.05111    -0.60313
  largest force 93.2 meV/Å
point 8
DAV:  18    -0.283792529640E+03   -0.85610E-06   -0.40422E-06  7152   0.227E-02
   1 F= -.28379253E+03 E0= -.28379253E+03  d E =-.461194E-89  mag=     1.0000
  in kB    -123.75971   -10.52891   -12.26113    -0.05593     0.23788    -0.60814
  largest force 278.9 meV/Å
point 9
DAV:  19    -0.283846812451E+03   -0.15968E-06   -0.10156E-06  5912   0.146E-02
   1 F= -.28384681E+03 E0= -.28384681E+03  d E =-.144484E-96  mag=     1.0000
  in kB    -121.19623    -8.05796   -11.62757     2.05754    -0.04208     0.11207
  largest force 380.1 meV/Å
point 10
DAV:  18    -0.283918927414E+03    0.57815E-07   -0.45407E-06  7480   0.237E-02
   1 F= -.28391893E+03 E0= -.28391893E+03  d E =-.285975E-94  mag=     1.0000
  in kB    -118.16873    -5.14829   -10.60774     5.69143     1.55449     1.14961
  largest force 589.8 meV/Å
point 11
DAV:  17    -0.283979111182E+03    0.72953E-06   -0.84372E-07  5968   0.451E-02
   1 F= -.28397911E+03 E0= -.28397911E+03  d E =-.618631-102  mag=     1.0000
  in kB    -115.18810    -3.96129   -10.11441     6.26447     2.13583     1.10449
  largest force 624.1 meV/Å
point 12
DAV:  19    -0.283981207744E+03   -0.51805E-07   -0.16372E-06  6048   0.201E-02
   1 F= -.28398121E+03 E0= -.28398121E+03  d E =-.142347E-11  mag=     1.0000
  in kB    -116.92619    -7.77005   -16.69073     5.23670    -0.07371    -0.16609
  largest force 962.9 meV/Å
point 13
DAV:  19    -0.284023365892E+03   -0.11202E-05   -0.15793E-06  6368   0.194E-02
   1 F= -.28402337E+03 E0= -.28402337E+03  d E =-.120997E-83  mag=     1.0000
  in kB    -109.27750    -5.92472   -15.57463     2.05856     0.58945     0.19753
  largest force 615.0 meV/Å
point 14
DAV:  13    -0.284059784508E+03    0.23407E-07   -0.98458E-06  9632   0.120E-01
   1 F= -.28405978E+03 E0= -.28405978E+03  d E =-.771449E-79  mag=     1.0000
  in kB    -106.71554    -5.04597   -13.67977     4.13301     1.44624     1.66831
  largest force 211.6 meV/Å
point 15
DAV:  17    -0.284104892429E+03   -0.52215E-06   -0.56429E-06  7576   0.269E-02
   1 F= -.28410489E+03 E0= -.28410489E+03  d E =-.440618E-72  mag=     1.0000
  in kB    -102.77475    -4.86500   -13.61328     4.00929     0.91208     1.39182
  largest force 251.8 meV/Å
point 16
DAV:  19    -0.284155923805E+03    0.26086E-06   -0.83526E-07  5568   0.166E-02
   1 F= -.28415592E+03 E0= -.28415592E+03  d E =-.596856E-56  mag=     1.0000
  in kB     -92.79214    -2.56640   -10.36156     2.93187     1.91261     2.29110
  largest force 271.5 meV/Å
point 17
DAV:  17    -0.284202439435E+03   -0.93540E-06   -0.45243E-06  7136   0.464E-02
   1 F= -.28420244E+03 E0= -.28420244E+03  d E =-.392541E-44  mag=     1.0000
  in kB     -87.37470    -6.85785   -11.65215     3.85018     0.12041     0.80017
  largest force 201.6 meV/Å
point 18
DAV:  16    -0.284241238355E+03    0.81164E-06   -0.21510E-06  6376   0.766E-02
   1 F= -.28424124E+03 E0= -.28424124E+03  d E =-.204506E-25  mag=     1.0000
  in kB     -78.36545    -7.46455   -10.89139     0.93436     1.00835     0.02884
  largest force 157.7 meV/Å
```

The last point's cell, positions and forces are:

```
  volume of cell :      312.19
      direct lattice vectors                 reciprocal lattice vectors
     5.758442203  0.314649056  0.200839626     0.168087775  0.068879277  0.051799859
    -2.471145482  6.016236965  0.018828071    -0.010371155  0.161819740  0.043842271
    -1.674077542 -2.468331201  8.714480136    -0.003851454 -0.001937057  0.113463001

 POSITION                                       TOTAL-FORCE (eV/Angst)
 -----------------------------------------------------------------------------------
      3.62253      0.66470      6.26756        -0.007623     -0.013459      0.008629
     -3.56917      3.87807      6.95884         0.012561      0.008068     -0.037216
      0.34715     -0.61329      5.00466         0.018492     -0.008817     -0.039391
     -1.38308      2.66419      4.40704        -0.070458      0.008649     -0.031966
     -0.12044      1.10134      0.70017         0.000610     -0.004565      0.057259
      2.99411      0.72880      0.47930         0.008529      0.029366      0.014463
      1.47262      2.03742      5.55590        -0.043137      0.058941      0.022698
      0.15249      0.27553      7.61471         0.015908      0.012237      0.111889
     -0.91718      5.22631      2.42640        -0.065462     -0.030887      0.044104
      0.82000      1.94625      3.02749        -0.019160     -0.016684     -0.045966
     -0.44535      3.53354      6.73450        -0.019463      0.034650     -0.008581
     -2.39689      1.85907      8.53213        -0.000002      0.020438     -0.038855
      4.35548      0.45430      3.12150        -0.034871     -0.004340      0.054065
      0.83571      4.46810      4.49702         0.025791      0.015074     -0.002925
      1.55471      4.25210      1.36837         0.104051     -0.046971      0.004475
      3.69860      2.87251      2.08466        -0.028476      0.038239     -0.037380
      0.08773      5.13123      1.02121        -0.062500      0.032978     -0.096100
     -0.65837     -0.52437      6.41178        -0.068453     -0.063067     -0.012372
     -0.65694      1.53125      2.23234         0.145894     -0.029439     -0.052170
      0.08168      3.08900      5.20727         0.041229     -0.051597      0.034756
      2.33224      2.56043      0.73496         0.047464      0.013609     -0.020384
      2.99209     -1.76547      8.16833        -0.009123     -0.027915     -0.020225
      2.80634      2.33462      6.91979         0.007052      0.033100      0.009508
      2.30182      0.47977      4.22529        -0.040982     -0.030054      0.021724
      2.88663      4.44833      3.40053         0.042129      0.022446      0.059961
 -----------------------------------------------------------------------------------
    total drift:                               -0.015510     -0.004769      0.008103
```

The levels, in eV, are:

```
on the mesh  k = 0.0000 0.0000 0.5000  spin 2  highest filled 2.5575  lowest empty 4.9885
on the mesh  k = 0.2500 0.3333 0.5000  spin 2  highest filled 2.3220  lowest empty 4.9133
```

The gap is 4.9133 − 2.5575 = 2.3558 eV.

The table follows the longest of each kind of bond that the unstrained crystal has, which are the contacts within 1.2 times an atom's nearest distance and under 1 Å longer than the sum of the covalent radii, or else under 1.1 times that sum, counting only a cation's distances to anions. Together, the steps are:

| strain (%) | stress (GPa) | energy (meV/atom) | volume (Å³/atom) | space group | gap on the mesh (eV) | cell's moment (μB) | largest atom's moment (μB) | longest Cu–O (Å) | longest V–O (Å) | longest Y–O (Å) |
| --- | --- | --- | --- | --- | --- | --- | --- | --- | --- | --- |
| 0.00 | 0.137 | 0.00 | 11.605 | P1 | 2.187 | 1.00 | 0.78 | 2.106 | 1.753 | 2.433 |
| 3.00 | 4.105 | 4.44 | 11.749 | P1 | 2.248 | 1.00 | 0.77 | 2.138 | 1.753 | 2.445 |
| 6.09 | 7.951 | 17.46 | 11.906 | P1 | 2.249 | 1.00 | 0.77 | 2.182 | 1.758 | 2.482 |
| 9.28 | 11.208 | 38.64 | 12.073 | P1 | 2.242 | 1.00 | 0.77 | 2.273 | 1.770 | 2.550 |
| 12.57 | 6.867 | 46.37 | 12.487 | P1 | 2.356 | 1.00 | 0.76 | 3.486 | 1.778 | 3.270 |

At step 4 the atoms were still moving when the relaxation stopped, with a force of 158 meV/Å, so that row is no relaxed state. In the relaxed steps the other five stresses stay within 0.058 GPa of the unstrained cell's. The first step's rise in stress over its strain is 132.3 GPa, where the elastic tensor, calculated separately, gives 135.9 for a very small one. The work of a step is the mean of stress times volume at its two ends, times its logarithmic strain, summed over the components. Up to step 3 that comes to 38.5 meV per atom, against a rise in energy of 38.6.

The stress was at its highest in the last relaxed step, and the next step did not settle, so that stress, 11.21 GPa at a strain of 9.3%, is only a lower bound on this path's strength.

### The shear on (0 0 −1) along [1 0 0]

In Cartesian axes the plane's normal is (0.00, 0.00, -1.00), and the side that it faces slides along (1.00, 0.00, 0.00). Each step adds a strain of 4% to the last cell. Step 5, where the stress falls, started without a guess.

Step 1:

```
point 1
DAV:  29    -0.285302384146E+03   -0.13609E-06   -0.47822E-06  7600   0.256E-02
   1 F= -.28530238E+03 E0= -.28530238E+03  d E =-.416259E-22  mag=     1.0000
  in kB     -13.56529   -11.34838   -11.91007    -0.48458     0.81431    14.63083
  largest force 258.9 meV/Å
point 2
DAV:  19    -0.285289771043E+03   -0.58315E-06   -0.20475E-06  6496   0.216E-02
   1 F= -.28528977E+03 E0= -.28528977E+03  d E =-.257568E-77  mag=     1.0000
  in kB     -13.62392   -15.40136   -16.22639    -0.15015    -1.61267    23.50045
  largest force 371.1 meV/Å
point 3
DAV:  18    -0.285321547542E+03   -0.82000E-06   -0.19067E-06  6448   0.278E-02
   1 F= -.28532155E+03 E0= -.28532155E+03  d E =-.260684E-36  mag=     1.0000
  in kB     -10.44569   -11.28426   -11.24711     0.13772     0.29741    20.26928
  largest force 83.8 meV/Å
point 4
DAV:  17    -0.285320403160E+03   -0.97098E-07   -0.86429E-07  5368   0.164E-02
   1 F= -.28532040E+03 E0= -.28532040E+03  d E =-.162947E-15  mag=     1.0000
  in kB     -11.72482   -12.01373   -12.46023     0.13468    -0.29711    20.94917
  largest force 74.5 meV/Å
point 5
DAV:  14    -0.285323128451E+03   -0.10188E-05   -0.16020E-06  5992   0.438E-02
   1 F= -.28532313E+03 E0= -.28532313E+03  d E =-.761853E-17  mag=     1.0000
  in kB     -11.48809   -11.74047   -11.82709     0.06301    -0.03819    20.17220
  largest force 17.6 meV/Å
point 6
DAV:  11    -0.285323229984E+03    0.66556E-06   -0.45359E-06  7696   0.424E-02
   1 F= -.28532323E+03 E0= -.28532323E+03  d E =-.849480E-14  mag=     1.0000
  in kB     -11.71896   -11.94283   -11.87266     0.11624    -0.19032    20.70838
  largest force 22.0 meV/Å
point 7
DAV:  11    -0.285323224338E+03    0.10807E-05   -0.36552E-06  6720   0.373E-02
   1 F= -.28532322E+03 E0= -.28532322E+03  d E =-.241299E-13  mag=     1.0000
  in kB     -11.96813   -11.75484   -12.18022     0.17941    -0.14493    20.73938
  largest force 22.4 meV/Å
point 8
DAV:   8    -0.285323477216E+03    0.50509E-06   -0.10472E-05  9544   0.673E-02
   1 F= -.28532348E+03 E0= -.28532348E+03  d E =-.284678E-13  mag=     1.0000
  in kB     -11.73636   -11.89888   -11.95423    -0.04658     0.05034    20.70127
  largest force 21.3 meV/Å
point 9
DAV:   7    -0.285323268397E+03    0.38945E-06   -0.80649E-06 10064   0.526E-02
   1 F= -.28532327E+03 E0= -.28532327E+03  d E =-.552913E-13  mag=     1.0000
  in kB     -12.08826   -12.12354   -12.40069     0.13761    -0.09769    20.62274
  largest force 16.3 meV/Å
```

The last point's cell, positions and forces are:

```
  volume of cell :      289.96
      direct lattice vectors                 reciprocal lattice vectors
     5.079114965  0.001254822 -0.003843097     0.196912785  0.080383961  0.063370558
    -2.460879129  6.017603113  0.013567644    -0.000008242  0.166078048  0.043334078
    -2.041642175 -2.474398021  9.482753178     0.000079815 -0.000205042  0.105418287

 POSITION                                       TOTAL-FORCE (eV/Angst)
 -----------------------------------------------------------------------------------
     -2.29055      0.44332      6.67983        -0.001771      0.002004     -0.002260
     -3.96508      3.87841      7.53272         0.001156     -0.000316      0.001446
     -0.01055     -0.83456      5.38546         0.000445     -0.000548     -0.001524
     -1.95035      2.42686      4.73518        -0.000193      0.000680     -0.000372
     -0.01739      1.07224      0.73545         0.000370     -0.002120      0.002706
      2.55710      0.49962      0.37437         0.001328     -0.001380      0.003167
      0.56006      1.77919      5.91999         0.001901      0.000424      0.001876
      0.03571      0.06261      8.00820         0.000502      0.000934     -0.002672
     -1.32847      5.25297      2.60323         0.000605     -0.003244      0.002462
      0.71852      2.00117      3.22987        -0.000965      0.002466     -0.000410
     -1.37260      3.15823      7.28849         0.001400      0.002359      0.000668
     -3.52617      1.79590      9.37963        -0.000267      0.001839     -0.000881
      3.68558      0.16843      3.12387         0.001009      0.003097      0.003072
      0.10349      4.28036      4.90304         0.000689      0.001410      0.001783
      0.87466      4.05638      1.31451        -0.000683      0.000942     -0.000005
      3.26160      2.65502      2.04942        -0.002016      0.001650     -0.002098
     -0.49304      5.03891      1.09196         0.005473      0.004315     -0.000221
     -0.92317     -0.62321      6.84420         0.001340      0.001392      0.005628
     -0.59968      1.44247      2.27360         0.001267     -0.015986     -0.002840
     -0.65079      2.95507      5.71565        -0.007228      0.000031     -0.005222
      2.51396      2.60134      0.32191         0.002772     -0.003238     -0.002810
      2.08491     -2.16149      8.74847        -0.005718      0.001260     -0.001488
     -3.11784      2.11067      7.36473        -0.000634      0.001130      0.001413
      1.81663      0.42357      4.52652        -0.000328      0.000481     -0.000991
      1.92639      3.99625      3.40448        -0.000456      0.000420     -0.000428
 -----------------------------------------------------------------------------------
    total drift:                               -0.006404      0.007138     -0.008137
```

The levels, in eV, are:

```
on the mesh  k = 0.0000 0.3333 0.5000  spin 2  highest filled 3.3475  lowest empty 5.5409
on the mesh  k = 0.0000 0.0000 0.0000  spin 2  highest filled 3.3455  lowest empty 5.5251
```

The gap is 5.5251 − 3.3475 = 2.1776 eV.

Step 2:

```
point 1
DAV:  28    -0.285081674982E+03    0.51394E-06   -0.29764E-06  6680   0.527E-02
   1 F= -.28508167E+03 E0= -.28508167E+03  d E =-.611072E-12  mag=     1.0000
  in kB     -14.76913   -11.72983   -12.00398    -0.24379     1.30782    31.16655
  largest force 303.7 meV/Å
point 2
DAV:  20    -0.285078678312E+03   -0.39373E-06   -0.68500E-07  5672   0.154E-02
   1 F= -.28507868E+03 E0= -.28507868E+03  d E =-.198166E-72  mag=     1.0000
  in kB     -13.52111   -14.81588   -16.25341    -0.13296    -1.46038    40.18171
  largest force 460.9 meV/Å
point 3
DAV:  18    -0.285104655585E+03   -0.56117E-06   -0.83235E-06  9008   0.276E-02
   1 F= -.28510466E+03 E0= -.28510466E+03  d E =-.207996E-37  mag=     1.0000
  in kB     -10.27471   -11.34355   -11.33436     0.10293     0.74707    36.30567
  largest force 67.8 meV/Å
point 4
DAV:  19    -0.285108721675E+03   -0.16781E-06   -0.11883E-06  5432   0.211E-02
   1 F= -.28510872E+03 E0= -.28510872E+03  d E =-.197501E-21  mag=     1.0000
  in kB     -12.31775   -11.88898   -12.28518     0.03698    -0.02369    37.83378
  largest force 87.6 meV/Å
point 5
DAV:  18    -0.285109284820E+03   -0.52354E-06   -0.18885E-06  6008   0.174E-02
   1 F= -.28510928E+03 E0= -.28510928E+03  d E =-.282469E-17  mag=     1.0000
  in kB     -12.02722   -11.59147   -11.99491    -0.14222    -0.15157    37.73469
  largest force 49.2 meV/Å
point 6
DAV:  12    -0.285109333924E+03   -0.95645E-06   -0.96954E-06  8784   0.137E-01
   1 F= -.28510933E+03 E0= -.28510933E+03  d E =-.386728E-14  mag=     1.0000
  in kB     -11.26547   -12.10399   -12.12335     0.24947    -0.13887    37.62884
  largest force 40.6 meV/Å
point 7
DAV:  15    -0.285109960814E+03   -0.66947E-06   -0.41917E-06  7016   0.227E-02
   1 F= -.28510996E+03 E0= -.28510996E+03  d E =-.167610E-13  mag=     1.0000
  in kB     -11.69485   -11.51272   -11.77033     0.16344    -0.03120    37.54681
  largest force 38.5 meV/Å
point 8
DAV:  14    -0.285109809738E+03   -0.91392E-06   -0.20622E-06  5512   0.240E-02
   1 F= -.28510981E+03 E0= -.28510981E+03  d E =-.668899E-14  mag=     1.0000
  in kB     -12.14658   -11.95042   -12.17017    -0.12286     0.00300    37.70136
  largest force 37.2 meV/Å
point 9
DAV:  11    -0.285110320459E+03   -0.46745E-06   -0.32023E-06  6672   0.392E-02
   1 F= -.28511032E+03 E0= -.28511032E+03  d E =-.198347E-13  mag=     1.0000
  in kB     -12.15403   -12.36779   -12.53422     0.08458    -0.10602    37.73134
  largest force 17.2 meV/Å
```

The last point's cell, positions and forces are:

```
  volume of cell :      289.52
      direct lattice vectors                 reciprocal lattice vectors
     5.037487421  0.000646198 -0.003811124     0.198554971  0.080257739  0.070853709
    -2.441549526  6.026904724  0.015186931     0.000011311  0.165818711  0.043066306
    -2.400796578 -2.475422440  9.531779054     0.000079371 -0.000232108  0.104871922

 POSITION                                       TOTAL-FORCE (eV/Angst)
 -----------------------------------------------------------------------------------
     -2.49320      0.44517      6.71417         0.002532      0.002031      0.002230
     -4.22909      3.87757      7.56381        -0.002452      0.005483     -0.006731
     -0.20738     -0.85196      5.40696        -0.001571      0.001436      0.001058
     -2.12211      2.43344      4.76484        -0.001265      0.001563      0.001302
     -0.04445      1.11634      0.75107        -0.000606     -0.006832     -0.008024
      2.52545      0.50301      0.36661        -0.002485      0.002713      0.001078
      0.32609      1.76882      5.95070        -0.001652     -0.000030      0.000586
     -0.16919      0.00070      8.00559        -0.000425     -0.010407     -0.001851
     -1.45264      5.28624      2.61345         0.002609      0.000965      0.001081
      0.56999      2.01688      3.26777         0.001199      0.000888     -0.000183
     -1.63997      3.12675      7.33461         0.001800     -0.000359     -0.001682
     -3.97185      1.84890      9.43583        -0.003098      0.002156      0.000041
      3.51682      0.18062      3.13920        -0.000974     -0.002148     -0.001116
     -0.08329      4.28602      4.93882        -0.000498      0.000595     -0.000387
      0.74119      4.07454      1.34359         0.000396      0.000426     -0.000484
      3.12622      2.66516      2.06778        -0.001657     -0.000007     -0.002755
     -0.58518      5.09142      1.11019        -0.002082     -0.008114     -0.001046
     -1.15442     -0.65855      6.85053         0.004812      0.001402      0.009887
     -0.70671      1.44022      2.27888         0.006443      0.008036      0.013753
     -0.85338      2.97243      5.76948         0.006035     -0.000041      0.002813
      2.51555      2.58979      0.29259         0.003973     -0.003618     -0.008414
      1.73740     -2.17407      8.80231        -0.007231      0.001498      0.000015
     -3.34996      2.10738      7.41968        -0.003737      0.000952      0.001275
      1.62710      0.42818      4.55586         0.000439      0.001345     -0.001458
      1.76404      4.00639      3.41820        -0.000504      0.000067     -0.000988
 -----------------------------------------------------------------------------------
    total drift:                                0.009555     -0.005635     -0.008567
```

The levels, in eV, are:

```
on the mesh  k = 0.0000 0.3333 0.5000  spin 2  highest filled 3.3625  lowest empty 5.5230
on the mesh  k = 0.0000 0.0000 0.0000  spin 2  highest filled 3.3605  lowest empty 5.5080
```

The gap is 5.5080 − 3.3625 = 2.1455 eV.

Step 3:

```
point 1
DAV:  28    -0.284755189359E+03    0.90520E-06   -0.24212E-06  7088   0.370E-02
   1 F= -.28475519E+03 E0= -.28475519E+03  d E =-.224920E-18  mag=     1.0000
  in kB     -14.94652   -11.49255   -11.60214    -0.42086     1.09541    44.53281
  largest force 335.6 meV/Å
point 2
DAV:  20    -0.284771789217E+03   -0.44584E-06   -0.17282E-06  6320   0.158E-02
   1 F= -.28477179E+03 E0= -.28477179E+03  d E =-.189770E-16  mag=     1.0000
  in kB     -12.68213   -14.63382   -15.57366     0.49234    -0.53293    53.13667
  largest force 438.4 meV/Å
point 3
DAV:  19    -0.284782055749E+03   -0.10779E-06   -0.10973E-06  5656   0.177E-02
   1 F= -.28478206E+03 E0= -.28478206E+03  d E =-.141850E-13  mag=     1.0000
  in kB     -11.14208   -12.27498   -12.13856     0.01244    -0.18196    51.53247
  largest force 112.6 meV/Å
point 4
DAV:  19    -0.284776556688E+03   -0.10090E-05   -0.40904E-06  7544   0.212E-02
   1 F= -.28477656E+03 E0= -.28477656E+03  d E =-.724747E-14  mag=     1.0000
  in kB     -10.92471   -10.21434    -9.99631    -0.08745     0.41370    50.58613
  largest force 184.4 meV/Å
point 5
DAV:  14    -0.284787238085E+03   -0.62881E-06   -0.40412E-06  7344   0.121E-01
   1 F= -.28478724E+03 E0= -.28478724E+03  d E =-.261901E-13  mag=     1.0000
  in kB     -11.66488   -12.01300   -12.14490     0.16876     0.06374    51.73530
  largest force 27.0 meV/Å
point 6
DAV:  14    -0.284787189514E+03   -0.19179E-06   -0.19862E-06  5328   0.395E-02
   1 F= -.28478719E+03 E0= -.28478719E+03  d E =-.128132E-13  mag=     1.0000
  in kB     -11.69810   -11.76505   -11.84513    -0.16031    -0.14472    51.78077
  largest force 38.0 meV/Å
point 7
DAV:  13    -0.284787152378E+03    0.27988E-06   -0.16590E-06  5464   0.212E-02
   1 F= -.28478715E+03 E0= -.28478715E+03  d E =-.146969E-13  mag=     1.0000
  in kB     -11.80585   -11.58644   -11.92593     0.05805    -0.17015    51.41698
  largest force 26.6 meV/Å
point 8
DAV:  12    -0.284787072003E+03    0.92090E-06   -0.15815E-06  5512   0.484E-02
   1 F= -.28478707E+03 E0= -.28478707E+03  d E =-.177049E-13  mag=     1.0000
  in kB     -11.78553   -11.65441   -12.06744     0.15496    -0.03377    51.19241
  largest force 29.3 meV/Å
point 9
DAV:  12    -0.284787204952E+03    0.12478E-05   -0.10083E-06  5464   0.472E-02
   1 F= -.28478720E+03 E0= -.28478720E+03  d E =-.421607E-13  mag=     1.0000
  in kB     -11.86764   -12.24379   -12.36621     0.16495     0.04716    51.34980
  largest force 27.9 meV/Å
point 10
DAV:  12    -0.284786397993E+03   -0.62829E-06   -0.49928E-06  8456   0.493E-02
   1 F= -.28478640E+03 E0= -.28478640E+03  d E =-.490989E-13  mag=     1.0000
  in kB     -12.13248   -12.70687   -12.59016    -0.00754    -0.02005    51.98691
  largest force 55.6 meV/Å
point 11
DAV:  12    -0.284787468163E+03    0.11745E-05   -0.77979E-07  5632   0.437E-02
   1 F= -.28478747E+03 E0= -.28478747E+03  d E =-.237217E-13  mag=     1.0000
  in kB     -11.47399   -11.53040   -11.80120     0.01644    -0.08788    51.71833
  largest force 30.4 meV/Å
point 12
DAV:  11    -0.284787407979E+03    0.38339E-06   -0.37274E-06  6440   0.247E-02
   1 F= -.28478741E+03 E0= -.28478741E+03  d E =-.176230E-13  mag=     1.0000
  in kB     -11.48338   -11.74309   -11.82054     0.01514    -0.08078    51.73067
  largest force 20.1 meV/Å
point 13
DAV:  11    -0.284787469501E+03   -0.94304E-07   -0.32020E-06  5896   0.298E-02
   1 F= -.28478747E+03 E0= -.28478747E+03  d E =-.310910E-13  mag=     1.0000
  in kB     -12.27528   -12.41428   -12.56835     0.07585    -0.08787    51.60102
  largest force 22.7 meV/Å
point 14
DAV:   8    -0.284787533940E+03    0.27153E-06   -0.64325E-06  8488   0.399E-02
   1 F= -.28478753E+03 E0= -.28478753E+03  d E =-.359608E-13  mag=     1.0000
  in kB     -11.55110   -11.67328   -11.79206     0.04641    -0.05483    51.58497
  largest force 5.8 meV/Å
```

The last point's cell, positions and forces are:

```
  volume of cell :      288.46
      direct lattice vectors                 reciprocal lattice vectors
     4.990958605  0.001877878 -0.003767244     0.200391376  0.080121094  0.078444497
    -2.417718593  6.032846269  0.014426923    -0.000029948  0.165644661  0.042893249
    -2.756928490 -2.480155143  9.575909915     0.000078881 -0.000218037  0.104394957

 POSITION                                       TOTAL-FORCE (eV/Angst)
 -----------------------------------------------------------------------------------
     -2.67701      0.44183      6.74376         0.000679     -0.000748      0.001004
     -4.48338      3.87187      7.57346         0.001672     -0.000095     -0.000068
     -0.39467     -0.86952      5.42797        -0.000420     -0.000364      0.000247
     -2.29438      2.43918      4.79933         0.000076     -0.000628     -0.000596
     -0.07054      1.16519      0.76431        -0.000109      0.001416     -0.000289
      2.48767      0.50768      0.37133        -0.001200      0.000556      0.001974
      0.09145      1.74933      5.97797         0.001840     -0.000332      0.002200
     -0.35317     -0.07478      8.01454         0.002035      0.000483      0.001598
     -1.57585      5.31392      2.61787        -0.000277      0.000768     -0.000063
      0.41734      2.02861      3.29975         0.000206      0.000050     -0.000004
     -1.89950      3.09372      7.37861         0.000125      0.000024     -0.000534
     -4.42084      1.90394      9.48077         0.000745     -0.000119      0.001989
      3.34454      0.19002      3.15152        -0.000919     -0.000882     -0.000741
     -0.26731      4.28361      4.96217         0.000034     -0.000784     -0.000050
      0.60654      4.08376      1.36207         0.001584     -0.000588      0.000475
      2.98101      2.67268      2.08095         0.000676     -0.000303      0.000240
     -0.67804      5.13911      1.12186        -0.004301      0.000420     -0.003914
     -1.36742     -0.69345      6.85929        -0.002977     -0.000352     -0.002352
     -0.81613      1.43500      2.27798         0.000122      0.001410      0.001415
     -1.04975      2.98812      5.82281        -0.001415     -0.000564      0.000184
      2.48618      2.59396      0.27129         0.002673     -0.002179      0.002042
      1.38887     -2.18646      8.85790         0.000066      0.001875     -0.001373
     -3.57820      2.09518      7.45635        -0.000355      0.000258     -0.003078
      1.44023      0.43029      4.57851         0.000286      0.000840      0.000224
      1.60375      4.01269      3.42856        -0.000847     -0.000161     -0.000530
 -----------------------------------------------------------------------------------
    total drift:                                0.003377      0.007566      0.026736
```

The levels, in eV, are:

```
on the mesh  k = 0.0000 0.3333 0.5000  spin 2  highest filled 3.4078  lowest empty 5.5135
on the mesh  k = 0.0000 0.0000 0.0000  spin 2  highest filled 3.4015  lowest empty 5.4971
```

The gap is 5.4971 − 3.4078 = 2.0893 eV.

Step 4:

```
point 1
DAV:  33    -0.284332343441E+03   -0.12242E-05   -0.50468E-06  6960   0.484E-02
   1 F= -.28433234E+03 E0= -.28433234E+03  d E =-.134425E-84  mag=     1.0000
  in kB     -13.77443   -11.64101   -11.26092    -0.81751     0.80275    54.62187
  largest force 382.5 meV/Å
point 2
DAV:  20    -0.284373948479E+03   -0.93254E-06   -0.48383E-06  7064   0.259E-02
   1 F= -.28437395E+03 E0= -.28437395E+03  d E =-.160794E-28  mag=     1.0000
  in kB     -12.39064   -14.48253   -15.23841     0.22098     1.18466    62.69153
  largest force 331.2 meV/Å
point 3
DAV:  17    -0.284378603090E+03   -0.10083E-05   -0.55245E-06  6928   0.258E-02
   1 F= -.28437860E+03 E0= -.28437860E+03  d E =-.682381E-16  mag=     1.0000
  in kB     -12.85541   -11.33801   -12.88339     0.18296    -0.23386    60.44170
  largest force 128.6 meV/Å
point 4
DAV:  18    -0.284379272409E+03   -0.14246E-06   -0.12020E-06  5576   0.187E-02
   1 F= -.28437927E+03 E0= -.28437927E+03  d E =-.215643E-14  mag=     1.0000
  in kB     -11.39440   -11.25888   -10.54408    -0.12029    -0.17968    60.39937
  largest force 139.9 meV/Å
point 5
DAV:  11    -0.284381915012E+03    0.11200E-05   -0.87836E-06  9816   0.596E-02
   1 F= -.28438192E+03 E0= -.28438192E+03  d E =-.106887E-34  mag=     1.0000
  in kB     -12.04505   -12.65063   -12.83176     0.24818    -0.08170    61.38526
  largest force 33.9 meV/Å
point 6
DAV:  11    -0.284381988863E+03   -0.10596E-05   -0.20205E-06  6024   0.324E-02
   1 F= -.28438199E+03 E0= -.28438199E+03  d E =-.323790E-14  mag=     1.0000
  in kB     -11.69311   -11.49580   -11.87577    -0.02574    -0.08137    61.27048
  largest force 43.8 meV/Å
point 7
DAV:   8    -0.284382080594E+03   -0.97316E-06   -0.12483E-05  9688   0.768E-02
   1 F= -.28438208E+03 E0= -.28438208E+03  d E =-.117028E-13  mag=     1.0000
  in kB     -11.16031   -11.19797   -11.32566     0.19568    -0.16292    61.09287
  largest force 19.4 meV/Å
point 8
DAV:   9    -0.284381881107E+03   -0.45455E-06   -0.29756E-06  6176   0.306E-02
   1 F= -.28438188E+03 E0= -.28438188E+03  d E =-.126609E-13  mag=     1.0000
  in kB     -12.04171   -11.85837   -12.12468     0.03981    -0.09550    61.16481
  largest force 21.2 meV/Å
point 9
DAV:  11    -0.284381739314E+03   -0.74691E-06   -0.42663E-06  6672   0.302E-02
   1 F= -.28438174E+03 E0= -.28438174E+03  d E =-.843084E-14  mag=     1.0000
  in kB     -11.68653   -11.84958   -12.14519     0.03695    -0.08765    61.02613
  largest force 26.5 meV/Å
point 10
DAV:  11    -0.284381884485E+03   -0.25194E-06   -0.47154E-06  6656   0.256E-02
   1 F= -.28438188E+03 E0= -.28438188E+03  d E =-.351176E-13  mag=     1.0000
  in kB     -12.49882   -12.75945   -12.97236     0.07315    -0.10596    61.04334
  largest force 12.7 meV/Å
```

The last point's cell, positions and forces are:

```
  volume of cell :      287.47
      direct lattice vectors                 reciprocal lattice vectors
     4.952245765  0.004868059 -0.003690495     0.201913985  0.080040074  0.085982836
    -2.395555527  6.025982474  0.016004155    -0.000131200  0.165782683  0.042623992
    -3.116973119 -2.477305155  9.625690305     0.000077632 -0.000244951  0.103850750

 POSITION                                       TOTAL-FORCE (eV/Angst)
 -----------------------------------------------------------------------------------
     -2.84844      0.43716      6.77192        -0.001691     -0.000854     -0.000495
     -4.70623      3.86098      7.58210         0.001132     -0.001163     -0.000805
     -0.57320     -0.88535      5.45620         0.001421      0.000493      0.000577
     -2.47283      2.44072      4.83996         0.000228     -0.000441      0.000482
     -0.10474      1.19762      0.78783        -0.001407      0.003838      0.003994
      2.44133      0.51956      0.38408        -0.002521     -0.006619      0.002689
     -0.13614      1.72590      6.00912         0.001293     -0.001002      0.002342
     -0.52059     -0.12855      8.04152         0.000778      0.001941      0.000964
     -1.71492      5.33044      2.63492         0.000887     -0.002225     -0.000401
      0.25062      2.03338      3.33321        -0.000004      0.001268     -0.000481
     -2.13470      3.06697      7.42593        -0.000296     -0.002192      0.000989
      0.05375      1.97240      9.54459        -0.000025     -0.001793     -0.000579
      3.16374      0.19559      3.17116        -0.000370      0.002630     -0.000861
     -0.44693      4.26876      4.98330         0.000229     -0.000512      0.000753
      0.45109      4.08811      1.38667         0.002018     -0.000807      0.000323
      2.82819      2.66862      2.08787        -0.001425      0.001050     -0.000241
     -0.78684      5.18486      1.14249        -0.005604      0.011236      0.001953
     -1.55778     -0.71597      6.88095         0.000377      0.001311     -0.001705
     -0.93865      1.41961      2.27919         0.002715     -0.006641      0.000107
     -1.24139      2.99806      5.87341        -0.001100      0.002044     -0.003313
      2.46167      2.59602      0.24309         0.000078     -0.001222      0.000721
      1.04659     -2.20118      8.92938         0.001104     -0.002339      0.002922
     -3.78634      2.08678      7.46352         0.002158      0.002395     -0.007611
      1.25544      0.42957      4.60202         0.000541      0.000050     -0.002072
      1.44338      4.00846      3.43958        -0.000517     -0.000448     -0.000253
 -----------------------------------------------------------------------------------
    total drift:                                0.013901     -0.001216      0.004062
```

The levels, in eV, are:

```
on the mesh  k = 0.0000 0.3333 0.5000  spin 2  highest filled 3.4431  lowest empty 5.5113
on the mesh  k = 0.0000 0.0000 0.0000  spin 2  highest filled 3.4385  lowest empty 5.4877
```

The gap is 5.4877 − 3.4431 = 2.0446 eV.

Step 5:

```
point 1
DAV:  32    -0.283777333451E+03    0.10262E-05   -0.13816E-06  5688   0.276E-02
   1 F= -.28377733E+03 E0= -.28377733E+03  d E =-.186060E-32  mag=     1.0000
  in kB      -9.39411   -11.37318    -3.36844     1.10828     3.18219   107.28527
  largest force 1490.1 meV/Å
point 2
DAV:  21    -0.283928967277E+03    0.34583E-06   -0.87398E-07  5248   0.268E-02
   1 F= -.28392897E+03 E0= -.28392897E+03  d E =-.206079E-31  mag=     1.0000
  in kB     -11.57933   -12.98019    -8.40216     0.90886     1.67787    70.93978
  largest force 256.4 meV/Å
point 3
DAV:  21    -0.283988460126E+03   -0.55599E-06   -0.54119E-06  7760   0.369E-02
   1 F= -.28398846E+03 E0= -.28398846E+03  d E =-.234326E-17  mag=     1.0000
  in kB      -8.71506   -11.87773    -7.48222    -0.58146     2.14156    55.55452
  largest force 170.4 meV/Å
point 4
DAV:  21    -0.284042329571E+03    0.49393E-06   -0.32177E-06  6712   0.373E-02
   1 F= -.28404233E+03 E0= -.28404233E+03  d E =-.516095E-22  mag=     1.0000
  in kB      -7.70676   -11.28688   -12.98204     0.19466     1.65036    40.26867
  largest force 258.4 meV/Å
point 5
DAV:  20    -0.284053457096E+03   -0.11755E-05   -0.38584E-06  6776   0.576E-02
   1 F= -.28405346E+03 E0= -.28405346E+03  d E =-.378797E-18  mag=     1.0000
  in kB      -8.54542    -7.84881   -18.97579    -0.34696    -0.01548    28.92009
  largest force 568.3 meV/Å
point 6
DAV:  20    -0.284057356118E+03   -0.86278E-06   -0.60500E-06  8048   0.215E-02
   1 F= -.28405736E+03 E0= -.28405736E+03  d E =-.150386E-19  mag=     1.0000
  in kB     -13.84133   -15.26942   -23.73633     3.95275    -1.18594    23.16587
  largest force 516.6 meV/Å
point 7
DAV:  20    -0.284071019139E+03   -0.12758E-06   -0.18723E-06  6200   0.248E-02
   1 F= -.28407102E+03 E0= -.28407102E+03  d E =-.170129E-26  mag=     1.0000
  in kB     -13.14974   -18.12277   -10.05266    -0.02522    -0.02337    24.34234
  largest force 767.8 meV/Å
point 8
DAV:  19    -0.284083910038E+03   -0.56731E-06   -0.50687E-06  7872   0.225E-02
   1 F= -.28408391E+03 E0= -.28408391E+03  d E =-.782526E-17  mag=     1.0000
  in kB     -11.31376   -11.15506    -4.71871     0.39565     6.41304    25.59338
  largest force 597.5 meV/Å
point 9
DAV:  20    -0.284127886253E+03    0.51408E-06   -0.16598E-06  6400   0.227E-02
   1 F= -.28412789E+03 E0= -.28412789E+03  d E =-.148348E-11  mag=     1.0000
  in kB      -7.92179    -6.96481   -12.45913     1.44248     1.18478    16.71406
  largest force 612.9 meV/Å
point 10
DAV:  16    -0.284108239611E+03    0.26396E-06   -0.32020E-06  7224   0.732E-02
   1 F= -.28410824E+03 E0= -.28410824E+03  d E =-.111390E-76  mag=     1.0000
  in kB      -6.17664    -7.05098   -15.61621    -0.91793    -1.54944    14.87563
  largest force 776.4 meV/Å
point 11
DAV:  19    -0.284168723188E+03   -0.44295E-06   -0.27592E-06  6864   0.211E-02
   1 F= -.28416872E+03 E0= -.28416872E+03  d E =-.196586E-18  mag=     1.0000
  in kB      -9.71545   -11.86519   -11.97915    -0.08676     1.05181    16.93245
  largest force 260.9 meV/Å
point 12
DAV:  13    -0.284187942975E+03    0.12144E-05   -0.51806E-06  8104   0.661E-02
   1 F= -.28418794E+03 E0= -.28418794E+03  d E =-.244569-100  mag=     1.0000
  in kB     -11.63433   -14.13943   -13.88945    -0.59108     0.71947    17.01788
  largest force 232.8 meV/Å
point 13
DAV:  16    -0.284190888516E+03   -0.80581E-07   -0.81421E-06  8024   0.613E-02
   1 F= -.28419089E+03 E0= -.28419089E+03  d E =-.124904E-79  mag=     1.0000
  in kB     -10.25914    -8.75892   -10.04363     0.74683    -0.13965    16.51758
  largest force 261.1 meV/Å
point 14
DAV:  13    -0.284191590219E+03   -0.42105E-06   -0.78025E-06  9136   0.565E-02
   1 F= -.28419159E+03 E0= -.28419159E+03  d E =-.186161E-82  mag=     1.0000
  in kB     -13.29709   -12.23401   -14.42839    -0.32181    -1.28395    13.49403
  largest force 300.6 meV/Å
point 15
DAV:  19    -0.284161916253E+03   -0.88666E-06   -0.51438E-06  7896   0.226E-02
   1 F= -.28416192E+03 E0= -.28416192E+03  d E =-.429118-104  mag=     1.0000
  in kB     -10.11880   -14.86848   -11.48659     0.86170     1.00433    17.47074
  largest force 359.5 meV/Å
point 16
DAV:  16    -0.284203125720E+03   -0.59692E-07   -0.53157E-06  7528   0.598E-02
   1 F= -.28420313E+03 E0= -.28420313E+03  d E =-.109468E-93  mag=     1.0000
  in kB     -11.83666   -11.33822   -11.17761     0.36565    -0.99648    14.47218
  largest force 99.8 meV/Å
point 17
DAV:  14    -0.284202955937E+03   -0.82711E-06   -0.64693E-06  7776   0.445E-02
   1 F= -.28420296E+03 E0= -.28420296E+03  d E =-.292013E-77  mag=     1.0000
  in kB     -12.91335   -12.94768   -12.40856     0.21282     0.96702    16.99890
  largest force 106.5 meV/Å
point 18
DAV:  13    -0.284205708399E+03    0.47105E-06   -0.22869E-06  5872   0.262E-02
   1 F= -.28420571E+03 E0= -.28420571E+03  d E =-.670740E-83  mag=     1.0000
  in kB     -11.79069   -12.22146   -12.07328     0.30587     0.01870    15.95892
  largest force 38.3 meV/Å
```

The last point's cell, positions and forces are:

```
  volume of cell :      295.23
      direct lattice vectors                 reciprocal lattice vectors
     5.116381628  0.033628997 -0.003675959     0.195007971  0.077215551  0.090284127
    -2.439893676  5.906200280  0.218734005    -0.001074826  0.167517330  0.036513027
    -3.632798617 -2.130818285  9.668997453     0.000098453 -0.003760255  0.102631658

 POSITION                                       TOTAL-FORCE (eV/Angst)
 -----------------------------------------------------------------------------------
     -2.87357      0.52073      6.83906        -0.001823      0.004264     -0.001768
     -4.66453      3.85773      7.62986        -0.002854     -0.010950     -0.014219
     -0.66795     -0.77129      5.47762         0.003026     -0.009544     -0.008138
     -2.62285      2.49939      4.96553        -0.004409     -0.001505      0.001624
     -0.71911      1.19034      0.91905        -0.011677     -0.005391      0.002075
      1.79875      0.83680      0.57398        -0.002747     -0.007892      0.008892
     -0.17729      1.73778      6.18240         0.001622      0.003881     -0.002306
     -0.43599     -0.16948      8.26554         0.003035      0.017990     -0.019082
      0.42856     -0.51297      2.73780         0.002322     -0.004258      0.005095
      0.08055      2.13042      3.44955         0.003867      0.003155     -0.001034
     -2.11748      3.16351      7.53845        -0.012956      0.003260      0.002773
      2.83536      4.60931      0.16653        -0.007537     -0.002798      0.013249
      3.02362      0.36084      3.31221         0.001262      0.007897     -0.002380
     -0.54227      4.27025      5.13666        -0.001441     -0.005664      0.000089
      0.14975      4.27090      1.57553         0.012173     -0.005009     -0.002179
      2.71050      2.84322      2.21622        -0.002568      0.002427     -0.000698
     -1.18425      5.27139      1.39308        -0.017251      0.030447     -0.004293
     -1.52072     -0.56459      6.96172         0.010592      0.013360      0.034296
     -1.23279      1.56496      2.47443         0.001122     -0.003024     -0.007470
     -1.32663      3.00271      5.96673         0.018211      0.003016     -0.013303
      2.48503      2.66750      0.29339        -0.006370     -0.023342     -0.009647
      0.62276     -1.83544      8.94555         0.015282     -0.009784      0.017381
     -3.77582      2.20299      7.30309        -0.005070     -0.001576     -0.011148
      1.15424      0.52312      4.66222         0.001059      0.003779      0.008345
      1.30748      4.09065      3.56813         0.003131     -0.002739      0.003845
 -----------------------------------------------------------------------------------
    total drift:                               -0.002872     -0.010734      0.000048
```

The levels, in eV, are:

```
on the mesh  k = 0.0000 0.0000 0.5000  spin 2  highest filled 3.2081  lowest empty 5.1597
on the mesh  k = 0.0000 0.0000 0.0000  spin 2  highest filled 3.1965  lowest empty 5.1269
```

The gap is 5.1269 − 3.2081 = 1.9188 eV.

The table follows the longest of each kind of bond that the unstrained crystal has, which are the contacts within 1.2 times an atom's nearest distance and under 1 Å longer than the sum of the covalent radii, or else under 1.1 times that sum, counting only a cation's distances to anions. Together, the steps are:

| strain (%) | stress (GPa) | energy (meV/atom) | volume (Å³/atom) | space group | gap on the mesh (eV) | cell's moment (μB) | largest atom's moment (μB) | longest Cu–O (Å) | longest V–O (Å) | longest Y–O (Å) |
| --- | --- | --- | --- | --- | --- | --- | --- | --- | --- | --- |
| 0.00 | -0.011 | 0.00 | 11.605 | P1 | 2.187 | 1.00 | 0.78 | 2.106 | 1.753 | 2.433 |
| 3.97 | 2.062 | 3.09 | 11.598 | P1 | 2.178 | 1.00 | 0.77 | 2.103 | 1.758 | 2.416 |
| 7.93 | 3.773 | 11.61 | 11.581 | P1 | 2.146 | 1.00 | 0.77 | 2.126 | 1.764 | 2.409 |
| 11.86 | 5.158 | 24.52 | 11.539 | P1 | 2.089 | 1.00 | 0.76 | 2.201 | 1.776 | 2.434 |
| 15.80 | 6.104 | 40.75 | 11.499 | P1 | 2.045 | 1.00 | 0.75 | 2.366 | 1.792 | 2.454 |
| 20.54 | 1.596 | 47.80 | 11.809 | P1 | 1.919 | 1.00 | 0.75 | 3.326 | 1.784 | 2.483 |

In the relaxed steps the other five stresses stay within 0.086 GPa of the unstrained cell's. The first step's rise in stress over its strain is 52.2 GPa, where the elastic tensor, calculated separately, gives 56.2 for a very small one. The work of a step is the mean of stress times volume at its two ends, times its logarithmic strain, summed over the components. Up to step 4 that comes to 40.1 meV per atom, against a rise in energy of 40.7.

The highest stress is 6.10 GPa, at step 4, so the peak lies at a strain between 11.9 and 20.5%. If the curve bends downwards, no step rises by more than the one before it, so the peak is at most 2 × 6.104 − 5.158 = 7.05 GPa. The strength is then 6.10 to 7.05 GPa. At step 5 the bond that has stretched most in proportion, which need not be the longest, is Cu–O, from 2.05 Å at rest to 3.33. By the last relaxed step a new bond has formed, Cu–O, from 3.00 Å at rest to 2.01, so the structure is rearranging and not only stretching. A contact that was no bond at rest counts as a new one once it comes from beyond 1.25 to within 1.15 times its atom's nearest distance at rest, or from beyond 1.5 to within 1.2, if it is then under 1 Å longer than the sum of the covalent radii.

### All the loads

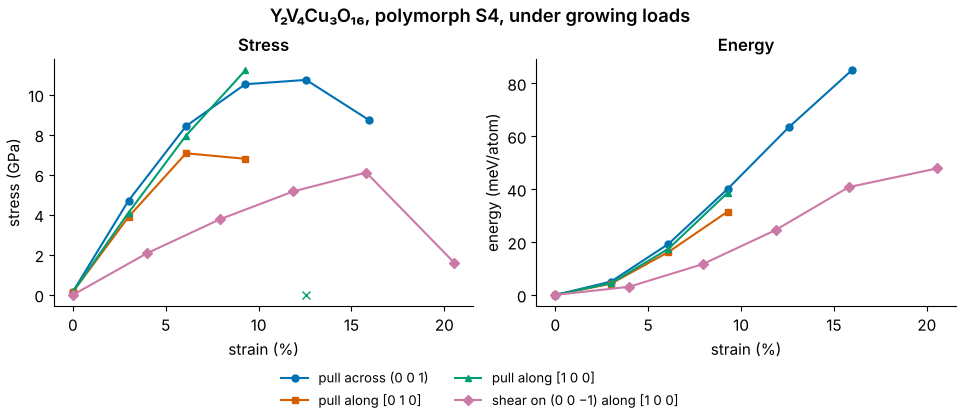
The stress (left) and the energy (right) of polymorph S4 along each load, with the other strains and the atoms relaxed at every step. A curve's peak, which lies near its highest point, is its ideal strength. A curve that ends without a peak gives only a lower bound on its strength. A cross at zero stress marks the strain of a further step, which isn't drawn since its atoms didn't settle.

In the pull along [1 0 0], the atoms were still moving when the last step stopped, with a force of 158 meV/Å. By then the volume had changed by +3.4% in that step, so the structure may have been changing into another. In the shear on (0 0 −1) along [1 0 0], step 5 stopped short of the limits, with a force of 38 meV/Å. These strengths are for a perfect crystal at 0 K, with its symmetry kept, and along these loads alone. The weakest direction may be another, and vibrations and flaws would lower them all. Their ranges come from the steps' size alone, and leave out the k-mesh and the functional's error.

## Vibrations at the zone centre, in DFT: polymorph S4 of Y2V4Cu3O16

### The relaxed cell

A calculation with spin can converge on a state that isn't the lowest. With a U, here 3.47 eV on Cu, several fillings of a partly filled shell can each be self-consistent too. So a single point in r²SCAN+rVV10+U came before the relaxation, on a coarse k-mesh and with scf.lower_state_search set to standard. At that setting our DFT code can try other magnetic orders of the same cell and keep a lower one. It doesn't always try any, and no setting proves that a state is the lowest.

That run ended at an energy of -48382.9766 eV, with a net moment of 1.00 μB in its cell. It left the order that it started from, going from parallel moments on 3 Cu to opposed moments (2 Cu up, 1 Cu down). The relaxed cell has a net moment of 1.00 μB, with opposed moments (2 Cu up, 1 Cu down). The table has each atom that was given a starting moment or ended either run with at least 0.3 μB. These moments needn't add up to the cell's.

| Atom | Start (μB) | After the single point (μB) | Relaxed (μB) |
|---|---:|---:|---:|
| Cu1 | 0.63 | 0.70 | 0.71 |
| Cu2 | 0.63 | -0.67 | -0.68 |
| Cu3 | 0.63 | 0.74 | 0.74 |

Frequencies are curvatures of the energy at its minimum, and a low one moves a lot with a small error in the structure. So the cell and the atoms were relaxed again with the settings that give the forces: r²SCAN+rVV10 with a Hubbard U of 3.47 eV on Cu in our DFT code, with projector-augmented waves up to 500 eV and a mesh of 7×5×3 k-points through Γ. All the runs here are without spin–orbit coupling. Our DFT code's steps follow, between which the energy can also shift slightly as the basis follows the cell. The aim was forces under 0.004 eV/Å and stresses under 0.01 GPa.

| Step | Energy above the lowest (meV/atom) | Largest force component (eV/Å) | Pressure (GPa) |
| --- | --- | --- | --- |
| 1 | 0.595 | 0.2213 | 0.205 |
| 2 | 0.162 | 0.0625 | 0.235 |
| 3 | 0.034 | 0.0801 | -0.124 |
| 4 | 0.007 | 0.0342 | -0.008 |
| 5 | 0.000 | 0.0066 | 0.001 |
| 6 | 0.000 | 0.0010 | 0.000 |

The volume went from 11.595 to 11.611 Å³ per atom. The total energy at rest is -1935.3195 eV per atom, which compares only with runs of the same build and settings and the same U. The space group is P1 and the point group 1. The gap on this mesh is 1.74 eV. The primitive cell that it returned, averaged over that symmetry, has these vectors, as rows in Å. They fix the Cartesian axes x, y and z of every tensor below:

```
 5.1185   0.0023  -0.0041
-2.4787   6.0084   0.0076
-1.6809  -2.4807   9.4360
```

| Atom | Fractional coordinates in the primitive cell | Moment (μB) |
| --- | --- | --- |
| O1 | 0.00238 0.36372 0.70420 | 0.04 |
| O2 | 0.01025 0.97195 0.79318 | 0.01 |
| O3 | 0.27046 0.09759 0.56794 | 0.00 |
| O4 | 0.10994 0.60905 0.49771 | 0.00 |
| O5 | 0.12507 0.19813 0.07752 | -0.04 |
| O6 | 0.56775 0.09995 0.04119 | -0.02 |
| O7 | 0.62658 0.55438 0.62358 | 0.03 |
| O8 | 0.51049 0.36697 0.84743 | 0.04 |
| O9 | 0.32774 0.98318 0.27527 | 0.00 |
| O10 | 0.50625 0.46933 0.33819 | 0.00 |
| O11 | 0.44736 0.84866 0.76647 | -0.02 |
| O12 | 0.05601 0.69901 0.98771 | 0.07 |
| O13 | 0.93850 0.16256 0.33085 | 0.00 |
| O14 | 0.67321 0.92383 0.51519 | 0.00 |
| O15 | 0.58781 0.73134 0.13803 | 0.00 |
| O16 | 0.98954 0.52748 0.21374 | 0.05 |
| V1 | 0.38005 0.87922 0.11389 | 0.01 |
| V2 | 0.20224 0.20021 0.72435 | 0.02 |
| V3 | 0.14591 0.33783 0.24021 | -0.01 |
| V4 | 0.46512 0.73633 0.59922 | 0.00 |
| Cu1 | 0.73115 0.44441 0.03311 | 0.71 |
| Cu2 | 0.78926 0.02004 0.92246 | -0.68 |
| Cu3 | 0.01544 0.67032 0.77401 | 0.74 |
| Y1 | 0.67679 0.26648 0.47719 | 0.00 |
| Y2 | 0.91664 0.81027 0.35815 | 0.00 |

The spins are collinear and not all parallel, with 1.0 μB in the cell: opposed moments (2 Cu up, 1 Cu down), reached from a parallel start; the lowest order of the magnetic calculations needs a larger cell.

The U is the same as in the magnetic calculations, where it is calculated by linear response. A U belongs to its program's projectors, so this one is our DFT code's alone.

The tensors are averaged over the crystal's symmetry without its spins, which this order may break slightly.

### Displaced cells and force constants

Each atom that symmetry doesn't relate to an earlier one was moved by 0.015 Å, in as many directions as its site's symmetry needs, and in both senses unless symmetry turns one into the other. That takes 150 cells, where there would be 150 without symmetry. Our DFT code returned these energies in eV (at zero smearing) and forces along x, y and z in eV/Å, with the shifts in Å:

```
at rest; energy -48382.987350
O1 -0.00015 0.00004 -0.00029
O2 0.00039 -0.00023 -0.00009
O3 0.00009 -0.00014 0.00015
O4 -0.00007 -0.00001 -0.00011
O5 -0.00006 0.00023 0.00008
O6 0.00009 0.00102 -0.00036
O7 -0.00020 0.00002 0.00003
O8 -0.00026 -0.00030 -0.00056
O9 -0.00040 0.00022 0.00097
O10 0.00000 0.00014 0.00000
O11 -0.00001 0.00013 -0.00021
O12 -0.00068 -0.00046 -0.00019
O13 -0.00027 -0.00039 0.00044
O14 0.00015 -0.00018 -0.00001
O15 0.00063 -0.00037 0.00051
O16 -0.00004 0.00016 0.00008
V1 0.00015 0.00002 -0.00066
V2 0.00027 0.00008 0.00018
V3 0.00032 -0.00030 -0.00035
V4 0.00016 0.00010 0.00008
Cu1 -0.00002 0.00001 0.00005
Cu2 -0.00026 0.00000 0.00015
Cu3 -0.00006 0.00021 0.00021
Y1 -0.00015 -0.00002 -0.00030
Y2 0.00041 -0.00002 0.00023

O1 moved by 0.01500 0.00001 -0.00001; energy -48382.985266
O1 -0.27982 0.16795 -0.03449
O2 -0.02333 -0.03941 0.01484
O3 0.02664 -0.00474 -0.03594
O4 -0.00224 -0.00503 0.00217
O5 -0.00049 0.00083 0.00294
O6 -0.00063 -0.00332 0.00231
O7 0.03005 -0.01224 0.00642
O8 0.03880 0.00863 0.03093
O9 0.00052 0.00390 0.00590
O10 0.00415 -0.00212 0.00410
O11 -0.00407 -0.00238 -0.00337
O12 0.00165 -0.00158 -0.00644
O13 -0.00417 0.00026 0.00189
O14 -0.00370 0.00098 0.00140
O15 -0.00082 0.00083 0.00112
O16 0.00190 -0.00069 0.00211
V1 0.00464 0.00278 -0.00299
V2 0.21193 -0.12370 0.01896
V3 -0.00228 -0.00008 -0.00525
V4 -0.00407 0.00675 0.00366
Cu1 -0.00492 -0.00060 -0.00706
Cu2 0.00273 -0.00208 -0.00178
Cu3 0.00888 0.00812 0.00215
Y1 -0.00453 -0.00787 -0.00750
Y2 0.00321 0.00478 0.00396

O1 moved by -0.01500 -0.00001 0.00001; energy -48382.985330
O1 0.26753 -0.15755 0.03190
O2 0.02348 0.03866 -0.01473
O3 -0.02606 0.00435 0.03548
O4 0.00211 0.00475 -0.00224
O5 0.00036 -0.00037 -0.00279
O6 0.00083 0.00530 -0.00302
O7 -0.03081 0.01266 -0.00654
O8 -0.03864 -0.00899 -0.03111
O9 -0.00134 -0.00346 -0.00396
O10 -0.00413 0.00239 -0.00405
O11 0.00398 0.00241 0.00294
O12 -0.00292 0.00065 0.00600
O13 0.00363 -0.00103 -0.00100
O14 0.00411 -0.00104 -0.00128
O15 0.00207 -0.00155 -0.00010
O16 -0.00194 0.00100 -0.00189
V1 -0.00431 -0.00272 0.00169
V2 -0.19834 0.11190 -0.01680
V3 0.00287 -0.00053 0.00452
V4 0.00450 -0.00635 -0.00347
Cu1 0.00483 0.00061 0.00695
Cu2 -0.00324 0.00205 0.00211
Cu3 -0.00990 -0.00626 -0.00124
Y1 0.00370 0.00783 0.00612
Y2 -0.00233 -0.00472 -0.00349

O1 moved by -0.00572 0.01387 0.00002; energy -48382.984686
O1 0.24830 -0.28055 0.00247
O2 0.00686 0.05586 -0.01373
O3 -0.02155 0.00316 0.03797
O4 0.00495 0.01819 -0.01431
O5 0.00047 -0.00036 -0.00266
O6 0.00066 0.00581 -0.00285
O7 -0.02697 0.01332 -0.01098
O8 -0.02593 -0.02501 -0.03465
O9 -0.00153 -0.00244 -0.00223
O10 -0.00254 0.00097 -0.00360
O11 0.00973 0.01611 0.00401
O12 -0.00387 0.00067 0.01008
O13 0.00254 -0.00153 0.00000
O14 0.00994 0.02105 0.00553
O15 0.00239 -0.00181 -0.00008
O16 -0.00170 0.00057 -0.00251
V1 -0.00506 -0.00401 -0.00054
V2 -0.18808 0.16157 -0.01192
V3 0.00197 0.00040 0.00493
V4 -0.00915 -0.02895 0.00605
Cu1 0.00522 0.00087 0.00816
Cu2 -0.00431 -0.00007 0.00160
Cu3 -0.01061 0.03455 0.00949
Y1 0.00886 0.01838 0.01285
Y2 -0.00058 -0.00677 -0.00305

O1 moved by 0.00572 -0.01387 -0.00002; energy -48382.984645
O1 -0.26164 0.28357 -0.00821
O2 -0.00630 -0.05712 0.01389
O3 0.02222 -0.00337 -0.03879
O4 -0.00501 -0.01824 0.01389
O5 -0.00061 0.00083 0.00283
O6 -0.00046 -0.00380 0.00214
O7 0.02607 -0.01322 0.01080
O8 0.02591 0.02535 0.03465
O9 0.00071 0.00294 0.00425
O10 0.00263 -0.00077 0.00370
O11 -0.00964 -0.01573 -0.00434
O12 0.00259 -0.00163 -0.01039
O13 -0.00315 0.00075 0.00095
O14 -0.00964 -0.02121 -0.00565
O15 -0.00114 0.00109 0.00112
O16 0.00169 -0.00030 0.00273
V1 0.00539 0.00403 -0.00086
V2 0.20534 -0.17243 0.01458
V3 -0.00141 -0.00096 -0.00572
V4 0.00943 0.02917 -0.00584
Cu1 -0.00538 -0.00079 -0.00826
Cu2 0.00382 -0.00003 -0.00132
Cu3 0.00675 -0.02670 -0.00580
Y1 -0.00963 -0.01826 -0.01387
Y2 0.00148 0.00680 0.00353

O1 moved by -0.00255 -0.00376 0.01430; energy -48382.986604
O1 -0.02498 0.02407 -0.10166
O2 0.00742 -0.01565 -0.00232
O3 0.00179 0.00825 -0.02658
O4 -0.00580 -0.01952 0.00916
O5 -0.00103 0.00119 0.00632
O6 -0.00025 -0.00045 0.00087
O7 0.00029 -0.00449 -0.00433
O8 0.00985 -0.00758 0.00018
O9 -0.00144 0.00418 0.01088
O10 0.00481 -0.00248 0.00537
O11 0.00369 -0.00234 -0.01063
O12 -0.00024 0.00517 0.00815
O13 -0.00461 -0.00111 0.00409
O14 0.00091 0.00933 0.00099
O15 0.00122 -0.00091 0.00255
O16 0.00124 -0.00073 0.00262
V1 -0.00038 -0.00109 -0.01058
V2 0.00420 -0.01257 0.06798
V3 -0.00062 0.00002 -0.01043
V4 0.00473 0.00779 0.01492
Cu1 -0.00082 0.00110 -0.00548
Cu2 0.00190 0.00246 -0.00198
Cu3 -0.00495 0.00744 0.02417
Y1 0.00176 -0.00504 0.01847
Y2 0.00135 0.00294 -0.00272

O1 moved by 0.00255 0.00376 -0.01430; energy -48382.986598
O1 0.02702 -0.02502 0.10413
O2 -0.00639 0.01533 0.00191
O3 -0.00165 -0.00858 0.02716
O4 0.00581 0.02007 -0.00966
O5 0.00091 -0.00074 -0.00620
O6 0.00046 0.00253 -0.00164
O7 -0.00059 0.00449 0.00456
O8 -0.01035 0.00689 -0.00157
O9 0.00063 -0.00383 -0.00909
O10 -0.00488 0.00284 -0.00544
O11 -0.00377 0.00257 0.01029
O12 -0.00118 -0.00601 -0.00844
O13 0.00415 0.00032 -0.00324
O14 -0.00061 -0.00977 -0.00093
O15 0.00005 0.00017 -0.00156
O16 -0.00134 0.00107 -0.00247
V1 0.00061 0.00110 0.00934
V2 -0.00520 0.01369 -0.06800
V3 0.00130 -0.00064 0.00982
V4 -0.00455 -0.00768 -0.01502
Cu1 0.00081 -0.00107 0.00563
Cu2 -0.00245 -0.00241 0.00238
Cu3 0.00492 -0.00731 -0.02405
Y1 -0.00315 0.00499 -0.02099
Y2 -0.00054 -0.00300 0.00310

O2 moved by 0.01500 0.00001 -0.00001; energy -48382.985866
O1 -0.02369 -0.00243 0.00207
O2 -0.19719 -0.04048 0.08612
O3 0.00835 0.00484 -0.01424
O4 0.00109 0.00050 0.00008
O5 -0.00318 -0.00496 -0.01497
O6 0.00192 0.00465 -0.00324
O7 -0.00271 0.00962 0.00241
O8 0.01216 0.01988 0.00970
O9 0.00034 0.00024 -0.00146
O10 -0.00229 -0.00044 -0.00264
O11 0.06252 0.00605 0.00338
O12 -0.00078 0.00077 0.00346
O13 0.00119 0.00224 -0.00301
O14 0.00334 -0.00231 0.00801
O15 -0.00049 0.00054 0.00002
O16 0.00233 -0.00157 0.00111
V1 -0.00121 -0.00509 0.00037
V2 0.05781 0.05349 -0.02925
V3 -0.00360 0.00128 0.00852
V4 -0.01120 -0.00725 -0.00818
Cu1 -0.00280 -0.00083 -0.00698
Cu2 0.07147 -0.00121 -0.04829
Cu3 0.02571 -0.03742 -0.00659
Y1 -0.00163 -0.00186 0.00790
Y2 0.00259 0.00176 0.00570

O2 moved by -0.01500 -0.00001 0.00001; energy -48382.985825
O1 0.02317 0.00259 -0.00273
O2 0.20392 0.04120 -0.09105
O3 -0.00824 -0.00495 0.01447
O4 -0.00131 -0.00054 -0.00037
O5 0.00318 0.00540 0.01499
O6 -0.00175 -0.00259 0.00267
O7 0.00246 -0.00957 -0.00229
O8 -0.01284 -0.02019 -0.01103
O9 -0.00115 0.00021 0.00340
O10 0.00228 0.00072 0.00263
O11 -0.06295 -0.00640 -0.00392
O12 -0.00062 -0.00165 -0.00383
O13 -0.00171 -0.00302 0.00389
O14 -0.00293 0.00205 -0.00811
O15 0.00175 -0.00128 0.00099
O16 -0.00242 0.00189 -0.00097
V1 0.00152 0.00511 -0.00168
V2 -0.05776 -0.05315 0.02973
V3 0.00423 -0.00187 -0.00916
V4 0.01165 0.00756 0.00863
Cu1 0.00280 0.00086 0.00710
Cu2 -0.07701 0.00112 0.05346
Cu3 -0.02585 0.03648 0.00690
Y1 0.00136 0.00185 -0.00847
Y2 -0.00177 -0.00181 -0.00524

O2 moved by -0.00572 0.01387 0.00002; energy -48382.985065
O1 -0.02753 0.04302 -0.01195
O2 0.03446 -0.31428 0.03652
O3 0.01574 -0.01564 -0.03165
O4 0.00573 0.00145 0.00295
O5 0.00024 -0.00261 0.00265
O6 0.00062 -0.00569 -0.00030
O7 0.01465 0.01588 0.01870
O8 0.02434 0.01720 0.02624
O9 0.00162 -0.00042 -0.00399
O10 -0.00043 0.00046 0.00067
O11 -0.02012 -0.00442 0.00909
O12 -0.00468 0.00994 -0.01723
O13 0.00017 0.00132 -0.00233
O14 -0.00331 -0.00991 0.00004
O15 -0.00201 0.00157 -0.00050
O16 0.00119 0.00020 0.00076
V1 0.00464 0.00230 0.00707
V2 0.03828 0.19599 -0.05725
V3 -0.00140 -0.00104 0.00137
V4 -0.01387 0.00877 -0.02151
Cu1 -0.00576 -0.00254 -0.00848
Cu2 -0.03952 0.01763 0.03171
Cu3 -0.02429 0.04362 0.00367
Y1 -0.00214 -0.00690 0.00759
Y2 0.00338 0.00408 0.00620

O2 moved by 0.00572 -0.01387 -0.00002; energy -48382.985052
O1 0.02681 -0.04211 0.01094
O2 -0.04348 0.31483 -0.03070
O3 -0.01527 0.01487 0.03116
O4 -0.00580 -0.00145 -0.00319
O5 -0.00034 0.00295 -0.00284
O6 -0.00050 0.00782 -0.00043
O7 -0.01532 -0.01581 -0.01886
O8 -0.02441 -0.01766 -0.02678
O9 -0.00242 0.00087 0.00590
O10 0.00038 -0.00019 -0.00072
O11 0.02051 0.00498 -0.00928
O12 0.00335 -0.01090 0.01713
O13 -0.00067 -0.00204 0.00314
O14 0.00375 0.00952 0.00012
O15 0.00325 -0.00229 0.00150
O16 -0.00120 0.00006 -0.00057
V1 -0.00436 -0.00239 -0.00833
V2 -0.03281 -0.18643 0.05292
V3 0.00195 0.00048 -0.00187
V4 0.01398 -0.00891 0.02126
Cu1 0.00565 0.00260 0.00846
Cu2 0.03892 -0.01857 -0.03101
Cu3 0.02873 -0.05301 -0.00429
Y1 0.00180 0.00684 -0.00801
Y2 -0.00247 -0.00406 -0.00564

O2 moved by -0.00255 -0.00376 0.01430; energy -48382.985518
O1 0.02749 -0.01910 0.00029
O2 0.13059 0.16115 -0.19070
O3 -0.01409 -0.00462 0.02573
O4 -0.00059 -0.00030 0.00126
O5 -0.00208 0.01081 0.03209
O6 -0.00219 -0.00159 0.00348
O7 0.00114 0.00253 0.00085
O8 -0.01858 -0.00656 -0.03791
O9 -0.00301 0.00036 0.01022
O10 0.00530 0.00194 0.00604
O11 -0.01280 -0.00023 -0.02270
O12 0.00410 -0.01291 0.00832
O13 -0.00401 -0.00607 0.00810
O14 0.00922 0.00579 0.01361
O15 0.00442 -0.00284 0.00256
O16 -0.00362 0.00254 0.00040
V1 -0.00113 0.00618 -0.01093
V2 -0.05552 -0.14063 0.10040
V3 0.00541 -0.00233 -0.01820
V4 -0.00753 -0.00867 0.01072
Cu1 0.00448 0.00008 0.00963
Cu2 -0.05788 -0.00310 0.05715
Cu3 -0.00970 0.01416 0.02107
Y1 0.00186 0.00589 -0.01659
Y2 -0.00126 -0.00249 -0.01489

O2 moved by 0.00255 0.00376 -0.01430; energy -48382.985523
O1 -0.02821 0.01944 -0.00095
O2 -0.12640 -0.17071 0.18817
O3 0.01467 0.00466 -0.02611
O4 0.00053 0.00030 -0.00142
O5 0.00191 -0.01024 -0.03172
O6 0.00236 0.00372 -0.00424
O7 -0.00148 -0.00233 -0.00062
O8 0.01832 0.00577 0.03755
O9 0.00220 0.00009 -0.00828
O10 -0.00529 -0.00165 -0.00602
O11 0.01280 0.00076 0.02248
O12 -0.00534 0.01180 -0.00856
O13 0.00347 0.00529 -0.00723
O14 -0.00909 -0.00624 -0.01376
O15 -0.00317 0.00212 -0.00155
O16 0.00356 -0.00223 -0.00021
V1 0.00141 -0.00623 0.00964
V2 0.05866 0.14927 -0.10212
V3 -0.00484 0.00177 0.01758
V4 0.00760 0.00876 -0.01112
Cu1 -0.00452 -0.00002 -0.00962
Cu2 0.05181 0.00309 -0.05290
Cu3 0.00916 -0.01372 -0.02043
Y1 -0.00223 -0.00600 0.01605
Y2 0.00214 0.00253 0.01538

O3 moved by 0.01500 0.00001 -0.00001; energy -48382.985926
O1 0.02628 -0.01278 0.00308
O2 0.00868 0.02002 -0.00841
O3 -0.18982 -0.00417 0.13539
O4 0.00588 -0.00243 0.00235
O5 0.00071 -0.00061 -0.00576
O6 0.00103 0.00485 -0.00288
O7 -0.00100 0.00830 0.00773
O8 -0.03285 -0.01225 -0.01145
O9 0.00439 -0.00212 -0.01498
O10 -0.00505 0.00188 -0.00485
O11 0.00132 -0.00688 0.01099
O12 -0.00419 -0.00346 -0.00496
O13 0.00699 -0.00252 -0.00051
O14 0.05004 0.00000 -0.00082
O15 0.00113 -0.00082 -0.00141
O16 -0.00233 0.00154 -0.00261
V1 -0.00190 0.00057 0.01065
V2 0.12619 -0.01359 -0.12547
V3 0.00301 -0.00257 0.00913
V4 -0.01294 0.01452 -0.00789
Cu1 0.00239 0.00004 0.00799
Cu2 -0.00465 -0.00164 0.00245
Cu3 0.00152 0.00135 -0.00303
Y1 0.00350 0.00408 -0.00982
Y2 0.01171 0.00867 0.01510

O3 moved by -0.01500 -0.00001 0.00001; energy -48382.985923
O1 -0.02649 0.01288 -0.00323
O2 -0.00790 -0.02043 0.00822
O3 0.19000 0.00208 -0.14000
O4 -0.00604 0.00256 -0.00252
O5 -0.00083 0.00107 0.00590
O6 -0.00083 -0.00281 0.00215
O7 0.00056 -0.00845 -0.00762
O8 0.03285 0.01186 0.01043
O9 -0.00522 0.00252 0.01679
O10 0.00498 -0.00153 0.00479
O11 -0.00141 0.00715 -0.01131
O12 0.00283 0.00256 0.00459
O13 -0.00739 0.00168 0.00134
O14 -0.04955 -0.00101 0.00049
O15 0.00019 0.00007 0.00245
O16 0.00223 -0.00121 0.00279
V1 0.00215 -0.00053 -0.01193
V2 -0.12795 0.01474 0.13203
V3 -0.00232 0.00199 -0.00980
V4 0.01324 -0.01396 0.00786
Cu1 -0.00240 -0.00001 -0.00794
Cu2 0.00412 0.00164 -0.00213
Cu3 -0.00165 -0.00102 0.00348
Y1 -0.00229 -0.00290 0.00831
Y2 -0.01084 -0.00895 -0.01514

O3 moved by -0.00572 0.01387 0.00002; energy -48382.986496
O1 -0.01450 0.00644 0.00650
O2 0.00176 -0.02142 -0.00413
O3 0.06964 -0.09390 -0.09196
O4 -0.00899 0.01931 -0.00012
O5 -0.00021 0.00021 0.00181
O6 -0.00023 -0.00141 0.00066
O7 -0.00400 0.02859 -0.00062
O8 0.00931 0.00547 0.01002
O9 -0.00435 -0.00184 0.00749
O10 0.00223 0.00318 0.00120
O11 -0.00515 0.01030 -0.01110
O12 0.00180 0.00152 0.00304
O13 -0.00140 0.00006 -0.00759
O14 -0.01522 0.00511 0.00055
O15 0.00386 -0.00174 0.00480
O16 -0.00130 0.00195 0.00249
V1 -0.00075 0.00098 -0.00609
V2 -0.06504 0.05252 0.08281
V3 -0.00150 -0.00318 -0.00254
V4 0.02905 -0.03051 0.01346
Cu1 -0.00189 -0.00036 -0.00471
Cu2 0.00242 0.00160 -0.00017
Cu3 -0.00394 -0.00362 0.00174
Y1 0.01259 0.01594 0.00136
Y2 -0.00417 0.00477 -0.00891

O3 moved by 0.00572 -0.01387 -0.00002; energy -48382.986494
O1 0.01407 -0.00644 -0.00668
O2 -0.00095 0.02083 0.00391
O3 -0.06969 0.09502 0.09130
O4 0.00896 -0.02000 -0.00028
O5 0.00009 0.00025 -0.00166
O6 0.00041 0.00346 -0.00138
O7 0.00391 -0.02824 0.00081
O8 -0.00994 -0.00616 -0.01124
O9 0.00353 0.00231 -0.00551
O10 -0.00223 -0.00293 -0.00122
O11 0.00523 -0.01021 0.01101
O12 -0.00317 -0.00245 -0.00342
O13 0.00082 -0.00087 0.00841
O14 0.01613 -0.00534 -0.00073
O15 -0.00264 0.00102 -0.00383
O16 0.00122 -0.00163 -0.00235
V1 0.00106 -0.00097 0.00475
V2 0.06537 -0.05324 -0.08164
V3 0.00215 0.00262 0.00185
V4 -0.02922 0.03108 -0.01339
Cu1 0.00188 0.00039 0.00484
Cu2 -0.00296 -0.00163 0.00044
Cu3 0.00380 0.00407 -0.00133
Y1 -0.01275 -0.01604 -0.00197
Y2 0.00493 -0.00493 0.00928

O3 moved by -0.00255 -0.00376 0.01430; energy -48382.984811
O1 -0.03796 0.02768 -0.02959
O2 -0.01604 -0.03838 0.01690
O3 0.17003 -0.01612 -0.33232
O4 -0.01110 0.00305 -0.01150
O5 -0.00262 0.00373 0.01668
O6 -0.00256 -0.00719 0.00743
O7 -0.00571 -0.00444 -0.01609
O8 0.02938 0.01891 0.03854
O9 -0.01479 0.00195 0.03106
O10 0.00617 0.00211 0.00257
O11 0.00835 -0.00742 -0.01157
O12 0.00711 0.00582 0.01269
O13 0.00085 -0.01737 0.02597
O14 -0.00631 0.01399 -0.01365
O15 0.00482 -0.00207 0.01010
O16 0.00169 -0.00143 0.00694
V1 0.00054 0.00027 -0.02734
V2 -0.14122 0.02287 0.27488
V3 0.00547 0.01168 -0.02261
V4 0.00478 -0.01278 0.03532
Cu1 -0.00627 0.00004 -0.01849
Cu2 0.00597 0.00171 -0.01198
Cu3 0.00022 -0.00054 0.00097
Y1 0.00645 0.00622 0.02350
Y2 -0.00722 -0.01231 -0.00841

O3 moved by 0.00255 0.00376 -0.01430; energy -48382.984893
O1 0.03686 -0.02694 0.02817
O2 0.01653 0.03728 -0.01680
O3 -0.15822 0.01126 0.31533
O4 0.01102 -0.00267 0.01145
O5 0.00249 -0.00328 -0.01651
O6 0.00277 0.00923 -0.00818
O7 0.00518 0.00411 0.01614
O8 -0.02922 -0.01911 -0.03884
O9 0.01411 -0.00153 -0.02941
O10 -0.00618 -0.00183 -0.00248
O11 -0.00835 0.00773 0.01084
O12 -0.00845 -0.00670 -0.01309
O13 -0.00158 0.01664 -0.02515
O14 0.00693 -0.01410 0.01382
O15 -0.00351 0.00133 -0.00904
O16 -0.00175 0.00176 -0.00671
V1 -0.00028 -0.00024 0.02602
V2 0.12916 -0.01867 -0.25528
V3 -0.00484 -0.01225 0.02175
V4 -0.00432 0.01248 -0.03500
Cu1 0.00616 0.00001 0.01840
Cu2 -0.00638 -0.00164 0.01235
Cu3 -0.00040 0.00084 -0.00039
Y1 -0.00544 -0.00537 -0.02480
Y2 0.00772 0.01167 0.00741

O4 moved by 0.01500 0.00001 -0.00001; energy -48382.985307
O1 -0.00231 0.00467 -0.00567
O2 0.00158 0.00656 0.00131
O3 0.00610 -0.00745 -0.01235
O4 -0.27437 -0.09036 -0.15640
O5 -0.00164 0.00228 0.00697
O6 -0.00182 -0.00015 0.00354
O7 0.05959 -0.03205 -0.00232
O8 -0.00033 -0.00022 0.00175
O9 -0.00506 0.00039 0.00642
O10 0.02212 0.00071 0.00081
O11 -0.02782 -0.00334 0.02805
O12 0.00098 -0.00006 0.00836
O13 -0.00189 -0.00512 0.00081
O14 0.02499 0.03998 -0.02299
O15 0.00574 -0.00210 0.00663
O16 -0.00385 0.00089 0.00776
V1 -0.00266 0.00223 -0.00985
V2 -0.00409 -0.00561 0.00337
V3 0.00822 -0.00051 -0.00621
V4 0.21283 0.09345 0.13894
Cu1 -0.00138 -0.00027 -0.00416
Cu2 -0.00259 -0.00279 -0.00889
Cu3 -0.00113 0.00499 -0.00149
Y1 -0.00434 -0.01903 0.01282
Y2 -0.00687 0.01290 0.00279

O4 moved by -0.01500 -0.00001 0.00001; energy -48382.985368
O1 0.00207 -0.00436 0.00494
O2 -0.00081 -0.00689 -0.00146
O3 -0.00579 0.00700 0.01252
O4 0.26250 0.08409 0.14530
O5 0.00151 -0.00181 -0.00678
O6 0.00201 0.00221 -0.00425
O7 -0.05981 0.03175 0.00264
O8 -0.00019 -0.00038 -0.00285
O9 0.00425 0.00004 -0.00453
O10 -0.02249 -0.00053 -0.00115
O11 0.02708 0.00345 -0.02815
O12 -0.00236 -0.00087 -0.00874
O13 0.00132 0.00462 0.00023
O14 -0.02433 -0.03976 0.02260
O15 -0.00450 0.00136 -0.00562
O16 0.00383 -0.00056 -0.00727
V1 0.00295 -0.00219 0.00852
V2 0.00461 0.00556 -0.00292
V3 -0.00725 -0.00023 0.00514
V4 -0.19930 -0.08694 -0.12700
Cu1 0.00130 0.00030 0.00420
Cu2 0.00201 0.00276 0.00913
Cu3 0.00097 -0.00448 0.00182
Y1 0.00344 0.01814 -0.01341
Y2 0.00700 -0.01230 -0.00288

O4 moved by -0.00572 0.01387 0.00002; energy -48382.986564
O1 -0.00392 0.01464 -0.01386
O2 0.00039 -0.00122 -0.00039
O3 -0.00459 0.02155 0.01233
O4 0.02336 -0.10396 0.01132
O5 -0.00033 0.00028 0.00157
O6 0.00044 0.00189 -0.00071
O7 -0.00770 -0.01415 -0.00865
O8 -0.00035 -0.00032 -0.00057
O9 0.00276 0.00369 0.00196
O10 -0.00829 -0.00387 0.00310
O11 0.00680 0.00103 0.00210
O12 -0.00148 -0.00088 -0.00174
O13 -0.00636 0.01722 0.01442
O14 0.00336 -0.00282 0.01438
O15 -0.00377 0.00088 -0.00472
O16 0.00404 -0.00546 -0.00168
V1 0.00268 -0.00226 0.00067
V2 0.01367 -0.00699 -0.00772
V3 0.00247 0.00386 -0.01275
V4 -0.01325 0.05168 -0.00565
Cu1 0.00002 0.00011 0.00041
Cu2 -0.00020 -0.00112 0.00016
Cu3 -0.00130 0.00235 0.00110
Y1 -0.00128 0.01073 0.00065
Y2 -0.00713 0.01313 -0.00571

O4 moved by 0.00572 -0.01387 -0.00002; energy -48382.986569
O1 0.00350 -0.01462 0.01349
O2 0.00034 0.00060 0.00022
O3 0.00457 -0.02136 -0.01169
O4 -0.01995 0.10418 -0.00876
O5 0.00022 0.00017 -0.00151
O6 -0.00021 0.00018 -0.00008
O7 0.00740 0.01445 0.00882
O8 -0.00016 -0.00027 -0.00056
O9 -0.00347 -0.00322 -0.00009
O10 0.00832 0.00416 -0.00305
O11 -0.00659 -0.00086 -0.00298
O12 0.00009 -0.00005 0.00125
O13 0.00589 -0.01818 -0.01389
O14 -0.00321 0.00206 -0.01413
O15 0.00489 -0.00158 0.00555
O16 -0.00408 0.00573 0.00191
V1 -0.00231 0.00223 -0.00185
V2 -0.01300 0.00728 0.00797
V3 -0.00194 -0.00458 0.01218
V4 0.01166 -0.05226 0.00452
Cu1 -0.00006 -0.00007 -0.00028
Cu2 -0.00029 0.00117 0.00030
Cu3 0.00114 -0.00197 -0.00062
Y1 0.00040 -0.01135 -0.00149
Y2 0.00688 -0.01186 0.00480

O4 moved by -0.00255 -0.00376 0.01430; energy -48382.986284
O1 0.00354 -0.01901 0.01117
O2 0.00028 0.00141 0.00183
O3 0.00205 -0.00298 -0.01054
O4 -0.07680 0.00258 -0.16173
O5 -0.00180 0.00363 0.01059
O6 -0.00214 0.00039 0.00387
O7 0.00370 -0.01077 -0.00017
O8 0.00313 0.00136 0.00648
O9 -0.00464 -0.00167 0.00119
O10 -0.00198 0.00582 0.00377
O11 0.00916 0.01031 0.02591
O12 0.00094 -0.00030 0.00763
O13 0.00094 0.00502 0.00202
O14 0.00159 0.01308 -0.02826
O15 0.00496 -0.00265 0.00660
O16 0.00086 0.00088 0.03299
V1 -0.00301 0.00318 -0.00962
V2 -0.01008 0.00412 -0.00017
V3 0.01129 -0.01244 -0.02103
V4 0.07191 0.01309 0.10773
Cu1 -0.00389 -0.00028 -0.00852
Cu2 -0.00138 -0.00276 -0.01255
Cu3 0.00060 -0.00006 -0.00575
Y1 -0.00855 -0.01436 0.01994
Y2 -0.00066 0.00239 0.01662

O4 moved by 0.00255 0.00376 -0.01430; energy -48382.986278
O1 -0.00389 0.01874 -0.01153
O2 0.00052 -0.00191 -0.00204
O3 -0.00179 0.00260 0.01075
O4 0.07597 -0.00395 0.16283
O5 0.00170 -0.00319 -0.01047
O6 0.00232 0.00163 -0.00460
O7 -0.00443 0.01097 0.00021
O8 -0.00373 -0.00198 -0.00772
O9 0.00387 0.00217 0.00076
O10 0.00213 -0.00560 -0.00370
O11 -0.00874 -0.00974 -0.02598
O12 -0.00230 -0.00061 -0.00809
O13 -0.00153 -0.00579 -0.00104
O14 -0.00140 -0.01337 0.02820
O15 -0.00373 0.00194 -0.00562
O16 -0.00104 -0.00054 -0.03386
V1 0.00334 -0.00317 0.00834
V2 0.01062 -0.00392 0.00072
V3 -0.01080 0.01201 0.02045
V4 -0.07004 -0.01226 -0.10794
Cu1 0.00392 0.00030 0.00870
Cu2 0.00085 0.00278 0.01287
Cu3 -0.00078 0.00043 0.00640
Y1 0.00818 0.01422 -0.02083
Y2 0.00081 -0.00175 -0.01678

O5 moved by 0.01500 0.00001 -0.00001; energy -48382.986076
O1 -0.00059 0.00046 -0.00129
O2 -0.00277 -0.00121 -0.00302
O3 0.00087 0.00003 -0.00239
O4 -0.00166 -0.00097 -0.00251
O5 -0.16989 0.01565 0.07492
O6 0.05899 0.00658 -0.00227
O7 -0.00051 -0.00005 -0.00128
O8 0.00034 -0.00008 -0.00362
O9 0.00412 -0.00831 0.01036
O10 -0.02458 -0.00179 0.00507
O11 -0.00306 -0.00034 -0.00297
O12 -0.00006 -0.00479 -0.00090
O13 0.00504 0.00366 -0.00790
O14 0.00078 -0.00005 -0.00096
O15 0.00046 0.00133 0.00330
O16 0.01076 -0.01215 -0.00816
V1 -0.01042 0.00665 -0.00118
V2 -0.00005 -0.00008 0.00540
V3 0.08772 -0.02866 -0.11719
V4 0.00044 0.00129 0.00429
Cu1 -0.00510 -0.00193 -0.00361
Cu2 0.04940 0.02457 0.05166
Cu3 -0.00017 0.00027 0.00161
Y1 -0.00153 -0.00305 0.00218
Y2 0.00149 0.00295 0.00049

O5 moved by -0.01500 -0.00001 0.00001; energy -48382.986081
O1 0.00027 -0.00036 0.00070
O2 0.00358 0.00078 0.00286
O3 -0.00068 -0.00029 0.00263
O4 0.00151 0.00093 0.00224
O5 0.16911 -0.01407 -0.07322
O6 -0.05880 -0.00520 0.00119
O7 0.00013 0.00009 0.00130
O8 -0.00085 -0.00052 0.00243
O9 -0.00499 0.00869 -0.00819
O10 0.02469 0.00216 -0.00502
O11 0.00307 0.00054 0.00237
O12 -0.00131 0.00381 0.00049
O13 -0.00537 -0.00413 0.00872
O14 -0.00046 -0.00028 0.00090
O15 0.00091 -0.00211 -0.00222
O16 -0.01078 0.01259 0.00863
V1 0.01047 -0.00628 -0.00035
V2 0.00060 0.00023 -0.00496
V3 -0.08566 0.02804 0.11744
V4 -0.00017 -0.00107 -0.00402
Cu1 0.00486 0.00201 0.00367
Cu2 -0.05071 -0.02566 -0.05372
Cu3 0.00005 0.00014 -0.00116
Y1 0.00119 0.00298 -0.00270
Y2 -0.00062 -0.00303 -0.00001

O5 moved by -0.00572 0.01387 0.00002; energy -48382.986501
O1 0.00057 -0.00048 0.00103
O2 -0.00322 -0.00461 0.00919
O3 -0.00098 -0.00054 0.00428
O4 0.00243 0.00117 0.00465
O5 0.07816 -0.09014 -0.15933
O6 -0.01987 -0.00491 0.00003
O7 -0.00034 0.00085 0.00277
O8 -0.00074 -0.00129 -0.00232
O9 -0.00908 0.01126 -0.01340
O10 0.01418 0.00512 0.00912
O11 0.00017 -0.00069 0.00718
O12 -0.00457 0.01067 0.00135
O13 -0.00804 -0.02506 0.00003
O14 -0.00157 -0.00112 0.00226
O15 -0.00278 0.00760 -0.00330
O16 -0.02279 0.01930 0.01320
V1 0.02200 -0.01850 0.00467
V2 0.00304 0.00553 -0.00381
V3 -0.04853 0.07777 0.13497
V4 0.00213 -0.00235 -0.00944
Cu1 0.00084 0.00198 0.00728
Cu2 -0.00086 0.01101 -0.00173
Cu3 -0.00018 -0.00080 -0.00219
Y1 0.00152 0.00461 -0.00527
Y2 -0.00148 -0.00640 -0.00118

O5 moved by 0.00572 -0.01387 -0.00002; energy -48382.986489
O1 -0.00088 0.00057 -0.00162
O2 0.00395 0.00416 -0.00931
O3 0.00117 0.00027 -0.00401
O4 -0.00258 -0.00122 -0.00492
O5 -0.07861 0.09142 0.15596
O6 0.02065 0.00713 -0.00080
O7 -0.00004 -0.00081 -0.00274
O8 0.00021 0.00067 0.00117
O9 0.00838 -0.01094 0.01574
O10 -0.01440 -0.00495 -0.00929
O11 -0.00025 0.00093 -0.00777
O12 0.00337 -0.01187 -0.00180
O13 0.00745 0.02423 0.00081
O14 0.00188 0.00076 -0.00231
O15 0.00415 -0.00839 0.00438
O16 0.02233 -0.01876 -0.01239
V1 -0.02226 0.01872 -0.00618
V2 -0.00250 -0.00535 0.00420
V3 0.04933 -0.07964 -0.13326
V4 -0.00185 0.00259 0.00972
Cu1 -0.00087 -0.00186 -0.00720
Cu2 0.00081 -0.01059 0.00262
Cu3 0.00005 0.00120 0.00266
Y1 -0.00181 -0.00472 0.00475
Y2 0.00236 0.00642 0.00161

O5 moved by -0.00255 -0.00376 0.01430; energy -48382.984304
O1 0.00251 -0.00164 0.00593
O2 -0.01205 -0.00200 0.02666
O3 -0.00538 -0.00060 0.01522
O4 0.00627 0.00423 0.01212
O5 0.10057 -0.11639 -0.44253
O6 -0.00001 0.01538 -0.01858
O7 0.00017 0.00111 0.00811
O8 -0.00286 -0.00229 0.00247
O9 0.01332 -0.00961 -0.01092
O10 0.03657 0.01472 0.02695
O11 -0.00174 0.00664 0.01695
O12 -0.00549 0.00170 -0.00736
O13 -0.02227 -0.03567 0.02647
O14 -0.00415 -0.00480 0.00998
O15 -0.00447 0.00230 -0.01077
O16 -0.03048 0.02874 -0.02444
V1 0.00286 -0.01605 0.03560
V2 0.00657 0.01026 -0.02098
V3 -0.10624 0.09487 0.36574
V4 0.00550 -0.00207 -0.02861
Cu1 0.00693 0.00598 0.01590
Cu2 0.01625 0.00459 0.02973
Cu3 -0.00137 -0.00294 -0.00284
Y1 0.00365 0.00899 -0.02287
Y2 -0.00463 -0.00546 -0.00794

O5 moved by 0.00255 0.00376 -0.01430; energy -48382.984405
O1 -0.00281 0.00172 -0.00649
O2 0.01278 0.00124 -0.02706
O3 0.00554 0.00031 -0.01486
O4 -0.00636 -0.00420 -0.01224
O5 -0.09035 0.10879 0.42097
O6 0.00060 -0.01305 0.01806
O7 -0.00054 -0.00107 -0.00797
O8 0.00243 0.00174 -0.00360
O9 -0.01410 0.01008 0.01256
O10 -0.03563 -0.01413 -0.02661
O11 0.00154 -0.00642 -0.01717
O12 0.00414 -0.00243 0.00709
O13 0.02124 0.03415 -0.02502
O14 0.00441 0.00443 -0.00997
O15 0.00570 -0.00307 0.01168
O16 0.02980 -0.02783 0.02368
V1 -0.00235 0.01546 -0.03673
V2 -0.00602 -0.00997 0.02125
V3 0.09809 -0.08578 -0.34173
V4 -0.00511 0.00223 0.02846
Cu1 -0.00688 -0.00582 -0.01581
Cu2 -0.01880 -0.00615 -0.03229
Cu3 0.00123 0.00333 0.00314
Y1 -0.00384 -0.00887 0.02215
Y2 0.00532 0.00529 0.00852

O6 moved by 0.01500 0.00001 -0.00001; energy -48382.985912
O1 -0.00090 0.00036 -0.00071
O2 0.00221 0.00112 -0.00186
O3 0.00102 -0.00010 -0.00249
O4 -0.00198 -0.00045 -0.00291
O5 0.05909 0.00284 0.01104
O6 -0.19286 -0.05952 0.08171
O7 0.00180 -0.00190 0.00057
O8 0.00005 -0.00033 0.00419
O9 0.00897 0.00215 -0.01602
O10 0.00117 0.00100 0.00026
O11 -0.00499 -0.00585 -0.01505
O12 0.01598 0.02013 0.01345
O13 0.00191 -0.00407 0.00527
O14 0.00139 0.00266 -0.00335
O15 -0.02478 -0.00443 0.00275
O16 -0.00161 0.00861 0.00173
V1 0.05581 0.05861 -0.03364
V2 -0.00151 -0.00503 0.00079
V3 -0.00428 -0.00427 -0.00992
V4 -0.00426 0.00002 0.00835
Cu1 0.00090 -0.01012 0.00017
Cu2 0.08376 -0.00423 -0.05292
Cu3 0.00193 0.00293 -0.00616
Y1 0.00205 0.00239 0.00613
Y2 -0.00089 -0.00254 0.00865

O6 moved by -0.01500 -0.00001 0.00001; energy -48382.985944
O1 0.00057 -0.00026 0.00014
O2 -0.00146 -0.00161 0.00156
O3 -0.00084 -0.00018 0.00278
O4 0.00185 0.00043 0.00269
O5 -0.05873 -0.00190 -0.01059
O6 0.18612 0.06311 -0.07778
O7 -0.00217 0.00193 -0.00048
O8 -0.00056 -0.00030 -0.00529
O9 -0.00973 -0.00179 0.01797
O10 -0.00108 -0.00066 -0.00020
O11 0.00482 0.00611 0.01474
O12 -0.01721 -0.02117 -0.01360
O13 -0.00251 0.00319 -0.00433
O14 -0.00110 -0.00302 0.00332
O15 0.02635 0.00369 -0.00181
O16 0.00140 -0.00823 -0.00161
V1 -0.05525 -0.05921 0.03234
V2 0.00205 0.00520 -0.00046
V3 0.00481 0.00359 0.00901
V4 0.00459 0.00020 -0.00823
Cu1 -0.00091 0.00981 -0.00010
Cu2 -0.07830 0.00347 0.04831
Cu3 -0.00207 -0.00251 0.00653
Y1 -0.00234 -0.00241 -0.00672
Y2 0.00171 0.00249 -0.00819

O6 moved by -0.00572 0.01387 0.00002; energy -48382.985449
O1 -0.00387 0.00310 -0.00145
O2 0.00305 -0.00616 -0.00282
O3 0.00327 -0.00112 -0.00644
O4 -0.00040 0.00057 0.00030
O5 -0.01723 -0.00459 0.00958
O6 0.01808 -0.26714 0.04758
O7 0.00008 0.00019 0.00026
O8 -0.01040 0.00690 -0.02166
O9 0.01435 -0.01568 -0.03107
O10 0.00521 0.00285 0.00173
O11 -0.00055 -0.00211 0.00626
O12 0.02325 0.02290 0.03031
O13 -0.00216 -0.00966 0.00223
O14 0.00060 0.00116 -0.00320
O15 -0.01821 0.03391 -0.01543
O16 0.01262 0.01352 0.01612
V1 0.02538 0.20169 -0.07021
V2 0.00625 0.00293 0.01098
V3 -0.01260 0.00390 -0.01976
V4 -0.00007 -0.00129 0.00152
Cu1 0.00020 -0.00889 -0.00251
Cu2 -0.05095 0.02259 0.03628
Cu3 0.00101 0.00303 -0.00661
Y1 0.00267 0.00416 0.00696
Y2 0.00046 -0.00677 0.01107

O6 moved by 0.00572 -0.01387 -0.00002; energy -48382.985407
O1 0.00354 -0.00298 0.00088
O2 -0.00224 0.00563 0.00266
O3 -0.00308 0.00084 0.00672
O4 0.00031 -0.00058 -0.00047
O5 0.01678 0.00479 -0.00967
O6 -0.01338 0.27434 -0.05311
O7 -0.00051 -0.00011 -0.00020
O8 0.00975 -0.00741 0.02015
O9 -0.01537 0.01660 0.03368
O10 -0.00526 -0.00260 -0.00171
O11 0.00050 0.00248 -0.00639
O12 -0.02480 -0.02382 -0.03106
O13 0.00153 0.00890 -0.00147
O14 -0.00034 -0.00157 0.00323
O15 0.01962 -0.03542 0.01696
O16 -0.01248 -0.01322 -0.01573
V1 -0.03018 -0.21150 0.07421
V2 -0.00564 -0.00262 -0.01060
V3 0.01332 -0.00421 0.01938
V4 0.00048 0.00150 -0.00153
Cu1 -0.00011 0.01289 0.00243
Cu2 0.05141 -0.02175 -0.03696
Cu3 -0.00118 -0.00270 0.00703
Y1 -0.00303 -0.00425 -0.00764
Y2 0.00038 0.00675 -0.01077

O6 moved by -0.00255 -0.00376 0.01430; energy -48382.985534
O1 0.00359 -0.00239 0.00145
O2 -0.00361 -0.00016 0.00419
O3 -0.00342 0.00018 0.01005
O4 0.00427 0.00115 0.00576
O5 -0.01324 0.00049 -0.02435
O6 0.12269 0.17971 -0.18451
O7 -0.00285 0.00255 0.00085
O8 0.00645 -0.01024 0.00952
O9 -0.01613 -0.00188 0.03043
O10 -0.00195 -0.00150 0.00205
O11 -0.00042 0.01238 0.02975
O12 -0.02138 -0.01285 -0.04118
O13 0.00637 0.00704 0.00902
O14 -0.00312 -0.00605 0.00767
O15 0.03066 -0.02182 0.00620
O16 0.00024 0.00052 -0.00133
V1 -0.05580 -0.16012 0.11244
V2 -0.00174 0.00538 -0.01106
V3 -0.00426 -0.00629 0.01110
V4 0.00585 0.00102 -0.01604
Cu1 0.00138 0.01819 0.01437
Cu2 -0.04835 -0.00230 0.05042
Cu3 -0.00429 -0.00628 0.00868
Y1 -0.00211 -0.00325 -0.01697
Y2 0.00118 0.00649 -0.01850

O6 moved by 0.00255 0.00376 -0.01430; energy -48382.985561
O1 -0.00390 0.00248 -0.00202
O2 0.00445 -0.00042 -0.00437
O3 0.00359 -0.00045 -0.00975
O4 -0.00441 -0.00118 -0.00599
O5 0.01304 -0.00028 0.02414
O6 -0.12394 -0.16716 0.18457
O7 0.00244 -0.00250 -0.00080
O8 -0.00710 0.00983 -0.01075
O9 0.01496 0.00204 -0.02789
O10 0.00188 0.00173 -0.00211
O11 0.00050 -0.01229 -0.03038
O12 0.01996 0.01223 0.04020
O13 -0.00682 -0.00772 -0.00811
O14 0.00342 0.00570 -0.00768
O15 -0.02873 0.02080 -0.00520
O16 -0.00031 -0.00041 0.00140
V1 0.05253 0.15048 -0.11104
V2 0.00231 -0.00514 0.01139
V3 0.00501 0.00587 -0.01128
V4 -0.00548 -0.00084 0.01610
Cu1 -0.00147 -0.01778 -0.01440
Cu2 0.05252 0.00164 -0.05299
Cu3 0.00413 0.00663 -0.00821
Y1 0.00176 0.00314 0.01633
Y2 -0.00031 -0.00644 0.01885

O7 moved by 0.01500 0.00001 -0.00001; energy -48382.985406
O1 0.03051 -0.01631 0.00143
O2 -0.00233 0.01480 0.00472
O3 -0.00068 -0.00455 -0.00689
O4 0.05947 0.01649 0.01890
O5 -0.00038 -0.00005 0.00034
O6 0.00208 0.00217 -0.00248
O7 -0.25788 0.17998 -0.02250
O8 -0.00185 -0.00153 0.00063
O9 -0.00268 -0.00284 -0.00054
O10 -0.00558 0.00327 -0.00152
O11 0.02856 -0.01062 -0.04091
O12 0.00617 0.00315 0.00681
O13 0.00392 -0.00038 -0.00065
O14 -0.02933 -0.02615 0.02102
O15 0.00258 -0.00111 0.00180
O16 -0.00080 0.00105 0.00310
V1 -0.00448 -0.00283 -0.00195
V2 -0.00851 0.00240 0.01066
V3 0.00228 -0.00232 -0.00317
V4 0.18630 -0.14873 0.01913
Cu1 -0.00067 0.00085 -0.00323
Cu2 0.00572 0.00456 0.00389
Cu3 -0.01327 -0.00870 0.00040
Y1 -0.00005 -0.00399 -0.00386
Y2 0.00093 0.00138 -0.00514

O7 moved by -0.01500 -0.00001 0.00001; energy -48382.985373
O1 -0.03034 0.01594 -0.00185
O2 0.00285 -0.01545 -0.00505
O3 0.00090 0.00461 0.00720
O4 -0.05991 -0.01638 -0.01953
O5 0.00025 0.00055 -0.00012
O6 -0.00189 -0.00011 0.00176
O7 0.26520 -0.19183 0.02355
O8 0.00140 0.00113 -0.00183
O9 0.00185 0.00327 0.00236
O10 0.00562 -0.00298 0.00204
O11 -0.02871 0.01122 0.04119
O12 -0.00753 -0.00405 -0.00726
O13 -0.00438 -0.00031 0.00147
O14 0.03045 0.02592 -0.02138
O15 -0.00131 0.00036 -0.00080
O16 0.00075 -0.00077 -0.00296
V1 0.00476 0.00288 0.00069
V2 0.00875 -0.00251 -0.01032
V3 -0.00186 0.00161 0.00238
V4 -0.19655 0.16139 -0.02142
Cu1 0.00065 -0.00081 0.00333
Cu2 -0.00633 -0.00459 -0.00366
Cu3 0.01491 0.00930 0.00212
Y1 0.00059 0.00301 0.00239
Y2 -0.00008 -0.00142 0.00571

O7 moved by -0.00572 0.01387 0.00002; energy -48382.984217
O1 -0.02300 0.01471 -0.00496
O2 0.01021 0.01335 0.00713
O3 0.00796 0.03304 0.00837
O4 -0.05292 -0.03323 -0.03056
O5 0.00000 0.00116 0.00125
O6 -0.00243 0.00002 0.00242
O7 0.28090 -0.33991 0.00814
O8 0.00353 0.01106 -0.01388
O9 0.00167 0.00423 0.00271
O10 0.00376 -0.00729 0.00257
O11 -0.02421 0.01057 0.04437
O12 -0.00539 -0.00363 -0.00758
O13 -0.00733 -0.00186 0.00390
O14 0.01535 0.05100 -0.02850
O15 -0.00091 -0.00005 -0.00071
O16 0.00092 -0.00110 -0.00433
V1 0.00458 0.00332 0.00021
V2 -0.00888 -0.02996 0.00443
V3 -0.00270 0.00273 0.00073
V4 -0.22354 0.25214 -0.02724
Cu1 0.00181 -0.00015 0.00450
Cu2 -0.00553 -0.00505 -0.00633
Cu3 0.02450 0.02069 0.01852
Y1 0.00441 0.01018 0.00392
Y2 -0.00272 -0.00600 0.01091

O7 moved by 0.00572 -0.01387 -0.00002; energy -48382.984315
O1 0.02323 -0.01463 0.00463
O2 -0.00950 -0.01413 -0.00728
O3 -0.00813 -0.03366 -0.00806
O4 0.05163 0.03223 0.02962
O5 -0.00012 -0.00068 -0.00110
O6 0.00262 0.00205 -0.00316
O7 -0.26278 0.32561 -0.00232
O8 -0.00406 -0.01155 0.01286
O9 -0.00249 -0.00382 -0.00098
O10 -0.00371 0.00765 -0.00207
O11 0.02378 -0.01033 -0.04372
O12 0.00390 0.00267 0.00706
O13 0.00707 0.00118 -0.00325
O14 -0.01467 -0.05058 0.02801
O15 0.00217 -0.00069 0.00170
O16 -0.00098 0.00139 0.00444
V1 -0.00428 -0.00325 -0.00137
V2 0.00948 0.02987 -0.00432
V3 0.00307 -0.00349 -0.00140
V4 0.20361 -0.23441 0.02323
Cu1 -0.00183 0.00017 -0.00435
Cu2 0.00491 0.00500 0.00665
Cu3 -0.02372 -0.02058 -0.01774
Y1 -0.00278 -0.01210 -0.00662
Y2 0.00362 0.00607 -0.01046

O7 moved by -0.00255 -0.00376 0.01430; energy -48382.986430
O1 0.00396 -0.00820 -0.00512
O2 0.00064 0.01220 0.00302
O3 0.00546 -0.00560 -0.01442
O4 -0.00435 -0.00550 -0.00031
O5 -0.00121 0.00238 0.00811
O6 0.00075 0.00144 0.00047
O7 -0.02553 0.03674 -0.12375
O8 -0.00536 -0.01471 0.01372
O9 -0.00208 0.00184 0.00710
O10 0.00766 0.00282 0.03423
O11 -0.01087 0.01266 -0.01407
O12 0.00461 0.00225 0.01481
O13 -0.00242 0.00100 0.00182
O14 0.00885 -0.01385 0.00038
O15 0.00214 -0.00184 0.00285
O16 0.00280 -0.00322 0.00325
V1 -0.00333 -0.00360 -0.01028
V2 0.00285 0.01301 0.01078
V3 -0.01049 -0.00427 -0.01311
V4 0.03445 -0.05111 0.05917
Cu1 -0.00140 0.00044 -0.00609
Cu2 0.00147 -0.00058 -0.00421
Cu3 0.00523 0.00349 0.00529
Y1 -0.01851 0.01635 0.02970
Y2 0.00472 0.00584 -0.00332

O7 moved by 0.00255 0.00376 -0.01430; energy -48382.986432
O1 -0.00430 0.00829 0.00442
O2 0.00010 -0.01264 -0.00333
O3 -0.00522 0.00538 0.01460
O4 0.00466 0.00571 0.00035
O5 0.00110 -0.00193 -0.00800
O6 -0.00054 0.00062 -0.00123
O7 0.02279 -0.03484 0.12306
O8 0.00467 0.01361 -0.01441
O9 0.00124 -0.00140 -0.00510
O10 -0.00771 -0.00256 -0.03507
O11 0.01061 -0.01228 0.01371
O12 -0.00594 -0.00316 -0.01493
O13 0.00187 -0.00183 -0.00087
O14 -0.00891 0.01354 -0.00019
O15 -0.00086 0.00110 -0.00181
O16 -0.00288 0.00356 -0.00304
V1 0.00356 0.00356 0.00889
V2 -0.00223 -0.01267 -0.01023
V3 0.01121 0.00372 0.01235
V4 -0.03295 0.04994 -0.05828
Cu1 0.00135 -0.00041 0.00617
Cu2 -0.00198 0.00058 0.00457
Cu3 -0.00455 -0.00273 -0.00454
Y1 0.01886 -0.01735 -0.03075
Y2 -0.00391 -0.00584 0.00366

O8 moved by 0.01500 0.00001 -0.00001; energy -48382.985681
O1 0.03845 -0.01206 0.01372
O2 0.01284 0.03116 -0.00884
O3 -0.03247 -0.00323 0.02411
O4 -0.00013 -0.00014 0.00344
O5 0.00054 -0.00003 -0.00267
O6 0.00037 -0.00969 0.00394
O7 -0.00188 0.00342 -0.00459
O8 -0.22158 -0.11290 -0.23565
O9 -0.00410 0.00182 0.01066
O10 0.00266 0.00028 0.00376
O11 0.00138 -0.00341 -0.00616
O12 0.01291 0.01608 0.00767
O13 -0.00247 -0.00301 0.00602
O14 0.00026 0.00433 0.00295
O15 0.00205 -0.00133 0.00245
O16 0.00372 -0.00313 0.01097
V1 0.00008 0.00018 -0.00912
V2 0.19310 0.09645 0.16315
V3 -0.00574 0.00680 -0.00566
V4 -0.00305 -0.00579 0.00071
Cu1 0.01703 -0.00375 0.03050
Cu2 -0.00947 0.00247 0.00686
Cu3 -0.00560 -0.00564 0.00780
Y1 0.00113 0.00467 -0.01247
Y2 -0.00002 -0.00354 -0.01355

O8 moved by -0.01500 -0.00001 0.00001; energy -48382.985664
O1 -0.03898 0.01208 -0.01493
O2 -0.01212 -0.03188 0.00879
O3 0.03318 0.00310 -0.02397
O4 0.00000 0.00013 -0.00366
O5 -0.00064 0.00049 0.00281
O6 -0.00025 0.01181 -0.00470
O7 0.00138 -0.00350 0.00473
O8 0.22591 0.11784 0.24343
O9 0.00329 -0.00138 -0.00872
O10 -0.00266 0.00001 -0.00375
O11 -0.00145 0.00363 0.00575
O12 -0.01418 -0.01679 -0.00781
O13 0.00193 0.00223 -0.00514
O14 0.00004 -0.00473 -0.00296
O15 -0.00076 0.00058 -0.00146
O16 -0.00373 0.00342 -0.01063
V1 0.00014 -0.00016 0.00783
V2 -0.19721 -0.10181 -0.17235
V3 0.00635 -0.00738 0.00498
V4 0.00335 0.00606 -0.00064
Cu1 -0.01743 0.00387 -0.02954
Cu2 0.00895 -0.00236 -0.00658
Cu3 0.00544 0.00592 -0.00733
Y1 -0.00140 -0.00473 0.01186
Y2 0.00086 0.00352 0.01398

O8 moved by -0.00572 0.01387 0.00002; energy -48382.986790
O1 -0.00674 -0.01728 -0.01708
O2 0.01404 0.01282 0.00703
O3 0.00131 0.00227 0.00793
O4 0.00002 0.00004 0.00018
O5 -0.00009 -0.00057 -0.00103
O6 -0.00004 0.01215 -0.00975
O7 -0.00080 0.00950 -0.00937
O8 -0.02183 -0.08990 -0.02562
O9 -0.00138 0.00023 0.00275
O10 -0.00021 0.00008 -0.00020
O11 -0.00262 0.00729 0.00233
O12 0.00691 0.00402 0.00618
O13 -0.00034 -0.00088 0.00145
O14 0.00041 0.00057 0.00103
O15 -0.00223 0.00266 0.00403
O16 0.00238 -0.00385 0.00018
V1 0.00111 -0.00716 -0.00222
V2 0.02085 0.07029 0.05929
V3 0.00066 0.00077 -0.00046
V4 0.00413 -0.00664 -0.00366
Cu1 -0.01430 0.00981 -0.02459
Cu2 -0.00023 -0.00270 0.00387
Cu3 -0.00123 -0.00446 0.00196
Y1 0.00042 0.00171 -0.00155
Y2 -0.00017 -0.00081 -0.00267

O8 moved by 0.00572 -0.01387 -0.00002; energy -48382.986804
O1 0.00644 0.01717 0.01644
O2 -0.01350 -0.01334 -0.00747
O3 -0.00145 -0.00256 -0.00736
O4 -0.00018 -0.00007 -0.00040
O5 -0.00003 0.00102 0.00119
O6 0.00024 -0.01032 0.00926
O7 0.00044 -0.00945 0.00929
O8 0.02123 0.08741 0.02389
O9 0.00054 0.00023 -0.00072
O10 0.00024 0.00020 0.00022
O11 0.00262 -0.00714 -0.00291
O12 -0.00826 -0.00501 -0.00654
O13 -0.00021 0.00008 -0.00053
O14 -0.00009 -0.00085 -0.00106
O15 0.00347 -0.00336 -0.00294
O16 -0.00237 0.00417 0.00010
V1 -0.00075 0.00716 0.00084
V2 -0.01917 -0.06801 -0.05733
V3 -0.00006 -0.00132 -0.00029
V4 -0.00382 0.00681 0.00391
Cu1 0.01373 -0.00947 0.02361
Cu2 -0.00035 0.00267 -0.00357
Cu3 0.00103 0.00490 -0.00145
Y1 -0.00068 -0.00169 0.00083
Y2 0.00097 0.00074 0.00299

O8 moved by -0.00255 -0.00376 0.01430; energy -48382.985239
O1 0.02056 -0.01546 0.00035
O2 0.00305 0.01880 -0.02719
O3 -0.00188 0.00655 0.02988
O4 0.00212 0.00090 0.00656
O5 -0.00312 -0.00250 0.00290
O6 0.00463 -0.01890 0.00685
O7 0.00164 -0.01664 0.01445
O8 -0.16204 -0.06241 -0.34158
O9 -0.00493 0.00205 0.01290
O10 0.00496 0.00111 0.00715
O11 0.00125 0.00029 -0.00854
O12 0.00839 0.01109 -0.00659
O13 -0.00378 -0.00441 0.00856
O14 0.00003 0.00095 0.00515
O15 -0.00241 0.00434 0.00780
O16 0.00756 -0.00276 0.00787
V1 0.00684 -0.00019 -0.00962
V2 0.10368 0.07147 0.19225
V3 -0.00539 0.00681 -0.01311
V4 -0.00900 0.00230 -0.00160
Cu1 0.03366 -0.00619 0.12079
Cu2 -0.00520 0.00282 0.01227
Cu3 -0.00282 -0.00076 0.01121
Y1 0.00195 0.00335 -0.01979
Y2 0.00028 -0.00262 -0.01893

O8 moved by 0.00255 0.00376 -0.01430; energy -48382.985291
O1 -0.02101 0.01566 -0.00084
O2 -0.00236 -0.01976 0.02734
O3 0.00173 -0.00712 -0.03001
O4 -0.00226 -0.00093 -0.00680
O5 0.00295 0.00290 -0.00267
O6 -0.00434 0.02069 -0.00747
O7 -0.00195 0.01701 -0.01470
O8 0.16133 0.06524 0.33300
O9 0.00412 -0.00159 -0.01093
O10 -0.00493 -0.00083 -0.00712
O11 -0.00128 0.00002 0.00817
O12 -0.00986 -0.01208 0.00600
O13 0.00323 0.00361 -0.00765
O14 0.00023 -0.00131 -0.00516
O15 0.00359 -0.00497 -0.00673
O16 -0.00750 0.00314 -0.00765
V1 -0.00648 0.00022 0.00839
V2 -0.10708 -0.07470 -0.19391
V3 0.00604 -0.00741 0.01235
V4 0.00939 -0.00205 0.00166
Cu1 -0.02937 0.00654 -0.11105
Cu2 0.00475 -0.00280 -0.01195
Cu3 0.00277 0.00131 -0.01075
Y1 -0.00223 -0.00339 0.01911
Y2 0.00054 0.00259 0.01937

O9 moved by 0.01500 0.00001 -0.00001; energy -48382.986010
O1 0.00075 -0.00077 -0.00144
O2 0.00113 0.00226 -0.00204
O3 0.00490 -0.00239 -0.01472
O4 -0.00469 0.00142 -0.00500
O5 0.00454 -0.00733 0.01322
O6 0.00943 0.02094 -0.00979
O7 -0.00245 0.00133 -0.00177
O8 -0.00396 -0.00286 -0.00665
O9 -0.17793 -0.00329 0.12619
O10 0.00478 -0.00048 0.00212
O11 0.00188 0.00016 -0.00605
O12 -0.02631 -0.01399 -0.00798
O13 0.04767 -0.00344 -0.00125
O14 0.00684 -0.00262 -0.00079
O15 0.03086 -0.01317 -0.00157
O16 -0.00107 0.00746 0.00796
V1 0.10355 -0.01356 -0.11321
V2 -0.00151 0.00155 0.01066
V3 -0.01296 0.01674 -0.00745
V4 0.00222 -0.00148 0.00924
Cu1 -0.00036 0.00079 -0.00330
Cu2 -0.00493 -0.00185 0.00148
Cu3 -0.00078 -0.00097 0.00676
Y1 0.01238 0.01028 0.01720
Y2 0.00605 0.00525 -0.01181

O9 moved by -0.01500 -0.00001 0.00001; energy -48382.986016
O1 -0.00110 0.00088 0.00084
O2 -0.00036 -0.00274 0.00187
O3 -0.00470 0.00215 0.01512
O4 0.00463 -0.00149 0.00483
O5 -0.00457 0.00779 -0.01321
O6 -0.00926 -0.01898 0.00905
O7 0.00208 -0.00130 0.00184
O8 0.00345 0.00225 0.00554
O9 0.17837 0.00558 -0.12078
O10 -0.00481 0.00050 -0.00221
O11 -0.00191 0.00011 0.00566
O12 0.02461 0.01287 0.00760
O13 -0.04858 0.00329 0.00241
O14 -0.00668 0.00230 0.00086
O15 -0.02961 0.01235 0.00197
O16 0.00105 -0.00688 -0.00783
V1 -0.10202 0.01287 0.10720
V2 0.00210 -0.00140 -0.01034
V3 0.01359 -0.01768 0.00697
V4 -0.00193 0.00169 -0.00913
Cu1 0.00032 -0.00069 0.00336
Cu2 0.00442 0.00185 -0.00120
Cu3 0.00066 0.00140 -0.00635
Y1 -0.01273 -0.01006 -0.01731
Y2 -0.00697 -0.00667 0.01325

O9 moved by -0.00572 0.01387 0.00002; energy -48382.986451
O1 0.00292 -0.00094 0.00433
O2 0.00012 -0.00183 0.00063
O3 -0.00389 -0.00224 0.00637
O4 0.00188 0.00297 0.00087
O5 -0.00974 0.01105 -0.01407
O6 -0.00168 -0.02195 -0.00235
O7 -0.00215 0.00238 0.00255
O8 0.00264 0.00129 0.00397
O9 0.06368 -0.10383 -0.08972
O10 -0.00759 0.02326 0.00098
O11 -0.00107 -0.00025 0.00227
O12 0.00602 0.00465 0.00840
O13 -0.01792 0.00564 0.00156
O14 -0.00080 -0.00012 -0.00681
O15 -0.01649 0.00500 0.01115
O16 -0.00476 0.03305 0.00087
V1 -0.05395 0.05345 0.07198
V2 -0.00089 0.00069 -0.00517
V3 0.03119 -0.03402 0.01289
V4 -0.00020 -0.00313 -0.00270
Cu1 -0.00087 -0.00051 -0.00096
Cu2 0.00277 0.00215 -0.00005
Cu3 0.00047 0.00051 -0.00438
Y1 -0.00227 0.00791 -0.00543
Y2 0.01262 0.01479 0.00283

O9 moved by 0.00572 -0.01387 -0.00002; energy -48382.986447
O1 -0.00320 0.00102 -0.00486
O2 0.00066 0.00136 -0.00080
O3 0.00408 0.00195 -0.00611
O4 -0.00201 -0.00297 -0.00107
O5 0.00947 -0.01043 0.01381
O6 0.00183 0.02410 0.00166
O7 0.00177 -0.00233 -0.00247
O8 -0.00316 -0.00188 -0.00508
O9 -0.06424 0.10298 0.09236
O10 0.00754 -0.02220 -0.00079
O11 0.00104 0.00050 -0.00267
O12 -0.00725 -0.00543 -0.00865
O13 0.01676 -0.00652 -0.00053
O14 0.00114 -0.00021 0.00684
O15 0.01792 -0.00565 -0.01063
O16 0.00437 -0.03311 -0.00087
V1 0.05428 -0.05261 -0.07383
V2 0.00142 -0.00053 0.00554
V3 -0.03003 0.03297 -0.01347
V4 0.00052 0.00330 0.00283
Cu1 0.00082 0.00046 0.00109
Cu2 -0.00327 -0.00212 0.00037
Cu3 -0.00059 -0.00008 0.00475
Y1 0.00208 -0.00785 0.00495
Y2 -0.01192 -0.01474 -0.00235

O9 moved by -0.00255 -0.00376 0.01430; energy -48382.984895
O1 0.00345 -0.00087 0.00921
O2 -0.00206 -0.00655 0.00751
O3 -0.01533 0.00151 0.03033
O4 0.00591 0.00199 0.00291
O5 0.01014 -0.01197 -0.01276
O6 -0.01798 -0.03790 0.01833
O7 -0.00042 0.00034 0.00602
O8 0.00922 0.00556 0.01492
O9 0.14322 -0.01356 -0.31945
O10 -0.01251 0.00164 -0.01318
O11 -0.00594 0.00122 0.01803
O12 0.02575 0.02083 0.03170
O13 -0.00753 0.01523 -0.01382
O14 0.00208 -0.01662 0.02367
O15 -0.04196 0.02533 -0.03016
O16 -0.00359 -0.00194 -0.01728
V1 -0.11230 0.01995 0.25463
V2 0.00011 -0.00087 -0.02629
V3 0.00556 -0.01352 0.03974
V4 0.00725 0.01145 -0.02243
Cu1 -0.00126 -0.00290 0.00058
Cu2 0.00639 0.00162 -0.01160
Cu3 0.00160 0.00308 -0.01801
Y1 -0.00507 -0.00868 -0.00199
Y2 0.00531 0.00563 0.02940

O9 moved by 0.00255 0.00376 -0.01430; energy -48382.984777
O1 -0.00381 0.00097 -0.00983
O2 0.00281 0.00607 -0.00767
O3 0.01537 -0.00173 -0.02975
O4 -0.00602 -0.00202 -0.00322
O5 -0.01024 0.01243 0.01322
O6 0.01851 0.04068 -0.01939
O7 0.00003 -0.00032 -0.00601
O8 -0.00973 -0.00616 -0.01602
O9 -0.15461 0.01820 0.33944
O10 0.01246 -0.00186 0.01298
O11 0.00596 -0.00094 -0.01847
O12 -0.02775 -0.02215 -0.03260
O13 0.00679 -0.01618 0.01447
O14 -0.00162 0.01623 -0.02367
O15 0.04414 -0.02669 0.03225
O16 0.00364 0.00270 0.01752
V1 0.12398 -0.02397 -0.27639
V2 0.00047 0.00102 0.02664
V3 -0.00517 0.01354 -0.04054
V4 -0.00694 -0.01125 0.02276
Cu1 0.00118 0.00295 -0.00071
Cu2 -0.00703 -0.00169 0.01182
Cu3 -0.00175 -0.00272 0.01858
Y1 0.00520 0.00942 0.00300
Y2 -0.00585 -0.00654 -0.02837

O10 moved by 0.01500 0.00001 -0.00001; energy -48382.985279
O1 0.00399 -0.00105 0.00523
O2 -0.00189 -0.00163 0.00467
O3 -0.00491 0.00021 0.00584
O4 0.02242 0.00025 0.00193
O5 -0.02425 0.00547 0.03458
O6 0.00122 0.00707 -0.00056
O7 -0.00581 0.00172 0.00735
O8 0.00240 0.00055 0.00530
O9 0.00432 -0.00585 -0.01281
O10 -0.27413 -0.08758 -0.14000
O11 -0.00232 0.00187 0.00811
O12 -0.00273 -0.00164 0.00185
O13 0.02638 0.03810 -0.02511
O14 -0.00065 -0.00617 0.00086
O15 -0.00347 0.00414 -0.00370
O16 0.05179 -0.02836 -0.00237
V1 -0.00072 -0.00501 0.00544
V2 -0.00144 0.00279 -0.00929
V3 0.21142 0.08262 0.11690
V4 0.00834 -0.00041 -0.00581
Cu1 -0.00314 0.00207 -0.00332
Cu2 -0.00376 -0.00383 -0.01116
Cu3 -0.00025 -0.00030 -0.00451
Y1 -0.00367 0.00995 0.00714
Y2 0.00089 -0.01499 0.01343

O10 moved by -0.01500 -0.00001 0.00001; energy -48382.985218
O1 -0.00429 0.00114 -0.00582
O2 0.00267 0.00114 -0.00489
O3 0.00510 -0.00047 -0.00552
O4 -0.02219 -0.00017 -0.00182
O5 0.02498 -0.00505 -0.03514
O6 -0.00103 -0.00519 -0.00015
O7 0.00538 -0.00172 -0.00763
O8 -0.00293 -0.00115 -0.00646
O9 -0.00525 0.00651 0.01492
O10 0.28633 0.09438 0.15036
O11 0.00233 -0.00162 -0.00859
O12 0.00140 0.00074 -0.00223
O13 -0.02730 -0.03938 0.02635
O14 0.00100 0.00559 -0.00106
O15 0.00472 -0.00515 0.00488
O16 -0.05207 0.02903 0.00228
V1 0.00097 0.00527 -0.00695
V2 0.00199 -0.00266 0.00970
V3 -0.22453 -0.08987 -0.12857
V4 -0.00843 0.00076 0.00636
Cu1 0.00314 -0.00208 0.00349
Cu2 0.00333 0.00390 0.01157
Cu3 0.00015 0.00072 0.00498
Y1 0.00400 -0.01071 -0.00712
Y2 0.00056 0.01601 -0.01295

O10 moved by -0.00572 0.01387 0.00002; energy -48382.986483
O1 -0.00376 0.00047 -0.00525
O2 0.00069 0.00037 -0.00019
O3 0.00352 0.00343 0.00119
O4 -0.00801 -0.00388 0.00380
O5 0.00739 0.00260 0.00186
O6 0.00046 0.00181 -0.00092
O7 0.00481 -0.00688 -0.00136
O8 -0.00113 -0.00062 -0.00179
O9 -0.00259 0.02486 0.01359
O10 0.02072 -0.11641 0.01590
O11 -0.00037 0.00005 0.00074
O12 -0.00065 -0.00050 -0.00021
O13 0.00148 -0.00048 0.01358
O14 -0.00601 0.01677 0.01260
O15 -0.00710 0.01625 -0.01370
O16 -0.00560 -0.01325 -0.00784
V1 0.01488 -0.00856 -0.00902
V2 0.00222 -0.00220 0.00117
V3 -0.01341 0.04591 -0.00473
V4 0.00190 0.00405 -0.01339
Cu1 -0.00107 0.00084 0.00081
Cu2 -0.00007 -0.00107 0.00020
Cu3 0.00006 0.00093 0.00026
Y1 -0.01139 0.01861 -0.01084
Y2 0.00306 0.01688 0.00356

O10 moved by 0.00572 -0.01387 -0.00002; energy -48382.986471
O1 0.00357 -0.00039 0.00486
O2 0.00004 -0.00088 0.00009
O3 -0.00345 -0.00371 -0.00082
O4 0.00785 0.00384 -0.00407
O5 -0.00775 -0.00195 -0.00119
O6 -0.00022 0.00039 0.00018
O7 -0.00525 0.00698 0.00134
O8 0.00065 0.00004 0.00075
O9 0.00198 -0.02492 -0.01205
O10 -0.02468 0.11671 -0.01886
O11 0.00033 0.00023 -0.00106
O12 -0.00074 -0.00042 -0.00014
O13 -0.00178 0.00015 -0.01307
O14 0.00625 -0.01704 -0.01233
O15 0.00843 -0.01687 0.01450
O16 0.00543 0.01332 0.00793
V1 -0.01468 0.00843 0.00785
V2 -0.00174 0.00241 -0.00096
V3 0.01592 -0.04596 0.00516
V4 -0.00146 -0.00368 0.01340
Cu1 0.00103 -0.00080 -0.00082
Cu2 -0.00049 0.00101 -0.00009
Cu3 -0.00017 -0.00053 0.00012
Y1 0.01238 -0.02035 0.01208
Y2 -0.00140 -0.01603 -0.00280

O10 moved by -0.00255 -0.00376 0.01430; energy -48382.986331
O1 0.00361 -0.00195 0.00513
O2 -0.00159 -0.00035 0.00415
O3 -0.00410 -0.00186 -0.00014
O4 -0.00315 0.00456 0.00312
O5 0.00923 0.00952 0.02075
O6 -0.00010 0.00102 0.00246
O7 -0.00166 0.00310 0.03366
O8 0.00285 0.00082 0.00632
O9 0.00092 -0.00300 -0.01094
O10 -0.06812 0.01831 -0.15024
O11 -0.00323 0.00244 0.01077
O12 0.00076 0.00044 0.00716
O13 0.00284 0.01284 -0.02929
O14 0.00261 0.00243 0.00106
O15 0.00622 -0.01911 0.01125
O16 0.00275 -0.00998 0.00202
V1 -0.00973 0.00475 -0.00129
V2 -0.00337 0.00277 -0.00854
V3 0.05472 0.00767 0.09650
V4 0.01490 -0.01346 -0.01894
Cu1 0.00021 0.00098 -0.00834
Cu2 -0.00073 -0.00250 -0.01207
Cu3 -0.00173 0.00048 -0.00855
Y1 0.00433 -0.00377 0.02445
Y2 -0.00839 -0.01616 0.01954

O10 moved by 0.00255 0.00376 -0.01430; energy -48382.986344
O1 -0.00389 0.00201 -0.00565
O2 0.00235 -0.00011 -0.00430
O3 0.00424 0.00155 0.00043
O4 0.00287 -0.00452 -0.00340
O5 -0.00977 -0.00927 -0.02070
O6 0.00025 0.00103 -0.00316
O7 0.00134 -0.00302 -0.03256
O8 -0.00334 -0.00140 -0.00736
O9 -0.00182 0.00357 0.01293
O10 0.06795 -0.01658 0.14810
O11 0.00317 -0.00215 -0.01112
O12 -0.00210 -0.00134 -0.00745
O13 -0.00329 -0.01370 0.03018
O14 -0.00225 -0.00285 -0.00115
O15 -0.00496 0.01868 -0.01039
O16 -0.00261 0.01020 -0.00183
V1 0.01004 -0.00475 -0.00019
V2 0.00387 -0.00260 0.00882
V3 -0.05468 -0.00869 -0.09670
V4 -0.01437 0.01348 0.01899
Cu1 -0.00027 -0.00094 0.00834
Cu2 0.00020 0.00248 0.01231
Cu3 0.00157 -0.00006 0.00889
Y1 -0.00371 0.00279 -0.02425
Y2 0.00924 0.01617 -0.01876

O11 moved by 0.01500 0.00001 -0.00001; energy -48382.985901
O1 -0.00411 0.00883 0.00518
O2 0.06308 0.00403 -0.00117
O3 0.00150 -0.00518 0.00776
O4 -0.02766 -0.00415 0.00330
O5 -0.00314 -0.00079 -0.00244
O6 -0.00479 -0.00156 -0.00247
O7 0.02831 -0.01425 -0.01008
O8 0.00120 -0.00250 0.00046
O9 0.00148 -0.00013 -0.00502
O10 -0.00233 -0.00119 -0.00413
O11 -0.19283 -0.00898 0.06615
O12 0.00381 0.00221 -0.01917
O13 0.00097 -0.00015 -0.00167
O14 0.00792 0.01056 -0.00818
O15 -0.00083 0.00066 -0.00134
O16 -0.00127 0.00175 -0.00316
V1 0.00448 0.00487 0.00927
V2 -0.00321 0.00064 -0.00273
V3 0.00201 0.00049 0.00564
V4 0.07611 -0.01349 -0.09359
Cu1 -0.00143 -0.00164 0.00055
Cu2 0.04996 0.02087 0.04512
Cu3 0.00139 -0.00023 0.00387
Y1 0.00098 0.00279 0.00175
Y2 -0.00158 -0.00348 0.00608

O11 moved by -0.01500 -0.00001 0.00001; energy -48382.985891
O1 0.00395 -0.00880 -0.00585
O2 -0.06238 -0.00376 0.00127
O3 -0.00122 0.00491 -0.00760
O4 0.02728 0.00404 -0.00350
O5 0.00299 0.00128 0.00266
O6 0.00500 0.00362 0.00163
O7 -0.02902 0.01406 0.00965
O8 -0.00164 0.00199 -0.00153
O9 -0.00231 0.00058 0.00701
O10 0.00234 0.00148 0.00413
O11 0.19474 0.00978 -0.06705
O12 -0.00523 -0.00317 0.01914
O13 -0.00152 -0.00064 0.00257
O14 -0.00773 -0.01116 0.00815
O15 0.00211 -0.00141 0.00236
O16 0.00120 -0.00145 0.00337
V1 -0.00427 -0.00495 -0.01067
V2 0.00380 -0.00070 0.00317
V3 -0.00138 -0.00107 -0.00635
V4 -0.07602 0.01352 0.09166
Cu1 0.00141 0.00169 -0.00045
Cu2 -0.04938 -0.01977 -0.04225
Cu3 -0.00380 -0.00083 -0.00349
Y1 -0.00131 -0.00274 -0.00237
Y2 0.00244 0.00345 -0.00567

O11 moved by -0.00572 0.01387 0.00002; energy -48382.986628
O1 -0.00090 0.01164 -0.00126
O2 -0.01805 -0.00414 0.00033
O3 -0.00696 0.00944 -0.00946
O4 0.00737 0.00125 0.00777
O5 0.00073 -0.00033 0.00715
O6 -0.00356 -0.00261 0.01023
O7 -0.02108 0.01168 0.01543
O8 -0.00412 0.00652 0.00016
O9 -0.00111 -0.00001 0.00424
O10 0.00252 0.00123 0.00426
O11 0.06562 -0.07720 -0.11231
O12 -0.00044 -0.00074 -0.00420
O13 -0.00178 -0.00115 0.00206
O14 -0.00576 -0.02148 -0.00063
O15 0.00175 -0.00119 0.00140
O16 -0.00030 0.00087 0.00192
V1 0.00296 0.00611 -0.00366
V2 0.01820 -0.01642 0.00535
V3 0.00120 -0.00312 -0.00812
V4 -0.03906 0.05783 0.08247
Cu1 -0.00042 -0.00176 -0.00168
Cu2 -0.00336 0.01204 -0.00196
Cu3 0.00645 0.01256 0.00685
Y1 -0.00182 -0.00406 -0.00299
Y2 0.00198 0.00300 -0.00336

O11 moved by 0.00572 -0.01387 -0.00002; energy -48382.986630
O1 0.00047 -0.01166 0.00062
O2 0.01826 0.00346 -0.00044
O3 0.00705 -0.00956 0.00945
O4 -0.00736 -0.00118 -0.00784
O5 -0.00080 0.00083 -0.00683
O6 0.00378 0.00459 -0.01094
O7 0.02104 -0.01172 -0.01597
O8 0.00348 -0.00694 -0.00125
O9 0.00030 0.00045 -0.00228
O10 -0.00250 -0.00093 -0.00424
O11 -0.06492 0.07663 0.11324
O12 -0.00090 -0.00016 0.00378
O13 0.00124 0.00037 -0.00117
O14 0.00606 0.02111 0.00063
O15 -0.00049 0.00046 -0.00037
O16 0.00022 -0.00054 -0.00172
V1 -0.00264 -0.00607 0.00230
V2 -0.01726 0.01643 -0.00485
V3 -0.00054 0.00249 0.00731
V4 0.03901 -0.05645 -0.08254
Cu1 0.00036 0.00179 0.00172
Cu2 0.00236 -0.01239 0.00160
Cu3 -0.00653 -0.01205 -0.00638
Y1 0.00148 0.00400 0.00240
Y2 -0.00116 -0.00298 0.00376

O11 moved by -0.00255 -0.00376 0.01430; energy -48382.984703
O1 -0.00180 -0.00237 -0.01167
O2 -0.00852 0.01047 -0.01896
O3 0.01221 -0.00834 -0.01039
O4 0.03172 0.01420 0.03082
O5 -0.00188 0.00730 0.01706
O6 -0.01169 0.00354 0.02511
O7 -0.04097 0.02959 -0.01420
O8 -0.00529 -0.00122 -0.01032
O9 -0.00627 0.00062 0.01897
O10 0.00788 0.00437 0.01337
O11 0.09323 -0.06421 -0.36712
O12 -0.00554 -0.00431 0.01760
O13 -0.00592 -0.00469 0.01137
O14 -0.01941 -0.03755 0.01981
O15 0.00471 -0.00378 0.00832
O16 0.00074 -0.00074 0.00915
V1 0.00291 0.00571 -0.02474
V2 0.00021 -0.00632 0.03146
V3 0.00342 -0.00383 -0.03085
V4 -0.08567 0.04216 0.27758
Cu1 0.00129 0.00047 -0.00083
Cu2 0.01385 0.00301 0.03718
Cu3 0.02143 0.01301 0.00923
Y1 -0.00387 -0.00594 -0.01361
Y2 0.00325 0.00882 -0.02437

O11 moved by 0.00255 0.00376 -0.01430; energy -48382.984616
O1 0.00167 0.00262 0.01122
O2 0.00896 -0.01130 0.01878
O3 -0.01208 0.00805 0.01099
O4 -0.03291 -0.01465 -0.03171
O5 0.00193 -0.00686 -0.01725
O6 0.01201 -0.00110 -0.02570
O7 0.04159 -0.03036 0.01526
O8 0.00479 0.00046 0.00915
O9 0.00551 -0.00016 -0.01718
O10 -0.00797 -0.00417 -0.01352
O11 -0.10390 0.06867 0.38559
O12 0.00413 0.00339 -0.01783
O13 0.00546 0.00394 -0.01060
O14 0.02020 0.03818 -0.02033
O15 -0.00349 0.00308 -0.00735
O16 -0.00081 0.00105 -0.00911
V1 -0.00268 -0.00595 0.02364
V2 0.00014 0.00701 -0.03149
V3 -0.00288 0.00334 0.03064
V4 0.09533 -0.04718 -0.29939
Cu1 -0.00130 -0.00038 0.00104
Cu2 -0.01241 -0.00162 -0.03397
Cu3 -0.02247 -0.01312 -0.00896
Y1 0.00372 0.00606 0.01300
Y2 -0.00252 -0.00904 0.02507

O12 moved by 0.01500 0.00001 -0.00001; energy -48382.986089
O1 0.00210 -0.00248 -0.00005
O2 0.00035 -0.00466 0.00372
O3 -0.00342 0.00110 0.00802
O4 0.00162 -0.00017 0.00186
O5 0.00059 -0.00380 -0.00593
O6 0.01672 0.03400 -0.01046
O7 0.00666 -0.00219 0.00623
O8 0.01323 0.01336 0.01494
O9 -0.02611 -0.00318 0.02381
O10 -0.00207 -0.00067 0.00092
O11 0.00446 0.00223 -0.00392
O12 -0.16792 -0.10417 -0.11403
O13 0.00058 0.00495 0.00150
O14 -0.00092 -0.00148 0.00389
O15 0.05206 -0.01759 0.01195
O16 -0.00745 0.00408 -0.00997
V1 0.12836 0.07438 0.09666
V2 -0.00283 -0.00261 -0.00866
V3 0.00202 -0.00721 0.00400
V4 -0.00381 0.00444 -0.00174
Cu1 -0.00353 0.00273 0.01017
Cu2 -0.01025 0.00534 0.00261
Cu3 0.00086 0.00152 -0.01689
Y1 -0.00116 -0.00298 -0.01044
Y2 -0.00010 0.00504 -0.00817

O12 moved by -0.01500 -0.00001 0.00001; energy -48382.986121
O1 -0.00249 0.00263 -0.00050
O2 0.00051 0.00405 -0.00384
O3 0.00359 -0.00136 -0.00770
O4 -0.00171 0.00015 -0.00203
O5 -0.00065 0.00425 0.00605
O6 -0.01643 -0.03164 0.00968
O7 -0.00704 0.00221 -0.00610
O8 -0.01388 -0.01419 -0.01630
O9 0.02477 0.00352 -0.02147
O10 0.00207 0.00094 -0.00091
O11 -0.00460 -0.00202 0.00352
O12 0.16410 0.10086 0.10658
O13 -0.00111 -0.00568 -0.00063
O14 0.00120 0.00109 -0.00388
O15 -0.05044 0.01693 -0.01034
O16 0.00751 -0.00355 0.00999
V1 -0.12444 -0.07041 -0.09196
V2 0.00349 0.00280 0.00902
V3 -0.00136 0.00654 -0.00462
V4 0.00411 -0.00420 0.00180
Cu1 0.00245 -0.00424 -0.00974
Cu2 0.00970 -0.00549 -0.00223
Cu3 -0.00108 -0.00112 0.01733
Y1 0.00083 0.00290 0.00974
Y2 0.00094 -0.00501 0.00855

O12 moved by -0.00572 0.01387 0.00002; energy -48382.986645
O1 -0.00205 0.00175 0.00503
O2 0.00152 0.01239 -0.01057
O3 -0.00134 0.00022 0.00292
O4 -0.00032 -0.00020 -0.00070
O5 -0.00431 0.01150 0.00629
O6 0.01293 0.01964 0.00303
O7 0.00052 -0.00093 0.00044
O8 0.00977 0.00526 0.01025
O9 -0.00298 0.00144 0.01085
O10 -0.00028 -0.00004 0.00020
O11 0.00069 0.00003 -0.00186
O12 -0.03148 -0.11423 -0.01443
O13 -0.00045 0.00044 0.00089
O14 0.00003 -0.00040 0.00099
O15 0.00308 -0.02242 -0.01332
O16 -0.00296 0.01253 -0.01716
V1 0.01178 0.06685 0.03679
V2 -0.00117 -0.00932 -0.00418
V3 0.00812 -0.00936 -0.00433
V4 0.00032 0.00115 0.00055
Cu1 -0.00118 0.01769 -0.00043
Cu2 0.00222 -0.00504 0.00388
Cu3 -0.00230 0.00950 -0.00899
Y1 -0.00082 -0.00116 -0.00393
Y2 0.00070 0.00273 -0.00222

O12 moved by 0.00572 -0.01387 -0.00002; energy -48382.986643
O1 0.00176 -0.00166 -0.00569
O2 -0.00076 -0.01269 0.01015
O3 0.00155 -0.00051 -0.00270
O4 0.00019 0.00019 0.00047
O5 0.00412 -0.01083 -0.00593
O6 -0.01260 -0.01787 -0.00349
O7 -0.00093 0.00096 -0.00037
O8 -0.01031 -0.00579 -0.01139
O9 0.00243 -0.00093 -0.00916
O10 0.00033 0.00034 -0.00019
O11 -0.00078 0.00019 0.00148
O12 0.03154 0.11539 0.01403
O13 -0.00011 -0.00130 0.00000
O14 0.00027 0.00005 -0.00104
O15 -0.00174 0.02178 0.01431
O16 0.00281 -0.01219 0.01751
V1 -0.01221 -0.06811 -0.03883
V2 0.00168 0.00950 0.00460
V3 -0.00746 0.00878 0.00351
V4 0.00002 -0.00096 -0.00041
Cu1 0.00007 -0.01852 0.00085
Cu2 -0.00269 0.00504 -0.00355
Cu3 0.00223 -0.00923 0.00967
Y1 0.00055 0.00115 0.00343
Y2 0.00009 -0.00280 0.00275

O12 moved by -0.00255 -0.00376 0.01430; energy -48382.985846
O1 -0.00615 0.00828 0.00754
O2 0.00353 -0.01856 0.00642
O3 -0.00310 0.00086 0.00966
O4 0.00761 0.00188 0.00927
O5 0.00027 -0.00038 -0.00697
O6 0.00496 0.02405 -0.02728
O7 0.00441 -0.00388 0.01289
O8 0.00073 0.00409 -0.01012
O9 -0.00003 0.00660 0.02451
O10 0.00258 0.00117 0.00752
O11 -0.01946 -0.01193 0.01256
O12 -0.05331 -0.00013 -0.21910
O13 -0.00216 -0.00123 0.00664
O14 -0.00356 -0.00516 0.00849
O15 0.01356 -0.01035 0.00415
O16 0.00199 -0.02576 0.02379
V1 0.05975 0.03957 0.13400
V2 0.01033 0.00194 -0.00318
V3 -0.00851 0.00490 -0.00513
V4 -0.00338 0.00417 -0.02010
Cu1 -0.01252 -0.03183 0.02805
Cu2 -0.00579 0.00548 0.01500
Cu3 0.00719 0.00477 0.02043
Y1 -0.00088 -0.00193 -0.01896
Y2 0.00196 0.00335 -0.02009

O12 moved by 0.00255 0.00376 -0.01430; energy -48382.985821
O1 0.00593 -0.00839 -0.00816
O2 -0.00287 0.01842 -0.00669
O3 0.00329 -0.00115 -0.00944
O4 -0.00793 -0.00194 -0.00957
O5 -0.00034 0.00076 0.00704
O6 -0.00477 -0.02182 0.02635
O7 -0.00490 0.00399 -0.01314
O8 -0.00116 -0.00459 0.00920
O9 -0.00059 -0.00598 -0.02237
O10 -0.00261 -0.00089 -0.00758
O11 0.01991 0.01249 -0.01319
O12 0.04948 -0.00274 0.22276
O13 0.00167 0.00045 -0.00581
O14 0.00390 0.00488 -0.00861
O15 -0.01239 0.00967 -0.00324
O16 -0.00216 0.02557 -0.02317
V1 -0.05662 -0.03728 -0.13407
V2 -0.00985 -0.00183 0.00350
V3 0.00913 -0.00553 0.00461
V4 0.00384 -0.00399 0.02048
Cu1 0.01159 0.03051 -0.02816
Cu2 0.00521 -0.00547 -0.01486
Cu3 -0.00716 -0.00366 -0.02504
Y1 0.00057 0.00188 0.01845
Y2 -0.00114 -0.00338 0.02072

O13 moved by 0.01500 0.00001 -0.00001; energy -48382.985988
O1 -0.00401 0.00151 -0.00515
O2 0.00183 0.00082 -0.00347
O3 0.00721 0.00158 0.00316
O4 -0.00167 -0.00733 -0.00109
O5 0.00514 -0.00595 -0.02345
O6 0.00233 -0.00004 0.00664
O7 0.00388 -0.00596 -0.00304
O8 -0.00246 -0.00127 -0.00487
O9 0.04760 0.00100 0.00213
O10 0.02687 0.01321 0.01125
O11 0.00123 -0.00098 -0.00625
O12 0.00016 -0.00030 -0.00201
O13 -0.18089 -0.08918 0.09574
O14 0.00220 0.01283 -0.00633
O15 0.00010 0.00738 0.00452
O16 -0.02637 0.00587 0.00523
V1 -0.01118 -0.00881 -0.01078
V2 0.00348 -0.00254 0.00774
V3 0.09993 0.10449 -0.06619
V4 -0.00198 -0.00273 0.00336
Cu1 0.00145 0.00007 0.00487
Cu2 0.00390 0.00207 0.00759
Cu3 -0.00036 0.00064 0.00358
Y1 0.00801 0.00565 -0.01650
Y2 0.01360 -0.03205 -0.00666

O13 moved by -0.01500 -0.00001 0.00001; energy -48382.985987
O1 0.00379 -0.00145 0.00466
O2 -0.00108 -0.00131 0.00333
O3 -0.00717 -0.00196 -0.00282
O4 0.00155 0.00725 0.00071
O5 -0.00527 0.00648 0.02369
O6 -0.00209 0.00215 -0.00740
O7 -0.00443 0.00619 0.00318
O8 0.00196 0.00068 0.00380
O9 -0.04864 -0.00119 -0.00060
O10 -0.02690 -0.01245 -0.01156
O11 -0.00126 0.00125 0.00587
O12 -0.00153 -0.00064 0.00163
O13 0.18213 0.08476 -0.09420
O14 -0.00185 -0.01331 0.00635
O15 0.00132 -0.00808 -0.00342
O16 0.02601 -0.00556 -0.00494
V1 0.01133 0.00896 0.00971
V2 -0.00299 0.00274 -0.00742
V3 -0.09838 -0.10111 0.06296
V4 0.00247 0.00295 -0.00317
Cu1 -0.00149 -0.00005 -0.00480
Cu2 -0.00444 -0.00206 -0.00739
Cu3 0.00023 -0.00024 -0.00318
Y1 -0.01034 -0.00543 0.01775
Y2 -0.01290 0.03141 0.00727

O13 moved by -0.00572 0.01387 0.00002; energy -48382.985568
O1 0.00192 -0.00140 0.00075
O2 0.00226 0.00204 -0.00315
O3 -0.00459 -0.00108 -0.01780
O4 -0.00389 0.01860 0.00900
O5 0.00146 -0.02067 -0.03032
O6 -0.00406 -0.00919 0.00078
O7 -0.00178 0.00076 0.00216
O8 -0.00184 -0.00139 -0.00360
O9 -0.02160 0.00468 0.01633
O10 0.02538 0.00951 0.01866
O11 -0.00027 -0.00011 -0.00220
O12 0.00389 0.00238 0.00132
O13 -0.01399 -0.26208 0.07575
O14 0.01084 0.01088 -0.01279
O15 0.00901 0.01118 0.01582
O16 -0.01106 0.03649 -0.00948
V1 -0.01011 0.00581 -0.02201
V2 -0.00482 0.00147 0.00958
V3 0.05200 0.16558 -0.07187
V4 -0.00540 -0.00709 0.00004
Cu1 0.00311 -0.00183 0.00592
Cu2 0.00349 0.00163 0.00643
Cu3 -0.00023 0.00095 -0.00006
Y1 -0.02389 0.01981 0.01631
Y2 -0.00582 0.01304 -0.00556

O13 moved by 0.00572 -0.01387 -0.00002; energy -48382.985561
O1 -0.00226 0.00151 -0.00136
O2 -0.00149 -0.00251 0.00299
O3 0.00480 0.00093 0.01830
O4 0.00390 -0.01867 -0.00890
O5 -0.00172 0.02084 0.03027
O6 0.00433 0.01131 -0.00139
O7 0.00146 -0.00081 -0.00214
O8 0.00132 0.00080 0.00251
O9 0.02131 -0.00404 -0.01449
O10 -0.02572 -0.00959 -0.01868
O11 0.00024 0.00038 0.00181
O12 -0.00529 -0.00328 -0.00173
O13 0.00780 0.26222 -0.07195
O14 -0.01072 -0.01123 0.01292
O15 -0.00797 -0.01200 -0.01511
O16 0.01129 -0.03573 0.00916
V1 0.01037 -0.00612 0.02064
V2 0.00542 -0.00137 -0.00925
V3 -0.04659 -0.16213 0.06733
V4 0.00568 0.00740 0.00009
Cu1 -0.00313 0.00192 -0.00583
Cu2 -0.00399 -0.00166 -0.00617
Cu3 0.00010 -0.00053 0.00048
Y1 0.02285 -0.02020 -0.01607
Y2 0.00801 -0.01743 0.00659

O13 moved by -0.00255 -0.00376 0.01430; energy -48382.985304
O1 0.00174 0.00011 0.00472
O2 -0.00380 -0.00534 0.00766
O3 -0.00139 -0.00905 0.02743
O4 0.00166 0.01162 0.00303
O5 -0.00965 0.00398 0.03772
O6 0.00516 0.00780 0.00782
O7 -0.00193 0.00478 0.00237
O8 0.00613 0.00349 0.01139
O9 -0.00957 -0.00077 -0.01785
O10 -0.03863 -0.00241 -0.04099
O11 -0.00230 0.00133 0.01286
O12 -0.00109 -0.00037 0.00659
O13 0.13976 0.20177 -0.20744
O14 -0.00897 -0.02250 0.01251
O15 0.00063 0.00089 -0.00094
O16 0.02881 -0.03329 0.00112
V1 -0.00166 -0.00378 0.00764
V2 0.00383 0.00084 -0.02539
V3 -0.09256 -0.17086 0.14929
V4 0.00029 0.00597 -0.00989
Cu1 -0.00319 0.00191 -0.01182
Cu2 -0.00332 -0.00313 -0.01765
Cu3 0.00080 -0.00039 -0.00784
Y1 -0.00464 -0.01261 0.02005
Y2 -0.00607 0.01998 0.02761

O13 moved by 0.00255 0.00376 -0.01430; energy -48382.985244
O1 -0.00202 -0.00001 -0.00525
O2 0.00457 0.00484 -0.00783
O3 0.00171 0.00864 -0.02699
O4 -0.00188 -0.01166 -0.00349
O5 0.00985 -0.00327 -0.03831
O6 -0.00506 -0.00591 -0.00850
O7 0.00148 -0.00465 -0.00221
O8 -0.00659 -0.00405 -0.01243
O9 0.00859 0.00145 0.01997
O10 0.03901 0.00247 0.04166
O11 0.00226 -0.00106 -0.01323
O12 -0.00017 -0.00048 -0.00685
O13 -0.14607 -0.21514 0.21288
O14 0.00908 0.02173 -0.01232
O15 0.00070 -0.00146 0.00213
O16 -0.02947 0.03410 -0.00097
V1 0.00165 0.00369 -0.00953
V2 -0.00333 -0.00069 0.02572
V3 0.10087 0.18291 -0.15620
V4 0.00021 -0.00572 0.01008
Cu1 0.00314 -0.00191 0.01192
Cu2 0.00290 0.00316 0.01795
Cu3 -0.00092 0.00080 0.00820
Y1 0.00255 0.01293 -0.01945
Y2 0.00699 -0.02071 -0.02697

O14 moved by 0.01500 0.00001 -0.00001; energy -48382.986041
O1 -0.00411 0.00899 0.00214
O2 0.00347 -0.00282 0.00942
O3 0.05007 0.00378 0.00322
O4 0.02464 0.01347 0.00962
O5 0.00056 -0.00138 -0.00475
O6 0.00135 0.00205 -0.00332
O7 -0.02995 0.00397 0.00500
O8 -0.00014 0.00003 -0.00054
O9 0.00642 0.00201 0.00453
O10 -0.00084 -0.00682 0.00063
O11 0.00783 -0.00306 -0.02052
O12 -0.00175 -0.00103 -0.00447
O13 0.00174 0.01219 -0.00542
O14 -0.17483 -0.08744 0.07911
O15 -0.00373 0.00157 -0.00423
O16 0.00425 -0.00502 -0.00271
V1 0.00338 -0.00238 0.00539
V2 -0.00845 -0.01197 -0.01497
V3 -0.00149 -0.00229 0.00196
V4 0.09910 0.10171 -0.05492
Cu1 0.00014 0.00035 0.00254
Cu2 0.00371 0.00187 0.00641
Cu3 -0.00144 -0.00065 0.00578
Y1 0.01237 -0.03195 -0.00557
Y2 0.00775 0.00480 -0.01430

O14 moved by -0.01500 -0.00001 0.00001; energy -48382.986046
O1 0.00370 -0.00897 -0.00279
O2 -0.00280 0.00226 -0.00956
O3 -0.04952 -0.00339 -0.00255
O4 -0.02477 -0.01397 -0.00959
O5 -0.00068 0.00183 0.00487
O6 -0.00115 0.00000 0.00256
O7 0.02988 -0.00390 -0.00503
O8 -0.00035 -0.00059 -0.00053
O9 -0.00711 -0.00147 -0.00262
O10 0.00082 0.00713 -0.00051
O11 -0.00782 0.00324 0.01997
O12 0.00039 0.00011 0.00405
O13 -0.00232 -0.01285 0.00625
O14 0.17335 0.09036 -0.07951
O15 0.00490 -0.00227 0.00516
O16 -0.00418 0.00518 0.00281
V1 -0.00303 0.00237 -0.00668
V2 0.00913 0.01202 0.01505
V3 0.00200 0.00168 -0.00270
V4 -0.09941 -0.10511 0.05722
Cu1 -0.00018 -0.00030 -0.00243
Cu2 -0.00421 -0.00187 -0.00602
Cu3 0.00127 0.00105 -0.00534
Y1 -0.01256 0.03254 0.00478
Y2 -0.00532 -0.00507 0.01311

O14 moved by -0.00572 0.01387 0.00002; energy -48382.985432
O1 0.00234 0.01822 0.01402
O2 -0.00288 -0.00983 -0.00109
O3 -0.01869 0.00380 0.01421
O4 0.02747 0.00767 0.01891
O5 -0.00019 -0.00005 -0.00279
O6 0.00224 0.00308 -0.00383
O7 -0.01305 0.03909 -0.00846
O8 0.00390 0.00200 0.00194
O9 -0.00530 -0.00139 -0.01705
O10 -0.00521 0.01754 0.00508
O11 0.00706 -0.01565 -0.03177
O12 -0.00146 -0.00095 -0.00384
O13 0.01112 0.01087 -0.01249
O14 -0.01214 -0.28177 0.08142
O15 0.00267 -0.00129 0.00134
O16 -0.00175 0.00136 0.00230
V1 -0.00448 0.00084 0.00932
V2 -0.01008 0.00210 -0.02355
V3 -0.00413 -0.00755 0.00046
V4 0.04540 0.17908 -0.06638
Cu1 -0.00060 0.00052 -0.00053
Cu2 0.00382 0.00175 0.00629
Cu3 0.00073 -0.00577 0.00793
Y1 -0.00572 0.01576 -0.00605
Y2 -0.02104 0.02055 0.01460

O14 moved by 0.00572 -0.01387 -0.00002; energy -48382.985448
O1 -0.00251 -0.01795 -0.01427
O2 0.00352 0.00933 0.00072
O3 0.01834 -0.00428 -0.01384
O4 -0.02740 -0.00737 -0.01921
O5 0.00008 0.00051 0.00291
O6 -0.00205 -0.00104 0.00309
O7 0.01230 -0.03961 0.00904
O8 -0.00440 -0.00263 -0.00304
O9 0.00444 0.00171 0.01879
O10 0.00504 -0.01711 -0.00539
O11 -0.00699 0.01619 0.03166
O12 0.00010 0.00003 0.00343
O13 -0.01146 -0.01165 0.01321
O14 0.01890 0.28206 -0.08483
O15 -0.00137 0.00054 -0.00029
O16 0.00159 -0.00095 -0.00210
V1 0.00472 -0.00077 -0.01060
V2 0.01070 -0.00155 0.02399
V3 0.00481 0.00686 -0.00111
V4 -0.05026 -0.18441 0.07096
Cu1 0.00056 -0.00050 0.00062
Cu2 -0.00439 -0.00174 -0.00595
Cu3 -0.00083 0.00608 -0.00750
Y1 0.00403 -0.01149 0.00474
Y2 0.02257 -0.02030 -0.01502

O14 moved by -0.00255 -0.00376 0.01430; energy -48382.985373
O1 0.00154 -0.00113 -0.00202
O2 0.00818 0.00623 0.01348
O3 -0.00908 -0.00192 -0.01826
O4 -0.03617 0.00012 -0.03880
O5 -0.00107 0.00271 0.01247
O6 -0.00399 -0.00443 0.00725
O7 0.03194 -0.03270 -0.00054
O8 0.00136 0.00120 0.00495
O9 -0.00175 -0.00714 0.02635
O10 0.00256 0.01057 0.00326
O11 -0.01192 0.00131 0.03178
O12 0.00351 0.00238 0.01181
O13 -0.00981 -0.02241 0.01261
O14 0.12969 0.22358 -0.19591
O15 0.00353 -0.00173 0.00586
O16 -0.00221 0.00419 0.00298
V1 0.00271 0.00137 -0.02541
V2 -0.00421 -0.00501 0.01099
V3 -0.00085 0.00407 -0.01021
V4 -0.09626 -0.18989 0.13973
Cu1 -0.00105 -0.00060 -0.00706
Cu2 -0.00229 -0.00259 -0.01643
Cu3 0.00150 0.00534 -0.01194
Y1 -0.00734 0.01877 0.02629
Y2 0.00154 -0.01232 0.01678

O14 moved by 0.00255 0.00376 -0.01430; energy -48382.985406
O1 -0.00184 0.00100 0.00130
O2 -0.00723 -0.00657 -0.01358
O3 0.00936 0.00140 0.01840
O4 0.03570 0.00015 0.03796
O5 0.00096 -0.00228 -0.01238
O6 0.00420 0.00652 -0.00802
O7 -0.03170 0.03235 0.00062
O8 -0.00197 -0.00185 -0.00620
O9 0.00084 0.00773 -0.02459
O10 -0.00249 -0.01031 -0.00308
O11 0.01168 -0.00128 -0.03179
O12 -0.00492 -0.00333 -0.01226
O13 0.00948 0.02204 -0.01195
O14 -0.12473 -0.21186 0.19277
O15 -0.00232 0.00101 -0.00488
O16 0.00219 -0.00395 -0.00292
V1 -0.00239 -0.00136 0.02415
V2 0.00505 0.00536 -0.01003
V3 0.00134 -0.00470 0.00952
V4 0.08979 0.17775 -0.13469
Cu1 0.00104 0.00063 0.00723
Cu2 0.00169 0.00258 0.01678
Cu3 -0.00162 -0.00491 0.01235
Y1 0.00690 -0.01810 -0.02710
Y2 0.00101 0.01194 -0.01762

O15 moved by 0.01500 0.00001 -0.00001; energy -48382.985091
O1 -0.00160 0.00135 0.00041
O2 -0.00073 -0.00353 0.00281
O3 0.00057 0.00358 0.00558
O4 0.00506 -0.00259 0.00466
O5 -0.00028 -0.00350 -0.00627
O6 -0.02502 -0.02986 0.01794
O7 0.00174 -0.00084 0.00171
O8 0.00112 -0.00279 -0.00410
O9 0.02965 -0.00582 -0.03998
O10 -0.00412 -0.00982 0.00240
O11 -0.00147 0.00073 0.00398
O12 0.05048 0.02325 0.02849
O13 -0.00098 0.00839 0.00257
O14 -0.00416 0.00023 0.00238
O15 -0.29917 0.15811 -0.05020
O16 0.02198 -0.00606 0.00046
V1 0.25352 -0.14673 0.02538
V2 0.00437 0.00239 -0.00278
V3 -0.00114 0.00663 0.00866
V4 -0.00187 0.00040 -0.00618
Cu1 -0.02757 0.01094 0.01540
Cu2 0.00362 -0.00511 -0.00143
Cu3 0.00084 0.00142 -0.00678
Y1 0.00305 0.00545 0.00413
Y2 -0.00789 -0.00623 -0.00924

O15 moved by -0.01500 -0.00001 0.00001; energy -48382.984989
O1 0.00129 -0.00127 -0.00098
O2 0.00150 0.00308 -0.00301
O3 -0.00038 -0.00382 -0.00525
O4 -0.00517 0.00256 -0.00491
O5 0.00018 0.00415 0.00647
O6 0.02606 0.03212 -0.01895
O7 -0.00215 0.00089 -0.00167
O8 -0.00168 0.00222 0.00302
O9 -0.03075 0.00639 0.04273
O10 0.00405 0.01031 -0.00255
O11 0.00147 -0.00047 -0.00440
O12 -0.05202 -0.02418 -0.02946
O13 0.00024 -0.00946 -0.00183
O14 0.00445 -0.00058 -0.00242
O15 0.31703 -0.17301 0.05416
O16 -0.02168 0.00610 -0.00017
V1 -0.27098 0.16128 -0.03030
V2 -0.00383 -0.00226 0.00310
V3 0.00170 -0.00748 -0.00937
V4 0.00220 -0.00019 0.00636
Cu1 0.02768 -0.01113 -0.01531
Cu2 -0.00413 0.00513 0.00173
Cu3 -0.00101 -0.00101 0.00727
Y1 -0.00342 -0.00556 -0.00474
Y2 0.00937 0.00616 0.01049

O15 moved by -0.00572 0.01387 0.00002; energy -48382.984873
O1 0.00150 -0.00145 -0.00115
O2 0.00164 0.00330 -0.00286
O3 -0.00049 -0.00310 -0.00406
O4 -0.00364 0.00157 -0.00433
O5 0.00156 0.01027 0.00768
O6 0.00611 0.04628 -0.02025
O7 -0.00164 0.00041 -0.00216
O8 -0.00170 0.00330 0.00582
O9 -0.02385 0.00295 0.04042
O10 0.00579 0.02227 -0.01356
O11 0.00152 -0.00053 -0.00509
O12 -0.03615 -0.03849 -0.03165
O13 0.00707 0.01059 0.00586
O14 0.00359 -0.00051 -0.00202
O15 0.28115 -0.24391 0.04525
O16 -0.01303 0.01150 -0.00384
V1 -0.25202 0.21064 -0.02761
V2 -0.00450 -0.00350 0.00114
V3 -0.01087 -0.02978 -0.00077
V4 0.00075 0.00039 0.00721
Cu1 0.03032 -0.01220 -0.01841
Cu2 -0.00503 0.00287 0.00306
Cu3 -0.00087 -0.00121 0.00709
Y1 -0.00134 -0.00663 -0.00361
Y2 0.01419 0.01497 0.01785

O15 moved by 0.00572 -0.01387 -0.00002; energy -48382.984977
O1 -0.00181 0.00154 0.00056
O2 -0.00088 -0.00378 0.00267
O3 0.00070 0.00282 0.00431
O4 0.00345 -0.00154 0.00403
O5 -0.00180 -0.00993 -0.00748
O6 -0.00582 -0.04358 0.01911
O7 0.00121 -0.00034 0.00219
O8 0.00113 -0.00391 -0.00703
O9 0.02273 -0.00260 -0.03756
O10 -0.00586 -0.02207 0.01380
O11 -0.00150 0.00079 0.00464
O12 0.03485 0.03695 0.03063
O13 -0.00770 -0.01170 -0.00494
O14 -0.00324 0.00016 0.00193
O15 -0.26013 0.23258 -0.04071
O16 0.01336 -0.01122 0.00416
V1 0.23195 -0.19905 0.02248
V2 0.00506 0.00368 -0.00071
V3 0.01172 0.02932 -0.00015
V4 -0.00038 -0.00021 -0.00697
Cu1 -0.03032 0.01184 0.01838
Cu2 0.00449 -0.00270 -0.00281
Cu3 0.00072 0.00158 -0.00657
Y1 0.00097 0.00655 0.00302
Y2 -0.01286 -0.01520 -0.01697

O15 moved by -0.00255 -0.00376 0.01430; energy -48382.986605
O1 0.00037 -0.00028 0.00183
O2 -0.00012 -0.00154 0.00154
O3 -0.00172 0.00338 0.01009
O4 0.00539 -0.00266 0.00615
O5 0.00218 -0.00435 -0.01180
O6 0.00748 -0.01848 0.00199
O7 0.00092 -0.00059 0.00253
O8 0.00164 0.00374 0.00742
O9 -0.00406 0.01176 -0.02717
O10 -0.00459 -0.01963 0.00896
O11 -0.00179 0.00033 0.00756
O12 0.00566 -0.00645 0.00350
O13 0.00168 0.01170 0.00206
O14 -0.00410 -0.00120 0.00420
O15 -0.03969 0.04358 -0.10073
O16 -0.00226 -0.00388 -0.00431
V1 0.01674 -0.02604 0.07622
V2 0.00013 -0.00110 -0.01025
V3 0.00429 0.00819 0.01573
V4 -0.00011 0.00072 -0.01161
Cu1 0.00423 -0.00016 0.00720
Cu2 0.00267 0.00362 -0.00255
Cu3 -0.00040 0.00152 -0.00573
Y1 0.00089 0.00270 -0.00403
Y2 0.00461 -0.00488 0.02122

O15 moved by 0.00255 0.00376 -0.01430; energy -48382.986605
O1 -0.00069 0.00038 -0.00237
O2 0.00088 0.00103 -0.00167
O3 0.00188 -0.00357 -0.00964
O4 -0.00543 0.00256 -0.00628
O5 -0.00228 0.00477 0.01185
O6 -0.00761 0.02053 -0.00247
O7 -0.00127 0.00061 -0.00244
O8 -0.00210 -0.00438 -0.00854
O9 0.00324 -0.01119 0.02884
O10 0.00449 0.01935 -0.00875
O11 0.00174 -0.00005 -0.00793
O12 -0.00684 0.00579 -0.00354
O13 -0.00222 -0.01238 -0.00128
O14 0.00433 0.00085 -0.00418
O15 0.03820 -0.04284 0.09885
O16 0.00213 0.00422 0.00434
V1 -0.01474 0.02476 -0.07708
V2 0.00046 0.00126 0.01050
V3 -0.00354 -0.00867 -0.01617
V4 0.00039 -0.00048 0.01164
Cu1 -0.00433 0.00012 -0.00706
Cu2 -0.00317 -0.00368 0.00278
Cu3 0.00029 -0.00109 0.00605
Y1 -0.00118 -0.00270 0.00348
Y2 -0.00262 0.00479 -0.01892

O16 moved by 0.01500 0.00001 -0.00001; energy -48382.985454
O1 0.00177 -0.00099 0.00114
O2 0.00277 0.00203 -0.00285
O3 -0.00219 -0.00244 0.00099
O4 -0.00394 0.00279 0.00074
O5 0.01080 -0.01989 -0.03531
O6 -0.00136 0.01405 0.00309
O7 -0.00098 0.00074 0.00308
O8 0.00356 0.00381 0.00908
O9 -0.00145 -0.00527 -0.00446
O10 0.05199 0.01546 0.01630
O11 -0.00125 -0.00068 0.00015
O12 -0.00821 -0.00680 -0.00089
O13 -0.02680 -0.02330 0.02045
O14 0.00433 -0.00029 -0.00157
O15 0.02232 -0.00550 0.00064
O16 -0.25400 0.17406 -0.05456
V1 -0.00310 0.00245 0.01011
V2 -0.00586 -0.00522 -0.00421
V3 0.17498 -0.14672 0.01635
V4 0.00095 -0.00242 -0.00282
Cu1 0.02864 -0.00140 0.03016
Cu2 0.00561 0.00472 0.00584
Cu3 0.00025 0.00131 -0.00250
Y1 0.00121 0.00228 -0.00628
Y2 -0.00001 -0.00281 -0.00266

O16 moved by -0.01500 -0.00001 0.00001; energy -48382.985489
O1 -0.00207 0.00109 -0.00170
O2 -0.00197 -0.00251 0.00264
O3 0.00236 0.00218 -0.00058
O4 0.00376 -0.00281 -0.00129
O5 -0.01069 0.01995 0.03451
O6 0.00164 -0.01184 -0.00376
O7 0.00058 -0.00068 -0.00297
O8 -0.00388 -0.00437 -0.01018
O9 0.00067 0.00544 0.00629
O10 -0.05186 -0.01541 -0.01593
O11 0.00122 0.00091 -0.00060
O12 0.00673 0.00556 0.00072
O13 0.02554 0.02246 -0.01931
O14 -0.00410 -0.00015 0.00159
O15 -0.02134 0.00503 0.00023
O16 0.24716 -0.16384 0.05384
V1 0.00357 -0.00206 -0.01137
V2 0.00638 0.00531 0.00448
V3 -0.16594 0.13570 -0.01438
V4 -0.00051 0.00269 0.00297
Cu1 -0.02938 0.00144 -0.03222
Cu2 -0.00601 -0.00464 -0.00545
Cu3 -0.00037 -0.00089 0.00287
Y1 -0.00152 -0.00229 0.00559
Y2 0.00006 0.00370 0.00400

O16 moved by -0.00572 0.01387 0.00002; energy -48382.984541
O1 -0.00165 0.00054 -0.00179
O2 -0.00210 -0.00168 0.00282
O3 0.00220 0.00308 -0.00075
O4 0.00206 -0.00640 -0.00121
O5 -0.01538 0.02192 0.04184
O6 0.00847 0.01285 0.00451
O7 0.00094 -0.00114 -0.00445
O8 -0.00457 -0.00708 -0.00889
O9 0.00684 0.03834 0.01136
O10 -0.04582 -0.02953 -0.02673
O11 0.00193 0.00174 -0.00059
O12 0.00562 0.01556 -0.02062
O13 0.01476 0.04624 -0.02857
O14 -0.00628 -0.00098 0.00359
O15 -0.01354 0.01066 -0.00221
O16 0.24366 -0.30156 0.02360
V1 -0.01073 -0.03522 0.00701
V2 0.00473 0.00429 0.00350
V3 -0.17887 0.21015 -0.02052
V4 -0.00160 0.00415 0.00294
Cu1 -0.00325 0.01805 0.00369
Cu2 -0.00572 -0.00569 -0.00781
Cu3 -0.00096 -0.00147 0.00590
Y1 -0.00447 -0.00717 0.01022
Y2 0.00372 0.01032 0.00317

O16 moved by 0.00572 -0.01387 -0.00002; energy -48382.984441
O1 0.00138 -0.00047 0.00125
O2 0.00291 0.00123 -0.00302
O3 -0.00206 -0.00332 0.00126
O4 -0.00223 0.00636 0.00067
O5 0.01567 -0.02186 -0.04309
O6 -0.00824 -0.01046 -0.00527
O7 -0.00133 0.00119 0.00459
O8 0.00431 0.00653 0.00800
O9 -0.00723 -0.03737 -0.00940
O10 0.04687 0.03070 0.02733
O11 -0.00197 -0.00150 0.00020
O12 -0.00707 -0.01678 0.02000
O13 -0.01570 -0.04781 0.02996
O14 0.00636 0.00054 -0.00342
O15 0.01437 -0.01144 0.00306
O16 -0.26023 0.31561 -0.02929
V1 0.01079 0.03547 -0.00788
V2 -0.00429 -0.00428 -0.00339
V3 0.19722 -0.22687 0.02415
V4 0.00210 -0.00384 -0.00287
Cu1 0.00284 -0.01779 -0.00369
Cu2 0.00533 0.00581 0.00818
Cu3 0.00083 0.00191 -0.00555
Y1 0.00414 0.00710 -0.01091
Y2 -0.00472 -0.00869 -0.00087

O16 moved by -0.00255 -0.00376 0.01430; energy -48382.985864
O1 0.00163 -0.00172 0.00211
O2 0.00140 0.00062 0.00065
O3 -0.00242 0.00106 0.00692
O4 0.00761 0.00202 0.03527
O5 -0.00680 0.00958 -0.02481
O6 -0.00016 0.01144 0.00083
O7 0.00261 -0.00320 0.00319
O8 0.01013 0.00468 0.00973
O9 0.00547 -0.00461 -0.01534
O10 -0.00400 -0.00505 0.00197
O11 -0.00331 0.00050 0.00854
O12 -0.00980 -0.02463 0.02126
O13 0.00775 -0.01455 0.00276
O14 -0.00191 0.00126 0.00223
O15 -0.00122 -0.00593 -0.00412
O16 -0.04889 0.04305 -0.20422
V1 0.00366 0.01636 0.01213
V2 -0.00354 -0.00409 -0.01061
V3 0.02667 -0.04142 0.06038
V4 -0.00954 -0.00324 -0.01432
Cu1 0.03427 -0.00258 0.09405
Cu2 0.00173 0.00072 -0.00206
Cu3 0.00150 0.00189 -0.00801
Y1 0.00388 0.00612 -0.00484
Y2 -0.01667 0.01170 0.02634

O16 moved by 0.00255 0.00376 -0.01430; energy -48382.985831
O1 -0.00196 0.00182 -0.00270
O2 -0.00064 -0.00111 -0.00081
O3 0.00263 -0.00132 -0.00669
O4 -0.00772 -0.00205 -0.03468
O5 0.00671 -0.00926 0.02489
O6 0.00037 -0.00932 -0.00145
O7 -0.00298 0.00321 -0.00317
O8 -0.01084 -0.00533 -0.01102
O9 -0.00633 0.00495 0.01736
O10 0.00367 0.00515 -0.00218
O11 0.00329 -0.00022 -0.00893
O12 0.00854 0.02439 -0.02230
O13 -0.00798 0.01364 -0.00205
O14 0.00223 -0.00156 -0.00232
O15 0.00255 0.00518 0.00521
O16 0.05438 -0.04406 0.21169
V1 -0.00348 -0.01657 -0.01359
V2 0.00412 0.00428 0.01102
V3 -0.02690 0.04201 -0.06166
V4 0.00981 0.00341 0.01454
Cu1 -0.03824 0.00200 -0.10077
Cu2 -0.00224 -0.00069 0.00230
Cu3 -0.00163 -0.00147 0.00846
Y1 -0.00417 -0.00620 0.00435
Y2 0.01685 -0.01089 -0.02549

V1 moved by 0.01500 0.00001 -0.00001; energy -48382.982475
O1 0.00431 -0.00375 -0.00100
O2 -0.00099 0.00403 -0.00052
O3 -0.00194 -0.00195 -0.00027
O4 -0.00289 0.00151 -0.00358
O5 -0.01020 0.01952 0.00603
O6 0.05612 0.05501 -0.03418
O7 -0.00483 0.00291 -0.00367
O8 -0.00032 0.00069 0.00666
O9 0.10142 -0.01583 -0.10586
O10 -0.00096 0.01581 -0.00650
O11 0.00437 0.00494 0.00476
O12 0.12355 0.06196 0.09702
O13 -0.01160 -0.01629 -0.00765
O14 0.00338 -0.00384 0.00228
O15 0.27225 -0.16134 0.02502
O16 -0.00333 -0.01276 -0.00020
V1 -0.65243 0.03463 0.02118
V2 -0.00638 -0.00003 -0.00320
V3 0.01917 -0.00722 -0.01014
V4 0.00698 0.00042 -0.00009
Cu1 0.04415 0.02537 -0.01210
Cu2 0.02642 0.00756 -0.01668
Cu3 -0.00662 -0.00742 0.02356
Y1 -0.00829 -0.01057 -0.01005
Y2 0.04869 0.00663 0.02918

V1 moved by -0.01500 -0.00001 0.00001; energy -48382.982540
O1 -0.00465 0.00385 0.00042
O2 0.00176 -0.00456 0.00035
O3 0.00212 0.00169 0.00050
O4 0.00271 -0.00158 0.00325
O5 0.01070 -0.01969 -0.00595
O6 -0.05495 -0.05122 0.03209
O7 0.00442 -0.00287 0.00368
O8 -0.00028 -0.00128 -0.00784
O9 -0.10417 0.01623 0.11405
O10 0.00077 -0.01548 0.00632
O11 -0.00437 -0.00472 -0.00524
O12 -0.12927 -0.06816 -0.10419
O13 0.01091 0.01510 0.00810
O14 -0.00303 0.00349 -0.00233
O15 -0.25226 0.14563 -0.02073
O16 0.00334 0.01331 0.00036
V1 0.63891 -0.01497 -0.02355
V2 0.00696 0.00021 0.00363
V3 -0.01851 0.00699 0.00976
V4 -0.00662 -0.00017 0.00034
Cu1 -0.04408 -0.02594 0.01181
Cu2 -0.02729 -0.00725 0.01675
Cu3 0.00657 0.00782 -0.02321
Y1 0.00784 0.01034 0.00945
Y2 -0.04748 -0.00680 -0.02781

V1 moved by -0.00572 0.01387 0.00002; energy -48382.982670
O1 0.00072 -0.00152 -0.00142
O2 -0.00379 -0.00145 0.00536
O3 0.00137 0.00174 0.00093
O4 0.00301 -0.00202 0.00418
O5 0.01031 -0.02361 -0.02078
O6 0.03635 0.21529 -0.07124
O7 -0.00111 0.00114 -0.00200
O8 -0.00010 -0.00778 -0.00527
O9 -0.05183 0.05422 0.07607
O10 -0.00446 -0.01623 0.00331
O11 0.00293 0.00630 0.00643
O12 0.01829 0.06993 0.03527
O13 -0.00416 0.00826 -0.00113
O14 -0.00323 0.00112 0.00000
O15 -0.23089 0.19829 -0.01805
O16 0.00355 -0.02923 0.00735
V1 0.25432 -0.56772 -0.01435
V2 0.00219 0.00984 -0.00037
V3 -0.00811 0.05600 0.02651
V4 0.00034 -0.00185 -0.00475
Cu1 -0.00946 0.05020 0.01169
Cu2 0.01702 -0.01301 -0.01884
Cu3 -0.00299 -0.00679 0.01161
Y1 0.00192 0.00677 0.01111
Y2 -0.03214 -0.00789 -0.04162

V1 moved by 0.00572 -0.01387 -0.00002; energy -48382.982608
O1 -0.00094 0.00152 0.00083
O2 0.00458 0.00103 -0.00553
O3 -0.00123 -0.00201 -0.00063
O4 -0.00320 0.00197 -0.00455
O5 -0.00960 0.02360 0.02065
O6 -0.02999 -0.20234 0.06483
O7 0.00064 -0.00105 0.00194
O8 -0.00042 0.00715 0.00434
O9 0.05117 -0.05398 -0.07158
O10 0.00436 0.01662 -0.00360
O11 -0.00283 -0.00592 -0.00683
O12 -0.01932 -0.07065 -0.03671
O13 0.00371 -0.00882 0.00169
O14 0.00358 -0.00151 -0.00003
O15 0.25405 -0.21099 0.02247
O16 -0.00321 0.02979 -0.00745
V1 -0.28451 0.56884 0.01387
V2 -0.00176 -0.00968 0.00060
V3 0.00867 -0.05697 -0.02617
V4 0.00007 0.00209 0.00504
Cu1 0.00978 -0.04972 -0.01211
Cu2 -0.01749 0.01286 0.01881
Cu3 0.00277 0.00702 -0.01072
Y1 -0.00237 -0.00712 -0.01168
Y2 0.03353 0.00826 0.04251

V1 moved by -0.00255 -0.00376 0.01430; energy -48382.982176
O1 -0.00389 0.00077 -0.01038
O2 0.00286 0.00725 -0.00937
O3 0.01111 -0.00128 -0.02516
O4 -0.00890 -0.00219 -0.01152
O5 -0.00020 0.00657 0.04157
O6 -0.05372 -0.15160 0.10875
O7 0.00003 -0.00075 -0.00820
O8 -0.00847 -0.00354 -0.01314
O9 -0.12550 0.02396 0.27699
O10 0.00735 -0.00605 -0.00027
O11 0.00749 -0.00195 -0.02558
O12 0.04751 0.03732 0.13131
O13 -0.00605 -0.02455 0.00305
O14 0.00592 0.01317 -0.02118
O15 0.02122 -0.02850 0.07755
O16 0.01030 0.02397 0.01605
V1 0.13104 0.13442 -0.66701
V2 -0.00089 -0.00292 0.02837
V3 -0.00831 0.01251 -0.04571
V4 -0.00692 -0.00721 0.03617
Cu1 0.01351 -0.01215 -0.02019
Cu2 -0.02630 -0.00922 0.01849
Cu3 0.00294 0.00056 0.02925
Y1 0.00885 0.02035 0.05497
Y2 -0.02096 -0.02896 0.03522

V1 moved by 0.00255 0.00376 -0.01430; energy -48382.982268
O1 0.00349 -0.00063 0.00974
O2 -0.00209 -0.00777 0.00917
O3 -0.01078 0.00100 0.02519
O4 0.00877 0.00217 0.01128
O5 0.00022 -0.00630 -0.04144
O6 0.05728 0.16559 -0.11253
O7 -0.00045 0.00081 0.00819
O8 0.00777 0.00275 0.01168
O9 0.11272 -0.01886 -0.25341
O10 -0.00732 0.00612 0.00039
O11 -0.00753 0.00226 0.02530
O12 -0.05324 -0.04091 -0.13434
O13 0.00519 0.02353 -0.00203
O14 -0.00564 -0.01343 0.02096
O15 -0.02004 0.02847 -0.07586
O16 -0.01018 -0.02291 -0.01571
V1 -0.11758 -0.14955 0.64889
V2 0.00156 0.00329 -0.02772
V3 0.00916 -0.01295 0.04482
V4 0.00730 0.00727 -0.03598
Cu1 -0.01375 0.01261 0.02024
Cu2 0.02619 0.00920 -0.01811
Cu3 -0.00324 -0.00029 -0.02874
Y1 -0.00906 -0.02003 -0.05500
Y2 0.02127 0.02855 -0.03496

V2 moved by 0.01500 0.00001 -0.00001; energy -48382.982378
O1 0.19806 -0.12198 0.00662
O2 0.05787 0.06147 -0.03295
O3 0.12890 -0.01834 -0.12801
O4 -0.00436 0.01260 -0.00834
O5 -0.00039 0.00309 0.00744
O6 -0.00169 0.00670 -0.00130
O7 -0.00880 -0.01365 -0.00233
O8 0.19769 0.10535 0.17673
O9 -0.00221 -0.00176 -0.00001
O10 -0.00167 0.00159 -0.00364
O11 -0.00372 0.01804 0.00380
O12 -0.00379 -0.00332 0.00906
O13 0.00293 -0.00462 0.00370
O14 -0.00858 -0.01479 -0.01015
O15 0.00474 -0.00383 0.00017
O16 -0.00612 0.00250 -0.00433
V1 -0.00651 -0.00059 -0.00334
V2 -0.66222 -0.02522 -0.02728
V3 0.00789 -0.00156 -0.00228
V4 0.02161 0.00054 -0.00374
Cu1 0.01690 0.00623 0.02493
Cu2 0.02085 0.00725 -0.01444
Cu3 0.01848 -0.01341 -0.00655
Y1 0.04239 0.00815 0.02499
Y2 -0.00822 -0.01048 -0.00876

V2 moved by -0.01500 -0.00001 0.00001; energy -48382.982340
O1 -0.21221 0.13414 -0.00897
O2 -0.05769 -0.06337 0.03375
O3 -0.12527 0.01768 0.12009
O4 0.00438 -0.01267 0.00829
O5 0.00026 -0.00263 -0.00720
O6 0.00188 -0.00467 0.00057
O7 0.00847 0.01336 0.00251
O8 -0.19263 -0.09864 -0.16740
O9 0.00141 0.00222 0.00202
O10 0.00175 -0.00128 0.00379
O11 0.00330 -0.01739 -0.00428
O12 0.00250 0.00238 -0.00950
O13 -0.00353 0.00382 -0.00278
O14 0.00900 0.01488 0.01052
O15 -0.00348 0.00312 0.00086
O16 0.00613 -0.00221 0.00463
V1 0.00683 0.00063 0.00198
V2 0.66874 0.00667 0.02601
V3 -0.00734 0.00095 0.00142
V4 -0.02141 -0.00056 0.00373
Cu1 -0.01708 -0.00613 -0.02481
Cu2 -0.02100 -0.00738 0.01488
Cu3 -0.01911 0.01453 0.00729
Y1 -0.04306 -0.00809 -0.02655
Y2 0.00919 0.01061 0.00916

V2 moved by -0.00572 0.01387 0.00002; energy -48382.982828
O1 -0.19681 0.17672 -0.00447
O2 0.02445 0.18201 -0.06086
O3 -0.06152 0.05436 0.07641
O4 -0.00351 -0.01418 0.00372
O5 -0.00007 0.00447 0.00841
O6 -0.00394 -0.00034 0.00446
O7 0.00522 -0.02384 0.00632
O8 0.01668 0.06729 0.04945
O9 0.00167 0.00216 0.00098
O10 0.00319 -0.00167 0.00420
O11 0.00162 -0.02259 -0.01220
O12 -0.00194 -0.00977 -0.00517
O13 -0.00396 0.00167 -0.00040
O14 -0.00760 0.00265 -0.00363
O15 0.00117 -0.00171 -0.00084
O16 -0.00251 0.00151 -0.00248
V1 0.00261 0.00994 -0.00008
V2 0.25334 -0.54963 -0.04933
V3 0.00130 -0.00463 -0.00620
V4 0.00066 0.05299 0.01847
Cu1 0.00512 0.00059 0.01248
Cu2 0.01769 -0.00288 -0.02049
Cu3 -0.02468 0.07765 0.00796
Y1 -0.03023 -0.01040 -0.03894
Y2 0.00207 0.00759 0.01226

V2 moved by 0.00572 -0.01387 -0.00002; energy -48382.982882
O1 0.17765 -0.16508 0.00148
O2 -0.02989 -0.19353 0.06603
O3 0.06179 -0.05433 -0.07907
O4 0.00347 0.01401 -0.00371
O5 -0.00006 -0.00408 -0.00837
O6 0.00415 0.00233 -0.00519
O7 -0.00596 0.02382 -0.00605
O8 -0.01809 -0.06886 -0.05045
O9 -0.00245 -0.00170 0.00098
O10 -0.00314 0.00196 -0.00406
O11 -0.00230 0.02324 0.01203
O12 0.00067 0.00896 0.00465
O13 0.00337 -0.00240 0.00127
O14 0.00790 -0.00311 0.00394
O15 0.00001 0.00105 0.00187
O16 0.00257 -0.00126 0.00277
V1 -0.00224 -0.00996 -0.00120
V2 -0.22515 0.54970 0.04948
V3 -0.00079 0.00405 0.00542
V4 -0.00016 -0.05247 -0.01915
Cu1 -0.00559 -0.00057 -0.01280
Cu2 -0.01825 0.00290 0.02114
Cu3 0.02419 -0.07743 -0.00704
Y1 0.02936 0.01008 0.03787
Y2 -0.00107 -0.00736 -0.01183

V2 moved by -0.00255 -0.00376 0.01430; energy -48382.982103
O1 0.01153 -0.01807 0.06733
O2 -0.05217 -0.14206 0.10573
O3 -0.13404 0.02161 0.25504
O4 0.00504 -0.00641 -0.00064
O5 0.00499 -0.00378 -0.02507
O6 0.00225 0.01121 -0.00954
O7 0.01051 0.01854 0.01347
O8 0.10492 0.08139 0.19548
O9 0.00944 -0.00112 -0.02366
O10 -0.00946 -0.00239 -0.01108
O11 -0.00236 0.00564 0.03401
O12 -0.00784 -0.00505 -0.00818
O13 0.00705 0.01285 -0.02102
O14 -0.00939 -0.02708 0.00373
O15 -0.00343 0.00075 -0.00992
O16 -0.00180 0.00096 -0.00898
V1 -0.00197 -0.00447 0.02675
V2 0.08303 0.09858 -0.69099
V3 -0.00404 -0.00716 0.03580
V4 -0.00695 0.01342 -0.04443
Cu1 0.01445 0.00485 0.02797
Cu2 -0.02295 -0.01272 0.01817
Cu3 0.01288 -0.03076 -0.01654
Y1 -0.01757 -0.02634 0.03500
Y2 0.00792 0.01757 0.05157

V2 moved by 0.00255 0.00376 -0.01430; energy -48382.982029
O1 -0.01201 0.01800 -0.06858
O2 0.05015 0.13073 -0.10341
O3 0.14730 -0.02681 -0.27497
O4 -0.00524 0.00656 0.00024
O5 -0.00503 0.00425 0.02505
O6 -0.00208 -0.00916 0.00884
O7 -0.01119 -0.01900 -0.01362
O8 -0.09914 -0.07774 -0.19289
O9 -0.01040 0.00158 0.02588
O10 0.00944 0.00266 0.01109
O11 0.00236 -0.00523 -0.03445
O12 0.00660 0.00431 0.00812
O13 -0.00758 -0.01377 0.02217
O14 0.01021 0.02720 -0.00391
O15 0.00476 -0.00151 0.01102
O16 0.00180 -0.00070 0.00929
V1 0.00216 0.00432 -0.02836
V2 -0.09925 -0.08630 0.70634
V3 0.00463 0.00682 -0.03653
V4 0.00712 -0.01347 0.04512
Cu1 -0.01430 -0.00481 -0.02821
Cu2 0.02211 0.01265 -0.01797
Cu3 -0.01290 0.03063 0.01687
Y1 0.01771 0.02675 -0.03541
Y2 -0.00718 -0.01799 -0.05171

V3 moved by 0.01500 0.00001 -0.00001; energy -48382.982375
O1 -0.00274 0.00082 -0.00157
O2 -0.00350 -0.00368 0.00365
O3 0.00277 -0.00104 0.00581
O4 0.00759 0.00552 0.01413
O5 0.08672 -0.01684 -0.09774
O6 -0.00432 -0.01475 -0.00996
O7 0.00188 -0.00223 -0.01162
O8 -0.00627 -0.00237 -0.00817
O9 -0.01383 0.02815 0.01159
O10 0.22549 0.07779 0.12145
O11 0.00167 0.00173 0.00377
O12 0.00106 0.00868 -0.00663
O13 0.09804 0.09198 -0.05676
O14 -0.00161 -0.00578 -0.00296
O15 -0.00079 -0.01333 0.00105
O16 0.16564 -0.12686 0.02270
V1 0.01889 -0.00139 -0.00704
V2 0.00786 0.00431 -0.00187
V3 -0.66428 -0.03362 -0.00191
V4 -0.01979 0.00478 0.00603
Cu1 0.02584 -0.00505 0.03190
Cu2 -0.01101 -0.00558 -0.00779
Cu3 0.00030 -0.00089 0.00374
Y1 0.04868 -0.02315 0.00394
Y2 0.03574 0.03278 -0.01575

V3 moved by -0.01500 -0.00001 0.00001; energy -48382.982387
O1 0.00240 -0.00070 0.00094
O2 0.00433 0.00319 -0.00392
O3 -0.00254 0.00073 -0.00553
O4 -0.00791 -0.00564 -0.01477
O5 -0.08670 0.01741 0.09509
O6 0.00477 0.01699 0.00975
O7 -0.00225 0.00228 0.01158
O8 0.00581 0.00182 0.00705
O9 0.01270 -0.02704 -0.00937
O10 -0.21049 -0.07020 -0.10995
O11 -0.00173 -0.00155 -0.00435
O12 -0.00228 -0.00957 0.00646
O13 -0.10029 -0.09691 0.06154
O14 0.00188 0.00533 0.00286
O15 0.00205 0.01231 0.00010
O16 -0.17531 0.13893 -0.02433
V1 -0.01879 0.00118 0.00519
V2 -0.00736 -0.00424 0.00232
V3 0.66073 0.01706 -0.01031
V4 0.02016 -0.00448 -0.00561
Cu1 -0.02592 0.00525 -0.03242
Cu2 0.01091 0.00586 0.00834
Cu3 -0.00042 0.00133 -0.00335
Y1 -0.04868 0.02267 -0.00381
Y2 -0.03503 -0.03205 0.01651

V3 moved by -0.00572 0.01387 0.00002; energy -48382.982763
O1 0.00104 0.00052 0.00075
O2 0.00339 0.00092 -0.00336
O3 -0.00302 -0.00360 0.00819
O4 -0.00322 0.00207 -0.01668
O5 -0.05984 0.07523 0.13542
O6 -0.00194 0.00948 -0.00237
O7 -0.00283 0.00328 0.00098
O8 0.00865 0.00427 0.01142
O9 0.01993 -0.03694 -0.02024
O10 -0.00384 0.05110 -0.00122
O11 0.00004 -0.00303 -0.00582
O12 -0.00763 -0.01565 0.00334
O13 0.05360 0.16445 -0.07588
O14 -0.00102 -0.00601 0.00290
O15 0.00760 -0.02242 0.00265
O16 -0.20548 0.22401 -0.03133
V1 -0.01338 0.05459 0.02640
V2 -0.00384 -0.00640 -0.00726
V3 0.24474 -0.56487 -0.00786
V4 0.00968 0.00584 0.01197
Cu1 -0.02519 -0.00193 -0.04387
Cu2 0.00520 0.00962 0.01594
Cu3 0.00051 0.00087 -0.00156
Y1 0.00387 -0.01040 -0.02149
Y2 -0.02699 0.06497 0.01899

V3 moved by 0.00572 -0.01387 -0.00002; energy -48382.982903
O1 -0.00133 -0.00043 -0.00131
O2 -0.00253 -0.00140 0.00310
O3 0.00320 0.00328 -0.00793
O4 0.00299 -0.00199 0.01597
O5 0.05879 -0.07356 -0.14006
O6 0.00189 -0.00770 0.00185
O7 0.00238 -0.00317 -0.00069
O8 -0.00907 -0.00481 -0.01246
O9 -0.02201 0.03793 0.02243
O10 0.00273 -0.05014 0.00099
O11 -0.00012 0.00323 0.00535
O12 0.00634 0.01470 -0.00336
O13 -0.06047 -0.16964 0.08119
O14 0.00131 0.00568 -0.00298
O15 -0.00656 0.02152 -0.00157
O16 0.18606 -0.20666 0.02754
V1 0.01415 -0.05393 -0.02881
V2 0.00431 0.00649 0.00759
V3 -0.21437 0.54871 0.01215
V4 -0.00904 -0.00576 -0.01179
Cu1 0.02469 0.00176 0.04328
Cu2 -0.00546 -0.00931 -0.01545
Cu3 -0.00064 -0.00041 0.00180
Y1 -0.00414 0.01082 0.02090
Y2 0.02693 -0.06524 -0.01771

V3 moved by -0.00255 -0.00376 0.01430; energy -48382.981733
O1 -0.00444 0.00331 -0.01024
O2 0.00906 0.00554 -0.01522
O3 0.00922 0.00254 -0.02380
O4 -0.00668 -0.01743 -0.02554
O5 -0.11455 0.07163 0.33409
O6 -0.00708 -0.02079 0.00620
O7 -0.00271 -0.00022 -0.01019
O8 -0.00614 -0.00315 -0.01596
O9 -0.00938 0.01367 0.04566
O10 0.05967 0.00924 0.09760
O11 0.00517 -0.00504 -0.03108
O12 0.00488 -0.00112 -0.00414
O13 -0.10825 -0.17591 0.15737
O14 0.00311 0.00466 -0.00896
O15 0.00768 0.01221 0.01808
O16 0.02066 -0.03906 0.06054
V1 -0.01083 0.00880 -0.04719
V2 -0.00242 -0.00607 0.03686
V3 0.12114 0.16236 -0.71889
V4 0.00627 0.00983 0.04979
Cu1 0.00779 -0.01278 0.01315
Cu2 0.01433 0.01902 0.05662
Cu3 -0.00021 0.00093 0.01419
Y1 -0.01858 -0.01540 0.03872
Y2 0.02232 -0.02677 -0.01764

V3 moved by 0.00255 0.00376 -0.01430; energy -48382.981674
O1 0.00413 -0.00318 0.00966
O2 -0.00830 -0.00603 0.01517
O3 -0.00903 -0.00276 0.02405
O4 0.00672 0.01684 0.02484
O5 0.12405 -0.08131 -0.36000
O6 0.00742 0.02301 -0.00694
O7 0.00232 0.00025 0.01033
O8 0.00553 0.00251 0.01478
O9 0.00841 -0.01296 -0.04366
O10 -0.05706 -0.00895 -0.09737
O11 -0.00525 0.00529 0.03051
O12 -0.00621 0.00032 0.00360
O13 0.09977 0.16091 -0.14997
O14 -0.00290 -0.00501 0.00907
O15 -0.00647 -0.01312 -0.01717
O16 -0.02158 0.03899 -0.06089
V1 0.01103 -0.00907 0.04612
V2 0.00300 0.00628 -0.03648
V3 -0.12369 -0.13706 0.73873
V4 -0.00545 -0.00941 -0.04950
Cu1 -0.00773 0.01298 -0.01254
Cu2 -0.01525 -0.01935 -0.05680
Cu3 0.00005 -0.00055 -0.01372
Y1 0.01799 0.01554 -0.03940
Y2 -0.02147 0.02580 0.01761

V4 moved by 0.01500 0.00001 -0.00001; energy -48382.982239
O1 -0.00440 -0.01171 0.00063
O2 -0.01131 -0.02022 -0.01557
O3 -0.01281 0.02568 0.00932
O4 0.19886 0.06805 0.12394
O5 0.00026 0.00254 0.00638
O6 -0.00435 -0.00108 0.00425
O7 0.19709 -0.15866 0.03066
O8 -0.00356 0.00264 -0.01010
O9 0.00165 0.00070 0.00893
O10 0.00850 0.00547 0.01850
O11 0.07552 -0.01090 -0.08279
O12 -0.00467 -0.00195 -0.00498
O13 -0.00247 -0.00724 -0.00170
O14 0.10027 0.09475 -0.05749
O15 -0.00138 -0.00061 -0.00014
O16 0.00068 -0.00156 -0.01032
V1 0.00693 0.00296 -0.00620
V2 0.02178 0.00964 -0.00076
V3 -0.01972 0.00151 0.00258
V4 -0.68124 -0.00627 -0.00138
Cu1 0.00291 0.00009 0.00431
Cu2 -0.01604 -0.00748 -0.00802
Cu3 0.06347 0.00909 0.01390
Y1 0.03673 0.02303 -0.02308
Y2 0.04733 -0.01851 -0.00084

V4 moved by -0.01500 -0.00001 0.00001; energy -48382.982224
O1 0.00415 0.01196 -0.00134
O2 0.01154 0.01926 0.01478
O3 0.01336 -0.02649 -0.00921
O4 -0.21332 -0.07484 -0.13602
O5 -0.00036 -0.00201 -0.00609
O6 0.00451 0.00318 -0.00496
O7 -0.18580 0.14505 -0.02839
O8 0.00287 -0.00334 0.00876
O9 -0.00250 -0.00021 -0.00699
O10 -0.00830 -0.00507 -0.01801
O11 -0.07665 0.01068 0.08592
O12 0.00324 0.00099 0.00473
O13 0.00198 0.00659 0.00262
O14 -0.09826 -0.09104 0.05385
O15 0.00267 -0.00016 0.00120
O16 -0.00076 0.00183 0.01059
V1 -0.00666 -0.00295 0.00479
V2 -0.02123 -0.00902 0.00136
V3 0.02023 -0.00223 -0.00350
V4 0.68362 0.02409 0.01188
Cu1 -0.00290 -0.00004 -0.00416
Cu2 0.01517 0.00729 0.00822
Cu3 -0.06299 -0.00865 -0.01294
Y1 -0.03678 -0.02381 0.02220
Y2 -0.04681 0.01893 0.00071

V4 moved by -0.00572 0.01387 0.00002; energy -48382.982658
O1 0.00764 -0.02203 0.00091
O2 -0.00209 0.01339 -0.00252
O3 0.01883 -0.03561 -0.02006
O4 0.00525 0.05887 0.00040
O5 0.00093 -0.00264 -0.00471
O6 0.00167 0.00043 -0.00157
O7 -0.20571 0.23291 -0.03524
O8 -0.00456 -0.01041 0.00165
O9 -0.00265 -0.00375 0.00771
O10 -0.00371 0.00171 -0.01890
O11 -0.04105 0.05571 0.08809
O12 0.00479 0.00278 0.00705
O13 -0.00203 -0.00613 0.00430
O14 0.06108 0.18848 -0.08420
O15 0.00167 0.00012 0.00149
O16 -0.00267 0.00381 0.00109
V1 -0.00217 -0.00297 -0.00604
V2 -0.00772 0.04918 0.02805
V3 0.01206 0.00660 0.01058
V4 0.23042 -0.57708 0.04476
Cu1 -0.00053 -0.00017 -0.00174
Cu2 0.00339 0.00580 0.00976
Cu3 -0.04557 -0.01533 -0.03220
Y1 -0.03273 0.06744 0.02083
Y2 0.00548 -0.01114 -0.01950

V4 moved by 0.00572 -0.01387 -0.00002; energy -48382.982526
O1 -0.00777 0.02206 -0.00158
O2 0.00293 -0.01366 0.00209
O3 -0.01748 0.03497 0.02009
O4 -0.00458 -0.05937 -0.00052
O5 -0.00103 0.00315 0.00495
O6 -0.00156 0.00165 0.00095
O7 0.22745 -0.25118 0.03962
O8 0.00394 0.00985 -0.00308
O9 0.00183 0.00425 -0.00567
O10 0.00381 -0.00154 0.01948
O11 0.04204 -0.05646 -0.08610
O12 -0.00622 -0.00374 -0.00738
O13 0.00151 0.00527 -0.00335
O14 -0.05406 -0.18306 0.07931
O15 -0.00041 -0.00088 -0.00048
O16 0.00262 -0.00354 -0.00115
V1 0.00249 0.00301 0.00464
V2 0.00768 -0.04957 -0.02677
V3 -0.01177 -0.00711 -0.01135
V4 -0.26274 0.59214 -0.04652
Cu1 0.00059 0.00021 0.00200
Cu2 -0.00424 -0.00603 -0.00964
Cu3 0.04624 0.01610 0.03287
Y1 0.03335 -0.06724 -0.02229
Y2 -0.00457 0.01070 0.01990

V4 moved by -0.00255 -0.00376 0.01430; energy -48382.982110
O1 0.00244 0.01680 0.01673
O2 -0.00396 -0.02397 0.00759
O3 -0.00868 0.01290 0.03970
O4 0.06746 0.01127 0.10702
O5 0.00357 -0.00783 -0.03032
O6 0.00879 0.00663 -0.01475
O7 0.02570 -0.04171 0.05974
O8 0.00244 -0.00202 -0.00097
O9 0.00838 0.00194 -0.02389
O10 -0.00722 -0.01764 -0.02388
O11 -0.10283 0.03912 0.29655
O12 -0.00275 -0.00108 -0.02146
O13 0.00399 0.00432 -0.00921
O14 -0.09241 -0.16181 0.13792
O15 -0.00509 0.00440 -0.01100
O16 -0.00229 0.00150 -0.01183
V1 -0.00128 -0.00519 0.03701
V2 -0.00712 0.00222 -0.04789
V3 0.00788 0.01172 0.05033
V4 0.11654 0.19708 -0.66305
Cu1 0.00128 0.00006 0.01171
Cu2 0.01560 0.01851 0.05512
Cu3 -0.03329 -0.02642 0.01183
Y1 0.02211 -0.02558 -0.01346
Y2 -0.01922 -0.01524 0.04050

V4 moved by 0.00255 0.00376 -0.01430; energy -48382.982181
O1 -0.00254 -0.01665 -0.01716
O2 0.00444 0.02329 -0.00761
O3 0.00897 -0.01340 -0.03941
O4 -0.07083 -0.01141 -0.10730
O5 -0.00361 0.00828 0.03046
O6 -0.00853 -0.00455 0.01388
O7 -0.02572 0.04260 -0.05926
O8 -0.00290 0.00139 0.00009
O9 -0.00917 -0.00153 0.02575
O10 0.00695 0.01848 0.02421
O11 0.09263 -0.03334 -0.27344
O12 0.00148 0.00024 0.02107
O13 -0.00439 -0.00506 0.00989
O14 0.09973 0.17565 -0.14335
O15 0.00634 -0.00516 0.01200
O16 0.00222 -0.00118 0.01192
V1 0.00152 0.00513 -0.03826
V2 0.00764 -0.00186 0.04778
V3 -0.00776 -0.01253 -0.05098
V4 -0.10944 -0.21801 0.64383
Cu1 -0.00133 -0.00002 -0.01167
Cu2 -0.01576 -0.01819 -0.05418
Cu3 0.03220 0.02636 -0.01196
Y1 -0.02246 0.02637 0.01354
Y2 0.02036 0.01509 -0.03983

Cu1 moved by 0.01500 0.00001 -0.00001; energy -48382.986681
O1 -0.00505 0.00378 -0.00101
O2 -0.00243 -0.00760 0.00224
O3 0.00248 -0.00118 -0.00621
O4 -0.00141 -0.00052 -0.00456
O5 -0.00490 -0.00091 0.00594
O6 0.00108 0.00162 0.00144
O7 -0.00085 0.00171 -0.00107
O8 0.01715 -0.00839 0.03276
O9 -0.00077 -0.00082 -0.00062
O10 -0.00313 -0.00229 -0.00095
O11 -0.00142 -0.00088 0.00063
O12 -0.00310 -0.00159 -0.01394
O13 0.00121 0.00359 -0.00158
O14 0.00030 -0.00074 -0.00124
O15 -0.02688 0.02087 0.00564
O16 0.02928 0.00875 0.04667
V1 0.04418 0.00808 0.02337
V2 0.01731 0.01286 0.02153
V3 0.02595 -0.01649 0.00839
V4 0.00306 0.00070 0.00211
Cu1 -0.08962 -0.01673 -0.11259
Cu2 0.00250 -0.00609 -0.00507
Cu3 0.00157 0.00217 -0.00700
Y1 -0.00162 -0.00155 0.00448
Y2 -0.00487 0.00162 0.00067

Cu1 moved by -0.01500 -0.00001 0.00001; energy -48382.986692
O1 0.00469 -0.00366 0.00047
O2 0.00315 0.00704 -0.00234
O3 -0.00230 0.00090 0.00650
O4 0.00127 0.00049 0.00436
O5 0.00505 0.00137 -0.00616
O6 -0.00073 0.00058 -0.00214
O7 0.00046 -0.00168 0.00114
O8 -0.01730 0.00775 -0.03493
O9 -0.00009 0.00127 0.00261
O10 0.00315 0.00258 0.00094
O11 0.00141 0.00114 -0.00106
O12 0.00293 0.00219 0.01352
O13 -0.00172 -0.00436 0.00242
O14 0.00000 0.00039 0.00120
O15 0.02839 -0.02194 -0.00474
O16 -0.02875 -0.00849 -0.04403
V1 -0.04414 -0.00751 -0.02510
V2 -0.01666 -0.01267 -0.02134
V3 -0.02578 0.01607 -0.00853
V4 -0.00274 -0.00049 -0.00195
Cu1 0.08740 0.01492 0.11178
Cu2 -0.00308 0.00600 0.00527
Cu3 -0.00172 -0.00173 0.00740
Y1 0.00131 0.00150 -0.00507
Y2 0.00581 -0.00170 -0.00022

Cu1 moved by -0.00572 0.01387 0.00002; energy -48382.986701
O1 0.00116 -0.00076 0.00111
O2 0.00064 -0.00043 -0.00176
O3 -0.00076 -0.00012 0.00243
O4 0.00019 0.00017 0.00128
O5 0.00007 0.00175 0.00342
O6 -0.00949 -0.01585 0.01102
O7 0.00081 -0.00046 0.00104
O8 -0.01019 0.01076 -0.01779
O9 0.00040 0.00042 -0.00119
O10 0.00312 0.00267 0.00205
O11 -0.00101 -0.00188 -0.00098
O12 0.00437 0.02026 -0.01968
O13 -0.00078 -0.00378 0.00255
O14 0.00039 0.00067 0.00006
O15 0.02129 -0.01628 -0.00174
O16 -0.01238 0.01426 -0.01506
V1 0.00684 0.05676 -0.00204
V2 -0.00044 -0.00173 -0.00145
V3 -0.01436 0.00230 -0.01779
V4 -0.00087 -0.00029 -0.00071
Cu1 0.01831 -0.08548 0.04616
Cu2 -0.01182 0.01291 0.00938
Cu3 0.00183 0.00406 -0.00588
Y1 0.00030 0.00182 -0.00299
Y2 0.00241 -0.00178 0.00861

Cu1 moved by 0.00572 -0.01387 -0.00002; energy -48382.986683
O1 -0.00143 0.00086 -0.00167
O2 0.00008 -0.00021 0.00167
O3 0.00099 -0.00018 -0.00223
O4 -0.00031 -0.00018 -0.00144
O5 -0.00008 -0.00146 -0.00342
O6 0.00958 0.01396 -0.01149
O7 -0.00122 0.00052 -0.00098
O8 0.00997 -0.01174 0.01713
O9 -0.00122 0.00003 0.00311
O10 -0.00311 -0.00240 -0.00205
O11 0.00098 0.00216 0.00065
O12 -0.00433 -0.02010 0.01891
O13 0.00021 0.00295 -0.00171
O14 -0.00009 -0.00103 -0.00010
O15 -0.02022 0.01570 0.00294
O16 0.01234 -0.01394 0.01512
V1 -0.00686 -0.05679 0.00064
V2 0.00103 0.00211 0.00188
V3 0.01485 -0.00246 0.01733
V4 0.00122 0.00049 0.00080
Cu1 -0.01984 0.08864 -0.04640
Cu2 0.01159 -0.01311 -0.00938
Cu3 -0.00197 -0.00365 0.00627
Y1 -0.00061 -0.00186 0.00243
Y2 -0.00154 0.00167 -0.00803

Cu1 moved by -0.00255 -0.00376 0.01430; energy -48382.985348
O1 -0.00592 0.00500 -0.00569
O2 -0.00565 -0.00979 0.00518
O3 0.00727 -0.00165 -0.01636
O4 -0.00377 -0.00120 -0.00893
O5 -0.00219 0.00611 0.01429
O6 0.00267 0.00234 0.00986
O7 -0.00341 0.00296 -0.00576
O8 0.02425 -0.01454 0.10749
O9 -0.00373 -0.00191 0.00149
O10 -0.00316 -0.00035 -0.00934
O11 0.00114 -0.00059 -0.00148
O12 0.00894 -0.00155 0.03926
O13 0.00405 0.00741 -0.00855
O14 0.00241 0.00013 -0.00634
O15 0.01730 -0.01489 0.00611
O16 0.02743 0.01017 0.10216
V1 -0.02524 -0.01000 -0.02731
V2 0.01961 0.01994 0.03304
V3 0.02791 -0.02879 0.01199
V4 0.00370 -0.00021 0.01209
Cu1 -0.08890 0.03123 -0.28708
Cu2 0.00081 0.00010 -0.01314
Cu3 -0.00214 -0.00657 0.00538
Y1 -0.00177 -0.00543 0.01796
Y2 -0.00161 0.01206 0.02370

Cu1 moved by 0.00255 0.00376 -0.01430; energy -48382.985328
O1 0.00549 -0.00483 0.00514
O2 0.00638 0.00916 -0.00530
O3 -0.00705 0.00135 0.01656
O4 0.00362 0.00118 0.00869
O5 0.00205 -0.00568 -0.01420
O6 -0.00229 -0.00048 -0.01058
O7 0.00305 -0.00293 0.00584
O8 -0.02936 0.01343 -0.11866
O9 0.00287 0.00237 0.00053
O10 0.00332 0.00068 0.00935
O11 -0.00113 0.00087 0.00105
O12 -0.00937 0.00189 -0.04000
O13 -0.00462 -0.00818 0.00942
O14 -0.00210 -0.00049 0.00628
O15 -0.01584 0.01402 -0.00500
O16 -0.02313 -0.00943 -0.09510
V1 0.02543 0.00985 0.02571
V2 -0.01898 -0.01968 -0.03278
V3 -0.02723 0.02817 -0.01256
V4 -0.00337 0.00045 -0.01189
Cu1 0.08769 -0.03230 0.29060
Cu2 -0.00134 -0.00003 0.01346
Cu3 0.00207 0.00715 -0.00506
Y1 0.00146 0.00535 -0.01851
Y2 0.00241 -0.01190 -0.02300

Cu2 moved by 0.01500 0.00001 -0.00001; energy -48382.985233
O1 0.00281 -0.00311 0.00169
O2 0.07724 -0.01183 -0.05012
O3 -0.00430 0.00096 0.00615
O4 -0.00236 -0.00091 -0.00196
O5 0.05050 0.02066 0.03399
O6 0.07798 -0.02059 -0.04205
O7 0.00587 -0.00316 0.00211
O8 -0.00947 -0.00406 -0.00836
O9 -0.00507 0.00156 0.00753
O10 -0.00353 -0.00109 -0.00140
O11 0.04893 0.01684 0.02550
O12 -0.01066 -0.00189 -0.00817
O13 0.00388 0.00535 -0.00055
O14 0.00412 0.00591 0.00022
O15 0.00454 -0.00394 0.00334
O16 0.00575 -0.00339 0.00224
V1 0.02697 0.02975 -0.01542
V2 0.02122 0.02823 -0.01252
V3 -0.01053 0.00090 0.01337
V4 -0.01555 -0.00221 0.01322
Cu1 0.00278 -0.01141 -0.00128
Cu2 -0.28178 -0.03693 0.03981
Cu3 0.01122 -0.00526 -0.00245
Y1 -0.00057 -0.00018 -0.00253
Y2 0.00006 -0.00022 -0.00234

Cu2 moved by -0.01500 -0.00001 0.00001; energy -48382.985233
O1 -0.00317 0.00322 -0.00228
O2 -0.07124 0.01172 0.04481
O3 0.00446 -0.00123 -0.00584
O4 0.00223 0.00088 0.00166
O5 -0.04957 -0.01877 -0.03092
O6 -0.08409 0.02328 0.04658
O7 -0.00619 0.00316 -0.00201
O8 0.00896 0.00341 0.00734
O9 0.00428 -0.00111 -0.00560
O10 0.00355 0.00138 0.00147
O11 -0.05039 -0.01791 -0.02882
O12 0.00930 0.00102 0.00771
O13 -0.00444 -0.00618 0.00144
O14 -0.00380 -0.00623 -0.00023
O15 -0.00322 0.00317 -0.00230
O16 -0.00588 0.00376 -0.00212
V1 -0.02674 -0.02980 0.01446
V2 -0.02062 -0.02798 0.01256
V3 0.01137 -0.00155 -0.01434
V4 0.01565 0.00245 -0.01283
Cu1 -0.00281 0.01160 0.00149
Cu2 0.28264 0.03586 -0.03956
Cu3 -0.01128 0.00549 0.00261
Y1 0.00028 0.00017 0.00192
Y2 0.00075 0.00017 0.00278

Cu2 moved by -0.00572 0.01387 0.00002; energy -48382.986648
O1 -0.00324 0.00044 0.00079
O2 -0.02886 0.02239 0.01918
O3 0.00024 0.00044 -0.00053
O4 -0.00178 -0.00188 -0.00318
O5 0.00400 0.01297 0.00237
O6 -0.03508 0.02974 0.02007
O7 0.00177 -0.00210 -0.00142
O8 0.00558 -0.00058 0.00520
O9 -0.00033 0.00115 0.00012
O10 -0.00222 -0.00189 -0.00316
O11 -0.00002 0.01356 0.00040
O12 0.00800 -0.00291 0.00818
O13 0.00006 -0.00017 -0.00125
O14 0.00037 0.00000 -0.00169
O15 -0.00552 0.00179 0.00230
O16 0.00204 -0.00239 -0.00036
V1 -0.00313 -0.02115 -0.00535
V2 -0.00108 -0.01103 -0.00617
V3 -0.00074 0.00645 0.01390
V4 -0.00076 0.00413 0.01266
Cu1 -0.00675 0.01519 0.00255
Cu2 0.07422 -0.07071 -0.07463
Cu3 -0.00651 0.00515 0.00529
Y1 -0.00033 0.00056 0.00241
Y2 0.00010 0.00082 0.00233

Cu2 moved by 0.00572 -0.01387 -0.00002; energy -48382.986650
O1 0.00286 -0.00034 -0.00131
O2 0.02998 -0.02193 -0.01994
O3 -0.00007 -0.00070 0.00084
O4 0.00162 0.00184 0.00290
O5 -0.00435 -0.01274 -0.00233
O6 0.03389 -0.02843 -0.01956
O7 -0.00210 0.00206 0.00151
O8 -0.00592 0.00011 -0.00614
O9 -0.00048 -0.00070 0.00179
O10 0.00226 0.00219 0.00320
O11 0.00021 -0.01312 -0.00062
O12 -0.00964 0.00194 -0.00874
O13 -0.00060 -0.00067 0.00216
O14 -0.00007 -0.00030 0.00162
O15 0.00691 -0.00258 -0.00136
O16 -0.00219 0.00282 0.00048
V1 0.00370 0.02182 0.00399
V2 0.00140 0.01064 0.00650
V3 0.00148 -0.00718 -0.01480
V4 0.00099 -0.00383 -0.01230
Cu1 0.00657 -0.01502 -0.00226
Cu2 -0.07373 0.07022 0.07430
Cu3 0.00653 -0.00467 -0.00507
Y1 0.00004 -0.00057 -0.00305
Y2 0.00072 -0.00088 -0.00181

Cu2 moved by -0.00255 -0.00376 0.01430; energy -48382.985348
O1 -0.00205 0.00157 -0.00343
O2 -0.05752 0.00925 0.05525
O3 0.00344 0.00000 -0.01297
O4 -0.00759 -0.00287 -0.01400
O5 0.03634 0.01060 0.03652
O6 -0.06325 0.01744 0.05549
O7 0.00125 -0.00376 -0.00523
O8 0.00715 0.00728 0.01505
O9 0.00210 -0.00007 -0.01198
O10 -0.00926 -0.00326 -0.01400
O11 0.02723 0.00640 0.03814
O12 0.00197 0.00539 0.01627
O13 0.00561 0.00738 -0.01289
O14 0.00493 0.00693 -0.01287
O15 -0.00019 0.00238 -0.00305
O16 0.00316 -0.00416 -0.00323
V1 -0.02235 -0.02829 0.01335
V2 -0.01897 -0.03191 0.01370
V3 -0.00392 0.01058 0.05089
V4 -0.00319 0.00631 0.04806
Cu1 -0.00393 0.00672 -0.01244
Cu2 0.09390 -0.03248 -0.27180
Cu3 0.00289 0.01223 -0.01169
Y1 0.00032 -0.00165 0.02346
Y2 0.00195 -0.00204 0.02342

Cu2 moved by 0.00255 0.00376 -0.01430; energy -48382.985334
O1 0.00164 -0.00143 0.00285
O2 0.06399 -0.00980 -0.05933
O3 -0.00321 -0.00027 0.01318
O4 0.00744 0.00283 0.01374
O5 -0.03456 -0.00855 -0.03410
O6 0.05870 -0.01446 -0.05359
O7 -0.00162 0.00379 0.00533
O8 -0.00761 -0.00788 -0.01608
O9 -0.00295 0.00052 0.01396
O10 0.00928 0.00356 0.01400
O11 -0.02906 -0.00749 -0.04079
O12 -0.00334 -0.00626 -0.01669
O13 -0.00618 -0.00824 0.01374
O14 -0.00460 -0.00721 0.01287
O15 0.00158 -0.00319 0.00409
O16 -0.00328 0.00451 0.00334
V1 0.02230 0.02831 -0.01461
V2 0.01971 0.03204 -0.01344
V3 0.00480 -0.01097 -0.05128
V4 0.00321 -0.00633 -0.04819
Cu1 0.00388 -0.00667 0.01245
Cu2 -0.09534 0.03144 0.27339
Cu3 -0.00301 -0.01189 0.01214
Y1 -0.00064 0.00163 -0.02407
Y2 -0.00111 0.00199 -0.02290

Cu3 moved by 0.01500 0.00001 -0.00001; energy -48382.986589
O1 0.00969 -0.00608 -0.00560
O2 0.02606 -0.01721 -0.01013
O3 0.00175 -0.00367 -0.00025
O4 -0.00105 -0.00175 -0.00003
O5 -0.00017 0.00006 -0.00134
O6 0.00211 0.00303 -0.00391
O7 -0.01497 0.02018 0.00715
O8 -0.00571 -0.00369 -0.00531
O9 -0.00113 0.00050 0.00270
O10 -0.00019 0.00019 -0.00172
O11 0.00396 0.00895 0.02531
O12 0.00037 -0.00235 0.00666
O13 -0.00056 -0.00068 0.00121
O14 -0.00123 0.00005 0.00148
O15 0.00157 -0.00086 0.00019
O16 0.00028 -0.00069 0.00157
V1 -0.00652 -0.00585 -0.00021
V2 0.01878 -0.01885 0.01212
V3 0.00066 0.00046 -0.00024
V4 0.06331 -0.02321 -0.02959
Cu1 0.00163 0.00275 -0.00117
Cu2 0.01105 -0.00232 0.00469
Cu3 -0.10179 0.04682 -0.00098
Y1 -0.00812 0.00386 -0.00157
Y2 0.00025 0.00034 -0.00101

Cu3 moved by -0.01500 -0.00001 0.00001; energy -48382.986601
O1 -0.00908 0.00483 0.00432
O2 -0.02548 0.01869 0.00993
O3 -0.00143 0.00340 0.00039
O4 0.00104 0.00176 -0.00020
O5 0.00004 0.00039 0.00151
O6 -0.00190 -0.00102 0.00316
O7 0.01323 -0.02031 -0.00875
O8 0.00537 0.00332 0.00439
O9 0.00032 -0.00005 -0.00074
O10 0.00021 0.00009 0.00177
O11 -0.00125 -0.00721 -0.02589
O12 -0.00161 0.00172 -0.00765
O13 0.00003 -0.00008 -0.00034
O14 0.00149 -0.00049 -0.00148
O15 -0.00029 0.00011 0.00082
O16 -0.00035 0.00100 -0.00140
V1 0.00671 0.00586 -0.00120
V2 -0.01884 0.01846 -0.01184
V3 -0.00005 -0.00107 -0.00048
V4 -0.06312 0.02383 0.02900
Cu1 -0.00166 -0.00273 0.00124
Cu2 -0.01145 0.00251 -0.00426
Cu3 0.09961 -0.04877 0.00519
Y1 0.00792 -0.00391 0.00104
Y2 0.00061 -0.00034 0.00148

Cu3 moved by -0.00572 0.01387 0.00002; energy -48382.985888
O1 0.00455 0.03214 0.01724
O2 -0.04581 0.04576 0.02057
O3 0.00062 -0.00221 -0.00117
O4 0.00470 0.00459 0.00146
O5 0.00005 -0.00070 -0.00270
O6 0.00184 0.00417 -0.00381
O7 -0.00323 0.00963 0.00312
O8 -0.00343 -0.00578 -0.00235
O9 -0.00122 -0.00003 0.00287
O10 -0.00040 0.00065 0.00096
O11 -0.00090 0.00942 0.00608
O12 0.00015 0.01018 0.00385
O13 0.00026 0.00064 -0.00014
O14 -0.00008 -0.00650 0.00261
O15 0.00138 -0.00110 0.00184
O16 0.00087 -0.00080 0.00099
V1 -0.00434 -0.00758 -0.00424
V2 -0.01990 0.07934 -0.01759
V3 -0.00086 -0.00037 0.00024
V4 -0.01578 -0.00338 -0.01620
Cu1 0.00113 0.00357 -0.00461
Cu2 -0.00960 0.00381 0.01005
Cu3 0.08347 -0.17741 -0.02790
Y1 0.00563 -0.00011 0.01251
Y2 0.00094 0.00205 -0.00368

Cu3 moved by 0.00572 -0.01387 -0.00002; energy -48382.985898
O1 -0.00149 -0.03875 -0.02087
O2 0.04231 -0.03635 -0.01994
O3 -0.00036 0.00189 0.00131
O4 -0.00484 -0.00466 -0.00163
O5 -0.00015 0.00113 0.00279
O6 -0.00165 -0.00208 0.00306
O7 0.00266 -0.00935 -0.00294
O8 0.00303 0.00530 0.00145
O9 0.00041 0.00050 -0.00094
O10 0.00040 -0.00038 -0.00099
O11 0.00054 -0.00925 -0.00637
O12 -0.00151 -0.01106 -0.00454
O13 -0.00079 -0.00141 0.00101
O14 0.00043 0.00619 -0.00263
O15 -0.00016 0.00039 -0.00084
O16 -0.00093 0.00109 -0.00081
V1 0.00466 0.00753 0.00292
V2 0.02037 -0.07934 0.01778
V3 0.00146 -0.00021 -0.00088
V4 0.01604 0.00335 0.01619
Cu1 -0.00119 -0.00353 0.00472
Cu2 0.00891 -0.00374 -0.00965
Cu3 -0.08204 0.17472 0.03089
Y1 -0.00599 0.00009 -0.01324
Y2 -0.00010 -0.00208 0.00416

Cu3 moved by -0.00255 -0.00376 0.01430; energy -48382.986561
O1 -0.00179 0.00026 0.02252
O2 -0.00107 -0.00508 0.01711
O3 -0.00353 0.00167 0.00065
O4 -0.00276 -0.00058 -0.00698
O5 0.00127 -0.00144 -0.00206
O6 -0.00700 -0.00996 0.00644
O7 0.00327 0.01015 0.00641
O8 0.00939 0.00689 0.01492
O9 0.00627 -0.00189 -0.01780
O10 -0.00437 -0.00179 -0.00980
O11 0.00311 0.00368 0.00291
O12 -0.01776 -0.01962 0.01463
O13 0.00290 0.00048 -0.00681
O14 0.00589 0.01159 -0.00970
O15 -0.00656 0.00426 -0.00575
O16 -0.00294 0.00553 -0.00800
V1 0.02564 0.02447 0.03881
V2 -0.00619 -0.01131 -0.01482
V3 0.00393 -0.00085 0.01396
V4 0.00023 -0.02076 0.01941
Cu1 -0.00773 -0.01089 0.00325
Cu2 -0.00327 0.00399 -0.01507
Cu3 0.00229 0.00436 -0.10983
Y1 0.00161 0.01370 0.02352
Y2 -0.00082 -0.00687 0.02211

Cu3 moved by 0.00255 0.00376 -0.01430; energy -48382.986580
O1 0.00174 -0.00051 -0.02315
O2 0.00200 0.00446 -0.01736
O3 0.00380 -0.00198 -0.00061
O4 0.00242 0.00048 0.00649
O5 -0.00138 0.00188 0.00222
O6 0.00712 0.01190 -0.00708
O7 -0.00435 -0.01032 -0.00679
O8 -0.00982 -0.00746 -0.01578
O9 -0.00704 0.00233 0.01965
O10 0.00436 0.00208 0.00977
O11 -0.00291 -0.00338 -0.00352
O12 0.01583 0.01777 -0.01025
O13 -0.00341 -0.00125 0.00764
O14 -0.00557 -0.01200 0.00960
O15 0.00778 -0.00498 0.00673
O16 0.00286 -0.00516 0.00814
V1 -0.02504 -0.02417 -0.03969
V2 0.00638 0.01143 0.01527
V3 -0.00328 0.00022 -0.01461
V4 0.00053 0.02112 -0.01886
Cu1 0.00753 0.01074 -0.00315
Cu2 0.00272 -0.00399 0.01512
Cu3 -0.00189 -0.00215 0.10586
Y1 -0.00197 -0.01398 -0.02405
Y2 0.00163 0.00690 -0.02157

Y1 moved by 0.01500 0.00001 -0.00001; energy -48382.986184
O1 -0.00404 0.00827 0.00402
O2 -0.00110 -0.00296 0.00107
O3 0.00206 0.01414 0.01114
O4 -0.00367 -0.00211 -0.01024
O5 -0.00144 0.00150 0.00418
O6 0.00231 0.00504 -0.00094
O7 -0.00095 0.00427 -0.01822
O8 0.00103 0.00081 0.00215
O9 0.01208 0.00291 -0.00175
O10 -0.00412 -0.01395 -0.00064
O11 0.00109 -0.00115 -0.00427
O12 -0.00169 -0.00162 -0.00144
O13 0.01010 -0.02214 -0.00821
O14 0.01268 -0.00055 -0.00524
O15 0.00392 -0.00030 0.00223
O16 0.00134 -0.00399 0.00349
V1 -0.00803 -0.00099 0.00712
V2 0.04276 -0.01453 -0.01422
V3 0.04919 0.02443 -0.00484
V4 0.03712 -0.02021 0.02460
Cu1 -0.00149 -0.00009 -0.00196
Cu2 -0.00071 -0.00039 0.00044
Cu3 -0.00807 0.00314 0.00139
Y1 -0.15537 0.02072 0.01035
Y2 0.01504 -0.00026 -0.00022

Y1 moved by -0.01500 -0.00001 0.00001; energy -48382.986190
O1 0.00419 -0.00832 -0.00396
O2 0.00191 0.00257 -0.00126
O3 -0.00376 -0.01569 -0.01015
O4 0.00417 0.00290 0.01008
O5 0.00129 -0.00098 -0.00390
O6 -0.00207 -0.00293 0.00022
O7 -0.00028 -0.00328 0.01917
O8 -0.00153 -0.00143 -0.00330
O9 -0.01301 -0.00275 0.00307
O10 0.00353 0.01487 -0.00008
O11 -0.00118 0.00146 0.00395
O12 0.00029 0.00067 0.00101
O13 -0.00829 0.02084 0.00743
O14 -0.01222 -0.00035 0.00534
O15 -0.00256 -0.00045 -0.00115
O16 -0.00141 0.00423 -0.00329
V1 0.00809 0.00105 -0.00819
V2 -0.04264 0.01461 0.01532
V3 -0.04812 -0.02441 0.00343
V4 -0.03651 0.02093 -0.02447
Cu1 0.00145 0.00013 0.00205
Cu2 0.00014 0.00037 -0.00018
Cu3 0.00796 -0.00279 -0.00103
Y1 0.15482 -0.02086 -0.01055
Y2 -0.01421 -0.00042 0.00046

Y1 moved by -0.00572 0.01387 0.00002; energy -48382.985753
O1 -0.00566 0.01217 -0.00372
O2 -0.00080 -0.00687 0.00291
O3 0.00196 0.01136 0.00691
O4 -0.01538 0.00540 -0.01203
O5 -0.00233 0.00328 0.00765
O6 0.00149 0.00466 -0.00153
O7 -0.00415 0.00921 0.02650
O8 0.00366 0.00278 0.00338
O9 0.00414 0.01073 -0.00243
O10 0.01036 0.03018 0.00406
O11 0.00217 -0.00235 -0.00492
O12 -0.00305 -0.00231 -0.00270
O13 0.00173 0.02996 -0.00256
O14 -0.03356 -0.00094 0.01522
O15 0.00454 -0.00493 0.00224
O16 0.00151 -0.00451 0.00354
V1 -0.00652 0.00338 0.01520
V2 -0.00853 -0.00130 -0.02047
V3 -0.03966 -0.02917 -0.02273
V4 0.00733 0.08400 -0.01023
Cu1 -0.00087 0.00132 -0.00436
Cu2 -0.00025 0.00066 -0.00141
Cu3 0.00666 0.00038 0.01430
Y1 0.07860 -0.19789 -0.01674
Y2 -0.00336 0.04078 0.00393

Y1 moved by 0.00572 -0.01387 -0.00002; energy -48382.985752
O1 0.00575 -0.01217 0.00355
O2 0.00146 0.00617 -0.00312
O3 -0.00225 -0.01189 -0.00649
O4 0.01600 -0.00446 0.01195
O5 0.00219 -0.00278 -0.00741
O6 -0.00127 -0.00257 0.00077
O7 0.00206 -0.00749 -0.02452
O8 -0.00404 -0.00332 -0.00441
O9 -0.00512 -0.01064 0.00375
O10 -0.01164 -0.02764 -0.00552
O11 -0.00208 0.00259 0.00425
O12 0.00166 0.00139 0.00226
O13 -0.00145 -0.03069 0.00279
O14 0.03559 -0.00363 -0.01465
O15 -0.00318 0.00413 -0.00116
O16 -0.00167 0.00487 -0.00329
V1 0.00666 -0.00329 -0.01634
V2 0.00901 0.00188 0.02078
V3 0.03983 0.02814 0.02180
V4 -0.00780 -0.08428 0.01110
Cu1 0.00083 -0.00128 0.00438
Cu2 -0.00025 -0.00063 0.00176
Cu3 -0.00666 -0.00012 -0.01367
Y1 -0.07837 0.19811 0.01551
Y2 0.00477 -0.04039 -0.00406

Y1 moved by -0.00255 -0.00376 0.01430; energy -48382.985866
O1 -0.00337 0.00560 0.02218
O2 0.00891 0.01360 -0.01318
O3 -0.01056 -0.00964 0.01782
O4 0.01789 0.00571 0.03014
O5 0.00325 -0.00511 -0.02627
O6 0.00522 0.00907 -0.01279
O7 -0.00261 0.00132 0.02944
O8 -0.01318 -0.00740 -0.02541
O9 0.01119 -0.00235 0.00260
O10 0.00430 -0.01218 0.02149
O11 0.00101 -0.00076 -0.01117
O12 -0.00942 -0.00740 -0.02166
O13 -0.01858 0.00702 0.02216
O14 0.00129 -0.00840 0.02127
O15 0.00294 -0.00084 -0.00385
O16 -0.00658 0.01108 -0.00511
V1 -0.00514 0.00717 0.04832
V2 0.01554 -0.02516 0.04162
V3 0.00167 -0.01951 0.04119
V4 -0.03354 -0.00378 -0.01783
Cu1 0.00516 -0.00125 0.02054
Cu2 -0.00226 0.00183 0.02436
Cu3 -0.00090 0.01218 0.02303
Y1 0.03081 0.03555 -0.19257
Y2 -0.00300 -0.00638 -0.03632

Y1 moved by 0.00255 0.00376 -0.01430; energy -48382.985874
O1 0.00422 -0.00543 -0.02059
O2 -0.00810 -0.01398 0.01303
O3 0.00940 0.00854 -0.01698
O4 -0.01778 -0.00546 -0.03043
O5 -0.00335 0.00558 0.02641
O6 -0.00505 -0.00692 0.01211
O7 0.00144 -0.00042 -0.02856
O8 0.01282 0.00684 0.02438
O9 -0.01235 0.00211 -0.00202
O10 -0.00547 0.01366 -0.02246
O11 -0.00112 0.00111 0.01105
O12 0.00803 0.00646 0.02124
O13 0.01991 -0.00819 -0.02247
O14 -0.00082 0.00746 -0.02118
O15 -0.00166 0.00008 0.00487
O16 0.00636 -0.01083 0.00530
V1 0.00539 -0.00732 -0.04977
V2 -0.01510 0.02499 -0.04131
V3 -0.00074 0.01901 -0.04189
V4 0.03387 0.00389 0.01748
Cu1 -0.00523 0.00128 -0.02052
Cu2 0.00172 -0.00186 -0.02412
Cu3 0.00078 -0.01155 -0.02256
Y1 -0.03095 -0.03561 0.19182
Y2 0.00380 0.00653 0.03716

Y2 moved by 0.01500 0.00001 -0.00001; energy -48382.986193
O1 0.00258 0.00008 0.00118
O2 0.00254 0.00379 -0.00041
O3 0.01141 -0.00028 -0.00550
O4 -0.00668 -0.01072 -0.00455
O5 0.00103 -0.00144 -0.00544
O6 -0.00124 0.00046 0.00009
O7 0.00031 -0.00318 0.00379
O8 -0.00067 -0.00108 -0.00093
O9 0.00715 0.01690 0.01181
O10 -0.00022 0.00209 -0.00868
O11 -0.00201 0.00098 0.00267
O12 -0.00120 -0.00033 0.00141
O13 0.01289 -0.00205 -0.00466
O14 0.00574 -0.02084 -0.00333
O15 -0.00828 0.01077 0.00523
O16 0.00032 0.00433 -0.01676
V1 0.04842 -0.01556 -0.01881
V2 -0.00831 -0.00184 0.00590
V3 0.03566 -0.01513 0.02518
V4 0.04705 0.02471 -0.00550
Cu1 -0.00538 -0.00003 -0.00303
Cu2 -0.00057 -0.00047 0.00156
Cu3 -0.00025 0.00070 -0.00100
Y1 0.01448 0.00196 -0.00069
Y2 -0.15473 0.00617 0.02047

Y2 moved by -0.01500 -0.00001 0.00001; energy -48382.986182
O1 -0.00296 0.00003 -0.00181
O2 -0.00181 -0.00432 0.00022
O3 -0.01111 0.00023 0.00629
O4 0.00718 0.01012 0.00496
O5 -0.00108 0.00183 0.00548
O6 0.00138 0.00148 -0.00078
O7 -0.00071 0.00329 -0.00376
O8 0.00019 0.00051 -0.00011
O9 -0.00590 -0.01505 -0.01055
O10 -0.00050 -0.00289 0.00853
O11 0.00202 -0.00075 -0.00318
O12 -0.00018 -0.00058 -0.00176
O13 -0.01359 0.00193 0.00539
O14 -0.00737 0.02094 0.00481
O15 0.00896 -0.01134 -0.00505
O16 0.00042 -0.00481 0.01607
V1 -0.04769 0.01571 0.01668
V2 0.00909 0.00196 -0.00577
V3 -0.03522 0.01398 -0.02575
V4 -0.04704 -0.02501 0.00627
Cu1 0.00531 0.00010 0.00315
Cu2 0.00010 0.00049 -0.00123
Cu3 0.00011 -0.00029 0.00142
Y1 -0.01477 -0.00135 0.00030
Y2 0.15520 -0.00623 -0.01980

Y2 moved by -0.00572 0.01387 0.00002; energy -48382.985862
O1 0.00315 -0.00491 0.00146
O2 0.00119 0.00295 -0.00085
O3 0.00399 0.00836 -0.00536
O4 0.01475 0.02036 0.01085
O5 0.00225 -0.00439 -0.00382
O6 -0.00167 -0.00637 0.00328
O7 0.00094 -0.00426 0.00299
O8 -0.00335 -0.00211 -0.00406
O9 0.00283 0.01130 0.00804
O10 -0.01489 0.00911 -0.01227
O11 -0.00242 0.00145 0.00714
O12 0.00409 0.00412 0.00446
O13 -0.03550 0.00565 0.01749
O14 0.00182 0.03011 -0.00322
O15 -0.00208 0.00823 -0.00403
O16 -0.00224 0.00592 0.01818
V1 -0.01190 0.00028 -0.02204
V2 -0.00608 0.00421 0.01432
V3 0.01711 0.08299 -0.01024
V4 -0.03489 -0.02723 -0.02009
Cu1 0.00352 -0.00101 0.01275
Cu2 -0.00033 0.00095 -0.00217
Cu3 0.00030 0.00220 -0.00532
Y1 -0.00596 0.03975 0.00457
Y2 0.06538 -0.18767 -0.01210

Y2 moved by 0.00572 -0.01387 -0.00002; energy -48382.985871
O1 -0.00354 0.00506 -0.00211
O2 -0.00045 -0.00348 0.00071
O3 -0.00373 -0.00826 0.00620
O4 -0.01382 -0.02217 -0.01004
O5 -0.00247 0.00490 0.00424
O6 0.00196 0.00867 -0.00402
O7 -0.00125 0.00426 -0.00302
O8 0.00287 0.00153 0.00301
O9 -0.00319 -0.01057 -0.00619
O10 0.01389 -0.01013 0.01206
O11 0.00243 -0.00120 -0.00765
O12 -0.00559 -0.00514 -0.00494
O13 0.03329 -0.00210 -0.01701
O14 -0.00226 -0.03047 0.00384
O15 0.00283 -0.00880 0.00458
O16 0.00376 -0.00710 -0.01959
V1 0.01233 -0.00062 0.02084
V2 0.00678 -0.00412 -0.01414
V3 -0.01570 -0.08308 0.00882
V4 0.03564 0.02786 0.02045
Cu1 -0.00365 0.00113 -0.01286
Cu2 -0.00022 -0.00098 0.00242
Cu3 -0.00045 -0.00180 0.00582
Y1 0.00508 -0.04022 -0.00460
Y2 -0.06453 0.18679 0.01317

Y2 moved by -0.00255 -0.00376 0.01430; energy -48382.985960
O1 0.00172 -0.00052 -0.00396
O2 0.00478 0.00601 -0.01185
O3 0.01049 -0.00549 -0.00233
O4 0.00115 -0.00765 0.01480
O5 -0.00072 0.00052 -0.00605
O6 0.00894 0.01773 -0.01490
O7 -0.00572 0.01099 -0.00391
O8 -0.01241 -0.00788 -0.02314
O9 -0.01421 -0.00896 0.02190
O10 0.01635 0.00518 0.02928
O11 0.00678 -0.00181 -0.02710
O12 -0.00990 -0.00758 -0.02528
O13 -0.00123 -0.00965 0.02086
O14 -0.01610 0.00740 0.02015
O15 -0.00636 0.00834 0.02128
O16 -0.00198 -0.00247 0.02462
V1 0.01754 -0.02784 0.04149
V2 -0.00409 0.00838 0.04724
V3 -0.02919 -0.00616 -0.02151
V4 -0.00405 -0.01993 0.04183
Cu1 0.00094 0.00895 0.02310
Cu2 -0.00257 0.00100 0.02344
Cu3 -0.00128 -0.00505 0.02253
Y1 -0.00300 -0.00738 -0.03737
Y2 0.04415 0.04384 -0.17511

Y2 moved by 0.00255 0.00376 -0.01430; energy -48382.985954
O1 -0.00205 0.00064 0.00339
O2 -0.00399 -0.00656 0.01163
O3 -0.01009 0.00572 0.00381
O4 -0.00033 0.00680 -0.01424
O5 0.00068 -0.00023 0.00586
O6 -0.00878 -0.01579 0.01415
O7 0.00551 -0.01086 0.00394
O8 0.01193 0.00732 0.02208
O9 0.01481 0.01024 -0.02046
O10 -0.01655 -0.00514 -0.02923
O11 -0.00680 0.00206 0.02667
O12 0.00841 0.00665 0.02485
O13 0.00060 0.00937 -0.02002
O14 0.01469 -0.00734 -0.01892
O15 0.00635 -0.00910 -0.02244
O16 0.00269 0.00207 -0.02522
V1 -0.01717 0.02824 -0.04277
V2 0.00467 -0.00809 -0.04677
V3 0.02985 0.00570 0.02136
V4 0.00395 0.02001 -0.04161
Cu1 -0.00092 -0.00912 -0.02310
Cu2 0.00207 -0.00094 -0.02308
Cu3 0.00116 0.00541 -0.02202
Y1 0.00271 0.00716 0.03635
Y2 -0.04338 -0.04424 0.17577
```

The force constants are Φ(iα, jβ) = −ΔF(jβ)/Δu(iα), with the forces at rest taken off. In the first cell the force on O1 changes by -0.27956 eV/Å along its shift, so its spring that way is 0.27956/0.015 = 18.637 eV/Å² from this one sense. The two senses are averaged, and symmetry supplies the other atoms.

An exact Φ is symmetric, and each row sums to zero over the atoms, since moving the whole crystal costs nothing. The raw one is asymmetric by 0.0013 eV/Å² in root mean square and 0.02 at most, and its sums miss zero by up to 0.00099. Both faults were taken out. That repair, weighted by the masses and applied to a mode's eigenvector, measures the mode's noise, which is taken as no less than the root-mean-square asymmetry divided by the mode's mean mass, weighted by the squared displacements. For the lowest mode its size is 9.1e-05 eV/Å²/amu, which is worth 521.47 × √9.1e-05 = 5.0 cm⁻¹. A mode whose frequency is under its own noise can't be told from zero.

Each site's own block of Φ gives the springs that hold it when all other atoms stand still, and the frequencies at which it would rattle alone:

| Site | Atoms | Principal springs (eV/Å²) | Lone frequencies (cm⁻¹) |
| --- | --- | --- | --- |
| O1 | 1 | 4.88 8.90 28.07 | 288 389 691 |
| O2 | 1 | 5.85 15.21 27.03 | 315 508 678 |
| O3 | 1 | 5.15 8.46 27.69 | 296 379 686 |
| O4 | 1 | 5.27 7.98 28.59 | 299 368 697 |
| O5 | 1 | 3.06 10.33 35.80 | 228 419 780 |
| O6 | 1 | 5.77 12.13 26.37 | 313 454 669 |
| O7 | 1 | 5.28 9.39 30.62 | 300 400 721 |
| O8 | 1 | 3.21 6.96 42.95 | 234 344 854 |
| O9 | 1 | 5.54 9.06 27.26 | 307 392 681 |
| O10 | 1 | 5.13 9.02 28.32 | 295 392 694 |
| O11 | 1 | 3.72 12.28 29.89 | 252 457 713 |
| O12 | 1 | 3.67 10.26 26.06 | 250 418 666 |
| O13 | 1 | 5.11 10.18 29.58 | 295 416 709 |
| O14 | 1 | 5.23 9.58 30.07 | 298 403 715 |
| O15 | 1 | 4.64 6.71 28.99 | 281 338 702 |
| O16 | 1 | 5.31 15.07 29.02 | 300 506 702 |
| V1 | 1 | 39.49 43.06 46.64 | 459 479 499 |
| V2 | 1 | 38.51 43.86 52.37 | 453 484 529 |
| V3 | 1 | 40.12 44.86 51.12 | 463 489 522 |
| V4 | 1 | 40.18 45.69 47.16 | 463 494 502 |
| Cu1 | 1 | 2.60 6.99 24.50 | 105 173 324 |
| Cu2 | 1 | 4.21 18.23 22.17 | 134 279 308 |
| Cu3 | 1 | 4.64 7.96 13.65 | 141 185 242 |
| Y1 | 1 | 9.80 12.81 14.98 | 173 198 214 |
| Y2 | 1 | 9.61 12.52 13.65 | 171 196 204 |

### The modes

Dividing Φ by the square roots of the two masses gives the dynamical matrix, whose eigenvalues are the squared frequencies. Three are the crystal's rigid translations, which leaves 72 optical modes. The matrix was first split by the point group's representations, so that each mode has a label however close two frequencies lie. By symmetry the optical modes are 72A, allowed in both Raman and infrared spectra.

For the highest mode the eigenvalue is 3.3805 eV/Å²/amu, and 521.47 × √3.3805 = 958.8 cm⁻¹. These are transverse frequencies, without the field of a long polar wave. The number of atoms that take part is the inverse of the sum of the squares of their shares of the kinetic energy.

| Mode | cm⁻¹ | THz | Symmetry | Allowed in | Atoms taking part | Kinetic energy and motion |
| --- | --- | --- | --- | --- | --- | --- |
| 1 | 68.4 | 2.05 | A | Raman and infrared | 2.2 | Cu 73% |
| 2 | 95.8 | 2.87 | A | Raman and infrared | 7.6 | Cu 49%, O 33% |
| 3 | 105.2 | 3.15 | A | Raman and infrared | 7.6 | Cu 41%, O 23%, Y 21% |
| 4 | 109.0 | 3.27 | A | Raman and infrared | 8.4 | O 37%, Cu 32%, V 27% |
| 5 | 113.7 | 3.41 | A | Raman and infrared | 7.8 | Cu 55%, O 24% |
| 6 | 127.3 | 3.82 | A | Raman and infrared | 12.7 | Cu 38%, O 37% |
| 7 | 133.1 | 3.99 | A | Raman and infrared | 14.5 | O 56%, Cu 26% |
| 8 | 140.0 | 4.20 | A | Raman and infrared | 12.2 | O 33%, Cu 27%, Y 24% |
| 9 | 143.0 | 4.29 | A | Raman and infrared | 12.8 | O 39%, Y 29%, V 16% |
| 10 | 148.7 | 4.46 | A | Raman and infrared | 10.1 | Cu 35%, Y 28%, O 26% |
| 11 | 153.9 | 4.61 | A | Raman and infrared | 9.1 | O 38%, Cu 32%, V 19% |
| 12 | 163.8 | 4.91 | A | Raman and infrared | 14.5 | O 43%, V 25%, Y 18% |
| 13 | 167.0 | 5.01 | A | Raman and infrared | 13.0 | O 29%, V 27%, Cu 25% |
| 14 | 173.4 | 5.20 | A | Raman and infrared | 4.2 | Y 57%, O 23% |
| 15 | 183.2 | 5.49 | A | Raman and infrared | 7.3 | O 39%, Y 34%, Cu 20% |
| 16 | 188.3 | 5.65 | A | Raman and infrared | 13.3 | O 38%, Y 23%, V 22% |
| 17 | 195.9 | 5.87 | A | Raman and infrared | 11.7 | O 53%, V 21%, Y 15% |
| 18 | 199.0 | 5.97 | A | Raman and infrared | 13.9 | O 49%, Cu 18%, V 17% |
| 19 | 208.2 | 6.24 | A | Raman and infrared | 13.8 | O 71% |
| 20 | 213.1 | 6.39 | A | Raman and infrared | 8.0 | Y 46%, O 34% |
| 21 | 215.9 | 6.47 | A | Raman and infrared | 14.6 | O 47%, Cu 27%, V 17% |
| 22 | 219.6 | 6.58 | A | Raman and infrared | 13.1 | O 57%, V 29% |
| 23 | 226.0 | 6.78 | A | Raman and infrared | 13.5 | O 45%, Y 28%, V 18% |
| 24 | 227.6 | 6.82 | A | Raman and infrared | 12.8 | O 62%, Y 17% |
| 25 | 241.6 | 7.24 | A | Raman and infrared | 17.7 | O 48%, V 27%, Cu 16% |
| 26 | 248.9 | 7.46 | A | Raman and infrared | 15.3 | O 58%, V 20% |
| 27 | 262.7 | 7.88 | A | Raman and infrared | 11.3 | O 74% |
| 28 | 264.4 | 7.93 | A | Raman and infrared | 17.6 | O 64% |
| 29 | 268.3 | 8.04 | A | Raman and infrared | 12.6 | O 54%, V 37% |
| 30 | 279.9 | 8.39 | A | Raman and infrared | 12.8 | O 68%, V 18% |
| 31 | 281.9 | 8.45 | A | Raman and infrared | 16.1 | O 70%, V 16% |
| 32 | 285.3 | 8.55 | A | Raman and infrared | 14.7 | O 74% |
| 33 | 292.4 | 8.77 | A | Raman and infrared | 14.3 | O 67%, V 17% |
| 34 | 303.7 | 9.10 | A | Raman and infrared | 11.0 | O 67%, V 20% |
| 35 | 309.7 | 9.29 | A | Raman and infrared | 10.8 | O 74%, V 17% |
| 36 | 312.5 | 9.37 | A | Raman and infrared | 9.5 | O 80%, V 15% |
| 37 | 332.8 | 9.98 | A | Raman and infrared | 9.2 | O 74%, V 16% |
| 38 | 337.5 | 10.12 | A | Raman and infrared | 11.0 | O 72% |
| 39 | 352.1 | 10.56 | A | Raman and infrared | 10.6 | O 89%; bends VO₄ groups |
| 40 | 359.6 | 10.78 | A | Raman and infrared | 9.5 | O 83%; bends VO₄ groups |
| 41 | 366.8 | 11.00 | A | Raman and infrared | 7.5 | O 89%; bends VO₄ groups |
| 42 | 369.6 | 11.08 | A | Raman and infrared | 10.4 | O 92%; bends VO₄ groups |
| 43 | 385.3 | 11.55 | A | Raman and infrared | 12.7 | O 86%; bends VO₄ groups |
| 44 | 390.7 | 11.71 | A | Raman and infrared | 14.4 | O 91%; bends VO₄ groups |
| 45 | 409.6 | 12.28 | A | Raman and infrared | 9.0 | O 91%; bends VO₄ groups |
| 46 | 414.7 | 12.43 | A | Raman and infrared | 11.5 | O 93%; bends VO₄ groups |
| 47 | 418.0 | 12.53 | A | Raman and infrared | 11.5 | O 88%; bends VO₄ groups |
| 48 | 430.8 | 12.92 | A | Raman and infrared | 8.5 | O 87%; bends VO₄ groups |
| 49 | 435.6 | 13.06 | A | Raman and infrared | 8.5 | O 92%; bends VO₄ groups |
| 50 | 446.5 | 13.38 | A | Raman and infrared | 10.9 | O 90%; bends VO₄ groups |
| 51 | 466.8 | 14.00 | A | Raman and infrared | 9.2 | O 82%; bends VO₄ groups |
| 52 | 481.9 | 14.45 | A | Raman and infrared | 9.7 | O 91%; bends VO₄ groups |
| 53 | 490.2 | 14.70 | A | Raman and infrared | 10.7 | O 85%; bends VO₄ groups |
| 54 | 524.5 | 15.73 | A | Raman and infrared | 3.2 | O 90%; bends VO₄ groups |
| 55 | 547.8 | 16.42 | A | Raman and infrared | 2.0 | O 87%; bends VO₄ groups |
| 56 | 566.5 | 16.98 | A | Raman and infrared | 2.5 | O 90%; bends VO₄ groups |
| 57 | 717.9 | 21.52 | A | Raman and infrared | 6.2 | O 70%, V 29%; stretches V–O out of phase |
| 58 | 720.1 | 21.59 | A | Raman and infrared | 5.5 | O 67%, V 33%; stretches V–O out of phase |
| 59 | 734.1 | 22.01 | A | Raman and infrared | 6.4 | O 65%, V 35%; stretches V–O out of phase |
| 60 | 745.7 | 22.35 | A | Raman and infrared | 9.9 | O 67%, V 33%; stretches V–O out of phase |
| 61 | 747.8 | 22.42 | A | Raman and infrared | 10.0 | O 67%, V 32%; stretches V–O out of phase |
| 62 | 763.8 | 22.90 | A | Raman and infrared | 5.5 | O 67%, V 33%; stretches V–O out of phase |
| 63 | 769.6 | 23.07 | A | Raman and infrared | 8.4 | O 68%, V 32%; stretches V–O out of phase |
| 64 | 780.3 | 23.39 | A | Raman and infrared | 10.0 | O 78%, V 21%; stretches V–O |
| 65 | 784.1 | 23.51 | A | Raman and infrared | 5.3 | O 70%, V 30%; stretches V–O out of phase |
| 66 | 806.4 | 24.17 | A | Raman and infrared | 8.4 | O 87%; stretches V–O |
| 67 | 812.0 | 24.34 | A | Raman and infrared | 7.6 | O 76%, V 23%; stretches V–O out of phase |
| 68 | 832.5 | 24.96 | A | Raman and infrared | 4.8 | O 87%; stretches V–O |
| 69 | 849.0 | 25.45 | A | Raman and infrared | 5.2 | O 95%; stretches V–O |
| 70 | 864.1 | 25.91 | A | Raman and infrared | 7.6 | O 95%; stretches V–O |
| 71 | 913.0 | 27.37 | A | Raman and infrared | 4.4 | O 76%, V 24%; stretches V–O out of phase |
| 72 | 958.8 | 28.74 | A | Raman and infrared | 2.0 | O 81%, V 19%; stretches V–O |

The eigenvectors of the lowest and highest modes follow, weighted by mass and of unit length, with one partner of any degenerate set:

| Atom | 68 cm⁻¹ (A) | 96 cm⁻¹ (A) | 105 cm⁻¹ (A) | 913 cm⁻¹ (A) | 959 cm⁻¹ (A) |
| --- | --- | --- | --- | --- | --- |
| O1 | -0.014 -0.034 -0.025 | -0.109 -0.083 0.013 | 0.084 0.038 0.056 | 0.065 -0.047 0.047 | 0.079 -0.079 -0.024 |
| O2 | 0.030 -0.009 0.004 | -0.112 -0.052 -0.036 | 0.044 0.086 0.014 | -0.029 -0.022 0.054 | 0.050 0.116 -0.082 |
| O3 | 0.035 0.022 0.008 | -0.035 -0.012 0.071 | -0.064 -0.022 -0.055 | -0.116 0.018 0.217 | -0.022 -0.008 -0.005 |
| O4 | 0.040 -0.028 -0.003 | -0.066 -0.014 0.032 | -0.062 -0.125 0.013 | 0.132 0.054 0.132 | -0.006 0.002 -0.003 |
| O5 | 0.016 0.126 -0.049 | -0.014 -0.073 -0.062 | -0.008 0.081 -0.025 | 0.136 -0.191 -0.617 | -0.024 0.026 0.112 |
| O6 | 0.030 -0.049 0.005 | -0.020 0.083 0.050 | 0.023 0.065 0.003 | 0.029 0.056 -0.065 | -0.014 -0.069 0.034 |
| O7 | 0.053 -0.003 -0.010 | -0.104 -0.037 -0.049 | 0.012 -0.047 0.069 | -0.021 0.032 0.047 | -0.021 0.007 -0.023 |
| O8 | -0.091 0.048 0.052 | -0.121 0.013 0.093 | 0.203 0.024 -0.031 | -0.141 -0.089 -0.185 | -0.447 -0.278 -0.641 |
| O9 | 0.087 -0.068 -0.053 | 0.068 0.017 -0.024 | -0.063 -0.026 -0.030 | 0.082 -0.020 -0.187 | -0.040 0.016 0.107 |
| O10 | -0.018 -0.003 -0.006 | 0.170 -0.020 -0.126 | -0.095 -0.113 0.076 | -0.030 -0.014 -0.034 | 0.049 0.013 0.049 |
| O11 | 0.031 0.014 -0.025 | -0.118 0.019 -0.006 | 0.010 0.103 -0.060 | -0.038 0.043 0.185 | 0.019 -0.013 -0.102 |
| O12 | 0.131 -0.066 -0.006 | 0.199 -0.042 -0.045 | 0.096 0.055 0.015 | -0.007 0.016 -0.043 | 0.064 0.061 0.054 |
| O13 | 0.048 -0.044 -0.060 | 0.098 0.044 0.059 | -0.107 -0.119 -0.065 | 0.003 0.005 -0.038 | -0.035 -0.066 0.061 |
| O14 | 0.032 -0.004 -0.007 | -0.059 -0.046 -0.074 | -0.077 -0.107 -0.047 | -0.043 -0.099 0.096 | 0.035 0.072 -0.026 |
| O15 | 0.163 -0.105 -0.065 | 0.178 0.128 0.006 | 0.023 -0.020 0.015 | -0.100 0.070 -0.060 | -0.010 0.016 0.031 |
| O16 | -0.076 -0.041 0.020 | 0.199 0.068 0.003 | -0.020 -0.045 0.050 | -0.049 0.033 -0.082 | 0.038 -0.028 0.050 |
| V1 | 0.211 -0.151 -0.068 | 0.195 0.051 0.002 | 0.113 0.098 0.046 | 0.019 -0.068 0.155 | 0.012 -0.004 -0.097 |
| V2 | 0.003 -0.005 -0.001 | -0.114 -0.044 0.097 | 0.170 0.112 0.044 | 0.105 0.081 -0.053 | 0.183 0.137 0.324 |
| V3 | -0.018 0.029 -0.054 | 0.203 -0.041 -0.068 | -0.106 -0.167 0.015 | -0.058 0.075 0.374 | -0.012 0.030 -0.116 |
| V4 | 0.073 -0.021 -0.010 | -0.145 0.030 0.043 | -0.056 -0.189 -0.062 | -0.007 -0.005 -0.203 | -0.025 -0.042 0.070 |
| Cu1 | -0.736 0.171 0.307 | 0.266 0.165 0.051 | 0.182 0.221 0.014 | 0.010 0.007 0.050 | 0.016 -0.004 0.049 |
| Cu2 | -0.001 0.223 -0.073 | -0.229 0.132 -0.107 | -0.058 0.515 -0.178 | 0.007 0.005 0.017 | -0.013 0.001 0.018 |
| Cu3 | -0.020 -0.095 0.049 | -0.492 -0.266 0.013 | 0.076 0.159 0.036 | -0.008 -0.013 -0.009 | -0.004 -0.003 0.018 |
| Y1 | 0.091 -0.018 -0.114 | 0.040 -0.028 -0.035 | -0.110 -0.279 0.098 | 0.004 0.008 -0.031 | 0.001 0.010 -0.010 |
| Y2 | 0.133 -0.020 0.070 | 0.175 0.008 0.055 | -0.149 -0.294 -0.023 | -0.003 -0.005 0.001 | 0.002 -0.008 -0.026 |

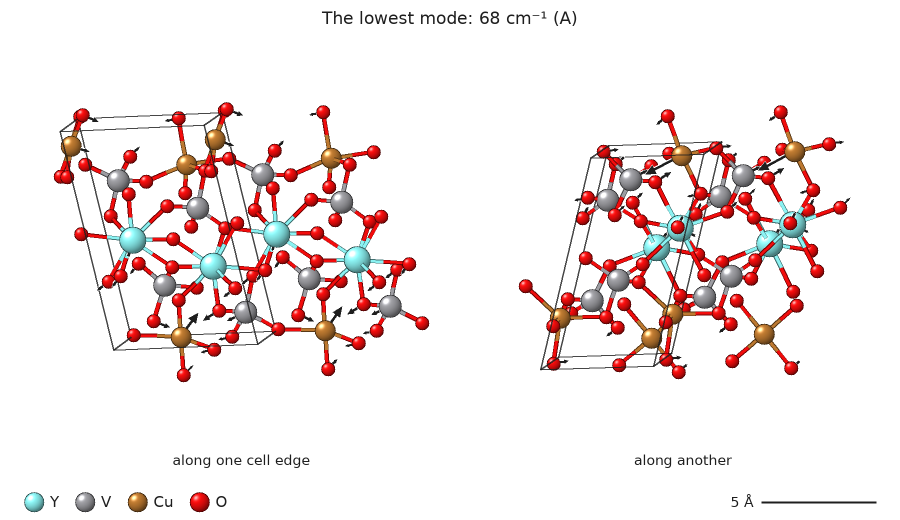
The lowest mode of polymorph S4 of Y2V4Cu3O16, at 68 cm⁻¹ (A). Its kinetic energy and motion: Cu 73%. The arrows give the atoms' displacements, much enlarged and seen along two edges of the cell. Those under 15% of the largest are left out.

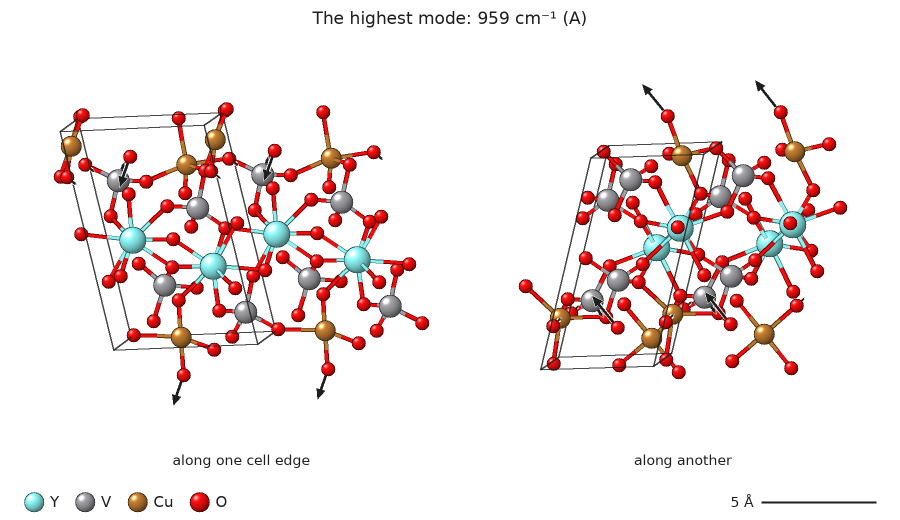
The highest mode of polymorph S4 of Y2V4Cu3O16, at 959 cm⁻¹ (A). Its kinetic energy and motion: O 81%, V 19%; stretches V–O. The arrows give the atoms' displacements, much enlarged and seen along two edges of the cell. Those under 15% of the largest are left out.

### Convergence and error bars

To test the settings, a mode was frozen in, by 0.03 Å for the atom that moves most, in both senses. The table has its normal coordinate Q in Å √amu, and the returned forces projected on it, in eV/(Å √amu). The frequency is 521.47 times the root of (F₋ − F₊)/2Q.

| Mode | k-mesh | Cutoff (eV) | Q | F₊ | F₋ | cm⁻¹ |
| --- | --- | --- | --- | --- | --- | --- |
| 68 cm⁻¹ (A) | 7×5×3 | 500 | 0.29341 | -0.004896 | 0.005291 | 68.71 |
| 68 cm⁻¹ (A) | 10×8×5 | 500 | 0.29341 | -0.004896 | 0.005291 | 68.71 |
| 68 cm⁻¹ (A) | 7×5×3 | 650 | 0.29341 | -0.005023 | 0.005175 | 68.75 |
| 959 cm⁻¹ (A) | 7×5×3 | 500 | 0.14474 | -0.521089 | 0.461214 | 960.60 |
| 959 cm⁻¹ (A) | 10×8×5 | 500 | 0.14474 | -0.521088 | 0.461215 | 960.60 |
| 959 cm⁻¹ (A) | 7×5×3 | 650 | 0.14474 | -0.519799 | 0.462413 | 960.55 |

So the mode at 68 cm⁻¹ (A) moves by 0.00 for the finer mesh, 0.04 for the higher cutoff, 0.27 for freezing the mode in place of single atoms and 0.18 for the noise in the force constants, which add in quadrature to ±0.4 cm⁻¹.

So the mode at 959 cm⁻¹ (A) moves by 0.00 for the finer mesh, 0.04 for the higher cutoff, 1.81 for freezing the mode in place of single atoms and 0.04 for the noise in the force constants, which add in quadrature to ±1.9 cm⁻¹.

The error bars are numerical, and rounded up. They leave out the functional's own error, which is usually the larger, and all effects of temperature.

### Against the learned potential

The search for structures calculated the same modes in its learned interatomic potential, which is neither PET-MAD nor PET-OMat, and returned the frequencies in the last column.

| Place | DFT (cm⁻¹) | Potential (cm⁻¹) |
| --- | --- | --- |
| 1 | 68 | 80 |
| 2 | 96 | 94 |
| 3 | 105 | 107 |
| 4 | 109 | 108 |
| 5 | 114 | 115 |
| 6 | 127 | 124 |
| 7 | 133 | 132 |
| 8 | 140 | 140 |
| 9 | 143 | 144 |
| 10 | 149 | 149 |
| 11 | 154 | 156 |
| 12 | 164 | 165 |
| 13 | 167 | 167 |
| 14 | 173 | 173 |
| 15 | 183 | 183 |
| 16 | 188 | 187 |
| 17 | 196 | 195 |
| 18 | 199 | 198 |
| 19 | 208 | 207 |
| 20 | 213 | 212 |
| 21 | 216 | 214 |
| 22 | 220 | 221 |
| 23 | 226 | 224 |
| 24 | 228 | 228 |
| 25 | 242 | 239 |
| 26 | 249 | 248 |
| 27 | 263 | 262 |
| 28 | 264 | 265 |
| 29 | 268 | 268 |
| 30 | 280 | 283 |
| 31 | 282 | 283 |
| 32 | 285 | 288 |
| 33 | 292 | 297 |
| 34 | 304 | 304 |
| 35 | 310 | 311 |
| 36 | 313 | 315 |
| 37 | 333 | 333 |
| 38 | 338 | 336 |
| 39 | 352 | 351 |
| 40 | 360 | 360 |
| 41 | 367 | 368 |
| 42 | 370 | 370 |
| 43 | 385 | 385 |
| 44 | 391 | 391 |
| 45 | 410 | 409 |
| 46 | 415 | 413 |
| 47 | 418 | 416 |
| 48 | 431 | 430 |
| 49 | 436 | 437 |
| 50 | 446 | 446 |
| 51 | 467 | 464 |
| 52 | 482 | 484 |
| 53 | 490 | 491 |
| 54 | 525 | 518 |
| 55 | 548 | 551 |
| 56 | 567 | 569 |
| 57 | 718 | 709 |
| 58 | 720 | 714 |
| 59 | 734 | 730 |
| 60 | 746 | 745 |
| 61 | 748 | 747 |
| 62 | 764 | 763 |
| 63 | 770 | 770 |
| 64 | 780 | 783 |
| 65 | 784 | 786 |
| 66 | 806 | 805 |
| 67 | 812 | 813 |
| 68 | 832 | 836 |
| 69 | 849 | 846 |
| 70 | 864 | 860 |
| 71 | 913 | 917 |
| 72 | 959 | 961 |

Paired in order of frequency, the learned potential's 72 optical modes differ from DFT's by 3 cm⁻¹ in root mean square, and by 11 at most. Above 100 cm⁻¹ the potential is 0.1% lower at the median. Its lowest is 80 cm⁻¹ and its highest 961. Each method is on its own relaxed cell.

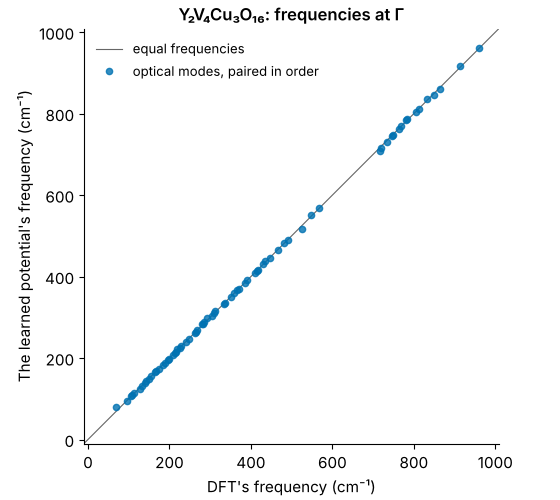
The optical frequencies at Γ of polymorph S4 of Y2V4Cu3O16, in the learned potential against DFT, paired in order of frequency and not by symmetry. An imaginary frequency is drawn as negative.


```
Our DFT code, r²SCAN+rVV10+U with spin, the search for a lower electronic state: 25 atoms (P1 at rest), 4×3×2 k-points, 500 eV, 21 s on one NVIDIA H100 GPU
Our DFT code, r²SCAN+rVV10+U with spin, a relaxation of the cell and the atoms: 25 atoms (P1 at rest), 7×5×3 k-points, 500 eV, 13 s on one NVIDIA H100 GPU
Our DFT code, r²SCAN+rVV10+U with spin, the forces and stress at rest: 25 atoms (P1 at rest), 7×5×3 k-points, 500 eV, 6 s on one NVIDIA H100 GPU
Our DFT code, r²SCAN+rVV10+U with spin, the forces of a displaced cell: 25 atoms (P1 at rest), 7×5×3 k-points, 500 eV, 5 s (median of 150 runs) on one NVIDIA H100 GPU
Our DFT code, r²SCAN+rVV10+U with spin, the forces of a frozen mode: 25 atoms (P1 at rest), 7×5×3 k-points, 500 eV, 6 s (median of 4 runs) on one NVIDIA H100 GPU
Our DFT code, r²SCAN+rVV10+U with spin, the forces of a frozen mode: 25 atoms (P1 at rest), 10×8×5 k-points, 500 eV, 12 s (median of 4 runs) on one NVIDIA H100 GPU
Our DFT code, r²SCAN+rVV10+U with spin, the forces of a frozen mode: 25 atoms (P1 at rest), 7×5×3 k-points, 650 eV, 6 s (median of 4 runs) on one NVIDIA H100 GPU
```

### Limits

Only Γ was calculated, so these modes say nothing of distortions that enlarge the cell. They are harmonic, at 0 K.

## The vibrations under pressure: polymorph S4 of Y2V4Cu3O16

The modes are from r²SCAN+rVV10 with a Hubbard U of 3.47 eV on Cu, in our DFT code. The log of the vibrations tells of the spins and the U.

Pressure shortens bonds and usually raises their frequencies, and a mode that falls instead may point to a coming distortion. The elastic constants and the atoms' shifts under strain, from strained cells, gave the cell and the atoms for a small pressure of each sign. Each of those cells then had its force constants calculated as the relaxed one had, by displacements of 0.015 Å in r²SCAN+rVV10 with a Hubbard U of 3.47 eV on Cu, in our DFT code.

### The squeezed cell

Its vectors, as rows in Å, are:

```
 5.0953   0.0032  -0.0034
-2.4664   5.9786   0.0082
-1.6724  -2.4673   9.4111
```

It returned this stress in GPa, positive in tension:

```
-1.5925   0.0043   0.0063
 0.0043  -1.5939  -0.0047
 0.0063  -0.0047  -1.5857
```

So its pressure is +1.5902 GPa from the relaxed cell's 0.0005, at a volume -1.20% from it. The largest force left on an atom is 5.7 meV/Å. Its displaced cells returned these forces in eV/Å, with the shifts in Å:

```
at rest
O1 0.00052 -0.00212 -0.00029
O2 -0.00085 0.00007 -0.00065
O3 -0.00007 -0.00075 0.00168
O4 0.00281 0.00114 0.00100
O5 -0.00205 0.00143 0.00129
O6 0.00226 -0.00121 0.00028
O7 -0.00118 0.00014 -0.00118
O8 -0.00008 -0.00153 0.00035
O9 -0.00103 0.00085 -0.00035
O10 -0.00286 -0.00105 -0.00090
O11 0.00060 0.00007 -0.00020
O12 0.00330 0.00156 0.00225
O13 -0.00037 0.00146 -0.00035
O14 0.00001 -0.00228 0.00114
O15 -0.00306 0.00354 0.00331
O16 0.00289 -0.00175 -0.00177
V1 -0.00123 0.00055 -0.00291
V2 0.00240 0.00178 0.00062
V3 -0.00021 -0.00176 -0.00181
V4 -0.00019 0.00210 -0.00055
Cu1 -0.00109 -0.00385 -0.00113
Cu2 -0.00021 0.00042 0.00038
Cu3 -0.00046 0.00090 -0.00026
Y1 -0.00034 -0.00073 0.00040
Y2 0.00047 0.00102 -0.00033

O1 moved by 0.01500 0.00001 -0.00001
O1 -0.28691 0.17188 -0.03490
O2 -0.02470 -0.03936 0.01422
O3 0.02642 -0.00521 -0.03459
O4 0.00057 -0.00401 0.00327
O5 -0.00250 0.00203 0.00411
O6 0.00154 -0.00557 0.00293
O7 0.02973 -0.01212 0.00528
O8 0.03954 0.00751 0.03191
O9 -0.00008 0.00459 0.00462
O10 0.00127 -0.00337 0.00319
O11 -0.00347 -0.00251 -0.00334
O12 0.00563 0.00040 -0.00403
O13 -0.00425 0.00210 0.00112
O14 -0.00392 -0.00114 0.00253
O15 -0.00458 0.00479 0.00395
O16 0.00486 -0.00261 0.00024
V1 0.00334 0.00330 -0.00517
V2 0.21972 -0.12545 0.02007
V3 -0.00277 -0.00148 -0.00669
V4 -0.00429 0.00903 0.00299
Cu1 -0.00582 -0.00435 -0.00824
Cu2 0.00268 -0.00178 -0.00148
Cu3 0.00924 0.00616 0.00068
Y1 -0.00453 -0.00866 -0.00608
Y2 0.00328 0.00581 0.00342

O1 moved by -0.01500 -0.00001 0.00001
O1 0.27560 -0.16567 0.03227
O2 0.02237 0.03920 -0.01522
O3 -0.02616 0.00358 0.03718
O4 0.00506 0.00602 -0.00112
O5 -0.00161 0.00083 -0.00154
O6 0.00299 0.00310 -0.00236
O7 -0.03248 0.01280 -0.00785
O8 -0.03900 -0.01032 -0.03025
O9 -0.00199 -0.00290 -0.00532
O10 -0.00699 0.00126 -0.00493
O11 0.00460 0.00241 0.00293
O12 0.00106 0.00270 0.00845
O13 0.00350 0.00083 -0.00181
O14 0.00406 -0.00311 -0.00009
O15 -0.00156 0.00230 0.00268
O16 0.00096 -0.00090 -0.00373
V1 -0.00576 -0.00219 -0.00063
V2 -0.20151 0.11681 -0.01703
V3 0.00231 -0.00203 0.00304
V4 0.00400 -0.00462 -0.00405
Cu1 0.00359 -0.00336 0.00577
Cu2 -0.00308 0.00257 0.00226
Cu3 -0.01105 -0.00285 -0.00069
Y1 0.00332 0.00720 0.00610
Y2 -0.00227 -0.00368 -0.00406

O1 moved by -0.00572 0.01387 0.00002
O1 0.25749 -0.29181 0.00063
O2 0.00530 0.05677 -0.01423
O3 -0.02145 0.00249 0.03950
O4 0.00792 0.01965 -0.01344
O5 -0.00150 0.00083 -0.00145
O6 0.00284 0.00361 -0.00219
O7 -0.02836 0.01359 -0.01230
O8 -0.02573 -0.02632 -0.03361
O9 -0.00218 -0.00188 -0.00359
O10 -0.00538 -0.00016 -0.00446
O11 0.01024 0.01614 0.00416
O12 0.00015 0.00275 0.01262
O13 0.00242 0.00037 -0.00081
O14 0.00995 0.01932 0.00714
O15 -0.00124 0.00204 0.00270
O16 0.00121 -0.00135 -0.00435
V1 -0.00654 -0.00350 -0.00287
V2 -0.19094 0.16515 -0.01204
V3 0.00137 -0.00111 0.00344
V4 -0.00963 -0.02732 0.00534
Cu1 0.00396 -0.00306 0.00689
Cu2 -0.00415 0.00048 0.00179
Cu3 -0.01380 0.04145 0.01142
Y1 0.00849 0.01756 0.01332
Y2 -0.00047 -0.00572 -0.00361

O1 moved by 0.00572 -0.01387 -0.00002
O1 -0.26950 0.29009 -0.00657
O2 -0.00722 -0.05746 0.01328
O3 0.02179 -0.00394 -0.03725
O4 -0.00223 -0.01739 0.01523
O5 -0.00262 0.00203 0.00404
O6 0.00169 -0.00606 0.00276
O7 0.02547 -0.01325 0.00968
O8 0.02608 0.02421 0.03544
O9 0.00011 0.00362 0.00298
O10 -0.00025 -0.00203 0.00276
O11 -0.00892 -0.01588 -0.00446
O12 0.00653 0.00033 -0.00807
O13 -0.00324 0.00256 0.00018
O14 -0.00993 -0.02369 -0.00496
O15 -0.00490 0.00504 0.00395
O16 0.00463 -0.00220 0.00086
V1 0.00412 0.00458 -0.00302
V2 0.21270 -0.17256 0.01554
V3 -0.00185 -0.00237 -0.00715
V4 0.00920 0.03155 -0.00639
Cu1 -0.00625 -0.00458 -0.00934
Cu2 0.00377 0.00025 -0.00105
Cu3 0.00893 -0.03182 -0.00846
Y1 -0.00964 -0.01887 -0.01293
Y2 0.00150 0.00783 0.00297

O1 moved by -0.00254 -0.00375 0.01430
O1 -0.02485 0.02063 -0.10356
O2 0.00645 -0.01560 -0.00300
O3 0.00173 0.00747 -0.02507
O4 -0.00298 -0.01868 0.01045
O5 -0.00303 0.00237 0.00762
O6 0.00190 -0.00267 0.00151
O7 -0.00080 -0.00447 -0.00561
O8 0.00997 -0.00894 0.00100
O9 -0.00206 0.00490 0.00971
O10 0.00200 -0.00373 0.00455
O11 0.00439 -0.00238 -0.01070
O12 0.00374 0.00722 0.01060
O13 -0.00470 0.00071 0.00330
O14 0.00091 0.00762 0.00226
O15 -0.00251 0.00299 0.00535
O16 0.00414 -0.00261 0.00074
V1 -0.00174 -0.00057 -0.01289
V2 0.00612 -0.01025 0.06809
V3 -0.00109 -0.00145 -0.01199
V4 0.00424 0.00981 0.01462
Cu1 -0.00192 -0.00274 -0.00661
Cu2 0.00192 0.00289 -0.00177
Cu3 -0.00570 0.00930 0.02386
Y1 0.00242 -0.00583 0.02088
Y2 0.00143 0.00400 -0.00330

O1 moved by 0.00254 0.00375 -0.01430
O1 0.02834 -0.02593 0.10616
O2 -0.00789 0.01588 0.00147
O3 -0.00192 -0.00905 0.02873
O4 0.00875 0.02155 -0.00874
O5 -0.00106 0.00048 -0.00508
O6 0.00264 0.00030 -0.00100
O7 -0.00147 0.00471 0.00341
O8 -0.01010 0.00579 -0.00057
O9 0.00000 -0.00330 -0.01056
O10 -0.00780 0.00171 -0.00641
O11 -0.00325 0.00248 0.01039
O12 0.00280 -0.00403 -0.00603
O13 0.00402 0.00220 -0.00403
O14 -0.00088 -0.01226 0.00012
O15 -0.00360 0.00407 0.00126
O16 0.00161 -0.00088 -0.00431
V1 -0.00078 0.00163 0.00716
V2 -0.00294 0.01481 -0.06725
V3 0.00073 -0.00208 0.00846
V4 -0.00477 -0.00570 -0.01598
Cu1 -0.00023 -0.00494 0.00441
Cu2 -0.00237 -0.00201 0.00263
Cu3 0.00491 -0.00782 -0.02471
Y1 -0.00425 0.00435 -0.02209
Y2 -0.00050 -0.00199 0.00256

O2 moved by 0.01500 0.00001 -0.00001
O1 -0.02315 -0.00499 0.00223
O2 -0.20391 -0.03918 0.08976
O3 0.00831 0.00403 -0.01287
O4 0.00399 0.00166 0.00122
O5 -0.00535 -0.00379 -0.01366
O6 0.00396 0.00239 -0.00268
O7 -0.00354 0.00998 0.00134
O8 0.01235 0.01862 0.01086
O9 -0.00026 0.00086 -0.00281
O10 -0.00516 -0.00164 -0.00355
O11 0.06552 0.00564 0.00314
O12 0.00315 0.00272 0.00590
O13 0.00107 0.00410 -0.00379
O14 0.00328 -0.00451 0.00947
O15 -0.00423 0.00448 0.00284
O16 0.00531 -0.00349 -0.00074
V1 -0.00257 -0.00460 -0.00183
V2 0.05963 0.05787 -0.02984
V3 -0.00416 -0.00021 0.00707
V4 -0.01204 -0.00528 -0.00894
Cu1 -0.00373 -0.00473 -0.00821
Cu2 0.07483 -0.00098 -0.05151
Cu3 0.02586 -0.03916 -0.00716
Y1 -0.00185 -0.00260 0.00860
Y2 0.00268 0.00282 0.00518

O2 moved by -0.01500 -0.00001 0.00001
O1 0.02397 0.00082 -0.00290
O2 0.20836 0.04046 -0.09599
O3 -0.00852 -0.00538 0.01617
O4 0.00154 0.00059 0.00069
O5 0.00137 0.00663 0.01609
O6 0.00053 -0.00479 0.00339
O7 0.00132 -0.00969 -0.00365
O8 -0.01265 -0.02139 -0.01036
O9 -0.00180 0.00084 0.00211
O10 -0.00059 -0.00046 0.00174
O11 -0.06471 -0.00614 -0.00365
O12 0.00341 0.00043 -0.00140
O13 -0.00181 -0.00117 0.00308
O14 -0.00313 0.00005 -0.00726
O15 -0.00190 0.00258 0.00378
O16 0.00046 -0.00001 -0.00284
V1 0.00012 0.00568 -0.00397
V2 -0.05537 -0.05410 0.03119
V3 0.00374 -0.00329 -0.01061
V4 0.01179 0.00960 0.00814
Cu1 0.00159 -0.00297 0.00598
Cu2 -0.08039 0.00177 0.05733
Cu3 -0.02682 0.03958 0.00653
Y1 0.00119 0.00116 -0.00776
Y2 -0.00174 -0.00080 -0.00584

O2 moved by -0.00572 0.01387 0.00002
O1 -0.02705 0.04156 -0.01217
O2 0.03622 -0.32351 0.03596
O3 0.01555 -0.01626 -0.02989
O4 0.00870 0.00262 0.00406
O5 -0.00172 -0.00138 0.00417
O6 0.00287 -0.00811 0.00043
O7 0.01387 0.01630 0.01760
O8 0.02422 0.01618 0.02734
O9 0.00100 0.00019 -0.00533
O10 -0.00331 -0.00074 -0.00025
O11 -0.02041 -0.00455 0.00913
O12 -0.00093 0.01207 -0.01529
O13 0.00006 0.00313 -0.00308
O14 -0.00349 -0.01200 0.00109
O15 -0.00573 0.00552 0.00234
O16 0.00412 -0.00169 -0.00107
V1 0.00343 0.00301 0.00491
V2 0.04261 0.20108 -0.05905
V3 -0.00189 -0.00247 -0.00011
V4 -0.01445 0.01079 -0.02243
Cu1 -0.00663 -0.00642 -0.00967
Cu2 -0.04114 0.01784 0.03375
Cu3 -0.02712 0.04932 0.00370
Y1 -0.00229 -0.00762 0.00827
Y2 0.00342 0.00510 0.00560

O2 moved by 0.00572 -0.01387 -0.00002
O1 0.02765 -0.04494 0.01114
O2 -0.04798 0.32502 -0.03122
O3 -0.01541 0.01426 0.03247
O4 -0.00301 -0.00032 -0.00210
O5 -0.00236 0.00413 -0.00194
O6 0.00158 0.00578 0.00012
O7 -0.01652 -0.01599 -0.02019
O8 -0.02392 -0.01909 -0.02605
O9 -0.00305 0.00151 0.00460
O10 -0.00248 -0.00137 -0.00159
O11 0.02203 0.00498 -0.00929
O12 0.00756 -0.00901 0.02006
O13 -0.00077 -0.00014 0.00231
O14 0.00365 0.00740 0.00139
O15 -0.00042 0.00156 0.00427
O16 0.00172 -0.00186 -0.00246
V1 -0.00589 -0.00205 -0.01066
V2 -0.03277 -0.18807 0.05553
V3 0.00139 -0.00101 -0.00331
V4 0.01383 -0.00693 0.02092
Cu1 0.00437 -0.00124 0.00729
Cu2 0.04064 -0.01798 -0.03258
Cu3 0.03095 -0.05775 -0.00529
Y1 0.00155 0.00613 -0.00728
Y2 -0.00240 -0.00301 -0.00616

O2 moved by -0.00254 -0.00375 0.01430
O1 0.02816 -0.02128 0.00018
O2 0.13416 0.16513 -0.19620
O3 -0.01425 -0.00507 0.02724
O4 0.00229 0.00082 0.00238
O5 -0.00400 0.01223 0.03364
O6 -0.00010 -0.00368 0.00398
O7 0.00011 0.00273 -0.00038
O8 -0.01815 -0.00785 -0.03717
O9 -0.00365 0.00099 0.00899
O10 0.00247 0.00078 0.00522
O11 -0.01271 -0.00015 -0.02299
O12 0.00842 -0.01122 0.01126
O13 -0.00413 -0.00427 0.00732
O14 0.00938 0.00360 0.01532
O15 0.00075 0.00103 0.00531
O16 -0.00078 0.00065 -0.00145
V1 -0.00265 0.00654 -0.01324
V2 -0.05465 -0.14286 0.10225
V3 0.00497 -0.00371 -0.01974
V4 -0.00796 -0.00681 0.01024
Cu1 0.00319 -0.00376 0.00843
Cu2 -0.06177 -0.00227 0.06069
Cu3 -0.00958 0.01459 0.02016
Y1 0.00162 0.00526 -0.01592
Y2 -0.00116 -0.00146 -0.01552

O2 moved by 0.00254 0.00375 -0.01430
O1 -0.02754 0.01729 -0.00084
O2 -0.13223 -0.17434 0.19233
O3 0.01452 0.00387 -0.02455
O4 0.00340 0.00147 -0.00032
O5 -0.00016 -0.00925 -0.03084
O6 0.00460 0.00136 -0.00347
O7 -0.00243 -0.00228 -0.00182
O8 0.01826 0.00461 0.03865
O9 0.00160 0.00071 -0.00970
O10 -0.00819 -0.00287 -0.00700
O11 0.01393 0.00057 0.02281
O12 -0.00169 0.01413 -0.00661
O13 0.00337 0.00719 -0.00802
O14 -0.00953 -0.00826 -0.01316
O15 -0.00688 0.00605 0.00131
O16 0.00657 -0.00416 -0.00207
V1 0.00018 -0.00553 0.00746
V2 0.06211 0.15501 -0.10308
V3 -0.00544 0.00023 0.01622
V4 0.00731 0.01089 -0.01191
Cu1 -0.00536 -0.00390 -0.01077
Cu2 0.05559 0.00315 -0.05583
Cu3 0.00823 -0.01272 -0.02047
Y1 -0.00238 -0.00679 0.01678
Y2 0.00216 0.00357 0.01489

O3 moved by 0.01500 0.00001 -0.00001
O1 0.02690 -0.01468 0.00324
O2 0.00756 0.02033 -0.00896
O3 -0.19393 -0.00710 0.13839
O4 0.00888 -0.00122 0.00353
O5 -0.00127 0.00061 -0.00455
O6 0.00318 0.00258 -0.00220
O7 -0.00202 0.00830 0.00663
O8 -0.03254 -0.01376 -0.01063
O9 0.00377 -0.00153 -0.01649
O10 -0.00796 0.00074 -0.00585
O11 0.00197 -0.00718 0.01132
O12 -0.00026 -0.00143 -0.00253
O13 0.00695 -0.00075 -0.00127
O14 0.05215 -0.00198 0.00021
O15 -0.00245 0.00300 0.00144
O16 0.00054 -0.00037 -0.00445
V1 -0.00332 0.00120 0.00840
V2 0.12810 -0.01222 -0.12638
V3 0.00250 -0.00400 0.00773
V4 -0.01407 0.01733 -0.00874
Cu1 0.00128 -0.00374 0.00677
Cu2 -0.00457 -0.00124 0.00264
Cu3 0.00114 0.00198 -0.00352
Y1 0.00538 0.00486 -0.01029
Y2 0.01205 0.01028 0.01557

O3 moved by -0.01500 -0.00001 0.00001
O1 -0.02575 0.01044 -0.00340
O2 -0.00926 -0.02014 0.00766
O3 0.19368 0.00373 -0.13984
O4 -0.00328 0.00367 -0.00149
O5 -0.00284 0.00224 0.00711
O6 0.00135 -0.00499 0.00274
O7 -0.00039 -0.00823 -0.00895
O8 0.03291 0.01092 0.01143
O9 -0.00585 0.00319 0.01567
O10 0.00216 -0.00277 0.00399
O11 -0.00085 0.00733 -0.01161
O12 0.00686 0.00456 0.00703
O13 -0.00756 0.00361 0.00052
O14 -0.05192 -0.00326 0.00175
O15 -0.00362 0.00405 0.00522
O16 0.00521 -0.00312 0.00091
V1 0.00081 -0.00010 -0.01418
V2 -0.12560 0.01679 0.13383
V3 -0.00286 0.00051 -0.01132
V4 0.01366 -0.01277 0.00744
Cu1 -0.00343 -0.00395 -0.00907
Cu2 0.00413 0.00207 -0.00185
Cu3 -0.00205 -0.00027 0.00303
Y1 -0.00448 -0.00503 0.01012
Y2 -0.01106 -0.00850 -0.01674

O3 moved by -0.00572 0.01387 0.00002
O1 -0.01367 0.00418 0.00631
O2 0.00030 -0.02121 -0.00457
O3 0.06888 -0.09637 -0.09262
O4 -0.00626 0.02142 0.00114
O5 -0.00221 0.00140 0.00306
O6 0.00194 -0.00363 0.00127
O7 -0.00511 0.03023 -0.00167
O8 0.00955 0.00450 0.01086
O9 -0.00499 -0.00125 0.00620
O10 -0.00059 0.00206 0.00034
O11 -0.00476 0.01060 -0.01155
O12 0.00582 0.00352 0.00547
O13 -0.00148 0.00189 -0.00853
O14 -0.01639 0.00298 0.00183
O15 0.00014 0.00220 0.00766
O16 0.00159 0.00008 0.00067
V1 -0.00214 0.00153 -0.00828
V2 -0.06340 0.05342 0.08463
V3 -0.00206 -0.00472 -0.00404
V4 0.02998 -0.02963 0.01332
Cu1 -0.00291 -0.00430 -0.00593
Cu2 0.00250 0.00208 0.00006
Cu3 -0.00438 -0.00287 0.00123
Y1 0.01327 0.01557 0.00178
Y2 -0.00366 0.00630 -0.00863

O3 moved by 0.00572 -0.01387 -0.00002
O1 0.01460 -0.00851 -0.00649
O2 -0.00197 0.02122 0.00323
O3 -0.06927 0.09630 0.09501
O4 0.01198 -0.01985 0.00067
O5 -0.00189 0.00146 -0.00048
O6 0.00258 0.00122 -0.00071
O7 0.00306 -0.02961 -0.00057
O8 -0.00980 -0.00765 -0.01026
O9 0.00292 0.00298 -0.00685
O10 -0.00513 -0.00420 -0.00215
O11 0.00606 -0.01065 0.01149
O12 0.00077 -0.00041 -0.00097
O13 0.00068 0.00101 0.00778
O14 0.01705 -0.00740 0.00030
O15 -0.00630 0.00488 -0.00109
O16 0.00418 -0.00359 -0.00424
V1 -0.00031 -0.00045 0.00245
V2 0.06797 -0.05076 -0.08253
V3 0.00166 0.00125 0.00044
V4 -0.03088 0.03422 -0.01451
Cu1 0.00076 -0.00340 0.00372
Cu2 -0.00293 -0.00127 0.00066
Cu3 0.00345 0.00471 -0.00177
Y1 -0.01381 -0.01710 -0.00099
Y2 0.00454 -0.00438 0.00789

O3 moved by -0.00254 -0.00375 0.01430
O1 -0.03750 0.02540 -0.02966
O2 -0.01741 -0.03792 0.01633
O3 0.17245 -0.01735 -0.33500
O4 -0.00854 0.00401 -0.01078
O5 -0.00466 0.00491 0.01799
O6 -0.00037 -0.00935 0.00806
O7 -0.00668 -0.00404 -0.01760
O8 0.02966 0.01792 0.03917
O9 -0.01561 0.00259 0.03018
O10 0.00352 0.00110 0.00174
O11 0.00926 -0.00802 -0.01133
O12 0.01122 0.00784 0.01529
O13 0.00071 -0.01550 0.02531
O14 -0.00683 0.01203 -0.01288
O15 0.00099 0.00194 0.01303
O16 0.00452 -0.00324 0.00512
V1 -0.00087 0.00063 -0.02974
V2 -0.14005 0.02531 0.27673
V3 0.00504 0.01023 -0.02429
V4 0.00466 -0.01100 0.03557
Cu1 -0.00718 -0.00389 -0.01967
Cu2 0.00584 0.00207 -0.01183
Cu3 -0.00006 0.00014 0.00041
Y1 0.00431 0.00456 0.02515
Y2 -0.00649 -0.01039 -0.00728

O3 moved by 0.00254 0.00375 -0.01430
O1 0.03772 -0.02899 0.02823
O2 0.01541 0.03740 -0.01734
O3 -0.16097 0.01122 0.32115
O4 0.01420 -0.00132 0.01296
O5 0.00055 -0.00206 -0.01541
O6 0.00491 0.00693 -0.00753
O7 0.00416 0.00394 0.01522
O8 -0.02913 -0.02058 -0.03765
O9 0.01369 -0.00093 -0.03118
O10 -0.00927 -0.00321 -0.00344
O11 -0.00803 0.00821 0.01062
O12 -0.00460 -0.00469 -0.01083
O13 -0.00165 0.01849 -0.02607
O14 0.00718 -0.01634 0.01537
O15 -0.00707 0.00513 -0.00636
O16 0.00127 -0.00025 -0.00860
V1 -0.00163 0.00046 0.02393
V2 0.13224 -0.01764 -0.25625
V3 -0.00545 -0.01372 0.02052
V4 -0.00490 0.01467 -0.03650
Cu1 0.00493 -0.00378 0.01723
Cu2 -0.00616 -0.00117 0.01266
Cu3 -0.00089 0.00154 -0.00077
Y1 -0.00363 -0.00510 -0.02505
Y2 0.00708 0.01178 0.00510

O4 moved by 0.01500 0.00001 -0.00001
O1 -0.00170 0.00257 -0.00574
O2 0.00037 0.00697 0.00080
O3 0.00607 -0.00818 -0.01114
O4 -0.27568 -0.09130 -0.15901
O5 -0.00365 0.00349 0.00831
O6 0.00035 -0.00238 0.00421
O7 0.05872 -0.03191 -0.00322
O8 -0.00021 -0.00146 0.00272
O9 -0.00572 0.00112 0.00540
O10 0.01992 -0.00038 0.00036
O11 -0.02725 -0.00343 0.02816
O12 0.00503 0.00202 0.01098
O13 -0.00197 -0.00364 0.00003
O14 0.02508 0.03792 -0.02209
O15 0.00186 0.00187 0.00936
O16 -0.00093 -0.00111 0.00574
V1 -0.00398 0.00270 -0.01232
V2 -0.00191 -0.00396 0.00393
V3 0.00749 -0.00194 -0.00791
V4 0.21380 0.09663 0.14027
Cu1 -0.00239 -0.00414 -0.00540
Cu2 -0.00253 -0.00238 -0.00869
Cu3 -0.00158 0.00573 -0.00211
Y1 -0.00337 -0.01788 0.01387
Y2 -0.00582 0.01306 0.00351

O4 moved by -0.01500 -0.00001 0.00001
O1 0.00281 -0.00660 0.00500
O2 -0.00207 -0.00669 -0.00206
O3 -0.00608 0.00648 0.01438
O4 0.26965 0.08730 0.15009
O5 -0.00046 -0.00061 -0.00570
O6 0.00417 -0.00002 -0.00364
O7 -0.06090 0.03183 0.00112
O8 0.00006 -0.00161 -0.00200
O9 0.00366 0.00056 -0.00615
O10 -0.02603 -0.00183 -0.00251
O11 0.02773 0.00342 -0.02823
O12 0.00156 0.00108 -0.00648
O13 0.00119 0.00684 -0.00056
O14 -0.02468 -0.04190 0.02402
O15 -0.00801 0.00520 -0.00274
O16 0.00676 -0.00238 -0.00897
V1 0.00152 -0.00160 0.00649
V2 0.00669 0.00732 -0.00260
V3 -0.00756 -0.00171 0.00393
V4 -0.20105 -0.08605 -0.12953
Cu1 0.00018 -0.00355 0.00309
Cu2 0.00206 0.00318 0.00938
Cu3 0.00065 -0.00383 0.00149
Y1 0.00207 0.01550 -0.01307
Y2 0.00608 -0.01036 -0.00473

O4 moved by -0.00572 0.01387 0.00002
O1 -0.00333 0.01270 -0.01411
O2 -0.00085 -0.00094 -0.00098
O3 -0.00476 0.02198 0.01406
O4 0.02602 -0.10750 0.01369
O5 -0.00233 0.00145 0.00268
O6 0.00258 -0.00038 -0.00004
O7 -0.00894 -0.01409 -0.01011
O8 -0.00014 -0.00155 0.00036
O9 0.00217 0.00436 0.00077
O10 -0.01125 -0.00527 0.00214
O11 0.00729 0.00100 0.00213
O12 0.00251 0.00116 0.00070
O13 -0.00654 0.01942 0.01380
O14 0.00290 -0.00467 0.01542
O15 -0.00735 0.00471 -0.00184
O16 0.00698 -0.00739 -0.00357
V1 0.00127 -0.00171 -0.00165
V2 0.01605 -0.00538 -0.00748
V3 0.00197 0.00246 -0.01400
V4 -0.01262 0.05315 -0.00579
Cu1 -0.00106 -0.00373 -0.00075
Cu2 -0.00014 -0.00070 0.00040
Cu3 -0.00169 0.00305 0.00070
Y1 -0.00006 0.01198 0.00165
Y2 -0.00872 0.01586 -0.00816

O4 moved by 0.00572 -0.01387 -0.00002
O1 0.00426 -0.01702 0.01373
O2 -0.00090 0.00092 -0.00031
O3 0.00441 -0.02300 -0.01034
O4 -0.01668 0.10998 -0.00880
O5 -0.00176 0.00140 -0.00020
O6 0.00198 -0.00201 0.00053
O7 0.00667 0.01463 0.00785
O8 0.00000 -0.00151 0.00033
O9 -0.00413 -0.00264 -0.00154
O10 0.00555 0.00317 -0.00389
O11 -0.00586 -0.00096 -0.00298
O12 0.00406 0.00195 0.00367
O13 0.00586 -0.01667 -0.01485
O14 -0.00303 -0.00030 -0.01285
O15 0.00108 0.00238 0.00828
O16 -0.00117 0.00384 0.00010
V1 -0.00365 0.00274 -0.00402
V2 -0.01113 0.00907 0.00860
V3 -0.00249 -0.00610 0.01052
V4 0.01031 -0.04974 0.00337
Cu1 -0.00112 -0.00395 -0.00147
Cu2 -0.00025 0.00158 0.00052
Cu3 0.00073 -0.00129 -0.00116
Y1 -0.00127 -0.01406 -0.00110
Y2 0.00852 -0.01244 0.00603

O4 moved by -0.00254 -0.00375 0.01430
O1 0.00425 -0.02150 0.01136
O2 -0.00093 0.00172 0.00129
O3 0.00194 -0.00365 -0.00930
O4 -0.07638 0.00520 -0.16351
O5 -0.00384 0.00481 0.01187
O6 0.00004 -0.00181 0.00453
O7 0.00271 -0.01072 -0.00135
O8 0.00327 0.00014 0.00748
O9 -0.00534 -0.00103 -0.00015
O10 -0.00464 0.00469 0.00301
O11 0.00974 0.01028 0.02563
O12 0.00500 0.00177 0.01019
O13 0.00084 0.00665 0.00145
O14 0.00179 0.01103 -0.02734
O15 0.00117 0.00128 0.00938
O16 0.00376 -0.00118 0.03150
V1 -0.00442 0.00370 -0.01203
V2 -0.00807 0.00589 0.00034
V3 0.01094 -0.01378 -0.02257
V4 0.07331 0.01620 0.10841
Cu1 -0.00502 -0.00416 -0.00974
Cu2 -0.00137 -0.00233 -0.01230
Cu3 0.00004 0.00049 -0.00602
Y1 -0.00943 -0.01620 0.02056
Y2 0.00059 0.00249 0.01735

O4 moved by 0.00254 0.00375 -0.01430
O1 -0.00324 0.01689 -0.01172
O2 -0.00075 -0.00162 -0.00262
O3 -0.00200 0.00203 0.01258
O4 0.08131 -0.00434 0.16690
O5 -0.00025 -0.00197 -0.00932
O6 0.00447 -0.00062 -0.00399
O7 -0.00541 0.01115 -0.00104
O8 -0.00349 -0.00323 -0.00690
O9 0.00332 0.00278 -0.00053
O10 -0.00095 -0.00686 -0.00473
O11 -0.00810 -0.00984 -0.02566
O12 0.00159 0.00135 -0.00579
O13 -0.00165 -0.00371 -0.00205
O14 -0.00186 -0.01553 0.02959
O15 -0.00732 0.00581 -0.00280
O16 0.00190 -0.00230 -0.03610
V1 0.00199 -0.00263 0.00626
V2 0.01286 -0.00229 0.00110
V3 -0.01149 0.01043 0.01907
V4 -0.07212 -0.01133 -0.10988
Cu1 0.00291 -0.00353 0.00757
Cu2 0.00094 0.00318 0.01308
Cu3 -0.00101 0.00127 0.00574
Y1 0.00868 0.01465 -0.02007
Y2 -0.00038 0.00026 -0.01866

O5 moved by 0.01500 0.00001 -0.00001
O1 0.00007 -0.00169 -0.00131
O2 -0.00419 -0.00096 -0.00353
O3 0.00072 -0.00060 -0.00091
O4 0.00120 0.00017 -0.00145
O5 -0.17634 0.01578 0.07742
O6 0.06332 0.00363 -0.00185
O7 -0.00150 0.00009 -0.00254
O8 0.00058 -0.00131 -0.00299
O9 0.00336 -0.00763 0.00922
O10 -0.02771 -0.00315 0.00396
O11 -0.00248 -0.00038 -0.00297
O12 0.00387 -0.00290 0.00145
O13 0.00507 0.00573 -0.00851
O14 0.00066 -0.00215 0.00016
O15 -0.00344 0.00563 0.00629
O16 0.01397 -0.01403 -0.01001
V1 -0.01133 0.00723 -0.00371
V2 0.00214 0.00173 0.00597
V3 0.08786 -0.02995 -0.12113
V4 0.00011 0.00331 0.00372
Cu1 -0.00658 -0.00582 -0.00491
Cu2 0.05132 0.02613 0.05361
Cu3 -0.00056 0.00094 0.00119
Y1 -0.00172 -0.00382 0.00291
Y2 0.00158 0.00400 -0.00008

O5 moved by -0.01500 -0.00001 0.00001
O1 0.00096 -0.00254 0.00070
O2 0.00253 0.00112 0.00226
O3 -0.00085 -0.00091 0.00421
O4 0.00439 0.00209 0.00340
O5 0.17160 -0.01172 -0.07329
O6 -0.05873 -0.00675 0.00205
O7 -0.00085 0.00019 0.00012
O8 -0.00071 -0.00174 0.00362
O9 -0.00548 0.00926 -0.00969
O10 0.02211 0.00114 -0.00570
O11 0.00372 0.00045 0.00239
O12 0.00271 0.00595 0.00301
O13 -0.00562 -0.00248 0.00776
O14 -0.00061 -0.00238 0.00209
O15 -0.00258 0.00140 0.00041
O16 -0.00813 0.01065 0.00678
V1 0.00864 -0.00580 -0.00232
V2 0.00266 0.00182 -0.00465
V3 -0.08686 0.02644 0.11856
V4 -0.00055 0.00090 -0.00471
Cu1 0.00419 -0.00182 0.00261
Cu2 -0.05261 -0.02647 -0.05533
Cu3 -0.00034 0.00087 -0.00169
Y1 0.00099 0.00233 -0.00203
Y2 -0.00058 -0.00201 -0.00056

O5 moved by -0.00572 0.01387 0.00002
O1 0.00125 -0.00266 0.00101
O2 -0.00441 -0.00428 0.00883
O3 -0.00112 -0.00115 0.00582
O4 0.00531 0.00230 0.00574
O5 0.07685 -0.08754 -0.15826
O6 -0.01889 -0.00698 0.00074
O7 -0.00134 0.00096 0.00149
O8 -0.00051 -0.00249 -0.00147
O9 -0.00975 0.01201 -0.01478
O10 0.01096 0.00383 0.00811
O11 0.00081 -0.00081 0.00706
O12 -0.00077 0.01286 0.00382
O13 -0.00831 -0.02323 -0.00068
O14 -0.00171 -0.00322 0.00341
O15 -0.00638 0.01199 -0.00039
O16 -0.01970 0.01707 0.01164
V1 0.02081 -0.01830 0.00263
V2 0.00520 0.00726 -0.00334
V3 -0.04888 0.07450 0.13239
V4 0.00170 -0.00036 -0.00996
Cu1 -0.00024 -0.00187 0.00597
Cu2 -0.00027 0.01153 -0.00073
Cu3 -0.00055 -0.00011 -0.00268
Y1 0.00136 0.00386 -0.00450
Y2 -0.00144 -0.00519 -0.00188

O5 moved by 0.00572 -0.01387 -0.00002
O1 -0.00021 -0.00158 -0.00161
O2 0.00267 0.00443 -0.01007
O3 0.00099 -0.00035 -0.00249
O4 0.00028 -0.00005 -0.00381
O5 -0.08138 0.09126 0.15750
O6 0.02402 0.00475 -0.00025
O7 -0.00102 -0.00069 -0.00390
O8 0.00035 -0.00059 0.00214
O9 0.00780 -0.01045 0.01449
O10 -0.01692 -0.00605 -0.01008
O11 0.00033 0.00092 -0.00763
O12 0.00754 -0.01004 0.00060
O13 0.00751 0.02611 -0.00005
O14 0.00175 -0.00134 -0.00114
O15 0.00037 -0.00496 0.00708
O16 0.02510 -0.02036 -0.01454
V1 -0.02384 0.01959 -0.00864
V2 -0.00041 -0.00368 0.00462
V3 0.04869 -0.07933 -0.13380
V4 -0.00213 0.00460 0.00899
Cu1 -0.00192 -0.00572 -0.00824
Cu2 0.00034 -0.01026 0.00209
Cu3 -0.00036 0.00189 0.00219
Y1 -0.00204 -0.00540 0.00538
Y2 0.00245 0.00729 0.00119

O5 moved by -0.00254 -0.00375 0.01430
O1 0.00315 -0.00382 0.00601
O2 -0.01317 -0.00136 0.02649
O3 -0.00556 -0.00118 0.01688
O4 0.00927 0.00533 0.01331
O5 0.10103 -0.11495 -0.44729
O6 0.00117 0.01339 -0.01823
O7 -0.00085 0.00120 0.00691
O8 -0.00286 -0.00361 0.00360
O9 0.01285 -0.00914 -0.01224
O10 0.03377 0.01355 0.02641
O11 -0.00101 0.00665 0.01686
O12 -0.00159 0.00385 -0.00507
O13 -0.02238 -0.03422 0.02517
O14 -0.00435 -0.00690 0.01132
O15 -0.00796 0.00593 -0.00811
O16 -0.02808 0.02726 -0.02596
V1 0.00118 -0.01542 0.03366
V2 0.00877 0.01182 -0.02079
V3 -0.10940 0.09237 0.36895
V4 0.00511 -0.00010 -0.02935
Cu1 0.00672 0.00203 0.01502
Cu2 0.01718 0.00567 0.03089
Cu3 -0.00177 -0.00219 -0.00331
Y1 0.00335 0.00835 -0.02232
Y2 -0.00460 -0.00454 -0.00881

O5 moved by 0.00254 0.00375 -0.01430
O1 -0.00210 -0.00043 -0.00658
O2 0.01141 0.00118 -0.02801
O3 0.00539 -0.00035 -0.01345
O4 -0.00361 -0.00300 -0.01121
O5 -0.09452 0.10986 0.42774
O6 0.00374 -0.01551 0.01899
O7 -0.00151 -0.00091 -0.00921
O8 0.00281 0.00060 -0.00291
O9 -0.01486 0.01084 0.01124
O10 -0.03855 -0.01535 -0.02784
O11 0.00204 -0.00655 -0.01705
O12 0.00819 -0.00053 0.00966
O13 0.02112 0.03638 -0.02530
O14 0.00434 0.00233 -0.00898
O15 0.00181 0.00108 0.01464
O16 0.03323 -0.03014 0.02148
V1 -0.00343 0.01588 -0.03927
V2 -0.00397 -0.00814 0.02193
V3 0.09997 -0.08628 -0.34747
V4 -0.00543 0.00426 0.02794
Cu1 -0.00880 -0.00958 -0.01729
Cu2 -0.01964 -0.00641 -0.03294
Cu3 0.00086 0.00396 0.00266
Y1 -0.00394 -0.00965 0.02300
Y2 0.00541 0.00644 0.00826

O6 moved by 0.01500 0.00001 -0.00001
O1 -0.00022 -0.00179 -0.00072
O2 0.00086 0.00146 -0.00251
O3 0.00085 -0.00072 -0.00093
O4 0.00089 0.00068 -0.00179
O5 0.05920 0.00363 0.01145
O6 -0.19484 -0.06203 0.08603
O7 0.00081 -0.00179 -0.00063
O8 0.00028 -0.00158 0.00528
O9 0.00836 0.00289 -0.01739
O10 -0.00179 -0.00022 -0.00065
O11 -0.00452 -0.00594 -0.01498
O12 0.02029 0.02226 0.01576
O13 0.00202 -0.00213 0.00488
O14 0.00124 0.00053 -0.00217
O15 -0.02794 -0.00065 0.00568
O16 0.00128 0.00701 -0.00001
V1 0.05383 0.06062 -0.03627
V2 0.00057 -0.00339 0.00118
V3 -0.00526 -0.00597 -0.01131
V4 -0.00458 0.00207 0.00767
Cu1 -0.00102 -0.01449 -0.00070
Cu2 0.08717 -0.00427 -0.05598
Cu3 0.00154 0.00356 -0.00665
Y1 0.00188 0.00165 0.00679
Y2 -0.00091 -0.00141 0.00797

O6 moved by -0.01500 -0.00001 0.00001
O1 0.00124 -0.00244 0.00014
O2 -0.00258 -0.00136 0.00108
O3 -0.00099 -0.00079 0.00428
O4 0.00473 0.00160 0.00378
O5 -0.06286 -0.00026 -0.00859
O6 0.19240 0.06117 -0.08065
O7 -0.00316 0.00207 -0.00171
O8 -0.00040 -0.00151 -0.00456
O9 -0.01037 -0.00129 0.01672
O10 -0.00385 -0.00182 -0.00108
O11 0.00557 0.00608 0.01470
O12 -0.01357 -0.01928 -0.01104
O13 -0.00284 0.00496 -0.00551
O14 -0.00123 -0.00509 0.00446
O15 0.02212 0.00770 0.00088
O16 0.00436 -0.01044 -0.00357
V1 -0.05598 -0.06013 0.03046
V2 0.00422 0.00696 0.00004
V3 0.00474 0.00237 0.00748
V4 0.00420 0.00214 -0.00881
Cu1 -0.00110 0.00645 -0.00158
Cu2 -0.08149 0.00431 0.05165
Cu3 -0.00246 -0.00176 0.00606
Y1 -0.00256 -0.00310 -0.00598
Y2 0.00185 0.00343 -0.00862

O6 moved by -0.00572 0.01387 0.00002
O1 -0.00322 0.00095 -0.00144
O2 0.00183 -0.00608 -0.00327
O3 0.00308 -0.00174 -0.00485
O4 0.00247 0.00168 0.00141
O5 -0.02068 -0.00334 0.01118
O6 0.02171 -0.27732 0.04722
O7 -0.00091 0.00032 -0.00092
O8 -0.01016 0.00569 -0.02100
O9 0.01369 -0.01495 -0.03231
O10 0.00250 0.00171 0.00086
O11 -0.00002 -0.00225 0.00648
O12 0.02743 0.02501 0.03303
O13 -0.00239 -0.00795 0.00135
O14 0.00044 -0.00098 -0.00199
O15 -0.02227 0.03857 -0.01219
O16 0.01573 0.01219 0.01429
V1 0.02573 0.20624 -0.07368
V2 0.00844 0.00476 0.01140
V3 -0.01334 0.00223 -0.02184
V4 -0.00038 0.00075 0.00078
Cu1 -0.00056 -0.01004 -0.00367
Cu2 -0.05272 0.02311 0.03848
Cu3 0.00071 0.00365 -0.00723
Y1 0.00247 0.00345 0.00758
Y2 0.00041 -0.00571 0.01035

O6 moved by 0.00572 -0.01387 -0.00002
O1 0.00424 -0.00516 0.00087
O2 -0.00349 0.00614 0.00199
O3 -0.00321 0.00022 0.00820
O4 0.00319 0.00060 0.00063
O5 0.01624 0.00594 -0.00885
O6 -0.01247 0.27999 -0.05148
O7 -0.00150 0.00000 -0.00145
O8 0.00989 -0.00866 0.02130
O9 -0.01596 0.01712 0.03228
O10 -0.00829 -0.00384 -0.00264
O11 0.00119 0.00249 -0.00659
O12 -0.02104 -0.02191 -0.02893
O13 0.00154 0.01090 -0.00218
O14 -0.00045 -0.00364 0.00433
O15 0.01629 -0.03229 0.01932
O16 -0.00972 -0.01571 -0.01761
V1 -0.03341 -0.21526 0.07326
V2 -0.00357 -0.00106 -0.01014
V3 0.01303 -0.00544 0.01856
V4 0.00008 0.00346 -0.00205
Cu1 -0.00154 0.00659 0.00124
Cu2 0.05329 -0.02140 -0.03874
Cu3 -0.00166 -0.00193 0.00671
Y1 -0.00322 -0.00496 -0.00685
Y2 0.00055 0.00776 -0.01117

O6 moved by -0.00254 -0.00375 0.01430
O1 0.00425 -0.00455 0.00145
O2 -0.00490 0.00024 0.00349
O3 -0.00353 -0.00046 0.01155
O4 0.00717 0.00236 0.00690
O5 -0.01559 0.00179 -0.02333
O6 0.12886 0.17991 -0.18674
O7 -0.00383 0.00269 -0.00038
O8 0.00666 -0.01164 0.01048
O9 -0.01671 -0.00162 0.02900
O10 -0.00475 -0.00267 0.00114
O11 0.00032 0.01250 0.03000
O12 -0.01755 -0.01059 -0.03862
O13 0.00658 0.00879 0.00879
O14 -0.00328 -0.00814 0.00879
O15 0.02655 -0.01774 0.00843
O16 0.00327 -0.00135 -0.00295
V1 -0.05756 -0.16224 0.11027
V2 0.00042 0.00699 -0.01057
V3 -0.00510 -0.00773 0.00977
V4 0.00547 0.00296 -0.01662
Cu1 0.00048 0.01368 0.01279
Cu2 -0.05170 -0.00129 0.05317
Cu3 -0.00469 -0.00545 0.00820
Y1 -0.00226 -0.00393 -0.01619
Y2 0.00138 0.00747 -0.01881

O6 moved by 0.00254 0.00375 -0.01430
O1 -0.00322 0.00031 -0.00203
O2 0.00326 -0.00022 -0.00479
O3 0.00338 -0.00105 -0.00818
O4 -0.00156 -0.00009 -0.00491
O5 0.01142 0.00081 0.02555
O6 -0.12598 -0.17178 0.18828
O7 0.00145 -0.00239 -0.00201
O8 -0.00695 0.00879 -0.00990
O9 0.01428 0.00302 -0.02908
O10 -0.00104 0.00052 -0.00300
O11 0.00099 -0.01254 -0.03061
O12 0.02409 0.01400 0.04251
O13 -0.00724 -0.00577 -0.00945
O14 0.00331 0.00359 -0.00649
O15 -0.03201 0.02454 -0.00184
O16 0.00251 -0.00236 -0.00069
V1 0.05159 0.15371 -0.11349
V2 0.00440 -0.00334 0.01178
V3 0.00480 0.00441 -0.01285
V4 -0.00580 0.00122 0.01542
Cu1 -0.00273 -0.02100 -0.01515
Cu2 0.05614 0.00142 -0.05540
Cu3 0.00374 0.00720 -0.00868
Y1 0.00152 0.00238 0.01696
Y2 -0.00039 -0.00536 0.01805

O7 moved by 0.01500 0.00001 -0.00001
O1 0.03187 -0.01863 0.00141
O2 -0.00342 0.01540 0.00422
O3 -0.00087 -0.00531 -0.00537
O4 0.06245 0.01740 0.01991
O5 -0.00238 0.00113 0.00152
O6 0.00424 -0.00006 -0.00184
O7 -0.26321 0.18448 -0.02443
O8 -0.00191 -0.00284 0.00139
O9 -0.00331 -0.00222 -0.00191
O10 -0.00834 0.00208 -0.00257
O11 0.02910 -0.01082 -0.04079
O12 0.01025 0.00520 0.00901
O13 0.00393 0.00142 -0.00151
O14 -0.02960 -0.02791 0.02212
O15 -0.00117 0.00283 0.00454
O16 0.00209 -0.00082 0.00121
V1 -0.00581 -0.00226 -0.00408
V2 -0.00642 0.00410 0.01135
V3 0.00180 -0.00375 -0.00450
V4 0.18777 -0.15029 0.01916
Cu1 -0.00175 -0.00306 -0.00438
Cu2 0.00573 0.00495 0.00409
Cu3 -0.01247 -0.00770 0.00156
Y1 0.00041 -0.00585 -0.00435
Y2 0.00100 0.00249 -0.00576

O7 moved by -0.01500 -0.00001 0.00001
O1 -0.03034 0.01391 -0.00182
O2 0.00146 -0.01545 -0.00567
O3 0.00076 0.00414 0.00875
O4 -0.05713 -0.01498 -0.01833
O5 -0.00173 0.00176 0.00112
O6 0.00028 -0.00234 0.00240
O7 0.26837 -0.19617 0.02303
O8 0.00183 -0.00001 -0.00078
O9 0.00123 0.00389 0.00109
O10 0.00264 -0.00418 0.00128
O11 -0.02803 0.01129 0.04109
O12 -0.00365 -0.00207 -0.00460
O13 -0.00460 0.00159 0.00076
O14 0.03043 0.02347 -0.02016
O15 -0.00495 0.00422 0.00207
O16 0.00370 -0.00272 -0.00478
V1 0.00334 0.00337 -0.00167
V2 0.01090 -0.00083 -0.01013
V3 -0.00242 0.00013 0.00081
V4 -0.19859 0.16704 -0.02271
Cu1 -0.00041 -0.00462 0.00213
Cu2 -0.00623 -0.00415 -0.00341
Cu3 0.01337 0.00970 0.00008
Y1 -0.00024 0.00342 0.00425
Y2 -0.00003 -0.00046 0.00521

O7 moved by -0.00572 0.01387 0.00002
O1 -0.02259 0.01274 -0.00501
O2 0.00914 0.01393 0.00675
O3 0.00769 0.03392 0.01051
O4 -0.05004 -0.03204 -0.02945
O5 -0.00197 0.00237 0.00244
O6 -0.00028 -0.00221 0.00307
O7 0.28583 -0.34839 0.00734
O8 0.00394 0.01040 -0.01389
O9 0.00106 0.00483 0.00137
O10 0.00075 -0.00846 0.00157
O11 -0.02369 0.01078 0.04467
O12 -0.00151 -0.00168 -0.00505
O13 -0.00754 0.00007 0.00319
O14 0.01571 0.04894 -0.02758
O15 -0.00454 0.00380 0.00216
O16 0.00383 -0.00302 -0.00619
V1 0.00317 0.00386 -0.00207
V2 -0.00722 -0.02947 0.00499
V3 -0.00317 0.00126 -0.00078
V4 -0.22866 0.26027 -0.02916
Cu1 0.00080 -0.00388 0.00339
Cu2 -0.00549 -0.00466 -0.00609
Cu3 0.02402 0.02125 0.01786
Y1 0.00348 0.01036 0.00568
Y2 -0.00275 -0.00502 0.01031

O7 moved by 0.00572 -0.01387 -0.00002
O1 0.02418 -0.01699 0.00468
O2 -0.01091 -0.01412 -0.00802
O3 -0.00820 -0.03581 -0.00715
O4 0.05450 0.03332 0.03073
O5 -0.00213 0.00051 0.00013
O6 0.00480 -0.00018 -0.00253
O7 -0.26939 0.33388 -0.00382
O8 -0.00409 -0.01334 0.01471
O9 -0.00312 -0.00318 -0.00227
O10 -0.00642 0.00643 -0.00285
O11 0.02446 -0.01067 -0.04398
O12 0.00798 0.00476 0.00941
O13 0.00707 0.00295 -0.00411
O14 -0.01529 -0.05271 0.02939
O15 -0.00159 0.00326 0.00445
O16 0.00196 -0.00050 0.00259
V1 -0.00563 -0.00273 -0.00360
V2 0.01208 0.03275 -0.00400
V3 0.00249 -0.00493 -0.00281
V4 0.20770 -0.23805 0.02380
Cu1 -0.00296 -0.00382 -0.00558
Cu2 0.00496 0.00545 0.00687
Cu3 -0.02403 -0.01976 -0.01803
Y1 -0.00220 -0.01370 -0.00702
Y2 0.00376 0.00715 -0.01098

O7 moved by -0.00254 -0.00375 0.01430
O1 0.00461 -0.01045 -0.00518
O2 -0.00054 0.01254 0.00245
O3 0.00545 -0.00635 -0.01327
O4 -0.00120 -0.00444 0.00087
O5 -0.00325 0.00351 0.00933
O6 0.00294 -0.00074 0.00111
O7 -0.02760 0.03794 -0.12777
O8 -0.00547 -0.01691 0.01584
O9 -0.00272 0.00249 0.00587
O10 0.00456 0.00146 0.03347
O11 -0.01035 0.01272 -0.01406
O12 0.00871 0.00436 0.01737
O13 -0.00266 0.00277 0.00119
O14 0.00859 -0.01607 0.00163
O15 -0.00161 0.00207 0.00564
O16 0.00575 -0.00511 0.00140
V1 -0.00473 -0.00311 -0.01261
V2 0.00520 0.01538 0.01147
V3 -0.01092 -0.00561 -0.01473
V4 0.03518 -0.05049 0.05838
Cu1 -0.00247 -0.00354 -0.00737
Cu2 0.00148 -0.00017 -0.00396
Cu3 0.00600 0.00449 0.00555
Y1 -0.01972 0.01644 0.03121
Y2 0.00476 0.00682 -0.00380

O7 moved by 0.00254 0.00375 -0.01430
O1 -0.00360 0.00621 0.00447
O2 -0.00120 -0.01239 -0.00388
O3 -0.00554 0.00489 0.01652
O4 0.00727 0.00694 0.00138
O5 -0.00085 -0.00066 -0.00679
O6 0.00160 -0.00165 -0.00059
O7 0.02280 -0.03571 0.12460
O8 0.00515 0.01331 -0.01466
O9 0.00063 -0.00080 -0.00651
O10 -0.01033 -0.00357 -0.03612
O11 0.01131 -0.01246 0.01373
O12 -0.00208 -0.00124 -0.01261
O13 0.00189 0.00010 -0.00182
O14 -0.00892 0.01157 0.00088
O15 -0.00450 0.00499 0.00100
O16 0.00001 0.00164 -0.00490
V1 0.00221 0.00414 0.00673
V2 -0.00032 -0.01163 -0.01003
V3 0.01059 0.00216 0.01106
V4 -0.03439 0.05328 -0.05870
Cu1 0.00029 -0.00416 0.00510
Cu2 -0.00190 0.00100 0.00477
Cu3 -0.00607 -0.00233 -0.00573
Y1 0.01972 -0.01890 -0.03089
Y2 -0.00383 -0.00474 0.00302

O8 moved by 0.01500 0.00001 -0.00001
O1 0.03968 -0.01400 0.01378
O2 0.01160 0.03113 -0.00926
O3 -0.03252 -0.00375 0.02581
O4 0.00268 0.00101 0.00448
O5 -0.00139 0.00124 -0.00163
O6 0.00257 -0.01185 0.00464
O7 -0.00312 0.00367 -0.00613
O8 -0.22030 -0.11581 -0.23553
O9 -0.00470 0.00246 0.00934
O10 -0.00017 -0.00091 0.00288
O11 0.00197 -0.00362 -0.00619
O12 0.01691 0.01810 0.01050
O13 -0.00254 -0.00113 0.00520
O14 0.00012 0.00227 0.00412
O15 -0.00180 0.00261 0.00509
O16 0.00687 -0.00504 0.00953
V1 -0.00127 0.00070 -0.01116
V2 0.19454 0.09943 0.16447
V3 -0.00631 0.00534 -0.00699
V4 -0.00333 -0.00398 0.00020
Cu1 0.01487 -0.00741 0.02847
Cu2 -0.00933 0.00295 0.00695
Cu3 -0.00602 -0.00493 0.00730
Y1 0.00092 0.00403 -0.01173
Y2 0.00003 -0.00254 -0.01414

O8 moved by -0.01500 -0.00001 0.00001
O1 -0.03886 0.00968 -0.01502
O2 -0.01336 -0.03125 0.00809
O3 0.03290 0.00237 -0.02260
O4 0.00294 0.00127 -0.00249
O5 -0.00269 0.00163 0.00419
O6 0.00188 0.00952 -0.00412
O7 0.00064 -0.00352 0.00384
O8 0.22494 0.11826 0.24525
O9 0.00265 -0.00077 -0.01004
O10 -0.00555 -0.00118 -0.00466
O11 -0.00081 0.00371 0.00581
O12 -0.01022 -0.01477 -0.00577
O13 0.00179 0.00404 -0.00590
O14 -0.00009 -0.00687 -0.00181
O15 -0.00429 0.00444 0.00151
O16 -0.00103 0.00151 -0.01291
V1 -0.00127 0.00038 0.00538
V2 -0.19424 -0.10137 -0.17272
V3 0.00587 -0.00883 0.00340
V4 0.00292 0.00825 -0.00139
Cu1 -0.01748 -0.00019 -0.03004
Cu2 0.00891 -0.00201 -0.00622
Cu3 0.00508 0.00660 -0.00777
Y1 -0.00159 -0.00552 0.01252
Y2 0.00093 0.00459 0.01346

O8 moved by -0.00572 0.01387 0.00002
O1 -0.00617 -0.01958 -0.01722
O2 0.01277 0.01344 0.00637
O3 0.00083 0.00176 0.00964
O4 0.00292 0.00119 0.00132
O5 -0.00210 0.00064 0.00017
O6 0.00210 0.00991 -0.00931
O7 -0.00177 0.01010 -0.01126
O8 -0.02359 -0.09212 -0.02652
O9 -0.00206 0.00088 0.00159
O10 -0.00306 -0.00112 -0.00107
O11 -0.00212 0.00756 0.00243
O12 0.01120 0.00628 0.00874
O13 -0.00047 0.00098 0.00071
O14 0.00029 -0.00149 0.00225
O15 -0.00599 0.00667 0.00716
O16 0.00521 -0.00579 -0.00187
V1 -0.00022 -0.00676 -0.00465
V2 0.02458 0.07227 0.06189
V3 0.00018 -0.00068 -0.00194
V4 0.00385 -0.00487 -0.00450
Cu1 -0.01476 0.00555 -0.02526
Cu2 -0.00022 -0.00227 0.00422
Cu3 -0.00155 -0.00384 0.00151
Y1 0.00025 0.00105 -0.00100
Y2 -0.00013 0.00020 -0.00340

O8 moved by 0.00572 -0.01387 -0.00002
O1 0.00722 0.01513 0.01656
O2 -0.01471 -0.01336 -0.00793
O3 -0.00130 -0.00329 -0.00600
O4 0.00267 0.00107 0.00067
O5 -0.00200 0.00222 0.00241
O6 0.00244 -0.01254 0.01010
O7 -0.00056 -0.00981 0.00874
O8 0.02342 0.08715 0.02670
O9 -0.00003 0.00083 -0.00220
O10 -0.00264 -0.00099 -0.00070
O11 0.00334 -0.00753 -0.00298
O12 -0.00459 -0.00324 -0.00423
O13 -0.00030 0.00193 -0.00136
O14 -0.00024 -0.00299 0.00004
O15 -0.00017 0.00043 -0.00046
O16 0.00065 0.00229 -0.00156
V1 -0.00218 0.00781 -0.00122
V2 -0.01869 -0.06656 -0.05907
V3 -0.00061 -0.00278 -0.00172
V4 -0.00425 0.00904 0.00349
Cu1 0.01204 -0.01292 0.02186
Cu2 -0.00025 0.00307 -0.00347
Cu3 0.00058 0.00566 -0.00195
Y1 -0.00090 -0.00246 0.00168
Y2 0.00104 0.00180 0.00260

O8 moved by -0.00254 -0.00375 0.01430
O1 0.02120 -0.01752 0.00033
O2 0.00207 0.01942 -0.02786
O3 -0.00210 0.00576 0.03102
O4 0.00506 0.00209 0.00779
O5 -0.00539 -0.00150 0.00429
O6 0.00697 -0.02133 0.00758
O7 0.00059 -0.01768 0.01438
O8 -0.16256 -0.06525 -0.34920
O9 -0.00557 0.00270 0.01167
O10 0.00222 -0.00005 0.00642
O11 0.00190 0.00030 -0.00873
O12 0.01248 0.01310 -0.00432
O13 -0.00391 -0.00258 0.00784
O14 -0.00014 -0.00123 0.00648
O15 -0.00642 0.00860 0.01094
O16 0.01037 -0.00460 0.00636
V1 0.00566 0.00032 -0.01168
V2 0.10675 0.07521 0.19479
V3 -0.00601 0.00539 -0.01470
V4 -0.00965 0.00443 -0.00222
Cu1 0.03282 -0.00968 0.12419
Cu2 -0.00508 0.00330 0.01263
Cu3 -0.00335 -0.00032 0.01089
Y1 0.00168 0.00263 -0.01923
Y2 0.00038 -0.00155 -0.01966

O8 moved by 0.00254 0.00375 -0.01430
O1 -0.02030 0.01340 -0.00082
O2 -0.00386 -0.01980 0.02690
O3 0.00164 -0.00756 -0.02808
O4 0.00055 0.00018 -0.00582
O5 0.00123 0.00430 -0.00163
O6 -0.00235 0.01867 -0.00691
O7 -0.00287 0.01832 -0.01710
O8 0.16230 0.06562 0.34200
O9 0.00351 -0.00100 -0.01234
O10 -0.00792 -0.00206 -0.00819
O11 -0.00071 -0.00012 0.00840
O12 -0.00599 -0.01007 0.00860
O13 0.00315 0.00548 -0.00851
O14 0.00013 -0.00332 -0.00417
O15 0.00021 -0.00143 -0.00426
O16 -0.00447 0.00117 -0.00987
V1 -0.00806 0.00077 0.00596
V2 -0.10595 -0.07512 -0.19560
V3 0.00562 -0.00890 0.01103
V4 0.00933 -0.00019 0.00102
Cu1 -0.03068 0.00234 -0.11631
Cu2 0.00473 -0.00246 -0.01186
Cu3 0.00253 0.00226 -0.01139
Y1 -0.00235 -0.00411 0.01995
Y2 0.00055 0.00360 0.01899

O9 moved by 0.01500 0.00001 -0.00001
O1 0.00145 -0.00295 -0.00144
O2 -0.00009 0.00257 -0.00260
O3 0.00475 -0.00302 -0.01340
O4 -0.00186 0.00259 -0.00397
O5 0.00242 -0.00624 0.01454
O6 0.01161 0.01868 -0.00911
O7 -0.00345 0.00146 -0.00300
O8 -0.00376 -0.00414 -0.00575
O9 -0.18157 -0.00525 0.12658
O10 0.00210 -0.00163 0.00130
O11 0.00251 0.00012 -0.00605
O12 -0.02272 -0.01186 -0.00557
O13 0.04956 -0.00121 -0.00204
O14 0.00684 -0.00479 0.00039
O15 0.02629 -0.00892 0.00155
O16 0.00178 0.00574 0.00616
V1 0.10270 -0.01356 -0.11774
V2 0.00057 0.00329 0.01118
V3 -0.01393 0.01573 -0.00910
V4 0.00189 0.00052 0.00872
Cu1 -0.00131 -0.00308 -0.00453
Cu2 -0.00485 -0.00144 0.00168
Cu3 -0.00120 -0.00028 0.00631
Y1 0.01232 0.01020 0.01901
Y2 0.00790 0.00746 -0.01310

O9 moved by -0.01500 -0.00001 0.00001
O1 -0.00046 -0.00127 0.00083
O2 -0.00162 -0.00246 0.00132
O3 -0.00487 0.00154 0.01687
O4 0.00754 -0.00037 0.00601
O5 -0.00643 0.00909 -0.01209
O6 -0.00711 -0.02117 0.00966
O7 0.00110 -0.00119 0.00064
O8 0.00361 0.00108 0.00646
O9 0.18087 0.00884 -0.12387
O10 -0.00785 -0.00074 -0.00319
O11 -0.00131 0.00002 0.00569
O12 0.02896 0.01477 0.01006
O13 -0.05069 0.00479 0.00164
O14 -0.00695 0.00027 0.00200
O15 -0.03245 0.01591 0.00448
O16 0.00405 -0.00897 -0.00974
V1 -0.10396 0.01391 0.10721
V2 0.00428 0.00026 -0.00999
V3 0.01352 -0.01958 0.00570
V4 -0.00231 0.00369 -0.00986
Cu1 -0.00087 -0.00453 0.00224
Cu2 0.00445 0.00227 -0.00095
Cu3 0.00029 0.00209 -0.00685
Y1 -0.01307 -0.01140 -0.01772
Y2 -0.00876 -0.00687 0.01347

O9 moved by -0.00572 0.01387 0.00002
O1 0.00364 -0.00313 0.00443
O2 -0.00114 -0.00156 0.00007
O3 -0.00410 -0.00291 0.00799
O4 0.00486 0.00420 0.00205
O5 -0.01162 0.01245 -0.01300
O6 0.00060 -0.02402 -0.00200
O7 -0.00314 0.00248 0.00136
O8 0.00284 0.00011 0.00493
O9 0.06187 -0.10458 -0.09354
O10 -0.01061 0.02263 0.00016
O11 -0.00049 -0.00033 0.00232
O12 0.01030 0.00675 0.01086
O13 -0.01890 0.00748 0.00083
O14 -0.00096 -0.00224 -0.00584
O15 -0.01978 0.00896 0.01359
O16 -0.00172 0.03242 -0.00082
V1 -0.05617 0.05334 0.07180
V2 0.00123 0.00240 -0.00479
V3 0.03160 -0.03640 0.01179
V4 -0.00067 -0.00118 -0.00343
Cu1 -0.00205 -0.00446 -0.00212
Cu2 0.00281 0.00257 0.00018
Cu3 0.00011 0.00119 -0.00490
Y1 -0.00207 0.00762 -0.00395
Y2 0.01353 0.01618 0.00204

O9 moved by 0.00572 -0.01387 -0.00002
O1 -0.00257 -0.00112 -0.00495
O2 -0.00056 0.00168 -0.00137
O3 0.00396 0.00138 -0.00466
O4 0.00076 -0.00189 -0.00004
O5 0.00737 -0.00942 0.01515
O6 0.00389 0.02172 0.00260
O7 0.00078 -0.00219 -0.00371
O8 -0.00298 -0.00316 -0.00422
O9 -0.06365 0.10497 0.09356
O10 0.00482 -0.02393 -0.00175
O11 0.00168 0.00046 -0.00270
O12 -0.00357 -0.00351 -0.00624
O13 0.01750 -0.00467 -0.00136
O14 0.00103 -0.00230 0.00818
O15 0.01382 -0.00181 -0.00745
O16 0.00716 -0.03633 -0.00289
V1 0.05375 -0.05142 -0.07817
V2 0.00355 0.00116 0.00603
V3 -0.03146 0.03243 -0.01528
V4 0.00028 0.00534 0.00230
Cu1 -0.00014 -0.00332 -0.00009
Cu2 -0.00322 -0.00171 0.00060
Cu3 -0.00101 0.00063 0.00432
Y1 0.00149 -0.00899 0.00487
Y2 -0.01271 -0.01404 -0.00269

O9 moved by -0.00254 -0.00375 0.01430
O1 0.00414 -0.00306 0.00933
O2 -0.00333 -0.00629 0.00703
O3 -0.01568 0.00085 0.03231
O4 0.00905 0.00337 0.00410
O5 0.00833 -0.01079 -0.01150
O6 -0.01590 -0.04011 0.01895
O7 -0.00146 0.00042 0.00487
O8 0.00939 0.00448 0.01595
O9 0.14540 -0.01375 -0.32694
O10 -0.01562 0.00031 -0.01438
O11 -0.00540 0.00113 0.01818
O12 0.03014 0.02273 0.03441
O13 -0.00786 0.01724 -0.01497
O14 0.00188 -0.01877 0.02523
O15 -0.04510 0.02911 -0.02703
O16 -0.00073 -0.00374 -0.01939
V1 -0.11553 0.02129 0.25587
V2 0.00226 0.00072 -0.02615
V3 0.00504 -0.01517 0.03896
V4 0.00695 0.01344 -0.02342
Cu1 -0.00239 -0.00687 -0.00068
Cu2 0.00634 0.00204 -0.01141
Cu3 0.00126 0.00376 -0.01860
Y1 -0.00462 -0.00838 0.00014
Y2 0.00342 0.00601 0.02916

O9 moved by 0.00254 0.00375 -0.01430
O1 -0.00315 -0.00118 -0.00996
O2 0.00160 0.00640 -0.00831
O3 0.01539 -0.00231 -0.02864
O4 -0.00341 -0.00110 -0.00220
O5 -0.01242 0.01365 0.01439
O6 0.02077 0.03844 -0.01874
O7 -0.00091 -0.00016 -0.00729
O8 -0.00954 -0.00755 -0.01523
O9 -0.15809 0.01972 0.34441
O10 0.00984 -0.00292 0.01238
O11 0.00664 -0.00097 -0.01860
O12 -0.02419 -0.02003 -0.03046
O13 0.00689 -0.01450 0.01404
O14 -0.00168 0.01417 -0.02292
O15 0.03990 -0.02268 0.03471
O16 0.00664 0.00070 0.01592
V1 0.12454 -0.02437 -0.28225
V2 0.00256 0.00283 0.02738
V3 -0.00570 0.01230 -0.04269
V4 -0.00735 -0.00925 0.02250
Cu1 0.00017 -0.00079 -0.00180
Cu2 -0.00688 -0.00127 0.01208
Cu3 -0.00218 -0.00202 0.01822
Y1 0.00439 0.00772 0.00231
Y2 -0.00388 -0.00487 -0.02925

O10 moved by 0.01500 0.00001 -0.00001
O1 0.00465 -0.00319 0.00529
O2 -0.00313 -0.00134 0.00415
O3 -0.00512 -0.00038 0.00760
O4 0.02597 0.00158 0.00342
O5 -0.02652 0.00617 0.03568
O6 0.00328 0.00497 0.00016
O7 -0.00668 0.00172 0.00587
O8 0.00262 -0.00065 0.00635
O9 0.00388 -0.00531 -0.01436
O10 -0.28160 -0.09115 -0.14580
O11 -0.00171 0.00181 0.00818
O12 0.00126 0.00045 0.00434
O13 0.02625 0.04026 -0.02590
O14 -0.00082 -0.00856 0.00202
O15 -0.00714 0.00797 -0.00092
O16 0.05537 -0.03027 -0.00442
V1 -0.00225 -0.00460 0.00311
V2 0.00073 0.00444 -0.00908
V3 0.21276 0.08298 0.11885
V4 0.00770 0.00163 -0.00667
Cu1 -0.00414 -0.00174 -0.00435
Cu2 -0.00369 -0.00343 -0.01091
Cu3 -0.00061 0.00039 -0.00501
Y1 -0.00308 0.00806 0.00911
Y2 0.00197 -0.01183 0.01330

O10 moved by -0.01500 -0.00001 0.00001
O1 -0.00361 -0.00104 -0.00588
O2 0.00143 0.00145 -0.00549
O3 0.00499 -0.00111 -0.00421
O4 -0.01998 0.00080 -0.00108
O5 0.02328 -0.00334 -0.03381
O6 0.00124 -0.00756 0.00041
O7 0.00428 -0.00148 -0.00859
O8 -0.00277 -0.00240 -0.00569
O9 -0.00606 0.00722 0.01384
O10 0.28796 0.09556 0.15450
O11 0.00293 -0.00169 -0.00863
O12 0.00538 0.00268 0.00015
O13 -0.02739 -0.03784 0.02557
O14 0.00089 0.00377 0.00010
O15 0.00100 -0.00118 0.00772
O16 -0.04980 0.02712 0.00061
V1 -0.00025 0.00591 -0.00911
V2 0.00409 -0.00090 0.01037
V3 -0.22684 -0.09318 -0.13358
V4 -0.00850 0.00272 0.00596
Cu1 0.00200 -0.00600 0.00217
Cu2 0.00335 0.00433 0.01178
Cu3 -0.00028 0.00142 0.00452
Y1 0.00302 -0.01027 -0.00767
Y2 -0.00040 0.01498 -0.01393

O10 moved by -0.00572 0.01387 0.00002
O1 -0.00313 -0.00166 -0.00533
O2 -0.00055 0.00066 -0.00074
O3 0.00342 0.00290 0.00284
O4 -0.00529 -0.00297 0.00480
O5 0.00535 0.00383 0.00308
O6 0.00263 -0.00043 -0.00029
O7 0.00379 -0.00669 -0.00263
O8 -0.00095 -0.00186 -0.00090
O9 -0.00324 0.02608 0.01236
O10 0.01732 -0.12246 0.01632
O11 0.00025 -0.00002 0.00068
O12 0.00338 0.00154 0.00224
O13 0.00132 0.00158 0.01278
O14 -0.00626 0.01518 0.01410
O15 -0.01058 0.02028 -0.01119
O16 -0.00294 -0.01515 -0.00994
V1 0.01352 -0.00813 -0.01149
V2 0.00440 -0.00050 0.00160
V3 -0.01318 0.04380 -0.00564
V4 0.00165 0.00613 -0.01384
Cu1 -0.00221 -0.00296 -0.00030
Cu2 -0.00002 -0.00068 0.00047
Cu3 -0.00034 0.00162 -0.00019
Y1 -0.01318 0.01971 -0.01198
Y2 0.00481 0.02019 0.00322

O10 moved by 0.00572 -0.01387 -0.00002
O1 0.00429 -0.00259 0.00493
O2 -0.00120 -0.00058 -0.00048
O3 -0.00367 -0.00442 0.00060
O4 0.01087 0.00522 -0.00286
O5 -0.00969 -0.00078 0.00003
O6 0.00194 -0.00182 0.00083
O7 -0.00620 0.00703 0.00017
O8 0.00084 -0.00118 0.00169
O9 0.00139 -0.02491 -0.01347
O10 -0.02718 0.12040 -0.02122
O11 0.00093 0.00017 -0.00096
O12 0.00319 0.00156 0.00227
O13 -0.00183 0.00181 -0.01384
O14 0.00623 -0.01965 -0.01150
O15 0.00452 -0.01310 0.01759
O16 0.00861 0.01140 0.00632
V1 -0.01609 0.00906 0.00582
V2 0.00033 0.00412 -0.00051
V3 0.01467 -0.04673 0.00320
V4 -0.00191 -0.00176 0.01258
Cu1 0.00003 -0.00472 -0.00205
Cu2 -0.00044 0.00145 0.00010
Cu3 -0.00056 0.00016 -0.00038
Y1 0.01385 -0.02297 0.01471
Y2 -0.00297 -0.01722 -0.00356

O10 moved by -0.00254 -0.00375 0.01430
O1 0.00429 -0.00410 0.00521
O2 -0.00284 -0.00007 0.00366
O3 -0.00436 -0.00251 0.00136
O4 0.00003 0.00584 0.00439
O5 0.00711 0.01066 0.02225
O6 0.00207 -0.00121 0.00307
O7 -0.00282 0.00306 0.03262
O8 0.00305 -0.00039 0.00738
O9 0.00032 -0.00239 -0.01248
O10 -0.07452 0.01849 -0.15505
O11 -0.00267 0.00240 0.01091
O12 0.00475 0.00247 0.00967
O13 0.00295 0.01487 -0.03033
O14 0.00249 0.00034 0.00245
O15 0.00244 -0.01569 0.01455
O16 0.00584 -0.01227 0.00014
V1 -0.01125 0.00543 -0.00344
V2 -0.00126 0.00449 -0.00831
V3 0.05709 0.00793 0.09713
V4 0.01461 -0.01152 -0.01985
Cu1 -0.00080 -0.00288 -0.00962
Cu2 -0.00076 -0.00212 -0.01189
Cu3 -0.00208 0.00116 -0.00907
Y1 0.00543 -0.00564 0.02634
Y2 -0.00915 -0.01637 0.01892

O10 moved by 0.00254 0.00375 -0.01430
O1 -0.00322 -0.00017 -0.00574
O2 0.00113 0.00021 -0.00492
O3 0.00417 0.00096 0.00200
O4 0.00544 -0.00350 -0.00246
O5 -0.01163 -0.00801 -0.01979
O6 0.00241 -0.00120 -0.00250
O7 0.00051 -0.00274 -0.03394
O8 -0.00317 -0.00266 -0.00660
O9 -0.00247 0.00421 0.01184
O10 0.06867 -0.01906 0.15110
O11 0.00384 -0.00224 -0.01123
O12 0.00187 0.00065 -0.00510
O13 -0.00362 -0.01203 0.02966
O14 -0.00240 -0.00495 -0.00023
O15 -0.00857 0.02308 -0.00810
O16 0.00016 0.00868 -0.00367
V1 0.00880 -0.00437 -0.00255
V2 0.00601 -0.00092 0.00947
V3 -0.05820 -0.01191 -0.10025
V4 -0.01479 0.01553 0.01865
Cu1 -0.00139 -0.00480 0.00727
Cu2 0.00032 0.00292 0.01259
Cu3 0.00113 0.00065 0.00847
Y1 -0.00516 0.00319 -0.02472
Y2 0.01011 0.01844 -0.01924

O11 moved by 0.01500 0.00001 -0.00001
O1 -0.00345 0.00656 0.00524
O2 0.06421 0.00434 -0.00187
O3 0.00138 -0.00602 0.00955
O4 -0.02482 -0.00315 0.00435
O5 -0.00517 0.00043 -0.00110
O6 -0.00276 -0.00393 -0.00175
O7 0.02725 -0.01424 -0.01143
O8 0.00136 -0.00386 0.00138
O9 0.00088 0.00048 -0.00641
O10 -0.00518 -0.00237 -0.00508
O11 -0.19695 -0.01031 0.06627
O12 0.00784 0.00413 -0.01736
O13 0.00086 0.00170 -0.00249
O14 0.00786 0.00841 -0.00697
O15 -0.00447 0.00455 0.00149
O16 0.00164 -0.00013 -0.00500
V1 0.00326 0.00557 0.00719
V2 -0.00136 0.00269 -0.00244
V3 0.00154 -0.00098 0.00416
V4 0.07575 -0.01176 -0.09595
Cu1 -0.00255 -0.00546 -0.00057
Cu2 0.05145 0.02229 0.04705
Cu3 0.00221 0.00140 0.00371
Y1 0.00077 0.00209 0.00253
Y2 -0.00155 -0.00246 0.00552

O11 moved by -0.01500 -0.00001 0.00001
O1 0.00463 -0.01084 -0.00592
O2 -0.06602 -0.00346 0.00087
O3 -0.00143 0.00451 -0.00632
O4 0.03019 0.00532 -0.00234
O5 0.00103 0.00247 0.00375
O6 0.00731 0.00153 0.00219
O7 -0.02994 0.01429 0.00857
O8 -0.00143 0.00089 -0.00062
O9 -0.00295 0.00122 0.00576
O10 -0.00053 0.00028 0.00328
O11 0.20014 0.01098 -0.06722
O12 -0.00130 -0.00106 0.02221
O13 -0.00162 0.00122 0.00181
O14 -0.00794 -0.01321 0.00926
O15 -0.00163 0.00250 0.00514
O16 0.00414 -0.00339 0.00150
V1 -0.00582 -0.00460 -0.01308
V2 0.00621 0.00064 0.00376
V3 -0.00195 -0.00252 -0.00779
V4 -0.07639 0.01579 0.09275
Cu1 0.00039 -0.00221 -0.00167
Cu2 -0.05071 -0.02031 -0.04365
Cu3 -0.00544 -0.00112 -0.00429
Y1 -0.00149 -0.00347 -0.00175
Y2 0.00253 0.00451 -0.00623

O11 moved by -0.00572 0.01387 0.00002
O1 -0.00029 0.00958 -0.00128
O2 -0.02053 -0.00404 -0.00015
O3 -0.00736 0.00919 -0.00853
O4 0.01024 0.00248 0.00893
O5 -0.00122 0.00082 0.00838
O6 -0.00137 -0.00487 0.01100
O7 -0.02217 0.01207 0.01441
O8 -0.00407 0.00562 0.00119
O9 -0.00172 0.00061 0.00293
O10 -0.00034 0.00004 0.00341
O11 0.06693 -0.07737 -0.11414
O12 0.00359 0.00128 -0.00197
O13 -0.00190 0.00069 0.00128
O14 -0.00622 -0.02369 0.00073
O15 -0.00197 0.00271 0.00417
O16 0.00261 -0.00102 0.00007
V1 0.00167 0.00672 -0.00587
V2 0.02100 -0.01524 0.00600
V3 0.00070 -0.00456 -0.00962
V4 -0.03947 0.05977 0.08310
Cu1 -0.00150 -0.00563 -0.00289
Cu2 -0.00298 0.01227 -0.00149
Cu3 0.00628 0.01322 0.00651
Y1 -0.00206 -0.00479 -0.00231
Y2 0.00210 0.00409 -0.00389

O11 moved by 0.00572 -0.01387 -0.00002
O1 0.00120 -0.01393 0.00062
O2 0.01822 0.00395 -0.00107
O3 0.00713 -0.01054 0.01157
O4 -0.00447 -0.00011 -0.00679
O5 -0.00282 0.00209 -0.00564
O6 0.00592 0.00239 -0.01043
O7 0.02016 -0.01187 -0.01739
O8 0.00380 -0.00848 -0.00045
O9 -0.00034 0.00108 -0.00361
O10 -0.00537 -0.00213 -0.00518
O11 -0.06496 0.07667 0.11515
O12 0.00303 0.00186 0.00642
O13 0.00114 0.00223 -0.00195
O14 0.00625 0.01912 0.00158
O15 -0.00416 0.00436 0.00246
O16 0.00316 -0.00247 -0.00359
V1 -0.00411 -0.00563 0.00002
V2 -0.01579 0.01863 -0.00462
V3 -0.00107 0.00102 0.00590
V4 0.03870 -0.05437 -0.08443
Cu1 -0.00069 -0.00207 0.00058
Cu2 0.00206 -0.01181 0.00156
Cu3 -0.00715 -0.01133 -0.00699
Y1 0.00132 0.00330 0.00311
Y2 -0.00116 -0.00200 0.00317

O11 moved by -0.00254 -0.00375 0.01430
O1 -0.00109 -0.00437 -0.01173
O2 -0.01029 0.01076 -0.01989
O3 0.01240 -0.00934 -0.00857
O4 0.03469 0.01542 0.03164
O5 -0.00389 0.00837 0.01810
O6 -0.00945 0.00160 0.02602
O7 -0.04181 0.03000 -0.01534
O8 -0.00511 -0.00243 -0.00963
O9 -0.00692 0.00128 0.01782
O10 0.00507 0.00311 0.01259
O11 0.09504 -0.06576 -0.37184
O12 -0.00175 -0.00227 0.02062
O13 -0.00602 -0.00291 0.01074
O14 -0.01969 -0.03966 0.02084
O15 0.00087 0.00013 0.01113
O16 0.00360 -0.00265 0.00729
V1 0.00150 0.00606 -0.02724
V2 0.00226 -0.00482 0.03252
V3 0.00295 -0.00512 -0.03235
V4 -0.08770 0.04506 0.28073
Cu1 0.00030 -0.00333 -0.00202
Cu2 0.01518 0.00427 0.03857
Cu3 0.02051 0.01347 0.00822
Y1 -0.00406 -0.00669 -0.01313
Y2 0.00337 0.00980 -0.02508

O11 moved by 0.00254 0.00375 -0.01430
O1 0.00230 0.00029 0.01127
O2 0.00826 -0.01100 0.01858
O3 -0.01260 0.00783 0.01225
O4 -0.03012 -0.01356 -0.03031
O5 -0.00005 -0.00553 -0.01587
O6 0.01411 -0.00361 -0.02532
O7 0.04046 -0.03054 0.01397
O8 0.00498 -0.00079 0.01029
O9 0.00491 0.00042 -0.01867
O10 -0.01089 -0.00529 -0.01454
O11 -0.10461 0.07014 0.39056
O12 0.00829 0.00538 -0.01597
O13 0.00535 0.00587 -0.01154
O14 0.02022 0.03610 -0.01905
O15 -0.00703 0.00696 -0.00455
O16 0.00217 -0.00085 -0.01095
V1 -0.00402 -0.00525 0.02164
V2 0.00232 0.00893 -0.03168
V3 -0.00346 0.00171 0.02923
V4 0.09674 -0.04615 -0.30399
Cu1 -0.00244 -0.00429 -0.00012
Cu2 -0.01361 -0.00202 -0.03492
Cu3 -0.02233 -0.01220 -0.00892
Y1 0.00353 0.00538 0.01393
Y2 -0.00252 -0.00795 0.02466

O12 moved by 0.01500 0.00001 -0.00001
O1 0.00277 -0.00460 -0.00004
O2 -0.00094 -0.00464 0.00343
O3 -0.00363 0.00050 0.00969
O4 0.00456 0.00101 0.00307
O5 -0.00144 -0.00282 -0.00486
O6 0.01921 0.03215 -0.00985
O7 0.00578 -0.00214 0.00514
O8 0.01343 0.01247 0.01603
O9 -0.02713 -0.00239 0.02291
O10 -0.00493 -0.00180 0.00005
O11 0.00511 0.00224 -0.00408
O12 -0.16768 -0.10374 -0.11545
O13 0.00041 0.00674 0.00079
O14 -0.00107 -0.00356 0.00511
O15 0.05067 -0.01486 0.01363
O16 -0.00464 0.00223 -0.01166
V1 0.13104 0.07712 0.09849
V2 -0.00057 -0.00091 -0.00835
V3 0.00131 -0.00878 0.00249
V4 -0.00424 0.00648 -0.00243
Cu1 -0.00668 -0.00087 0.00981
Cu2 -0.01019 0.00575 0.00285
Cu3 -0.00003 0.00209 -0.01813
Y1 -0.00137 -0.00371 -0.00995
Y2 0.00020 0.00603 -0.00870

O12 moved by -0.01500 -0.00001 0.00001
O1 -0.00181 0.00043 -0.00051
O2 -0.00068 0.00462 -0.00467
O3 0.00348 -0.00200 -0.00630
O4 0.00110 0.00126 -0.00104
O5 -0.00259 0.00566 0.00740
O6 -0.01460 -0.03425 0.01036
O7 -0.00814 0.00240 -0.00745
O8 -0.01371 -0.01577 -0.01560
O9 0.02453 0.00398 -0.02320
O10 -0.00081 -0.00031 -0.00183
O11 -0.00405 -0.00216 0.00370
O12 0.17166 0.10431 0.11255
O13 -0.00117 -0.00376 -0.00149
O14 0.00108 -0.00102 -0.00278
O15 -0.05646 0.02201 -0.00639
O16 0.01055 -0.00551 0.00796
V1 -0.12970 -0.07196 -0.09802
V2 0.00549 0.00451 0.00959
V3 -0.00170 0.00520 -0.00603
V4 0.00384 -0.00224 0.00123
Cu1 0.00346 -0.00832 -0.01173
Cu2 0.00973 -0.00507 -0.00202
Cu3 -0.00098 -0.00031 0.01765
Y1 0.00066 0.00220 0.01065
Y2 0.00076 -0.00393 0.00796

O12 moved by -0.00572 0.01387 0.00002
O1 -0.00141 -0.00038 0.00506
O2 0.00024 0.01289 -0.01154
O3 -0.00147 -0.00042 0.00441
O4 0.00259 0.00098 0.00044
O5 -0.00640 0.01292 0.00768
O6 0.01508 0.01741 0.00395
O7 -0.00048 -0.00084 -0.00074
O8 0.00995 0.00414 0.01113
O9 -0.00336 0.00213 0.00932
O10 -0.00308 -0.00119 -0.00066
O11 0.00120 -0.00011 -0.00178
O12 -0.02749 -0.11047 -0.01099
O13 -0.00057 0.00220 0.00016
O14 -0.00011 -0.00250 0.00213
O15 -0.00076 -0.01847 -0.01093
O16 -0.00003 0.01085 -0.01912
V1 0.01027 0.06631 0.03448
V2 0.00099 -0.00762 -0.00370
V3 0.00761 -0.01082 -0.00613
V4 -0.00004 0.00313 -0.00014
Cu1 -0.00234 0.01253 -0.00133
Cu2 0.00227 -0.00457 0.00413
Cu3 -0.00252 0.01001 -0.01001
Y1 -0.00099 -0.00185 -0.00318
Y2 0.00081 0.00372 -0.00265

O12 moved by 0.00572 -0.01387 -0.00002
O1 0.00246 -0.00386 -0.00573
O2 -0.00196 -0.01258 0.00999
O3 0.00136 -0.00110 -0.00112
O4 0.00303 0.00131 0.00154
O5 0.00223 -0.00983 -0.00489
O6 -0.01042 -0.02011 -0.00313
O7 -0.00191 0.00112 -0.00163
O8 -0.01012 -0.00713 -0.01045
O9 0.00156 -0.00038 -0.01027
O10 -0.00260 -0.00089 -0.00113
O11 -0.00006 0.00020 0.00143
O12 0.03552 0.11558 0.01555
O13 -0.00020 0.00065 -0.00084
O14 0.00014 -0.00205 0.00013
O15 -0.00528 0.02564 0.01754
O16 0.00572 -0.01433 0.01575
V1 -0.01355 -0.06657 -0.04112
V2 0.00377 0.01120 0.00500
V3 -0.00800 0.00733 0.00240
V4 -0.00034 0.00105 -0.00097
Cu1 -0.00084 -0.02096 -0.00063
Cu2 -0.00264 0.00540 -0.00335
Cu3 0.00166 -0.00837 0.00978
Y1 0.00033 0.00041 0.00408
Y2 0.00011 -0.00172 0.00206

O12 moved by -0.00254 -0.00375 0.01430
O1 -0.00549 0.00621 0.00758
O2 0.00233 -0.01874 0.00626
O3 -0.00327 0.00024 0.01135
O4 0.01063 0.00309 0.01051
O5 -0.00177 0.00083 -0.00592
O6 0.00694 0.02203 -0.02657
O7 0.00318 -0.00374 0.01171
O8 0.00131 0.00304 -0.00927
O9 -0.00066 0.00718 0.02344
O10 -0.00025 -0.00001 0.00670
O11 -0.01943 -0.01246 0.01296
O12 -0.05205 0.00117 -0.22511
O13 -0.00224 0.00059 0.00593
O14 -0.00377 -0.00730 0.00979
O15 0.00937 -0.00653 0.00681
O16 0.00495 -0.02815 0.02257
V1 0.06195 0.04185 0.13495
V2 0.01247 0.00374 -0.00283
V3 -0.00923 0.00352 -0.00654
V4 -0.00357 0.00607 -0.02113
Cu1 -0.01367 -0.03534 0.02625
Cu2 -0.00564 0.00596 0.01536
Cu3 0.00690 0.00497 0.02445
Y1 -0.00110 -0.00260 -0.01847
Y2 0.00206 0.00437 -0.02077

O12 moved by 0.00254 0.00375 -0.01430
O1 0.00661 -0.01065 -0.00820
O2 -0.00414 0.01921 -0.00766
O3 0.00313 -0.00176 -0.00806
O4 -0.00520 -0.00085 -0.00860
O5 -0.00229 0.00195 0.00842
O6 -0.00243 -0.02424 0.02691
O7 -0.00565 0.00409 -0.01440
O8 -0.00136 -0.00600 0.01017
O9 -0.00120 -0.00531 -0.02393
O10 -0.00551 -0.00210 -0.00856
O11 0.02111 0.01290 -0.01357
O12 0.05607 -0.00012 0.23393
O13 0.00153 0.00234 -0.00668
O14 0.00385 0.00282 -0.00759
O15 -0.01559 0.01364 -0.00029
O16 0.00073 0.02411 -0.02564
V1 -0.06147 -0.03843 -0.13949
V2 -0.00774 -0.00023 0.00402
V3 0.00880 -0.00706 0.00312
V4 0.00334 -0.00188 0.02026
Cu1 0.01061 0.02632 -0.02869
Cu2 0.00516 -0.00512 -0.01476
Cu3 -0.00766 -0.00246 -0.03035
Y1 0.00040 0.00112 0.01935
Y2 -0.00113 -0.00232 0.02029

O13 moved by 0.01500 0.00001 -0.00001
O1 -0.00331 -0.00066 -0.00513
O2 0.00058 0.00111 -0.00404
O3 0.00711 0.00102 0.00468
O4 0.00123 -0.00625 0.00002
O5 0.00329 -0.00487 -0.02223
O6 0.00472 -0.00231 0.00764
O7 0.00300 -0.00590 -0.00438
O8 -0.00224 -0.00251 -0.00398
O9 0.04898 0.00150 0.00089
O10 0.02399 0.01195 0.01055
O11 0.00184 -0.00105 -0.00622
O12 0.00409 0.00168 0.00044
O13 -0.18545 -0.08769 0.09703
O14 0.00207 0.01074 -0.00523
O15 -0.00381 0.01142 0.00728
O16 -0.02351 0.00396 0.00343
V1 -0.01265 -0.00862 -0.01327
V2 0.00556 -0.00081 0.00822
V3 0.10010 0.10595 -0.06877
V4 -0.00236 -0.00061 0.00279
Cu1 0.00031 -0.00378 0.00366
Cu2 0.00402 0.00248 0.00773
Cu3 -0.00075 0.00134 0.00310
Y1 0.00924 0.00477 -0.01722
Y2 0.01392 -0.03286 -0.00694

O13 moved by -0.01500 -0.00001 0.00001
O1 0.00444 -0.00360 0.00463
O2 -0.00230 -0.00099 0.00278
O3 -0.00740 -0.00264 -0.00127
O4 0.00440 0.00847 0.00182
O5 -0.00740 0.00780 0.02489
O6 -0.00014 -0.00003 -0.00712
O7 -0.00553 0.00638 0.00210
O8 0.00211 -0.00054 0.00473
O9 -0.05128 -0.00048 -0.00201
O10 -0.02974 -0.01358 -0.01265
O11 -0.00064 0.00120 0.00587
O12 0.00250 0.00142 0.00405
O13 0.18655 0.08690 -0.09707
O14 -0.00199 -0.01543 0.00757
O15 -0.00216 -0.00430 -0.00057
O16 0.02899 -0.00748 -0.00685
V1 0.01004 0.00982 0.00771
V2 -0.00083 0.00441 -0.00703
V3 -0.09959 -0.10538 0.06258
V4 0.00214 0.00483 -0.00385
Cu1 -0.00249 -0.00391 -0.00595
Cu2 -0.00445 -0.00165 -0.00707
Cu3 -0.00017 0.00044 -0.00366
Y1 -0.01199 -0.00596 0.01993
Y2 -0.01311 0.03428 0.00643

O13 moved by -0.00572 0.01387 0.00002
O1 0.00257 -0.00352 0.00071
O2 0.00102 0.00230 -0.00376
O3 -0.00485 -0.00177 -0.01626
O4 -0.00136 0.01997 0.00988
O5 -0.00038 -0.01936 -0.02942
O6 -0.00189 -0.01151 0.00119
O7 -0.00285 0.00097 0.00093
O8 -0.00163 -0.00260 -0.00268
O9 -0.02264 0.00548 0.01522
O10 0.02280 0.00865 0.01796
O11 0.00034 -0.00017 -0.00226
O12 0.00783 0.00429 0.00367
O13 -0.01269 -0.26686 0.07576
O14 0.01079 0.00870 -0.01175
O15 0.00495 0.01552 0.01863
O16 -0.00828 0.03527 -0.01119
V1 -0.01163 0.00608 -0.02459
V2 -0.00268 0.00318 0.01006
V3 0.05311 0.16528 -0.07361
V4 -0.00563 -0.00510 -0.00048
Cu1 0.00207 -0.00586 0.00465
Cu2 0.00360 0.00210 0.00662
Cu3 -0.00062 0.00163 -0.00049
Y1 -0.02491 0.01914 0.01791
Y2 -0.00707 0.01818 -0.00669

O13 moved by 0.00572 -0.01387 -0.00002
O1 -0.00157 -0.00070 -0.00133
O2 -0.00273 -0.00218 0.00248
O3 0.00474 0.00038 0.01984
O4 0.00714 -0.01775 -0.00755
O5 -0.00386 0.02193 0.03179
O6 0.00649 0.00917 -0.00052
O7 0.00056 -0.00078 -0.00334
O8 0.00148 -0.00045 0.00341
O9 0.02113 -0.00359 -0.01602
O10 -0.02888 -0.01112 -0.01978
O11 0.00085 0.00032 0.00190
O12 -0.00127 -0.00116 0.00079
O13 0.00616 0.27095 -0.07360
O14 -0.01094 -0.01325 0.01420
O15 -0.01130 -0.00854 -0.01231
O16 0.01437 -0.03831 0.00714
V1 0.00914 -0.00535 0.01872
V2 0.00753 0.00032 -0.00887
V3 -0.04871 -0.16472 0.06615
V4 0.00520 0.00942 -0.00066
Cu1 -0.00423 -0.00176 -0.00691
Cu2 -0.00400 -0.00129 -0.00591
Cu3 -0.00029 0.00017 -0.00004
Y1 0.02348 -0.02097 -0.01625
Y2 0.00946 -0.02075 0.00666

O13 moved by -0.00254 -0.00375 0.01430
O1 0.00243 -0.00208 0.00471
O2 -0.00502 -0.00498 0.00714
O3 -0.00152 -0.00982 0.02908
O4 0.00462 0.01292 0.00446
O5 -0.01156 0.00531 0.03855
O6 0.00764 0.00567 0.00906
O7 -0.00299 0.00494 0.00135
O8 0.00627 0.00229 0.01237
O9 -0.01061 -0.00011 -0.01958
O10 -0.04155 -0.00367 -0.04223
O11 -0.00173 0.00125 0.01303
O12 0.00299 0.00178 0.00916
O13 0.14240 0.20700 -0.20973
O14 -0.00923 -0.02473 0.01392
O15 -0.00297 0.00478 0.00196
O16 0.03185 -0.03557 -0.00098
V1 -0.00323 -0.00333 0.00548
V2 0.00601 0.00244 -0.02518
V3 -0.09460 -0.17444 0.14794
V4 -0.00013 0.00790 -0.01081
Cu1 -0.00409 -0.00185 -0.01290
Cu2 -0.00328 -0.00275 -0.01738
Cu3 0.00041 0.00032 -0.00841
Y1 -0.00653 -0.01307 0.02182
Y2 -0.00558 0.01976 0.02718

O13 moved by 0.00254 0.00375 -0.01430
O1 -0.00136 -0.00216 -0.00525
O2 0.00331 0.00507 -0.00842
O3 0.00151 0.00816 -0.02554
O4 0.00091 -0.01065 -0.00271
O5 0.00777 -0.00219 -0.03670
O6 -0.00322 -0.00824 -0.00848
O7 0.00057 -0.00457 -0.00363
O8 -0.00636 -0.00531 -0.01159
O9 0.00839 0.00204 0.01907
O10 0.03619 0.00135 0.04111
O11 0.00291 -0.00111 -0.01337
O12 0.00371 0.00140 -0.00455
O13 -0.14886 -0.21669 0.21348
O14 0.00906 0.01974 -0.01140
O15 -0.00309 0.00246 0.00483
O16 -0.02667 0.03257 -0.00258
V1 0.00045 0.00429 -0.01188
V2 -0.00125 0.00111 0.02638
V3 0.10191 0.18358 -0.15767
V4 -0.00008 -0.00365 0.00973
Cu1 0.00189 -0.00587 0.01065
Cu2 0.00296 0.00361 0.01813
Cu3 -0.00132 0.00148 0.00782
Y1 0.00399 0.01198 -0.01978
Y2 0.00662 -0.01842 -0.02767

O14 moved by 0.01500 0.00001 -0.00001
O1 -0.00353 0.00695 0.00229
O2 0.00230 -0.00254 0.00918
O3 0.05215 0.00297 0.00468
O4 0.02773 0.01436 0.01102
O5 -0.00141 -0.00018 -0.00360
O6 0.00350 -0.00020 -0.00272
O7 -0.03106 0.00458 0.00376
O8 0.00004 -0.00119 0.00034
O9 0.00593 0.00266 0.00316
O10 -0.00373 -0.00814 -0.00028
O11 0.00851 -0.00344 -0.02073
O12 0.00221 0.00098 -0.00213
O13 0.00163 0.01414 -0.00632
O14 -0.18063 -0.09007 0.08412
O15 -0.00732 0.00541 -0.00140
O16 0.00736 -0.00717 -0.00475
V1 0.00195 -0.00183 0.00329
V2 -0.00672 -0.01059 -0.01485
V3 -0.00211 -0.00373 0.00060
V4 0.09987 0.10665 -0.05743
Cu1 -0.00095 -0.00348 0.00145
Cu2 0.00383 0.00229 0.00664
Cu3 -0.00179 0.00004 0.00532
Y1 0.01252 -0.03431 -0.00475
Y2 0.00967 0.00582 -0.01689

O14 moved by -0.01500 -0.00001 0.00001
O1 0.00446 -0.01127 -0.00295
O2 -0.00411 0.00258 -0.01044
O3 -0.05192 -0.00379 -0.00093
O4 -0.02211 -0.01256 -0.00878
O5 -0.00269 0.00303 0.00615
O6 0.00103 -0.00221 0.00324
O7 0.02903 -0.00427 -0.00623
O8 -0.00016 -0.00184 0.00042
O9 -0.00786 -0.00088 -0.00389
O10 -0.00202 0.00607 -0.00139
O11 -0.00729 0.00350 0.02021
O12 0.00438 0.00214 0.00657
O13 -0.00243 -0.01109 0.00558
O14 0.17883 0.08892 -0.08221
O15 0.00110 0.00169 0.00794
O16 -0.00144 0.00350 0.00113
V1 -0.00436 0.00288 -0.00907
V2 0.01166 0.01404 0.01579
V3 0.00157 0.00020 -0.00425
V4 -0.10095 -0.10619 0.05859
Cu1 -0.00124 -0.00420 -0.00369
Cu2 -0.00423 -0.00146 -0.00581
Cu3 0.00084 0.00174 -0.00583
Y1 -0.01308 0.03349 0.00536
Y2 -0.00705 -0.00403 0.01448

O14 moved by -0.00572 0.01387 0.00002
O1 0.00302 0.01637 0.01441
O2 -0.00423 -0.00954 -0.00186
O3 -0.01959 0.00326 0.01593
O4 0.03030 0.00918 0.02000
O5 -0.00218 0.00115 -0.00155
O6 0.00438 0.00081 -0.00318
O7 -0.01368 0.03920 -0.00970
O8 0.00413 0.00083 0.00280
O9 -0.00603 -0.00082 -0.01840
O10 -0.00834 0.01681 0.00423
O11 0.00761 -0.01571 -0.03170
O12 0.00253 0.00107 -0.00141
O13 0.01102 0.01261 -0.01339
O14 -0.01058 -0.28811 0.08253
O15 -0.00103 0.00263 0.00412
O16 0.00115 -0.00051 0.00044
V1 -0.00583 0.00142 0.00705
V2 -0.00817 0.00377 -0.02338
V3 -0.00465 -0.00896 -0.00097
V4 0.04693 0.18051 -0.06769
Cu1 -0.00169 -0.00332 -0.00168
Cu2 0.00385 0.00216 0.00644
Cu3 0.00041 -0.00514 0.00741
Y1 -0.00728 0.01875 -0.00573
Y2 -0.02207 0.02157 0.01528

O14 moved by 0.00572 -0.01387 -0.00002
O1 -0.00184 -0.02042 -0.01466
O2 0.00239 0.00965 0.00037
O3 0.01890 -0.00499 -0.01248
O4 -0.02447 -0.00658 -0.01808
O5 -0.00191 0.00170 0.00409
O6 0.00014 -0.00323 0.00372
O7 0.01094 -0.03947 0.00786
O8 -0.00426 -0.00391 -0.00208
O9 0.00393 0.00238 0.01750
O10 0.00243 -0.01876 -0.00635
O11 -0.00632 0.01612 0.03162
O12 0.00406 0.00204 0.00587
O13 -0.01158 -0.00969 0.01252
O14 0.01714 0.28385 -0.08350
O15 -0.00505 0.00443 0.00254
O16 0.00455 -0.00289 -0.00395
V1 0.00331 -0.00029 -0.01283
V2 0.01304 0.00019 0.02469
V3 0.00429 0.00536 -0.00259
V4 -0.05249 -0.18168 0.07095
Cu1 -0.00049 -0.00437 -0.00058
Cu2 -0.00432 -0.00131 -0.00564
Cu3 -0.00129 0.00683 -0.00792
Y1 0.00513 -0.01572 0.00577
Y2 0.02372 -0.01924 -0.01684

O14 moved by -0.00254 -0.00375 0.01430
O1 0.00220 -0.00293 -0.00194
O2 0.00725 0.00653 0.01351
O3 -0.00974 -0.00242 -0.01712
O4 -0.03356 0.00103 -0.03809
O5 -0.00309 0.00389 0.01384
O6 -0.00179 -0.00657 0.00789
O7 0.03081 -0.03294 -0.00172
O8 0.00154 0.00001 0.00607
O9 -0.00236 -0.00670 0.02541
O10 -0.00023 0.00964 0.00267
O11 -0.01127 0.00155 0.03176
O12 0.00754 0.00440 0.01441
O13 -0.00997 -0.02068 0.01206
O14 0.13423 0.22398 -0.19879
O15 -0.00033 0.00230 0.00864
O16 0.00058 0.00248 0.00133
V1 0.00144 0.00173 -0.02795
V2 -0.00200 -0.00331 0.01156
V3 -0.00138 0.00264 -0.01195
V4 -0.09905 -0.18982 0.14060
Cu1 -0.00206 -0.00451 -0.00843
Cu2 -0.00225 -0.00220 -0.01623
Cu3 0.00108 0.00606 -0.01242
Y1 -0.00707 0.01702 0.02711
Y2 -0.00056 -0.01118 0.01780

O14 moved by 0.00254 0.00375 -0.01430
O1 -0.00115 -0.00153 0.00122
O2 -0.00877 -0.00628 -0.01471
O3 0.00970 0.00066 0.02033
O4 0.03883 0.00153 0.03945
O5 -0.00099 -0.00105 -0.01134
O6 0.00633 0.00420 -0.00737
O7 -0.03255 0.03283 -0.00063
O8 -0.00179 -0.00312 -0.00550
O9 0.00020 0.00853 -0.02629
O10 -0.00543 -0.01177 -0.00428
O11 0.01225 -0.00163 -0.03174
O12 -0.00099 -0.00132 -0.00999
O13 0.00942 0.02403 -0.01299
O14 -0.12951 -0.21636 0.19797
O15 -0.00585 0.00478 -0.00206
O16 0.00525 -0.00607 -0.00499
V1 -0.00387 -0.00065 0.02220
V2 0.00710 0.00707 -0.00971
V3 0.00082 -0.00619 0.00834
V4 0.09172 0.18163 -0.13677
Cu1 -0.00010 -0.00318 0.00625
Cu2 0.00175 0.00302 0.01704
Cu3 -0.00198 -0.00424 0.01189
Y1 0.00624 -0.01777 -0.02651
Y2 0.00333 0.01284 -0.01981

O15 moved by 0.01500 0.00001 -0.00001
O1 -0.00099 -0.00077 0.00037
O2 -0.00201 -0.00328 0.00226
O3 0.00052 0.00297 0.00699
O4 0.00776 -0.00139 0.00564
O5 -0.00247 -0.00228 -0.00488
O6 -0.02232 -0.03225 0.01821
O7 0.00070 -0.00067 0.00044
O8 0.00114 -0.00414 -0.00357
O9 0.02816 -0.00511 -0.04084
O10 -0.00696 -0.01076 0.00148
O11 -0.00080 0.00066 0.00385
O12 0.05677 0.02605 0.03096
O13 -0.00130 0.00975 0.00171
O14 -0.00420 -0.00184 0.00339
O15 -0.30243 0.16261 -0.04461
O16 0.02627 -0.00835 -0.00098
V1 0.24882 -0.14543 0.01994
V2 0.00663 0.00418 -0.00211
V3 -0.00173 0.00529 0.00698
V4 -0.00215 0.00235 -0.00659
Cu1 -0.02886 0.00566 0.01414
Cu2 0.00355 -0.00470 -0.00122
Cu3 0.00040 0.00210 -0.00712
Y1 0.00280 0.00469 0.00490
Y2 -0.00732 -0.00536 -0.00934

O15 moved by -0.01500 -0.00001 0.00001
O1 0.00203 -0.00348 -0.00095
O2 0.00031 0.00343 -0.00357
O3 -0.00066 -0.00445 -0.00359
O4 -0.00212 0.00366 -0.00368
O5 -0.00161 0.00534 0.00751
O6 0.02770 0.03007 -0.01796
O7 -0.00308 0.00096 -0.00283
O8 -0.00135 0.00111 0.00432
O9 -0.03052 0.00693 0.04097
O10 0.00116 0.00889 -0.00342
O11 0.00203 -0.00052 -0.00424
O12 -0.05033 -0.02292 -0.02709
O13 0.00035 -0.00713 -0.00255
O14 0.00422 -0.00271 -0.00112
O15 0.31262 -0.16948 0.05404
O16 -0.02012 0.00455 -0.00244
V1 -0.26884 0.16094 -0.02913
V2 -0.00183 -0.00066 0.00331
V3 0.00125 -0.00906 -0.01061
V4 0.00178 0.00186 0.00551
Cu1 0.02694 -0.01371 -0.01645
Cu2 -0.00396 0.00556 0.00198
Cu3 -0.00136 -0.00030 0.00667
Y1 -0.00355 -0.00623 -0.00413
Y2 0.00891 0.00737 0.00945

O15 moved by -0.00572 0.01387 0.00002
O1 0.00225 -0.00366 -0.00113
O2 0.00046 0.00368 -0.00342
O3 -0.00077 -0.00371 -0.00238
O4 -0.00064 0.00265 -0.00315
O5 0.00001 0.01209 0.00879
O6 0.00796 0.04485 -0.01915
O7 -0.00256 0.00047 -0.00335
O8 -0.00142 0.00224 0.00726
O9 -0.02384 0.00373 0.03893
O10 0.00285 0.02109 -0.01492
O11 0.00210 -0.00059 -0.00500
O12 -0.03413 -0.03717 -0.02959
O13 0.00716 0.01312 0.00521
O14 0.00335 -0.00263 -0.00069
O15 0.27757 -0.24154 0.04480
O16 -0.01106 0.00986 -0.00624
V1 -0.25114 0.20988 -0.02638
V2 -0.00254 -0.00195 0.00132
V3 -0.01164 -0.03189 -0.00168
V4 0.00034 0.00248 0.00643
Cu1 0.02962 -0.01469 -0.01935
Cu2 -0.00490 0.00330 0.00321
Cu3 -0.00124 -0.00051 0.00655
Y1 -0.00149 -0.00740 -0.00298
Y2 0.01369 0.01628 0.01691

O15 moved by 0.00572 -0.01387 -0.00002
O1 -0.00121 -0.00058 0.00053
O2 -0.00218 -0.00356 0.00212
O3 0.00065 0.00219 0.00570
O4 0.00620 -0.00033 0.00506
O5 -0.00424 -0.00936 -0.00617
O6 -0.00333 -0.04659 0.01929
O7 0.00016 -0.00016 0.00095
O8 0.00121 -0.00530 -0.00665
O9 0.02147 -0.00213 -0.03869
O10 -0.00865 -0.02326 0.01337
O11 -0.00086 0.00073 0.00458
O12 0.04078 0.03966 0.03341
O13 -0.00800 -0.01052 -0.00587
O14 -0.00328 -0.00192 0.00292
O15 -0.26423 0.23811 -0.03477
O16 0.01725 -0.01339 0.00285
V1 0.22842 -0.19719 0.01697
V2 0.00735 0.00553 -0.00002
V3 0.01144 0.02850 -0.00215
V4 -0.00067 0.00170 -0.00744
Cu1 -0.03156 0.00643 0.01686
Cu2 0.00446 -0.00229 -0.00249
Cu3 0.00030 0.00226 -0.00697
Y1 0.00073 0.00589 0.00378
Y2 -0.01224 -0.01444 -0.01716

O15 moved by -0.00254 -0.00375 0.01430
O1 0.00106 -0.00247 0.00181
O2 -0.00135 -0.00121 0.00094
O3 -0.00185 0.00283 0.01177
O4 0.00821 -0.00146 0.00725
O5 0.00030 -0.00313 -0.01068
O6 0.00969 -0.02037 0.00219
O7 -0.00013 -0.00043 0.00132
O8 0.00169 0.00277 0.00866
O9 -0.00433 0.01206 -0.02825
O10 -0.00747 -0.02120 0.00863
O11 -0.00116 0.00024 0.00759
O12 0.00847 -0.00536 0.00544
O13 0.00153 0.01350 0.00134
O14 -0.00422 -0.00333 0.00533
O15 -0.04094 0.04559 -0.09870
O16 0.00071 -0.00600 -0.00604
V1 0.01390 -0.02381 0.07354
V2 0.00222 0.00052 -0.00991
V3 0.00383 0.00708 0.01433
V4 -0.00039 0.00264 -0.01226
Cu1 0.00295 -0.00296 0.00662
Cu2 0.00261 0.00408 -0.00217
Cu3 -0.00081 0.00219 -0.00615
Y1 0.00066 0.00206 -0.00342
Y2 0.00478 -0.00387 0.02080

O15 moved by 0.00254 0.00375 -0.01430
O1 -0.00004 -0.00177 -0.00237
O2 -0.00037 0.00129 -0.00218
O3 0.00168 -0.00425 -0.00825
O4 -0.00250 0.00365 -0.00517
O5 -0.00438 0.00596 0.01316
O6 -0.00548 0.01796 -0.00140
O7 -0.00220 0.00069 -0.00366
O8 -0.00177 -0.00587 -0.00797
O9 0.00226 -0.01024 0.02727
O10 0.00164 0.01852 -0.01020
O11 0.00234 -0.00010 -0.00794
O12 -0.00169 0.00873 -0.00061
O13 -0.00229 -0.01049 -0.00213
O14 0.00418 -0.00122 -0.00300
O15 0.03199 -0.03699 0.10241
O16 0.00499 0.00251 0.00236
V1 -0.01460 0.02356 -0.07891
V2 0.00262 0.00304 0.01103
V3 -0.00411 -0.01046 -0.01768
V4 -0.00003 0.00159 0.01104
Cu1 -0.00519 -0.00482 -0.00883
Cu2 -0.00302 -0.00332 0.00285
Cu3 -0.00008 -0.00037 0.00552
Y1 -0.00134 -0.00349 0.00427
Y2 -0.00266 0.00586 -0.01960

O16 moved by 0.01500 0.00001 -0.00001
O1 0.00247 -0.00316 0.00111
O2 0.00158 0.00237 -0.00348
O3 -0.00241 -0.00311 0.00241
O4 -0.00106 0.00395 0.00183
O5 0.00911 -0.01839 -0.03450
O6 0.00077 0.01200 0.00387
O7 -0.00199 0.00083 0.00188
O8 0.00398 0.00257 0.00991
O9 -0.00215 -0.00454 -0.00584
O10 0.04977 0.01425 0.01565
O11 -0.00066 -0.00076 0.00010
O12 -0.00434 -0.00482 0.00156
O13 -0.02697 -0.02163 0.01975
O14 0.00437 -0.00234 -0.00051
O15 0.01999 -0.00206 0.00361
O16 -0.25775 0.17759 -0.05659
V1 -0.00453 0.00299 0.00807
V2 -0.00385 -0.00363 -0.00374
V3 0.17732 -0.15207 0.01507
V4 0.00056 -0.00047 -0.00342
Cu1 0.02801 -0.00496 0.03083
Cu2 0.00569 0.00522 0.00607
Cu3 -0.00012 0.00200 -0.00293
Y1 0.00094 0.00163 -0.00567
Y2 0.00122 -0.00348 -0.00503

O16 moved by -0.01500 -0.00001 0.00001
O1 -0.00143 -0.00107 -0.00168
O2 -0.00326 -0.00224 0.00215
O3 0.00226 0.00162 0.00108
O4 0.00664 -0.00168 -0.00018
O5 -0.01296 0.02086 0.03611
O6 0.00385 -0.01424 -0.00326
O7 -0.00038 -0.00053 -0.00420
O8 -0.00391 -0.00559 -0.00918
O9 0.00012 0.00593 0.00503
O10 -0.05537 -0.01659 -0.01706
O11 0.00184 0.00087 -0.00052
O12 0.01082 0.00761 0.00315
O13 0.02549 0.02450 -0.02018
O14 -0.00442 -0.00229 0.00285
O15 -0.02641 0.00941 0.00286
O16 0.25675 -0.17104 0.05231
V1 0.00225 -0.00153 -0.01383
V2 0.00862 0.00712 0.00489
V3 -0.16925 0.13793 -0.01604
V4 -0.00083 0.00474 0.00232
Cu1 -0.03100 -0.00273 -0.03543
Cu2 -0.00599 -0.00430 -0.00523
Cu3 -0.00078 -0.00019 0.00234
Y1 -0.00164 -0.00306 0.00638
Y2 -0.00107 0.00650 0.00531

O16 moved by -0.00572 0.01387 0.00002
O1 -0.00100 -0.00164 -0.00176
O2 -0.00336 -0.00138 0.00231
O3 0.00206 0.00253 0.00094
O4 0.00486 -0.00531 -0.00027
O5 -0.01746 0.02271 0.04350
O6 0.01093 0.01125 0.00535
O7 0.00000 -0.00101 -0.00566
O8 -0.00445 -0.00834 -0.00788
O9 0.00641 0.04029 0.01052
O10 -0.04892 -0.03070 -0.02806
O11 0.00257 0.00172 -0.00054
O12 0.00969 0.01784 -0.01857
O13 0.01467 0.04884 -0.02959
O14 -0.00671 -0.00316 0.00494
O15 -0.01810 0.01486 0.00029
O16 0.25401 -0.31101 0.02022
V1 -0.01268 -0.03552 0.00492
V2 0.00695 0.00603 0.00383
V3 -0.18381 0.21289 -0.02223
V4 -0.00189 0.00624 0.00231
Cu1 -0.00411 0.01368 0.00174
Cu2 -0.00570 -0.00536 -0.00755
Cu3 -0.00138 -0.00074 0.00539
Y1 -0.00466 -0.00798 0.01097
Y2 0.00203 0.01328 0.00487

O16 moved by 0.00572 -0.01387 -0.00002
O1 0.00207 -0.00262 0.00121
O2 0.00170 0.00153 -0.00364
O3 -0.00225 -0.00400 0.00264
O4 0.00072 0.00757 0.00193
O5 0.01377 -0.02023 -0.04233
O6 -0.00637 -0.01332 -0.00484
O7 -0.00237 0.00131 0.00336
O8 0.00458 0.00532 0.00882
O9 -0.00804 -0.03805 -0.01118
O10 0.04425 0.02950 0.02688
O11 -0.00138 -0.00160 0.00018
O12 -0.00318 -0.01503 0.02282
O13 -0.01584 -0.04672 0.02942
O14 0.00651 -0.00149 -0.00244
O15 0.01153 -0.00784 0.00616
O16 -0.26500 0.32149 -0.02969
V1 0.00997 0.03686 -0.01031
V2 -0.00225 -0.00262 -0.00284
V3 0.20147 -0.23284 0.02290
V4 0.00169 -0.00192 -0.00348
Cu1 0.00154 -0.02114 -0.00412
Cu2 0.00542 0.00631 0.00838
Cu3 0.00046 0.00256 -0.00599
Y1 0.00394 0.00648 -0.01025
Y2 -0.00300 -0.00952 -0.00358

O16 moved by -0.00254 -0.00375 0.01430
O1 0.00229 -0.00388 0.00208
O2 0.00016 0.00095 0.00011
O3 -0.00256 0.00048 0.00849
O4 0.01035 0.00307 0.03674
O5 -0.00884 0.01112 -0.02319
O6 0.00205 0.00909 0.00165
O7 0.00158 -0.00309 0.00197
O8 0.01068 0.00342 0.01105
O9 0.00487 -0.00415 -0.01697
O10 -0.00716 -0.00659 0.00098
O11 -0.00268 0.00045 0.00856
O12 -0.00565 -0.02270 0.02443
O13 0.00771 -0.01266 0.00182
O14 -0.00219 -0.00091 0.00352
O15 -0.00465 -0.00237 -0.00119
O16 -0.04632 0.03998 -0.20779
V1 0.00250 0.01746 0.00966
V2 -0.00140 -0.00244 -0.01017
V3 0.02682 -0.04331 0.05846
V4 -0.00988 -0.00127 -0.01505
Cu1 0.03397 -0.00609 0.09222
Cu2 0.00174 0.00108 -0.00195
Cu3 0.00112 0.00251 -0.00845
Y1 0.00368 0.00539 -0.00405
Y2 -0.01821 0.01443 0.02708

O16 moved by 0.00254 0.00375 -0.01430
O1 -0.00127 -0.00036 -0.00268
O2 -0.00189 -0.00085 -0.00138
O3 0.00244 -0.00199 -0.00519
O4 -0.00471 -0.00080 -0.03392
O5 0.00478 -0.00841 0.02570
O6 0.00251 -0.01141 -0.00098
O7 -0.00393 0.00335 -0.00438
O8 -0.01102 -0.00653 -0.01052
O9 -0.00698 0.00574 0.01635
O10 0.00110 0.00429 -0.00299
O11 0.00389 -0.00030 -0.00893
O12 0.01235 0.02651 -0.02064
O13 -0.00815 0.01545 -0.00269
O14 0.00224 -0.00359 -0.00130
O15 -0.00140 0.00942 0.00788
O16 0.05781 -0.04492 0.21130
V1 -0.00509 -0.01662 -0.01562
V2 0.00623 0.00603 0.01146
V3 -0.02817 0.04106 -0.06268
V4 0.00945 0.00544 0.01401
Cu1 -0.04014 -0.00220 -0.10106
Cu2 -0.00215 -0.00022 0.00265
Cu3 -0.00204 -0.00071 0.00796
Y1 -0.00436 -0.00689 0.00496
Y2 0.01846 -0.01151 -0.02732

V1 moved by 0.01500 0.00001 -0.00001
O1 0.00506 -0.00601 -0.00100
O2 -0.00220 0.00451 -0.00118
O3 -0.00214 -0.00259 0.00121
O4 0.00004 0.00265 -0.00250
O5 -0.01173 0.02112 0.00710
O6 0.05764 0.05448 -0.03368
O7 -0.00578 0.00302 -0.00490
O8 -0.00010 -0.00046 0.00781
O9 0.10132 -0.01585 -0.10917
O10 -0.00398 0.01458 -0.00759
O11 0.00514 0.00505 0.00481
O12 0.13139 0.06544 0.10402
O13 -0.01179 -0.01463 -0.00869
O14 0.00319 -0.00593 0.00354
O15 0.26502 -0.15638 0.02579
O16 -0.00047 -0.01530 -0.00199
V1 -0.65633 0.03216 0.01951
V2 -0.00445 0.00152 -0.00283
V3 0.01900 -0.00855 -0.01132
V4 0.00664 0.00245 -0.00074
Cu1 0.04496 0.02080 -0.01403
Cu2 0.02678 0.00802 -0.01672
Cu3 -0.00707 -0.00664 0.02351
Y1 -0.00851 -0.01134 -0.00931
Y2 0.04833 0.00788 0.02834

V1 moved by -0.01500 -0.00001 0.00001
O1 -0.00405 0.00178 0.00041
O2 0.00050 -0.00445 -0.00011
O3 0.00200 0.00109 0.00208
O4 0.00553 -0.00042 0.00438
O5 0.00825 -0.01888 -0.00460
O6 -0.05218 -0.05518 0.03290
O7 0.00339 -0.00274 0.00249
O8 -0.00013 -0.00258 -0.00716
O9 -0.10534 0.01753 0.11479
O10 -0.00194 -0.01663 0.00562
O11 -0.00393 -0.00495 -0.00526
O12 -0.12937 -0.06777 -0.10663
O13 0.01089 0.01713 0.00755
O14 -0.00311 0.00138 -0.00127
O15 -0.25264 0.14858 -0.01614
O16 0.00631 0.01206 -0.00158
V1 0.64052 -0.01139 -0.02591
V2 0.00928 0.00206 0.00414
V3 -0.01938 0.00540 0.00803
V4 -0.00698 0.00180 -0.00026
Cu1 -0.04700 -0.02910 0.01137
Cu2 -0.02757 -0.00687 0.01724
Cu3 0.00624 0.00842 -0.02410
Y1 0.00766 0.00968 0.01010
Y2 -0.04699 -0.00597 -0.02808

V1 moved by -0.00572 0.01387 0.00002
O1 0.00137 -0.00367 -0.00144
O2 -0.00508 -0.00105 0.00471
O3 0.00131 0.00118 0.00234
O4 0.00581 -0.00087 0.00528
O5 0.00821 -0.02288 -0.01947
O6 0.04015 0.21726 -0.07184
O7 -0.00208 0.00130 -0.00324
O8 0.00007 -0.00917 -0.00450
O9 -0.05318 0.05424 0.07608
O10 -0.00738 -0.01756 0.00259
O11 0.00365 0.00633 0.00632
O12 0.02278 0.07116 0.03781
O13 -0.00455 0.00980 -0.00205
O14 -0.00334 -0.00094 0.00096
O15 -0.23260 0.20079 -0.01312
O16 0.00652 -0.03174 0.00582
V1 0.25121 -0.56995 -0.01987
V2 0.00437 0.01159 0.00023
V3 -0.00874 0.05638 0.02524
V4 -0.00007 0.00005 -0.00518
Cu1 -0.01224 0.04766 0.01099
Cu2 0.01713 -0.01273 -0.01888
Cu3 -0.00342 -0.00599 0.01122
Y1 0.00177 0.00623 0.01209
Y2 -0.03169 -0.00746 -0.04208

V1 moved by 0.00572 -0.01387 -0.00002
O1 -0.00023 -0.00066 0.00085
O2 0.00339 0.00123 -0.00600
O3 -0.00149 -0.00269 0.00103
O4 -0.00025 0.00311 -0.00344
O5 -0.01146 0.02525 0.02176
O6 -0.02932 -0.20849 0.06665
O7 -0.00036 -0.00097 0.00074
O8 -0.00022 0.00608 0.00540
O9 0.05127 -0.05276 -0.07419
O10 0.00154 0.01556 -0.00467
O11 -0.00232 -0.00607 -0.00669
O12 -0.01577 -0.06780 -0.03432
O13 0.00388 -0.00666 0.00103
O14 0.00342 -0.00366 0.00133
O15 0.24829 -0.20572 0.02294
O16 -0.00032 0.02849 -0.00965
V1 -0.28434 0.57185 0.01508
V2 0.00030 -0.00803 0.00087
V3 0.00825 -0.06027 -0.02779
V4 -0.00024 0.00419 0.00423
Cu1 0.01046 -0.05490 -0.01377
Cu2 -0.01750 0.01339 0.01930
Cu3 0.00241 0.00761 -0.01127
Y1 -0.00261 -0.00801 -0.01125
Y2 0.03320 0.00991 0.04185

V1 moved by -0.00254 -0.00375 0.01430
O1 -0.00316 -0.00143 -0.01045
O2 0.00167 0.00758 -0.00992
O3 0.01094 -0.00185 -0.02372
O4 -0.00623 -0.00121 -0.01065
O5 -0.00256 0.00788 0.04306
O6 -0.05213 -0.15666 0.10953
O7 -0.00088 -0.00061 -0.00947
O8 -0.00810 -0.00486 -0.01206
O9 -0.12832 0.02624 0.27941
O10 0.00446 -0.00746 -0.00113
O11 0.00820 -0.00197 -0.02573
O12 0.05405 0.04072 0.13667
O13 -0.00631 -0.02302 0.00232
O14 0.00593 0.01110 -0.02027
O15 0.01474 -0.02229 0.07988
O16 0.01344 0.02263 0.01396
V1 0.13120 0.13281 -0.67533
V2 0.00111 -0.00119 0.02893
V3 -0.00862 0.01110 -0.04797
V4 -0.00736 -0.00512 0.03602
Cu1 0.01375 -0.01613 -0.02199
Cu2 -0.02642 -0.00913 0.01888
Cu3 0.00262 0.00127 0.02918
Y1 0.00868 0.01967 0.05608
Y2 -0.02074 -0.02808 0.03478

V1 moved by 0.00254 0.00375 -0.01430
O1 0.00411 -0.00276 0.00980
O2 -0.00337 -0.00751 0.00860
O3 -0.01093 0.00033 0.02682
O4 0.01186 0.00348 0.01261
O5 -0.00140 -0.00522 -0.04050
O6 0.05998 0.16623 -0.11189
O7 -0.00153 0.00092 0.00703
O8 0.00777 0.00161 0.01241
O9 0.11422 -0.01976 -0.25836
O10 -0.01016 0.00515 -0.00053
O11 -0.00702 0.00215 0.02548
O12 -0.05199 -0.04034 -0.13488
O13 0.00522 0.02568 -0.00288
O14 -0.00592 -0.01556 0.02235
O15 -0.02098 0.03005 -0.07255
O16 -0.00745 -0.02538 -0.01732
V1 -0.12020 -0.14697 0.65246
V2 0.00381 0.00496 -0.02739
V3 0.00843 -0.01445 0.04413
V4 0.00704 0.00918 -0.03708
Cu1 -0.01613 0.00888 0.01970
Cu2 0.02640 0.00995 -0.01804
Cu3 -0.00370 0.00039 -0.02961
Y1 -0.00927 -0.02078 -0.05471
Y2 0.02119 0.02973 -0.03564

V2 moved by 0.01500 0.00001 -0.00001
O1 0.20401 -0.12727 0.00658
O2 0.05635 0.06399 -0.03439
O3 0.12851 -0.01953 -0.12765
O4 -0.00143 0.01405 -0.00727
O5 -0.00231 0.00436 0.00876
O6 0.00043 0.00452 -0.00063
O7 -0.00981 -0.01406 -0.00344
O8 0.19704 0.10557 0.17872
O9 -0.00288 -0.00117 -0.00132
O10 -0.00450 0.00047 -0.00453
O11 -0.00340 0.01858 0.00385
O12 0.00032 -0.00121 0.01156
O13 0.00278 -0.00276 0.00296
O14 -0.00912 -0.01729 -0.00906
O15 0.00117 -0.00006 0.00292
O16 -0.00331 0.00064 -0.00619
V1 -0.00808 -0.00008 -0.00575
V2 -0.66474 -0.02350 -0.02542
V3 0.00746 -0.00304 -0.00390
V4 0.02207 0.00237 -0.00478
Cu1 0.01524 0.00224 0.02393
Cu2 0.02133 0.00776 -0.01450
Cu3 0.01856 -0.01255 -0.00705
Y1 0.04256 0.00748 0.02597
Y2 -0.00829 -0.00952 -0.00938

V2 moved by -0.01500 -0.00001 0.00001
O1 -0.21722 0.13533 -0.00893
O2 -0.05864 -0.06532 0.03408
O3 -0.12521 0.01762 0.12276
O4 0.00721 -0.01182 0.00944
O5 -0.00180 -0.00149 -0.00610
O6 0.00409 -0.00694 0.00118
O7 0.00751 0.01400 0.00120
O8 -0.19176 -0.10131 -0.16764
O9 0.00084 0.00287 0.00069
O10 -0.00115 -0.00254 0.00289
O11 0.00419 -0.01804 -0.00430
O12 0.00635 0.00430 -0.00713
O13 -0.00360 0.00567 -0.00361
O14 0.00926 0.01318 0.01176
O15 -0.00730 0.00715 0.00372
O16 0.00918 -0.00417 0.00277
V1 0.00565 0.00117 -0.00011
V2 0.67608 0.00813 0.02510
V3 -0.00795 -0.00047 0.00013
V4 -0.02258 0.00161 0.00350
Cu1 -0.01755 -0.00985 -0.02617
Cu2 -0.02139 -0.00706 0.01541
Cu3 -0.01998 0.01507 0.00685
Y1 -0.04362 -0.00884 -0.02614
Y2 0.00939 0.01172 0.00866

V2 moved by -0.00572 0.01387 0.00002
O1 -0.20148 0.17636 -0.00428
O2 0.02568 0.18579 -0.06348
O3 -0.06194 0.05304 0.07876
O4 -0.00070 -0.01325 0.00488
O5 -0.00199 0.00572 0.00948
O6 -0.00181 -0.00247 0.00502
O7 0.00424 -0.02471 0.00542
O8 0.01834 0.06625 0.05228
O9 0.00111 0.00282 -0.00044
O10 0.00026 -0.00292 0.00330
O11 0.00266 -0.02324 -0.01242
O12 0.00199 -0.00778 -0.00265
O13 -0.00403 0.00354 -0.00129
O14 -0.00789 0.00055 -0.00253
O15 -0.00248 0.00213 0.00189
O16 0.00036 -0.00042 -0.00441
V1 0.00117 0.01046 -0.00227
V2 0.25779 -0.55290 -0.05060
V3 0.00080 -0.00609 -0.00754
V4 -0.00036 0.05677 0.01853
Cu1 0.00415 -0.00315 0.01168
Cu2 0.01753 -0.00290 -0.02036
Cu3 -0.02506 0.07900 0.00758
Y1 -0.03059 -0.01139 -0.03856
Y2 0.00223 0.00879 0.01204

V2 moved by 0.00572 -0.01387 -0.00002
O1 0.18337 -0.16908 0.00133
O2 -0.03374 -0.19680 0.06758
O3 0.06191 -0.05425 -0.07839
O4 0.00642 0.01538 -0.00266
O5 -0.00212 -0.00293 -0.00701
O6 0.00635 0.00000 -0.00447
O7 -0.00698 0.02493 -0.00757
O8 -0.01936 -0.07030 -0.05142
O9 -0.00314 -0.00111 -0.00023
O10 -0.00595 0.00083 -0.00496
O11 -0.00214 0.02379 0.01228
O12 0.00470 0.01101 0.00699
O13 0.00322 -0.00056 0.00060
O14 0.00792 -0.00521 0.00517
O15 -0.00372 0.00501 0.00475
O16 0.00555 -0.00315 0.00099
V1 -0.00355 -0.00942 -0.00351
V2 -0.22490 0.55650 0.05151
V3 -0.00133 0.00260 0.00385
V4 0.00014 -0.05224 -0.02048
Cu1 -0.00675 -0.00455 -0.01436
Cu2 -0.01798 0.00376 0.02147
Cu3 0.02379 -0.07740 -0.00759
Y1 0.02933 0.00964 0.03889
Y2 -0.00110 -0.00648 -0.01274

V2 moved by -0.00254 -0.00375 0.01430
O1 0.01276 -0.02012 0.06702
O2 -0.05499 -0.14594 0.10650
O3 -0.13539 0.02215 0.25808
O4 0.00802 -0.00543 0.00050
O5 0.00309 -0.00252 -0.02404
O6 0.00438 0.00891 -0.00885
O7 0.00976 0.01925 0.01247
O8 0.10589 0.08244 0.19854
O9 0.00890 -0.00052 -0.02525
O10 -0.01253 -0.00368 -0.01225
O11 -0.00194 0.00573 0.03471
O12 -0.00400 -0.00307 -0.00588
O13 0.00699 0.01477 -0.02200
O14 -0.00967 -0.02947 0.00490
O15 -0.00694 0.00453 -0.00717
O16 0.00120 -0.00105 -0.01084
V1 -0.00335 -0.00380 0.02467
V2 0.08707 0.10026 -0.69607
V3 -0.00473 -0.00863 0.03482
V4 -0.00753 0.01581 -0.04614
Cu1 0.01349 0.00119 0.02712
Cu2 -0.02302 -0.01241 0.01864
Cu3 0.01215 -0.02982 -0.01719
Y1 -0.01764 -0.02741 0.03605
Y2 0.00802 0.01881 0.05168

V2 moved by 0.00254 0.00375 -0.01430
O1 -0.01186 0.01568 -0.06826
O2 0.05039 0.13503 -0.10529
O3 0.14835 -0.02868 -0.27493
O4 -0.00248 0.00789 0.00131
O5 -0.00711 0.00539 0.02644
O6 0.00011 -0.01131 0.00943
O7 -0.01242 -0.01950 -0.01506
O8 -0.09966 -0.08113 -0.19405
O9 -0.01111 0.00222 0.02483
O10 0.00678 0.00158 0.01046
O11 0.00316 -0.00544 -0.03513
O12 0.01073 0.00636 0.01069
O13 -0.00773 -0.01198 0.02157
O14 0.01024 0.02541 -0.00277
O15 0.00088 0.00251 0.01388
O16 0.00465 -0.00251 0.00744
V1 0.00079 0.00470 -0.03078
V2 -0.09908 -0.08437 0.71219
V3 0.00428 0.00537 -0.03846
V4 0.00698 -0.01185 0.04558
Cu1 -0.01548 -0.00888 -0.02969
Cu2 0.02228 0.01318 -0.01799
Cu3 -0.01295 0.03107 0.01657
Y1 0.01739 0.02640 -0.03506
Y2 -0.00716 -0.01716 -0.05294

V3 moved by 0.01500 0.00001 -0.00001
O1 -0.00203 -0.00141 -0.00153
O2 -0.00477 -0.00335 0.00318
O3 0.00263 -0.00168 0.00744
O4 0.01025 0.00660 0.01534
O5 0.08541 -0.01515 -0.09891
O6 -0.00259 -0.01740 -0.00982
O7 0.00093 -0.00202 -0.01271
O8 -0.00613 -0.00358 -0.00736
O9 -0.01491 0.02958 0.01040
O10 0.22442 0.07816 0.12431
O11 0.00232 0.00170 0.00385
O12 0.00486 0.01063 -0.00446
O13 0.09862 0.09585 -0.05858
O14 -0.00184 -0.00792 -0.00183
O15 -0.00454 -0.00973 0.00384
O16 0.17134 -0.13243 0.02113
V1 0.01786 -0.00082 -0.00900
V2 0.01008 0.00607 -0.00159
V3 -0.67158 -0.03540 -0.00308
V4 -0.02009 0.00667 0.00521
Cu1 0.02630 -0.00915 0.03040
Cu2 -0.01137 -0.00523 -0.00727
Cu3 -0.00015 -0.00016 0.00319
Y1 0.04874 -0.02404 0.00457
Y2 0.03623 0.03420 -0.01673

V3 moved by -0.01500 -0.00001 0.00001
O1 0.00304 -0.00280 0.00090
O2 0.00312 0.00346 -0.00457
O3 -0.00273 0.00014 -0.00409
O4 -0.00482 -0.00442 -0.01376
O5 -0.08935 0.01814 0.09858
O6 0.00740 0.01520 0.01091
O7 -0.00328 0.00232 0.01024
O8 0.00604 0.00057 0.00807
O9 0.01253 -0.02721 -0.01081
O10 -0.21521 -0.07290 -0.11444
O11 -0.00116 -0.00165 -0.00440
O12 0.00189 -0.00749 0.00916
O13 -0.10111 -0.09716 0.06183
O14 0.00184 0.00326 0.00405
O15 -0.00159 0.01651 0.00292
O16 -0.17525 0.14090 -0.02643
V1 -0.02052 0.00165 0.00266
V2 -0.00533 -0.00260 0.00291
V3 0.66715 0.01570 -0.01222
V4 0.01975 -0.00237 -0.00607
Cu1 -0.02854 0.00164 -0.03328
Cu2 0.01138 0.00635 0.00828
Cu3 -0.00075 0.00199 -0.00376
Y1 -0.04913 0.02214 -0.00305
Y2 -0.03541 -0.03140 0.01637

V3 moved by -0.00572 0.01387 0.00002
O1 0.00174 -0.00164 0.00071
O2 0.00213 0.00122 -0.00388
O3 -0.00316 -0.00429 0.00968
O4 -0.00023 0.00331 -0.01548
O5 -0.06202 0.07455 0.13621
O6 0.00018 0.00710 -0.00165
O7 -0.00382 0.00336 -0.00018
O8 0.00885 0.00303 0.01239
O9 0.01988 -0.03736 -0.02190
O10 -0.00573 0.04933 -0.00161
O11 0.00062 -0.00310 -0.00567
O12 -0.00369 -0.01366 0.00592
O13 0.05581 0.16776 -0.07742
O14 -0.00110 -0.00804 0.00411
O15 0.00405 -0.01901 0.00568
O16 -0.20737 0.22662 -0.03364
V1 -0.01479 0.05700 0.02455
V2 -0.00177 -0.00474 -0.00677
V3 0.24705 -0.57105 -0.00893
V4 0.00925 0.00787 0.01120
Cu1 -0.02735 -0.00550 -0.04499
Cu2 0.00529 0.00998 0.01597
Cu3 0.00013 0.00152 -0.00202
Y1 0.00340 -0.01119 -0.02110
Y2 -0.02740 0.06691 0.01880

V3 moved by 0.00572 -0.01387 -0.00002
O1 -0.00069 -0.00259 -0.00128
O2 -0.00374 -0.00111 0.00250
O3 0.00302 0.00273 -0.00635
O4 0.00576 -0.00094 0.01698
O5 0.05693 -0.07042 -0.13825
O6 0.00411 -0.00977 0.00241
O7 0.00139 -0.00301 -0.00197
O8 -0.00889 -0.00602 -0.01162
O9 -0.02324 0.03960 0.02145
O10 -0.00117 -0.05078 -0.00044
O11 0.00052 0.00317 0.00522
O12 0.01035 0.01674 -0.00107
O13 -0.06297 -0.16924 0.08114
O14 0.00112 0.00352 -0.00188
O15 -0.01039 0.02591 0.00102
O16 0.19341 -0.21274 0.02617
V1 0.01281 -0.05527 -0.03147
V2 0.00649 0.00823 0.00798
V3 -0.21711 0.55156 0.01013
V4 -0.00932 -0.00379 -0.01227
Cu1 0.02469 -0.00239 0.04205
Cu2 -0.00544 -0.00883 -0.01502
Cu3 -0.00105 0.00033 0.00131
Y1 -0.00406 0.01020 0.02190
Y2 0.02744 -0.06510 -0.01863

V3 moved by -0.00254 -0.00375 0.01430
O1 -0.00376 0.00115 -0.01035
O2 0.00784 0.00581 -0.01591
O3 0.00910 0.00192 -0.02249
O4 -0.00399 -0.01616 -0.02457
O5 -0.11904 0.07125 0.33941
O6 -0.00471 -0.02348 0.00693
O7 -0.00359 -0.00012 -0.01161
O8 -0.00582 -0.00435 -0.01513
O9 -0.01023 0.01464 0.04511
O10 0.05956 0.00979 0.09876
O11 0.00577 -0.00516 -0.03117
O12 0.00886 0.00054 -0.00175
O13 -0.11017 -0.17561 0.15672
O14 0.00308 0.00261 -0.00806
O15 0.00375 0.01676 0.02096
O16 0.02423 -0.04124 0.05829
V1 -0.01204 0.00914 -0.05027
V2 -0.00046 -0.00433 0.03777
V3 0.12180 0.16246 -0.72697
V4 0.00571 0.01198 0.04972
Cu1 0.00555 -0.01686 0.01145
Cu2 0.01482 0.01984 0.05720
Cu3 -0.00057 0.00162 0.01379
Y1 -0.01842 -0.01661 0.04004
Y2 0.02271 -0.02562 -0.01785

V3 moved by 0.00254 0.00375 -0.01430
O1 0.00480 -0.00535 0.00976
O2 -0.00955 -0.00570 0.01475
O3 -0.00924 -0.00338 0.02581
O4 0.00979 0.01788 0.02609
O5 0.12483 -0.07839 -0.36328
O6 0.00938 0.02126 -0.00640
O7 0.00123 0.00039 0.00931
O8 0.00558 0.00125 0.01578
O9 0.00801 -0.01268 -0.04576
O10 -0.06256 -0.01182 -0.10029
O11 -0.00462 0.00529 0.03065
O12 -0.00224 0.00270 0.00607
O13 0.10141 0.16428 -0.15097
O14 -0.00313 -0.00716 0.01049
O15 -0.00994 -0.00989 -0.01445
O16 -0.01926 0.03732 -0.06234
V1 0.00948 -0.00836 0.04473
V2 0.00530 0.00794 -0.03653
V3 -0.12579 -0.14020 0.74430
V4 -0.00560 -0.00755 -0.05070
Cu1 -0.00759 0.00935 -0.01317
Cu2 -0.01565 -0.01935 -0.05694
Cu3 -0.00038 0.00014 -0.01427
Y1 0.01745 0.01533 -0.03933
Y2 -0.02174 0.02670 0.01669

V4 moved by 0.01500 0.00001 -0.00001
O1 -0.00359 -0.01396 0.00051
O2 -0.01305 -0.02036 -0.01639
O3 -0.01374 0.02611 0.01123
O4 0.20312 0.07079 0.12736
O5 -0.00171 0.00367 0.00753
O6 -0.00215 -0.00325 0.00488
O7 0.19778 -0.16281 0.02980
O8 -0.00330 0.00152 -0.00946
O9 0.00105 0.00121 0.00763
O10 0.00535 0.00427 0.01759
O11 0.07613 -0.01097 -0.08453
O12 -0.00078 0.00004 -0.00240
O13 -0.00260 -0.00526 -0.00253
O14 0.10133 0.09527 -0.05809
O15 -0.00501 0.00324 0.00274
O16 0.00357 -0.00341 -0.01216
V1 0.00556 0.00344 -0.00856
V2 0.02472 0.01098 -0.00052
V3 -0.02019 0.00001 0.00092
V4 -0.68609 -0.00508 -0.00086
Cu1 0.00186 -0.00366 0.00314
Cu2 -0.01615 -0.00700 -0.00749
Cu3 0.06331 0.00970 0.01334
Y1 0.03674 0.02342 -0.02231
Y2 0.04776 -0.01791 -0.00137

V4 moved by -0.01500 -0.00001 0.00001
O1 0.00469 0.00988 -0.00122
O2 0.01078 0.01999 0.01447
O3 0.01399 -0.02819 -0.00805
O4 -0.21177 -0.07536 -0.13731
O5 -0.00237 -0.00073 -0.00482
O6 0.00664 0.00090 -0.00431
O7 -0.18860 0.14931 -0.02998
O8 0.00298 -0.00468 0.00994
O9 -0.00315 0.00053 -0.00834
O10 -0.01088 -0.00625 -0.01890
O11 -0.07604 0.01063 0.08771
O12 0.00730 0.00304 0.00703
O13 0.00190 0.00832 0.00187
O14 -0.09952 -0.09561 0.05665
O15 -0.00108 0.00378 0.00394
O16 0.00219 -0.00014 0.00871
V1 -0.00805 -0.00237 0.00265
V2 -0.01992 -0.00695 0.00201
V3 0.01965 -0.00363 -0.00476
V4 0.68776 0.02699 0.01030
Cu1 -0.00399 -0.00400 -0.00533
Cu2 0.01537 0.00763 0.00814
Cu3 -0.06362 -0.00788 -0.01333
Y1 -0.03718 -0.02562 0.02283
Y2 -0.04711 0.02040 0.00011

V4 moved by -0.00572 0.01387 0.00002
O1 0.00852 -0.02443 0.00096
O2 -0.00317 0.01385 -0.00312
O3 0.01974 -0.03746 -0.01892
O4 0.00870 0.05931 0.00176
O5 -0.00105 -0.00141 -0.00351
O6 0.00387 -0.00176 -0.00096
O7 -0.21058 0.23887 -0.03735
O8 -0.00458 -0.01199 0.00270
O9 -0.00328 -0.00313 0.00636
O10 -0.00643 0.00062 -0.01982
O11 -0.04071 0.05546 0.08961
O12 0.00884 0.00480 0.00933
O13 -0.00202 -0.00429 0.00350
O14 0.06326 0.18582 -0.08374
O15 -0.00209 0.00411 0.00421
O16 0.00022 0.00195 -0.00079
V1 -0.00352 -0.00250 -0.00816
V2 -0.00609 0.05272 0.02932
V3 0.01141 0.00515 0.00932
V4 0.23087 -0.57986 0.04381
Cu1 -0.00159 -0.00413 -0.00293
Cu2 0.00348 0.00622 0.01009
Cu3 -0.04621 -0.01481 -0.03291
Y1 -0.03293 0.06718 0.02162
Y2 0.00531 -0.01033 -0.02036

V4 moved by 0.00572 -0.01387 -0.00002
O1 -0.00729 0.02014 -0.00164
O2 0.00154 -0.01354 0.00157
O3 -0.01867 0.03556 0.02202
O4 -0.00222 -0.05751 0.00036
O5 -0.00303 0.00432 0.00617
O6 0.00057 -0.00061 0.00161
O7 0.23067 -0.25744 0.03938
O8 0.00433 0.00896 -0.00230
O9 0.00121 0.00488 -0.00696
O10 0.00080 -0.00283 0.01860
O11 0.04294 -0.05637 -0.08758
O12 -0.00231 -0.00173 -0.00479
O13 0.00128 0.00713 -0.00413
O14 -0.05650 -0.18477 0.08124
O15 -0.00403 0.00292 0.00242
O16 0.00558 -0.00549 -0.00298
V1 0.00108 0.00360 0.00227
V2 0.01029 -0.04972 -0.02714
V3 -0.01217 -0.00857 -0.01301
V4 -0.26435 0.59972 -0.04705
Cu1 -0.00049 -0.00355 0.00085
Cu2 -0.00423 -0.00562 -0.00951
Cu3 0.04611 0.01697 0.03263
Y1 0.03318 -0.06840 -0.02169
Y2 -0.00429 0.01195 0.01966

V4 moved by -0.00254 -0.00375 0.01430
O1 0.00298 0.01459 0.01704
O2 -0.00524 -0.02397 0.00715
O3 -0.00912 0.01271 0.04217
O4 0.07178 0.01350 0.10938
O5 0.00164 -0.00648 -0.02915
O6 0.01088 0.00425 -0.01410
O7 0.02592 -0.04305 0.05832
O8 0.00277 -0.00336 -0.00003
O9 0.00785 0.00254 -0.02557
O10 -0.01026 -0.01875 -0.02506
O11 -0.10390 0.03976 0.30049
O12 0.00118 0.00086 -0.01947
O13 0.00391 0.00629 -0.01022
O14 -0.09515 -0.16571 0.14047
O15 -0.00857 0.00821 -0.00820
O16 0.00067 -0.00043 -0.01379
V1 -0.00270 -0.00445 0.03528
V2 -0.00546 0.00414 -0.04863
V3 0.00719 0.01005 0.04934
V4 0.11794 0.20054 -0.67128
Cu1 0.00011 -0.00382 0.01073
Cu2 0.01586 0.01913 0.05555
Cu3 -0.03346 -0.02594 0.01163
Y1 0.02222 -0.02617 -0.01261
Y2 -0.01907 -0.01446 0.04058

V4 moved by 0.00254 0.00375 -0.01430
O1 -0.00173 -0.01877 -0.01748
O2 0.00325 0.02387 -0.00830
O3 0.00910 -0.01446 -0.03882
O4 -0.06946 -0.01140 -0.10748
O5 -0.00566 0.00933 0.03171
O6 -0.00630 -0.00662 0.01450
O7 -0.02791 0.04418 -0.06030
O8 -0.00286 0.00027 0.00099
O9 -0.00990 -0.00088 0.02479
O10 0.00426 0.01721 0.02359
O11 0.09482 -0.03404 -0.27715
O12 0.00551 0.00234 0.02394
O13 -0.00453 -0.00332 0.00933
O14 0.10238 0.17543 -0.14365
O15 0.00244 -0.00118 0.01481
O16 0.00510 -0.00306 0.01016
V1 0.00018 0.00545 -0.04102
V2 0.01023 -0.00037 0.04938
V3 -0.00811 -0.01377 -0.05291
V4 -0.11156 -0.21757 0.65073
Cu1 -0.00229 -0.00385 -0.01304
Cu2 -0.01591 -0.01799 -0.05415
Cu3 0.03158 0.02726 -0.01271
Y1 -0.02296 0.02554 0.01410
Y2 0.02033 0.01638 -0.04102

Cu1 moved by 0.01500 0.00001 -0.00001
O1 -0.00421 0.00148 -0.00105
O2 -0.00353 -0.00703 0.00155
O3 0.00227 -0.00176 -0.00450
O4 0.00152 0.00064 -0.00350
O5 -0.00729 0.00010 0.00794
O6 0.00237 -0.00056 0.00212
O7 -0.00185 0.00190 -0.00229
O8 0.01634 -0.00939 0.03388
O9 -0.00127 -0.00027 -0.00200
O10 -0.00592 -0.00352 -0.00178
O11 -0.00086 -0.00098 0.00071
O12 -0.00119 -0.00057 -0.01221
O13 0.00103 0.00545 -0.00221
O14 0.00016 -0.00286 -0.00002
O15 -0.03090 0.02499 0.00823
O16 0.03277 0.00728 0.04593
V1 0.04467 0.00753 0.02252
V2 0.01885 0.01442 0.02193
V3 0.02698 -0.01849 0.00581
V4 0.00273 0.00271 0.00138
Cu1 -0.08959 -0.01883 -0.11523
Cu2 0.00267 -0.00558 -0.00461
Cu3 0.00125 0.00282 -0.00755
Y1 -0.00178 -0.00224 0.00504
Y2 -0.00524 0.00274 -0.00008

Cu1 moved by -0.01500 -0.00001 0.00001
O1 0.00520 -0.00569 0.00050
O2 0.00178 0.00706 -0.00277
O3 -0.00242 0.00025 0.00787
O4 0.00409 0.00163 0.00551
O5 0.00347 0.00275 -0.00572
O6 0.00230 -0.00162 -0.00154
O7 -0.00051 -0.00162 -0.00008
O8 -0.01602 0.00629 -0.03405
O9 -0.00084 0.00197 0.00135
O10 0.00021 0.00143 -0.00003
O11 0.00207 0.00111 -0.00111
O12 0.00899 0.00519 0.01666
O13 -0.00176 -0.00252 0.00147
O14 -0.00013 -0.00169 0.00229
O15 0.02493 -0.01817 -0.00169
O16 -0.02624 -0.01084 -0.04683
V1 -0.04738 -0.00588 -0.02872
V2 -0.01393 -0.01081 -0.02086
V3 -0.02784 0.01515 -0.00886
V4 -0.00312 0.00149 -0.00248
Cu1 0.08506 0.00915 0.11165
Cu2 -0.00314 0.00633 0.00526
Cu3 -0.00218 -0.00100 0.00700
Y1 0.00109 0.00077 -0.00423
Y2 0.00630 -0.00075 -0.00058

Cu1 moved by -0.00572 0.01387 0.00002
O1 0.00187 -0.00291 0.00114
O2 -0.00069 -0.00027 -0.00227
O3 -0.00084 -0.00079 0.00383
O4 0.00303 0.00132 0.00238
O5 -0.00180 0.00301 0.00424
O6 -0.00744 -0.01582 0.01157
O7 -0.00022 -0.00025 -0.00027
O8 -0.00940 0.00912 -0.01658
O9 -0.00028 0.00098 -0.00262
O10 0.00027 0.00158 0.00115
O11 -0.00035 -0.00193 -0.00093
O12 0.00934 0.02133 -0.01694
O13 -0.00086 -0.00210 0.00176
O14 0.00029 -0.00140 0.00116
O15 0.01635 -0.01142 0.00228
O16 -0.00935 0.01179 -0.01702
V1 0.00409 0.05875 -0.00483
V2 0.00178 0.00009 -0.00081
V3 -0.01568 0.00124 -0.01902
V4 -0.00114 0.00164 -0.00133
Cu1 0.01857 -0.09229 0.04367
Cu2 -0.01172 0.01324 0.00941
Cu3 0.00136 0.00468 -0.00626
Y1 0.00010 0.00116 -0.00224
Y2 0.00266 -0.00080 0.00853

Cu1 moved by 0.00572 -0.01387 -0.00002
O1 -0.00079 -0.00133 -0.00171
O2 -0.00107 0.00023 0.00106
O3 0.00074 -0.00074 -0.00056
O4 0.00261 0.00096 -0.00033
O5 -0.00220 -0.00032 -0.00180
O6 0.01191 0.00923 -0.01076
O7 -0.00216 0.00055 -0.00210
O8 0.00958 -0.01255 0.01782
O9 -0.00178 0.00071 0.00191
O10 -0.00599 -0.00369 -0.00295
O11 0.00154 0.00208 0.00062
O12 -0.00138 -0.01726 0.02105
O13 0.00007 0.00497 -0.00248
O14 -0.00027 -0.00317 0.00111
O15 -0.02289 0.01879 0.00465
O16 0.01517 -0.01530 0.01336
V1 -0.00687 -0.05773 -0.00106
V2 0.00305 0.00368 0.00211
V3 0.01515 -0.00433 0.01564
V4 0.00077 0.00255 0.00015
Cu1 -0.02207 0.08796 -0.04649
Cu2 0.01159 -0.01260 -0.00895
Cu3 -0.00228 -0.00288 0.00571
Y1 -0.00080 -0.00262 0.00308
Y2 -0.00167 0.00276 -0.00908

Cu1 moved by -0.00254 -0.00375 0.01430
O1 -0.00530 0.00278 -0.00568
O2 -0.00696 -0.00958 0.00462
O3 0.00707 -0.00233 -0.01488
O4 -0.00096 -0.00007 -0.00787
O5 -0.00423 0.00716 0.01563
O6 0.00540 -0.00037 0.01018
O7 -0.00436 0.00312 -0.00704
O8 0.02385 -0.01551 0.11232
O9 -0.00442 -0.00126 0.00012
O10 -0.00591 -0.00144 -0.01030
O11 0.00180 -0.00067 -0.00151
O12 0.01399 0.00158 0.04143
O13 0.00392 0.00920 -0.00933
O14 0.00235 -0.00191 -0.00535
O15 0.01395 -0.01100 0.00933
O16 0.03208 0.00828 0.09947
V1 -0.02744 -0.00932 -0.03048
V2 0.02205 0.02212 0.03389
V3 0.02689 -0.03030 0.01017
V4 0.00332 0.00178 0.01167
Cu1 -0.09193 0.02596 -0.29127
Cu2 0.00076 0.00049 -0.01298
Cu3 -0.00265 -0.00587 0.00511
Y1 -0.00190 -0.00619 0.01881
Y2 -0.00140 0.01335 0.02394

Cu1 moved by 0.00254 0.00375 -0.01430
O1 0.00622 -0.00693 0.00512
O2 0.00521 0.00953 -0.00585
O3 -0.00717 0.00080 0.01813
O4 0.00656 0.00234 0.00984
O5 0.00010 -0.00433 -0.01311
O6 -0.00068 -0.00216 -0.00964
O7 0.00202 -0.00284 0.00468
O8 -0.02856 0.01189 -0.12217
O9 0.00232 0.00296 -0.00075
O10 0.00034 -0.00062 0.00852
O11 -0.00056 0.00082 0.00111
O12 -0.00647 0.00275 -0.03733
O13 -0.00471 -0.00627 0.00862
O14 -0.00231 -0.00265 0.00761
O15 -0.01985 0.01793 -0.00261
O16 -0.02186 -0.01134 -0.09637
V1 0.02486 0.01022 0.02439
V2 -0.01715 -0.01845 -0.03274
V3 -0.02727 0.02677 -0.01366
V4 -0.00370 0.00246 -0.01273
Cu1 0.08844 -0.03473 0.29323
Cu2 -0.00117 0.00041 0.01374
Cu3 0.00180 0.00784 -0.00574
Y1 0.00121 0.00468 -0.01795
Y2 0.00232 -0.01110 -0.02434

Cu2 moved by 0.01500 0.00001 -0.00001
O1 0.00338 -0.00520 0.00166
O2 0.07943 -0.01196 -0.05431
O3 -0.00443 0.00038 0.00752
O4 0.00052 0.00025 -0.00089
O5 0.05047 0.02326 0.03686
O6 0.08339 -0.02340 -0.04455
O7 0.00484 -0.00306 0.00084
O8 -0.00920 -0.00530 -0.00735
O9 -0.00567 0.00218 0.00612
O10 -0.00637 -0.00227 -0.00237
O11 0.05093 0.01771 0.02727
O12 -0.00666 0.00013 -0.00562
O13 0.00384 0.00729 -0.00133
O14 0.00405 0.00381 0.00137
O15 0.00073 0.00000 0.00603
O16 0.00870 -0.00533 0.00033
V1 0.02591 0.03047 -0.01776
V2 0.02378 0.02987 -0.01218
V3 -0.01147 -0.00069 0.01228
V4 -0.01606 -0.00023 0.01279
Cu1 0.00182 -0.01516 -0.00252
Cu2 -0.29221 -0.03807 0.04335
Cu3 0.01087 -0.00461 -0.00312
Y1 -0.00077 -0.00089 -0.00168
Y2 0.00016 0.00080 -0.00272

Cu2 moved by -0.01500 -0.00001 0.00001
O1 -0.00239 0.00099 -0.00225
O2 -0.07579 0.01240 0.04769
O3 0.00427 -0.00189 -0.00414
O4 0.00510 0.00202 0.00281
O5 -0.05343 -0.01889 -0.03125
O6 -0.08528 0.02165 0.05054
O7 -0.00714 0.00331 -0.00317
O8 0.00905 0.00219 0.00816
O9 0.00363 -0.00049 -0.00682
O10 0.00066 0.00018 0.00064
O11 -0.05122 -0.01895 -0.03065
O12 0.01326 0.00303 0.01002
O13 -0.00462 -0.00441 0.00063
O14 -0.00400 -0.00834 0.00093
O15 -0.00679 0.00703 0.00062
O16 -0.00299 0.00188 -0.00393
V1 -0.02842 -0.02946 0.01232
V2 -0.01893 -0.02623 0.01309
V3 0.01127 -0.00287 -0.01616
V4 0.01545 0.00447 -0.01365
Cu1 -0.00400 0.00764 0.00038
Cu2 0.29312 0.03783 -0.04265
Cu3 -0.01173 0.00623 0.00232
Y1 0.00010 -0.00054 0.00247
Y2 0.00077 0.00121 0.00205

Cu2 moved by -0.00572 0.01387 0.00002
O1 -0.00263 -0.00165 0.00082
O2 -0.03158 0.02259 0.02022
O3 0.00005 -0.00014 0.00102
O4 0.00109 -0.00073 -0.00205
O5 0.00239 0.01420 0.00394
O6 -0.03460 0.02763 0.02245
O7 0.00078 -0.00200 -0.00263
O8 0.00580 -0.00176 0.00617
O9 -0.00096 0.00177 -0.00116
O10 -0.00510 -0.00312 -0.00407
O11 0.00096 0.01334 0.00074
O12 0.01197 -0.00085 0.01065
O13 -0.00008 0.00170 -0.00207
O14 0.00022 -0.00211 -0.00055
O15 -0.00917 0.00568 0.00520
O16 0.00503 -0.00435 -0.00225
V1 -0.00459 -0.02079 -0.00789
V2 0.00097 -0.00972 -0.00590
V3 -0.00117 0.00496 0.01267
V4 -0.00100 0.00617 0.01219
Cu1 -0.00778 0.01122 0.00136
Cu2 0.07683 -0.06987 -0.07865
Cu3 -0.00706 0.00611 0.00500
Y1 -0.00053 -0.00017 0.00308
Y2 0.00014 0.00187 0.00172

Cu2 moved by 0.00572 -0.01387 -0.00002
O1 0.00360 -0.00258 -0.00135
O2 0.03025 -0.02150 -0.02213
O3 -0.00020 -0.00136 0.00236
O4 0.00451 0.00299 0.00399
O5 -0.00672 -0.01158 -0.00149
O6 0.03773 -0.03082 -0.02063
O7 -0.00308 0.00221 0.00029
O8 -0.00577 -0.00117 -0.00528
O9 -0.00109 -0.00008 0.00044
O10 -0.00059 0.00103 0.00231
O11 0.00046 -0.01301 -0.00092
O12 -0.00565 0.00390 -0.00634
O13 -0.00068 0.00117 0.00140
O14 -0.00019 -0.00240 0.00280
O15 0.00318 0.00133 0.00134
O16 0.00066 0.00096 -0.00134
V1 0.00241 0.02254 0.00204
V2 0.00360 0.01272 0.00710
V3 0.00087 -0.00859 -0.01649
V4 0.00052 -0.00186 -0.01308
Cu1 0.00547 -0.01878 -0.00342
Cu2 -0.07626 0.07022 0.07877
Cu3 0.00631 -0.00424 -0.00573
Y1 -0.00014 -0.00127 -0.00231
Y2 0.00079 0.00015 -0.00232

Cu2 moved by -0.00254 -0.00375 0.01430
O1 -0.00126 -0.00065 -0.00345
O2 -0.06254 0.01013 0.05790
O3 0.00324 -0.00064 -0.01148
O4 -0.00473 -0.00173 -0.01287
O5 0.03548 0.01294 0.03875
O6 -0.06467 0.01615 0.05882
O7 0.00025 -0.00363 -0.00641
O8 0.00717 0.00611 0.01604
O9 0.00145 0.00055 -0.01331
O10 -0.01211 -0.00440 -0.01490
O11 0.02896 0.00705 0.03926
O12 0.00596 0.00741 0.01879
O13 0.00541 0.00914 -0.01368
O14 0.00480 0.00476 -0.01176
O15 -0.00388 0.00618 -0.00011
O16 0.00607 -0.00602 -0.00517
V1 -0.02404 -0.02814 0.01124
V2 -0.01720 -0.03031 0.01435
V3 -0.00409 0.00908 0.04967
V4 -0.00327 0.00852 0.04765
Cu1 -0.00482 0.00276 -0.01365
Cu2 0.09919 -0.03485 -0.28058
Cu3 0.00246 0.01294 -0.01217
Y1 0.00017 -0.00239 0.02418
Y2 0.00197 -0.00097 0.02289

Cu2 moved by 0.00254 0.00375 -0.01430
O1 0.00220 -0.00354 0.00285
O2 0.06675 -0.01015 -0.06323
O3 -0.00333 -0.00087 0.01476
O4 0.01034 0.00398 0.01482
O5 -0.03766 -0.00847 -0.03397
O6 0.06425 -0.01758 -0.05554
O7 -0.00260 0.00390 0.00408
O8 -0.00726 -0.00916 -0.01525
O9 -0.00354 0.00115 0.01266
O10 0.00640 0.00232 0.01312
O11 -0.02960 -0.00829 -0.04188
O12 0.00063 -0.00425 -0.01435
O13 -0.00620 -0.00630 0.01296
O14 -0.00474 -0.00924 0.01408
O15 -0.00212 0.00081 0.00676
O16 -0.00035 0.00256 0.00157
V1 0.02122 0.02923 -0.01699
V2 0.02220 0.03384 -0.01322
V3 0.00393 -0.01238 -0.05298
V4 0.00257 -0.00454 -0.04905
Cu1 0.00263 -0.01043 0.01131
Cu2 -0.10054 0.03468 0.28272
Cu3 -0.00336 -0.01121 0.01168
Y1 -0.00088 0.00094 -0.02340
Y2 -0.00101 0.00299 -0.02349

Cu3 moved by 0.01500 0.00001 -0.00001
O1 0.01112 -0.01085 -0.00654
O2 0.02539 -0.01937 -0.01068
O3 0.00160 -0.00433 0.00139
O4 0.00175 -0.00061 0.00088
O5 -0.00217 0.00128 -0.00014
O6 0.00428 0.00090 -0.00326
O7 -0.01481 0.02069 0.00740
O8 -0.00554 -0.00486 -0.00453
O9 -0.00178 0.00115 0.00142
O10 -0.00302 -0.00099 -0.00257
O11 0.00583 0.00966 0.02517
O12 0.00386 -0.00035 0.00908
O13 -0.00067 0.00117 0.00043
O14 -0.00132 -0.00196 0.00263
O15 -0.00217 0.00305 0.00296
O16 0.00322 -0.00262 -0.00027
V1 -0.00796 -0.00538 -0.00239
V2 0.02137 -0.01694 0.01233
V3 0.00008 -0.00100 -0.00167
V4 0.06319 -0.02139 -0.03000
Cu1 0.00064 -0.00116 -0.00247
Cu2 0.01115 -0.00206 0.00484
Cu3 -0.10608 0.05149 -0.00145
Y1 -0.00834 0.00310 -0.00094
Y2 0.00033 0.00138 -0.00161

Cu3 moved by -0.01500 -0.00001 0.00001
O1 -0.00916 0.00521 0.00521
O2 -0.02725 0.02149 0.00936
O3 -0.00161 0.00282 0.00182
O4 0.00397 0.00292 0.00109
O5 -0.00194 0.00158 0.00273
O6 0.00026 -0.00334 0.00378
O7 0.01106 -0.02059 -0.01151
O8 0.00558 0.00203 0.00544
O9 -0.00028 0.00055 -0.00211
O10 -0.00269 -0.00111 0.00082
O11 -0.00185 -0.00800 -0.02573
O12 0.00286 0.00376 -0.00527
O13 -0.00009 0.00177 -0.00113
O14 0.00132 -0.00268 -0.00032
O15 -0.00394 0.00400 0.00366
O16 0.00256 -0.00089 -0.00327
V1 0.00539 0.00646 -0.00350
V2 -0.01720 0.01993 -0.01118
V3 -0.00052 -0.00252 -0.00196
V4 -0.06373 0.02601 0.02815
Cu1 -0.00280 -0.00654 0.00020
Cu2 -0.01145 0.00309 -0.00396
Cu3 0.10308 -0.05207 0.00490
Y1 0.00775 -0.00456 0.00181
Y2 0.00065 0.00069 0.00096

Cu3 moved by -0.00572 0.01387 0.00002
O1 0.00255 0.03575 0.01947
O2 -0.04960 0.05153 0.02046
O3 0.00040 -0.00278 0.00031
O4 0.00765 0.00578 0.00251
O5 -0.00197 0.00049 -0.00143
O6 0.00395 0.00181 -0.00308
O7 -0.00439 0.00959 0.00167
O8 -0.00322 -0.00709 -0.00164
O9 -0.00183 0.00056 0.00152
O10 -0.00329 -0.00054 0.00003
O11 0.00012 0.00940 0.00616
O12 0.00420 0.01199 0.00570
O13 0.00015 0.00248 -0.00091
O14 -0.00024 -0.00869 0.00378
O15 -0.00231 0.00280 0.00463
O16 0.00378 -0.00266 -0.00092
V1 -0.00561 -0.00689 -0.00643
V2 -0.01783 0.08168 -0.01666
V3 -0.00132 -0.00185 -0.00122
V4 -0.01630 -0.00152 -0.01718
Cu1 0.00000 -0.00035 -0.00576
Cu2 -0.00961 0.00453 0.01037
Cu3 0.08827 -0.18830 -0.03055
Y1 0.00540 -0.00081 0.01340
Y2 0.00101 0.00308 -0.00420

Cu3 moved by 0.00572 -0.01387 -0.00002
O1 0.00207 -0.04707 -0.02333
O2 0.04346 -0.04108 -0.02093
O3 -0.00046 0.00122 0.00289
O4 -0.00203 -0.00355 -0.00046
O5 -0.00212 0.00234 0.00395
O6 0.00058 -0.00417 0.00362
O7 0.00185 -0.00907 -0.00391
O8 0.00319 0.00416 0.00257
O9 -0.00023 0.00115 -0.00222
O10 -0.00245 -0.00157 -0.00185
O11 0.00072 -0.00937 -0.00642
O12 0.00240 -0.00882 -0.00156
O13 -0.00090 0.00045 0.00021
O14 0.00031 0.00419 -0.00149
O15 -0.00385 0.00429 0.00198
O16 0.00201 -0.00087 -0.00261
V1 0.00317 0.00789 0.00061
V2 0.02254 -0.07828 0.01772
V3 0.00088 -0.00164 -0.00233
V4 0.01584 0.00549 0.01590
Cu1 -0.00220 -0.00732 0.00352
Cu2 0.00903 -0.00363 -0.00951
Cu3 -0.08765 0.18693 0.03281
Y1 -0.00614 -0.00064 -0.01272
Y2 -0.00005 -0.00104 0.00357

Cu3 moved by -0.00254 -0.00375 0.01430
O1 -0.00152 -0.00082 0.02266
O2 -0.00190 -0.00504 0.01611
O3 -0.00370 0.00100 0.00206
O4 -0.00001 0.00058 -0.00564
O5 -0.00066 -0.00023 -0.00084
O6 -0.00483 -0.01234 0.00700
O7 0.00351 0.01066 0.00595
O8 0.00954 0.00567 0.01607
O9 0.00567 -0.00131 -0.01924
O10 -0.00726 -0.00297 -0.01075
O11 0.00358 0.00368 0.00256
O12 -0.01441 -0.01844 0.02171
O13 0.00279 0.00238 -0.00769
O14 0.00576 0.00944 -0.00858
O15 -0.01011 0.00814 -0.00285
O16 0.00003 0.00359 -0.00981
V1 0.02464 0.02521 0.03704
V2 -0.00422 -0.00972 -0.01462
V3 0.00335 -0.00231 0.01256
V4 -0.00018 -0.01897 0.01899
Cu1 -0.00886 -0.01464 0.00232
Cu2 -0.00339 0.00448 -0.01485
Cu3 0.00149 0.00465 -0.11639
Y1 0.00145 0.01311 0.02465
Y2 -0.00080 -0.00582 0.02158

Cu3 moved by 0.00254 0.00375 -0.01430
O1 0.00282 -0.00374 -0.02328
O2 0.00038 0.00497 -0.01749
O3 0.00364 -0.00255 0.00104
O4 0.00543 0.00162 0.00735
O5 -0.00343 0.00307 0.00342
O6 0.00928 0.00982 -0.00637
O7 -0.00659 -0.01060 -0.00877
O8 -0.00961 -0.00871 -0.01511
O9 -0.00770 0.00300 0.01846
O10 0.00153 0.00087 0.00892
O11 -0.00215 -0.00350 -0.00315
O12 0.02043 0.02061 -0.01212
O13 -0.00352 0.00056 0.00694
O14 -0.00572 -0.01405 0.01078
O15 0.00395 -0.00106 0.00944
O16 0.00573 -0.00704 0.00623
V1 -0.02680 -0.02385 -0.04241
V2 0.00866 0.01325 0.01595
V3 -0.00374 -0.00123 -0.01612
V4 0.00024 0.02334 -0.01969
Cu1 0.00652 0.00677 -0.00457
Cu2 0.00294 -0.00366 0.01535
Cu3 -0.00186 -0.00099 0.11113
Y1 -0.00220 -0.01482 -0.02379
Y2 0.00172 0.00792 -0.02216

Y1 moved by 0.01500 0.00001 -0.00001
O1 -0.00318 0.00599 0.00495
O2 -0.00236 -0.00262 0.00047
O3 0.00389 0.01526 0.01145
O4 0.00040 0.00113 -0.00910
O5 -0.00342 0.00274 0.00529
O6 0.00449 0.00282 -0.00025
O7 -0.00131 0.00386 -0.02052
O8 0.00120 -0.00040 0.00299
O9 0.01160 0.00402 -0.00228
O10 -0.00619 -0.01656 -0.00043
O11 0.00170 -0.00126 -0.00427
O12 0.00227 0.00041 0.00097
O13 0.01145 -0.02059 -0.01058
O14 0.01287 -0.00397 -0.00388
O15 0.00016 0.00363 0.00499
O16 0.00419 -0.00592 0.00162
V1 -0.00943 -0.00042 0.00492
V2 0.04526 -0.01286 -0.01360
V3 0.04892 0.02278 -0.00598
V4 0.03697 -0.01812 0.02434
Cu1 -0.00253 -0.00394 -0.00306
Cu2 -0.00067 0.00002 0.00071
Cu3 -0.00849 0.00378 0.00094
Y1 -0.16337 0.01938 0.01112
Y2 0.01552 0.00080 -0.00082

Y1 moved by -0.01500 -0.00001 0.00001
O1 0.00467 -0.01037 -0.00489
O2 0.00069 0.00282 -0.00178
O3 -0.00599 -0.01813 -0.00734
O4 0.00589 0.00204 0.01116
O5 -0.00071 0.00017 -0.00259
O6 0.00007 -0.00516 0.00081
O7 -0.00193 -0.00261 0.01908
O8 -0.00133 -0.00268 -0.00232
O9 -0.01377 -0.00262 0.00094
O10 -0.00012 0.01513 -0.00210
O11 -0.00057 0.00145 0.00398
O12 0.00429 0.00267 0.00347
O13 -0.00982 0.02298 0.00817
O14 -0.01269 -0.00116 0.00630
O15 -0.00619 0.00342 0.00170
O16 0.00159 0.00234 -0.00512
V1 0.00673 0.00154 -0.01048
V2 -0.04090 0.01634 0.01558
V3 -0.04889 -0.02567 0.00164
V4 -0.03707 0.02284 -0.02546
Cu1 0.00035 -0.00374 0.00080
Cu2 0.00020 0.00080 0.00001
Cu3 0.00759 -0.00205 -0.00154
Y1 0.16246 -0.02094 -0.00995
Y2 -0.01458 0.00057 -0.00006

Y1 moved by -0.00572 0.01387 0.00002
O1 -0.00513 0.00992 -0.00420
O2 -0.00205 -0.00660 0.00244
O3 0.00236 0.01095 0.00845
O4 -0.01117 0.00850 -0.01101
O5 -0.00438 0.00440 0.00894
O6 0.00363 0.00242 -0.00088
O7 -0.00646 0.00999 0.02645
O8 0.00391 0.00163 0.00435
O9 0.00404 0.01184 -0.00283
O10 0.00607 0.03099 0.00175
O11 0.00280 -0.00241 -0.00494
O12 0.00093 -0.00028 -0.00022
O13 0.00091 0.03192 -0.00257
O14 -0.03532 0.00034 0.01584
O15 0.00083 -0.00111 0.00511
O16 0.00452 -0.00648 0.00166
V1 -0.00794 0.00405 0.01301
V2 -0.00650 0.00015 -0.02049
V3 -0.04044 -0.03071 -0.02483
V4 0.00789 0.08683 -0.01053
Cu1 -0.00194 -0.00248 -0.00558
Cu2 -0.00020 0.00106 -0.00122
Cu3 0.00623 0.00108 0.01393
Y1 0.08083 -0.20893 -0.01622
Y2 -0.00347 0.04291 0.00360

Y1 moved by 0.00572 -0.01387 -0.00002
O1 0.00657 -0.01425 0.00402
O2 0.00023 0.00649 -0.00377
O3 -0.00297 -0.01273 -0.00496
O4 0.01760 -0.00521 0.01314
O5 0.00027 -0.00151 -0.00627
O6 0.00092 -0.00479 0.00139
O7 0.00236 -0.00803 -0.02687
O8 -0.00393 -0.00463 -0.00355
O9 -0.00628 -0.01050 0.00150
O10 -0.01316 -0.03074 -0.00510
O11 -0.00149 0.00252 0.00430
O12 0.00565 0.00338 0.00464
O13 -0.00083 -0.02894 0.00120
O14 0.03716 -0.00930 -0.01290
O15 -0.00687 0.00811 0.00158
O16 0.00117 0.00303 -0.00512
V1 0.00533 -0.00290 -0.01865
V2 0.01123 0.00382 0.02169
V3 0.03956 0.02676 0.02098
V4 -0.00908 -0.08312 0.01016
Cu1 -0.00025 -0.00520 0.00326
Cu2 -0.00020 -0.00020 0.00203
Cu3 -0.00701 0.00056 -0.01425
Y1 -0.08103 0.20778 0.01642
Y2 0.00502 -0.04044 -0.00487

Y1 moved by -0.00254 -0.00375 0.01430
O1 -0.00201 0.00355 0.02398
O2 0.00768 0.01387 -0.01380
O3 -0.01254 -0.01155 0.02028
O4 0.02042 0.00623 0.03134
O5 0.00129 -0.00381 -0.02517
O6 0.00735 0.00675 -0.01214
O7 -0.00456 0.00208 0.02903
O8 -0.01297 -0.00879 -0.02465
O9 0.01145 -0.00076 0.00270
O10 0.00278 -0.01493 0.02167
O11 0.00170 -0.00079 -0.01135
O12 -0.00564 -0.00542 -0.01948
O13 -0.02024 0.00927 0.02246
O14 0.00161 -0.01141 0.02258
O15 -0.00066 0.00303 -0.00113
O16 -0.00375 0.00920 -0.00688
V1 -0.00649 0.00794 0.04656
V2 0.01789 -0.02364 0.04246
V3 0.00109 -0.02125 0.04033
V4 -0.03411 -0.00186 -0.01846
Cu1 0.00395 -0.00513 0.01948
Cu2 -0.00207 0.00227 0.02464
Cu3 -0.00135 0.01305 0.02299
Y1 0.03218 0.03756 -0.20002
Y2 -0.00305 -0.00549 -0.03743

Y1 moved by 0.00254 0.00375 -0.01430
O1 0.00425 -0.00770 -0.02231
O2 -0.00934 -0.01365 0.01254
O3 0.01100 0.00916 -0.01637
O4 -0.01456 -0.00368 -0.02941
O5 -0.00537 0.00668 0.02773
O6 -0.00286 -0.00906 0.01273
O7 0.00139 -0.00091 -0.03054
O8 0.01298 0.00577 0.02545
O9 -0.01389 0.00172 -0.00481
O10 -0.00973 0.01407 -0.02445
O11 -0.00059 0.00102 0.01127
O12 0.01221 0.00851 0.02392
O13 0.02142 -0.00675 -0.02439
O14 -0.00141 0.00627 -0.02019
O15 -0.00545 0.00401 0.00777
O16 0.00937 -0.01277 0.00336
V1 0.00397 -0.00704 -0.05251
V2 -0.01319 0.02686 -0.04127
V3 -0.00120 0.01784 -0.04395
V4 0.03372 0.00596 0.01683
Cu1 -0.00615 -0.00256 -0.02181
Cu2 0.00163 -0.00147 -0.02395
Cu3 0.00045 -0.01102 -0.02346
Y1 -0.03264 -0.03901 0.20066
Y2 0.00397 0.00772 0.03715

Y2 moved by 0.01500 0.00001 -0.00001
O1 0.00326 -0.00204 0.00121
O2 0.00133 0.00409 -0.00093
O3 0.01153 -0.00029 -0.00303
O4 -0.00282 -0.01092 -0.00232
O5 -0.00094 -0.00026 -0.00426
O6 0.00085 -0.00192 0.00081
O7 -0.00066 -0.00315 0.00253
O8 -0.00050 -0.00233 0.00002
O9 0.00838 0.01922 0.00920
O10 -0.00208 0.00308 -0.00966
O11 -0.00143 0.00097 0.00275
O12 0.00302 0.00183 0.00397
O13 0.01305 -0.00154 -0.00531
O14 0.00741 -0.02335 -0.00422
O15 -0.01146 0.01428 0.00814
O16 0.00444 0.00104 -0.02043
V1 0.04663 -0.01480 -0.02092
V2 -0.00631 -0.00010 0.00638
V3 0.03558 -0.01690 0.02405
V4 0.04705 0.02661 -0.00602
Cu1 -0.00688 -0.00386 -0.00411
Cu2 -0.00049 -0.00006 0.00176
Cu3 -0.00062 0.00141 -0.00150
Y1 0.01471 0.00125 -0.00005
Y2 -0.16308 0.00769 0.02196

Y2 moved by -0.01500 -0.00001 0.00001
O1 -0.00229 -0.00218 -0.00184
O2 -0.00307 -0.00402 -0.00038
O3 -0.01156 -0.00098 0.00691
O4 0.00906 0.01258 0.00496
O5 -0.00310 0.00305 0.00672
O6 0.00362 -0.00060 -0.00023
O7 -0.00171 0.00350 -0.00493
O8 0.00038 -0.00070 0.00076
O9 -0.00830 -0.01606 -0.01062
O10 -0.00439 -0.00634 0.00771
O11 0.00267 -0.00087 -0.00323
O12 0.00356 0.00129 0.00055
O13 -0.01395 0.00514 0.00446
O14 -0.00936 0.01927 0.00811
O15 0.00477 -0.00705 -0.00232
O16 0.00218 -0.00540 0.01597
V1 -0.04865 0.01600 0.01429
V2 0.01135 0.00362 -0.00538
V3 -0.03619 0.01282 -0.02754
V4 -0.04776 -0.02292 0.00554
Cu1 0.00466 -0.00378 0.00188
Cu2 0.00012 0.00091 -0.00097
Cu3 -0.00030 0.00039 0.00097
Y1 -0.01539 -0.00205 0.00106
Y2 0.16363 -0.00562 -0.02244

Y2 moved by -0.00572 0.01387 0.00002
O1 0.00382 -0.00709 0.00147
O2 -0.00003 0.00325 -0.00143
O3 0.00426 0.00822 -0.00302
O4 0.01646 0.02327 0.01083
O5 0.00027 -0.00300 -0.00266
O6 0.00062 -0.00847 0.00388
O7 0.00002 -0.00413 0.00175
O8 -0.00320 -0.00338 -0.00315
O9 0.00262 0.01209 0.00698
O10 -0.01624 0.01009 -0.01319
O11 -0.00181 0.00142 0.00708
O12 0.00793 0.00602 0.00679
O13 -0.03747 0.01166 0.01604
O14 0.00096 0.02814 -0.00116
O15 -0.00612 0.01250 -0.00125
O16 -0.00132 0.00573 0.01861
V1 -0.01291 0.00018 -0.02458
V2 -0.00398 0.00603 0.01498
V3 0.01677 0.08271 -0.01144
V4 -0.03578 -0.02557 -0.02114
Cu1 0.00268 -0.00490 0.01179
Cu2 -0.00030 0.00137 -0.00189
Cu3 -0.00009 0.00289 -0.00577
Y1 -0.00630 0.04014 0.00541
Y2 0.06911 -0.19917 -0.01493

Y2 moved by 0.00572 -0.01387 -0.00002
O1 -0.00286 0.00291 -0.00212
O2 -0.00170 -0.00318 0.00018
O3 -0.00431 -0.00936 0.00694
O4 -0.00971 -0.02288 -0.00772
O5 -0.00446 0.00591 0.00551
O6 0.00401 0.00631 -0.00333
O7 -0.00231 0.00437 -0.00420
O8 0.00309 0.00034 0.00392
O9 -0.00422 -0.01011 -0.00777
O10 0.00945 -0.01355 0.01118
O11 0.00304 -0.00130 -0.00757
O12 -0.00147 -0.00300 -0.00239
O13 0.03495 -0.00416 -0.01719
O14 -0.00169 -0.03271 0.00412
O15 -0.00051 -0.00526 0.00743
O16 0.00878 -0.01078 -0.02385
V1 0.01059 0.00053 0.01888
V2 0.00893 -0.00254 -0.01392
V3 -0.01639 -0.08569 0.00709
V4 0.03582 0.03020 0.02025
Cu1 -0.00496 -0.00270 -0.01425
Cu2 -0.00015 -0.00057 0.00260
Cu3 -0.00084 -0.00110 0.00532
Y1 0.00501 -0.04204 -0.00402
Y2 -0.06814 0.20033 0.01494

Y2 moved by -0.00254 -0.00375 0.01430
O1 0.00241 -0.00269 -0.00400
O2 0.00357 0.00630 -0.01250
O3 0.01116 -0.00510 0.00099
O4 0.00534 -0.00805 0.01709
O5 -0.00272 0.00153 -0.00517
O6 0.01097 0.01529 -0.01411
O7 -0.00679 0.01106 -0.00505
O8 -0.01225 -0.00928 -0.02246
O9 -0.01614 -0.00934 0.02094
O10 0.01318 0.00318 0.02848
O11 0.00740 -0.00186 -0.02722
O12 -0.00592 -0.00542 -0.02293
O13 -0.00068 -0.00902 0.02028
O14 -0.01848 0.00591 0.02306
O15 -0.00966 0.01206 0.02421
O16 -0.00056 -0.00295 0.02399
V1 0.01595 -0.02724 0.03934
V2 -0.00200 0.01037 0.04837
V3 -0.03025 -0.00758 -0.02277
V4 -0.00432 -0.01814 0.04184
Cu1 -0.00027 0.00550 0.02270
Cu2 -0.00236 0.00143 0.02373
Cu3 -0.00172 -0.00434 0.02209
Y1 -0.00330 -0.00812 -0.03719
Y2 0.04740 0.04648 -0.18370

Y2 moved by 0.00254 0.00375 -0.01430
O1 -0.00140 -0.00151 0.00341
O2 -0.00526 -0.00625 0.01116
O3 -0.01105 0.00414 0.00363
O4 0.00128 0.00943 -0.01430
O5 -0.00130 0.00117 0.00740
O6 -0.00648 -0.01781 0.01464
O7 0.00460 -0.01069 0.00265
O8 0.01215 0.00626 0.02323
O9 0.01554 0.01190 -0.02213
O10 -0.01912 -0.00552 -0.03024
O11 -0.00620 0.00198 0.02682
O12 0.01239 0.00852 0.02736
O13 -0.00017 0.01247 -0.02100
O14 0.01670 -0.01002 -0.01946
O15 0.00227 -0.00503 -0.01978
O16 0.00716 -0.00132 -0.02833
V1 -0.01833 0.02870 -0.04511
V2 0.00684 -0.00668 -0.04702
V3 0.02987 0.00421 0.01973
V4 0.00352 0.02221 -0.04288
Cu1 -0.00185 -0.01341 -0.02506
Cu2 0.00196 -0.00054 -0.02291
Cu3 0.00081 0.00608 -0.02252
Y1 0.00263 0.00647 0.03756
Y2 -0.04659 -0.04481 0.18315
```

### The stretched cell

Its vectors, as rows in Å, are:

```
 5.1418   0.0014  -0.0049
-2.4910   6.0381   0.0069
-1.6895  -2.4941   9.4609
```

It returned this stress in GPa, positive in tension:

```
 1.5076   0.0032   0.0056
 0.0032   1.5057  -0.0042
 0.0056  -0.0042   1.5127
```

So its pressure is -1.5092 GPa from the relaxed cell's 0.0005, at a volume +1.20% from it. The largest force left on an atom is 3.9 meV/Å. Its displaced cells returned these forces in eV/Å, with the shifts in Å:

```
at rest
O1 0.00037 -0.00210 -0.00033
O2 -0.00080 -0.00008 -0.00061
O3 0.00000 -0.00075 0.00155
O4 0.00268 0.00100 0.00086
O5 -0.00164 0.00157 0.00107
O6 0.00204 -0.00119 0.00039
O7 -0.00121 -0.00003 -0.00107
O8 -0.00002 -0.00145 0.00018
O9 -0.00106 0.00085 -0.00027
O10 -0.00276 -0.00097 -0.00073
O11 0.00040 0.00006 -0.00013
O12 0.00294 0.00132 0.00214
O13 -0.00054 0.00137 -0.00031
O14 0.00023 -0.00218 0.00098
O15 -0.00189 0.00219 0.00264
O16 0.00298 -0.00167 -0.00163
V1 -0.00101 0.00037 -0.00286
V2 0.00250 0.00188 0.00044
V3 -0.00017 -0.00152 -0.00174
V4 -0.00018 0.00206 -0.00042
Cu1 -0.00229 -0.00232 -0.00032
Cu2 -0.00028 0.00039 0.00035
Cu3 -0.00042 0.00088 -0.00029
Y1 -0.00039 -0.00052 0.00038
Y2 0.00055 0.00082 -0.00028

O1 moved by 0.01500 0.00000 -0.00001
O1 -0.27164 0.15983 -0.03402
O2 -0.02438 -0.03901 0.01437
O3 0.02661 -0.00551 -0.03434
O4 0.00057 -0.00390 0.00315
O5 -0.00206 0.00218 0.00396
O6 0.00131 -0.00549 0.00309
O7 0.02839 -0.01227 0.00523
O8 0.03852 0.00737 0.03158
O9 -0.00016 0.00446 0.00462
O10 0.00139 -0.00317 0.00339
O11 -0.00364 -0.00237 -0.00332
O12 0.00527 0.00022 -0.00410
O13 -0.00446 0.00204 0.00112
O14 -0.00353 -0.00101 0.00242
O15 -0.00328 0.00334 0.00323
O16 0.00489 -0.00252 0.00041
V1 0.00341 0.00315 -0.00526
V2 0.20854 -0.11839 0.01853
V3 -0.00280 -0.00134 -0.00667
V4 -0.00454 0.00844 0.00321
Cu1 -0.00736 -0.00302 -0.00741
Cu2 0.00282 -0.00159 -0.00165
Cu3 0.00782 0.01126 0.00256
Y1 -0.00498 -0.00829 -0.00754
Y2 0.00334 0.00562 0.00344

O1 moved by -0.01500 0.00000 0.00001
O1 0.26077 -0.15387 0.03139
O2 0.02217 0.03858 -0.01531
O3 -0.02619 0.00388 0.03671
O4 0.00479 0.00565 -0.00128
O5 -0.00124 0.00096 -0.00184
O6 0.00278 0.00308 -0.00228
O7 -0.03116 0.01259 -0.00756
O8 -0.03789 -0.01004 -0.03030
O9 -0.00197 -0.00277 -0.00516
O10 -0.00690 0.00124 -0.00479
O11 0.00437 0.00227 0.00305
O12 0.00071 0.00239 0.00831
O13 0.00337 0.00071 -0.00173
O14 0.00410 -0.00306 -0.00032
O15 -0.00051 0.00106 0.00205
O16 0.00110 -0.00084 -0.00361
V1 -0.00540 -0.00237 -0.00044
V2 -0.19087 0.11045 -0.01584
V3 0.00242 -0.00169 0.00315
V4 0.00429 -0.00413 -0.00401
Cu1 0.00273 -0.00164 0.00656
Cu2 -0.00336 0.00233 0.00238
Cu3 -0.00954 -0.00812 -0.00268
Y1 0.00365 0.00726 0.00753
Y2 -0.00218 -0.00389 -0.00398

O1 moved by -0.00572 0.01387 0.00002
O1 0.24051 -0.27389 0.00407
O2 0.00599 0.05543 -0.01432
O3 -0.02190 0.00260 0.03936
O4 0.00761 0.01890 -0.01310
O5 -0.00113 0.00098 -0.00167
O6 0.00259 0.00358 -0.00211
O7 -0.02760 0.01313 -0.01198
O8 -0.02572 -0.02608 -0.03402
O9 -0.00216 -0.00176 -0.00342
O10 -0.00533 -0.00019 -0.00437
O11 0.01023 0.01595 0.00396
O12 -0.00027 0.00239 0.01230
O13 0.00228 0.00019 -0.00073
O14 0.00987 0.01869 0.00609
O15 -0.00021 0.00081 0.00208
O16 0.00132 -0.00125 -0.00423
V1 -0.00610 -0.00364 -0.00265
V2 -0.18085 0.16139 -0.01108
V3 0.00156 -0.00078 0.00356
V4 -0.00935 -0.02660 0.00563
Cu1 0.00315 -0.00140 0.00787
Cu2 -0.00443 0.00018 0.00184
Cu3 -0.00835 0.02935 0.00674
Y1 0.00879 0.01798 0.01374
Y2 -0.00048 -0.00594 -0.00356

O1 moved by 0.00572 -0.01387 -0.00002
O1 -0.25276 0.27299 -0.00972
O2 -0.00780 -0.05634 0.01342
O3 0.02239 -0.00404 -0.03737
O4 -0.00219 -0.01692 0.01463
O5 -0.00217 0.00216 0.00383
O6 0.00150 -0.00597 0.00291
O7 0.02468 -0.01312 0.00960
O8 0.02618 0.02411 0.03549
O9 0.00003 0.00351 0.00297
O10 -0.00011 -0.00182 0.00301
O11 -0.00932 -0.01570 -0.00413
O12 0.00624 0.00020 -0.00796
O13 -0.00345 0.00256 0.00019
O14 -0.00940 -0.02285 -0.00422
O15 -0.00359 0.00359 0.00322
O16 0.00470 -0.00214 0.00104
V1 0.00413 0.00437 -0.00314
V2 0.20232 -0.16868 0.01429
V3 -0.00197 -0.00222 -0.00714
V4 0.00897 0.03074 -0.00641
Cu1 -0.00784 -0.00319 -0.00870
Cu2 0.00391 0.00050 -0.00115
Cu3 0.00398 -0.02054 -0.00427
Y1 -0.01005 -0.01885 -0.01342
Y2 0.00166 0.00764 0.00302

O1 moved by -0.00255 -0.00377 0.01429
O1 -0.02384 0.02308 -0.09983
O2 0.00597 -0.01527 -0.00273
O3 0.00160 0.00778 -0.02514
O4 -0.00299 -0.01819 0.00996
O5 -0.00260 0.00255 0.00722
O6 0.00171 -0.00266 0.00162
O7 -0.00063 -0.00445 -0.00537
O8 0.01014 -0.00859 0.00102
O9 -0.00209 0.00471 0.00950
O10 0.00199 -0.00353 0.00457
O11 0.00401 -0.00243 -0.01046
O12 0.00338 0.00691 0.01044
O13 -0.00491 0.00069 0.00335
O14 0.00085 0.00696 0.00189
O15 -0.00126 0.00164 0.00469
O16 0.00429 -0.00260 0.00093
V1 -0.00155 -0.00073 -0.01272
V2 0.00659 -0.01136 0.06853
V3 -0.00116 -0.00117 -0.01173
V4 0.00452 0.00974 0.01410
Cu1 -0.00306 -0.00124 -0.00589
Cu2 0.00191 0.00283 -0.00175
Cu3 -0.00497 0.00704 0.02351
Y1 0.00065 -0.00547 0.01748
Y2 0.00147 0.00375 -0.00320

O1 moved by 0.00255 0.00377 -0.01429
O1 0.02681 -0.02828 0.10210
O2 -0.00731 0.01527 0.00128
O3 -0.00164 -0.00935 0.02852
O4 0.00849 0.02075 -0.00850
O5 -0.00068 0.00057 -0.00513
O6 0.00239 0.00033 -0.00089
O7 -0.00170 0.00436 0.00339
O8 -0.01017 0.00560 -0.00093
O9 -0.00002 -0.00310 -0.01017
O10 -0.00758 0.00168 -0.00610
O11 -0.00326 0.00252 0.01028
O12 0.00244 -0.00421 -0.00608
O13 0.00388 0.00205 -0.00399
O14 -0.00039 -0.01139 0.00016
O15 -0.00252 0.00273 0.00057
O16 0.00165 -0.00073 -0.00421
V1 -0.00053 0.00144 0.00708
V2 -0.00306 0.01602 -0.06801
V3 0.00086 -0.00188 0.00833
V4 -0.00501 -0.00571 -0.01518
Cu1 -0.00148 -0.00339 0.00531
Cu2 -0.00250 -0.00200 0.00255
Cu3 0.00423 -0.00556 -0.02437
Y1 -0.00248 0.00443 -0.01856
Y2 -0.00038 -0.00214 0.00257

O2 moved by 0.01500 0.00000 -0.00001
O1 -0.02302 -0.00420 0.00187
O2 -0.19302 -0.04124 0.08150
O3 0.00813 0.00441 -0.01266
O4 0.00381 0.00150 0.00101
O5 -0.00459 -0.00360 -0.01405
O6 0.00397 0.00248 -0.00240
O7 -0.00388 0.00934 0.00116
O8 0.01239 0.01876 0.01021
O9 -0.00034 0.00087 -0.00266
O10 -0.00505 -0.00155 -0.00335
O11 0.06065 0.00630 0.00370
O12 0.00288 0.00260 0.00577
O13 0.00093 0.00401 -0.00378
O14 0.00335 -0.00422 0.00870
O15 -0.00297 0.00306 0.00214
O16 0.00530 -0.00340 -0.00061
V1 -0.00239 -0.00470 -0.00187
V2 0.06031 0.05268 -0.02798
V3 -0.00405 0.00011 0.00712
V4 -0.01106 -0.00526 -0.00853
Cu1 -0.00520 -0.00312 -0.00729
Cu2 0.06818 -0.00069 -0.04474
Cu3 0.02480 -0.03437 -0.00698
Y1 -0.00186 -0.00233 0.00857
Y2 0.00270 0.00256 0.00515

O2 moved by -0.01500 0.00000 0.00001
O1 0.02356 0.00006 -0.00261
O2 0.19717 0.04226 -0.08727
O3 -0.00820 -0.00575 0.01571
O4 0.00146 0.00048 0.00064
O5 0.00143 0.00672 0.01607
O6 0.00008 -0.00483 0.00334
O7 0.00159 -0.00938 -0.00325
O8 -0.01261 -0.02137 -0.01005
O9 -0.00179 0.00083 0.00213
O10 -0.00048 -0.00039 0.00189
O11 -0.06027 -0.00677 -0.00409
O12 0.00296 0.00007 -0.00149
O13 -0.00201 -0.00126 0.00316
O14 -0.00278 -0.00005 -0.00681
O15 -0.00081 0.00132 0.00314
O16 0.00065 0.00005 -0.00266
V1 0.00038 0.00543 -0.00384
V2 -0.05578 -0.04876 0.02899
V3 0.00371 -0.00313 -0.01055
V4 0.01082 0.00948 0.00800
Cu1 0.00067 -0.00152 0.00667
Cu2 -0.07364 0.00134 0.05013
Cu3 -0.02561 0.03480 0.00628
Y1 0.00110 0.00133 -0.00779
Y2 -0.00161 -0.00094 -0.00571

O2 moved by -0.00572 0.01387 0.00002
O1 -0.02683 0.04020 -0.01179
O2 0.03043 -0.30489 0.03592
O3 0.01567 -0.01623 -0.03045
O4 0.00839 0.00245 0.00391
O5 -0.00136 -0.00129 0.00333
O6 0.00249 -0.00771 0.00036
O7 0.01343 0.01555 0.01748
O8 0.02488 0.01585 0.02679
O9 0.00096 0.00023 -0.00521
O10 -0.00318 -0.00063 -0.00004
O11 -0.01886 -0.00442 0.00913
O12 -0.00084 0.01159 -0.01442
O13 -0.00010 0.00312 -0.00312
O14 -0.00319 -0.01192 0.00114
O15 -0.00451 0.00409 0.00159
O16 0.00420 -0.00165 -0.00098
V1 0.00333 0.00247 0.00479
V2 0.03836 0.19438 -0.05478
V3 -0.00193 -0.00229 -0.00001
V4 -0.01399 0.01069 -0.02170
Cu1 -0.00823 -0.00484 -0.00884
Cu2 -0.03793 0.01823 0.03019
Cu3 -0.02227 0.03949 0.00265
Y1 -0.00244 -0.00739 0.00830
Y2 0.00352 0.00493 0.00572

O2 moved by 0.00572 -0.01387 -0.00002
O1 0.02716 -0.04361 0.01071
O2 -0.04155 0.30536 -0.03124
O3 -0.01538 0.01423 0.03276
O4 -0.00297 -0.00042 -0.00221
O5 -0.00190 0.00432 -0.00155
O6 0.00153 0.00543 0.00042
O7 -0.01612 -0.01557 -0.01984
O8 -0.02447 -0.01862 -0.02586
O9 -0.00307 0.00148 0.00464
O10 -0.00240 -0.00131 -0.00147
O11 0.02006 0.00483 -0.00916
O12 0.00675 -0.00901 0.01896
O13 -0.00096 -0.00031 0.00243
O14 0.00378 0.00752 0.00101
O15 0.00071 0.00031 0.00367
O16 0.00182 -0.00175 -0.00225
V1 -0.00535 -0.00185 -0.01046
V2 -0.02855 -0.18127 0.05103
V3 0.00151 -0.00071 -0.00328
V4 0.01343 -0.00691 0.02049
Cu1 0.00358 0.00023 0.00808
Cu2 0.03729 -0.01837 -0.02910
Cu3 0.02584 -0.04713 -0.00426
Y1 0.00160 0.00634 -0.00736
Y2 -0.00234 -0.00324 -0.00618

O2 moved by -0.00255 -0.00377 0.01429
O1 0.02802 -0.02124 0.00036
O2 0.12471 0.15761 -0.18641
O3 -0.01416 -0.00540 0.02714
O4 0.00214 0.00073 0.00222
O5 -0.00374 0.01194 0.03274
O6 -0.00018 -0.00393 0.00437
O7 0.00016 0.00240 -0.00025
O8 -0.01858 -0.00766 -0.03697
O9 -0.00365 0.00097 0.00889
O10 0.00250 0.00081 0.00523
O11 -0.01189 -0.00043 -0.02232
O12 0.00741 -0.01082 0.01017
O13 -0.00428 -0.00426 0.00735
O14 0.00901 0.00385 0.01408
O15 0.00188 -0.00025 0.00475
O16 -0.00053 0.00069 -0.00131
V1 -0.00214 0.00671 -0.01306
V2 -0.05206 -0.13493 0.09924
V3 0.00485 -0.00363 -0.01950
V4 -0.00781 -0.00657 0.01008
Cu1 0.00243 -0.00229 0.00928
Cu2 -0.05404 -0.00306 0.05415
Cu3 -0.01054 0.01505 0.02097
Y1 0.00166 0.00532 -0.01588
Y2 -0.00115 -0.00164 -0.01532

O2 moved by 0.00255 0.00377 -0.01429
O1 -0.02769 0.01728 -0.00110
O2 -0.12307 -0.16668 0.18299
O3 0.01457 0.00420 -0.02471
O4 0.00329 0.00129 -0.00044
O5 0.00040 -0.00869 -0.03039
O6 0.00424 0.00165 -0.00361
O7 -0.00253 -0.00230 -0.00174
O8 0.01879 0.00456 0.03809
O9 0.00154 0.00073 -0.00943
O10 -0.00801 -0.00273 -0.00666
O11 0.01272 0.00081 0.02225
O12 -0.00141 0.01327 -0.00576
O13 0.00318 0.00701 -0.00798
O14 -0.00871 -0.00832 -0.01222
O15 -0.00568 0.00465 0.00052
O16 0.00650 -0.00404 -0.00192
V1 0.00011 -0.00604 0.00738
V2 0.05959 0.14706 -0.10044
V3 -0.00524 0.00063 0.01610
V4 0.00720 0.01058 -0.01145
Cu1 -0.00700 -0.00232 -0.01000
Cu2 0.04813 0.00377 -0.04963
Cu3 0.00931 -0.01331 -0.02133
Y1 -0.00252 -0.00642 0.01669
Y2 0.00231 0.00336 0.01479

O3 moved by 0.01500 0.00000 -0.00001
O1 0.02686 -0.01518 0.00288
O2 0.00738 0.02016 -0.00894
O3 -0.18610 -0.00259 0.13531
O4 0.00850 -0.00146 0.00324
O5 -0.00089 0.00070 -0.00476
O6 0.00298 0.00269 -0.00217
O7 -0.00198 0.00835 0.00651
O8 -0.03273 -0.01312 -0.01062
O9 0.00372 -0.00145 -0.01602
O10 -0.00776 0.00073 -0.00548
O11 0.00168 -0.00672 0.01077
O12 -0.00052 -0.00170 -0.00264
O13 0.00664 -0.00067 -0.00129
O14 0.04798 -0.00213 0.00029
O15 -0.00151 0.00182 0.00069
O16 0.00074 -0.00029 -0.00434
V1 -0.00302 0.00084 0.00845
V2 0.12861 -0.01145 -0.12387
V3 0.00250 -0.00381 0.00768
V4 -0.01253 0.01569 -0.00817
Cu1 0.00017 -0.00237 0.00766
Cu2 -0.00470 -0.00124 0.00270
Cu3 0.00115 0.00207 -0.00351
Y1 0.00126 0.00216 -0.00803
Y2 0.01158 0.00898 0.01364

O3 moved by -0.01500 0.00000 0.00001
O1 -0.02602 0.01100 -0.00311
O2 -0.00896 -0.02024 0.00770
O3 0.18619 -0.00068 -0.13718
O4 -0.00317 0.00360 -0.00148
O5 -0.00240 0.00243 0.00688
O6 0.00110 -0.00504 0.00295
O7 -0.00050 -0.00857 -0.00861
O8 0.03320 0.01042 0.01108
O9 -0.00586 0.00311 0.01537
O10 0.00216 -0.00260 0.00396
O11 -0.00095 0.00684 -0.01092
O12 0.00640 0.00434 0.00691
O13 -0.00760 0.00336 0.00062
O14 -0.04733 -0.00287 0.00139
O15 -0.00222 0.00255 0.00462
O16 0.00519 -0.00304 0.00110
V1 0.00095 -0.00008 -0.01413
V2 -0.12593 0.01619 0.13093
V3 -0.00279 0.00080 -0.01114
V4 0.01216 -0.01124 0.00717
Cu1 -0.00472 -0.00226 -0.00834
Cu2 0.00413 0.00202 -0.00197
Cu3 -0.00198 -0.00041 0.00297
Y1 -0.00061 -0.00205 0.00792
Y2 -0.01044 -0.00758 -0.01468

O3 moved by -0.00572 0.01387 0.00002
O1 -0.01414 0.00439 0.00665
O2 0.00079 -0.02115 -0.00477
O3 0.07009 -0.09274 -0.08842
O4 -0.00609 0.01942 0.00071
O5 -0.00178 0.00156 0.00276
O6 0.00172 -0.00362 0.00144
O7 -0.00491 0.02710 -0.00188
O8 0.00951 0.00406 0.01083
O9 -0.00498 -0.00117 0.00623
O10 -0.00057 0.00200 0.00044
O11 -0.00452 0.00986 -0.01058
O12 0.00538 0.00332 0.00537
O13 -0.00170 0.00185 -0.00819
O14 -0.01416 0.00314 0.00143
O15 0.00137 0.00077 0.00687
O16 0.00174 0.00007 0.00075
V1 -0.00190 0.00133 -0.00834
V2 -0.06234 0.05509 0.08170
V3 -0.00196 -0.00431 -0.00389
V4 0.02748 -0.02748 0.01251
Cu1 -0.00421 -0.00262 -0.00503
Cu2 0.00237 0.00193 0.00002
Cu3 -0.00424 -0.00301 0.00127
Y1 0.01153 0.01512 0.00229
Y2 -0.00444 0.00512 -0.01020

O3 moved by 0.00572 -0.01387 -0.00002
O1 0.01475 -0.00868 -0.00690
O2 -0.00235 0.02089 0.00351
O3 -0.07029 0.09262 0.09060
O4 0.01155 -0.01804 0.00084
O5 -0.00150 0.00159 -0.00063
O6 0.00236 0.00126 -0.00066
O7 0.00277 -0.02687 -0.00015
O8 -0.00965 -0.00704 -0.01057
O9 0.00285 0.00290 -0.00672
O10 -0.00495 -0.00396 -0.00191
O11 0.00542 -0.00991 0.01063
O12 0.00049 -0.00069 -0.00110
O13 0.00056 0.00087 0.00752
O14 0.01520 -0.00738 0.00039
O15 -0.00519 0.00362 -0.00164
O16 0.00421 -0.00342 -0.00402
V1 -0.00010 -0.00059 0.00261
V2 0.06713 -0.05220 -0.08005
V3 0.00163 0.00132 0.00042
V4 -0.02829 0.03195 -0.01342
Cu1 -0.00034 -0.00202 0.00443
Cu2 -0.00295 -0.00118 0.00066
Cu3 0.00340 0.00479 -0.00187
Y1 -0.01218 -0.01621 -0.00155
Y2 0.00549 -0.00362 0.00957

O3 moved by -0.00255 -0.00377 0.01429
O1 -0.03722 0.02562 -0.02955
O2 -0.01709 -0.03838 0.01638
O3 0.16738 -0.01615 -0.32682
O4 -0.00805 0.00423 -0.01015
O5 -0.00415 0.00508 0.01756
O6 -0.00065 -0.00946 0.00820
O7 -0.00676 -0.00473 -0.01690
O8 0.02953 0.01752 0.03955
O9 -0.01524 0.00255 0.02940
O10 0.00319 0.00084 0.00178
O11 0.00847 -0.00697 -0.01168
O12 0.01060 0.00758 0.01484
O13 0.00060 -0.01561 0.02508
O14 -0.00586 0.01185 -0.01229
O15 0.00243 0.00038 0.01210
O16 0.00480 -0.00336 0.00521
V1 -0.00058 0.00080 -0.02939
V2 -0.13803 0.02394 0.27370
V3 0.00488 0.01045 -0.02379
V4 0.00420 -0.01060 0.03398
Cu1 -0.00871 -0.00220 -0.01885
Cu2 0.00612 0.00215 -0.01169
Cu3 -0.00023 0.00015 0.00056
Y1 0.00808 0.00662 0.02325
Y2 -0.00769 -0.01228 -0.01049

O3 moved by 0.00255 0.00377 -0.01429
O1 0.03719 -0.02919 0.02806
O2 0.01522 0.03759 -0.01733
O3 -0.15573 0.01011 0.31258
O4 0.01346 -0.00185 0.01203
O5 0.00086 -0.00196 -0.01541
O6 0.00475 0.00710 -0.00743
O7 0.00420 0.00433 0.01475
O8 -0.02889 -0.02002 -0.03838
O9 0.01325 -0.00089 -0.03021
O10 -0.00873 -0.00277 -0.00314
O11 -0.00765 0.00715 0.01112
O12 -0.00469 -0.00492 -0.01059
O13 -0.00188 0.01841 -0.02576
O14 0.00664 -0.01597 0.01444
O15 -0.00617 0.00400 -0.00678
O16 0.00117 0.00002 -0.00839
V1 -0.00147 -0.00005 0.02367
V2 0.13044 -0.01621 -0.25358
V3 -0.00522 -0.01346 0.02015
V4 -0.00444 0.01423 -0.03465
Cu1 0.00406 -0.00241 0.01802
Cu2 -0.00657 -0.00130 0.01247
Cu3 -0.00065 0.00150 -0.00099
Y1 -0.00760 -0.00679 -0.02318
Y2 0.00850 0.01336 0.00853

O4 moved by 0.01500 0.00000 -0.00001
O1 -0.00172 0.00245 -0.00565
O2 0.00038 0.00661 0.00075
O3 0.00589 -0.00795 -0.01062
O4 -0.26746 -0.08738 -0.15178
O5 -0.00321 0.00362 0.00784
O6 0.00013 -0.00236 0.00428
O7 0.05845 -0.03212 -0.00373
O8 -0.00003 -0.00137 0.00244
O9 -0.00568 0.00091 0.00490
O10 0.01872 -0.00050 -0.00033
O11 -0.02736 -0.00338 0.02803
O12 0.00454 0.00165 0.01051
O13 -0.00219 -0.00300 0.00007
O14 0.02485 0.03794 -0.02173
O15 0.00339 0.00040 0.00883
O16 -0.00083 -0.00085 0.00620
V1 -0.00386 0.00265 -0.01184
V2 -0.00191 -0.00375 0.00351
V3 0.00793 -0.00175 -0.00738
V4 0.21110 0.09419 0.13645
Cu1 -0.00369 -0.00258 -0.00448
Cu2 -0.00261 -0.00239 -0.00866
Cu3 -0.00141 0.00561 -0.00184
Y1 -0.00567 -0.02121 0.01317
Y2 -0.00771 0.01457 0.00106

O4 moved by -0.01500 0.00000 0.00001
O1 0.00252 -0.00644 0.00484
O2 -0.00197 -0.00663 -0.00195
O3 -0.00576 0.00629 0.01360
O4 0.26101 0.08316 0.14265
O5 -0.00008 -0.00046 -0.00567
O6 0.00396 0.00001 -0.00347
O7 -0.06070 0.03173 0.00182
O8 -0.00002 -0.00153 -0.00206
O9 0.00355 0.00076 -0.00549
O10 -0.02460 -0.00152 -0.00144
O11 0.02744 0.00334 -0.02798
O12 0.00133 0.00096 -0.00624
O13 0.00107 0.00603 -0.00052
O14 -0.02404 -0.04171 0.02332
O15 -0.00720 0.00398 -0.00356
O16 0.00685 -0.00248 -0.00914
V1 0.00184 -0.00189 0.00610
V2 0.00688 0.00731 -0.00255
V3 -0.00794 -0.00143 0.00352
V4 -0.19819 -0.08385 -0.12555
Cu1 -0.00091 -0.00206 0.00378
Cu2 0.00200 0.00313 0.00931
Cu3 0.00055 -0.00376 0.00117
Y1 0.00431 0.01939 -0.01239
Y2 0.00811 -0.01232 -0.00214

O4 moved by -0.00572 0.01387 0.00002
O1 -0.00331 0.01226 -0.01366
O2 -0.00080 -0.00105 -0.00088
O3 -0.00465 0.01994 0.01354
O4 0.02624 -0.09857 0.01109
O5 -0.00190 0.00164 0.00266
O6 0.00240 -0.00028 0.00001
O7 -0.00847 -0.01412 -0.00952
O8 -0.00014 -0.00148 0.00015
O9 0.00207 0.00428 0.00061
O10 -0.01097 -0.00478 0.00243
O11 0.00732 0.00092 0.00217
O12 0.00214 0.00087 0.00058
O13 -0.00656 0.01866 0.01350
O14 0.00377 -0.00506 0.01548
O15 -0.00641 0.00350 -0.00266
O16 0.00704 -0.00727 -0.00335
V1 0.00155 -0.00192 -0.00145
V2 0.01563 -0.00510 -0.00727
V3 0.00196 0.00257 -0.01434
V4 -0.01456 0.05415 -0.00662
Cu1 -0.00224 -0.00225 0.00003
Cu2 -0.00022 -0.00073 0.00036
Cu3 -0.00167 0.00300 0.00053
Y1 -0.00280 0.00845 0.00107
Y2 -0.00541 0.01236 -0.00443

O4 moved by 0.00572 -0.01387 -0.00002
O1 0.00393 -0.01653 0.01320
O2 -0.00084 0.00074 -0.00034
O3 0.00447 -0.02101 -0.01011
O4 -0.01749 0.10084 -0.00671
O5 -0.00137 0.00148 -0.00062
O6 0.00172 -0.00206 0.00071
O7 0.00613 0.01433 0.00748
O8 0.00010 -0.00142 0.00021
O9 -0.00409 -0.00255 -0.00120
O10 0.00548 0.00286 -0.00384
O11 -0.00629 -0.00089 -0.00289
O12 0.00372 0.00175 0.00358
O13 0.00553 -0.01610 -0.01446
O14 -0.00345 0.00030 -0.01325
O15 0.00248 0.00091 0.00775
O16 -0.00105 0.00388 0.00017
V1 -0.00349 0.00261 -0.00412
V2 -0.01052 0.00899 0.00804
V3 -0.00240 -0.00573 0.01099
V4 0.01232 -0.05080 0.00454
Cu1 -0.00234 -0.00238 -0.00064
Cu2 -0.00030 0.00156 0.00051
Cu3 0.00079 -0.00128 -0.00105
Y1 0.00149 -0.01002 -0.00054
Y2 0.00550 -0.00949 0.00259

O4 moved by -0.00255 -0.00377 0.01429
O1 0.00404 -0.02084 0.01093
O2 -0.00093 0.00156 0.00128
O3 0.00192 -0.00355 -0.00885
O4 -0.07162 0.00227 -0.15790
O5 -0.00334 0.00499 0.01152
O6 -0.00021 -0.00183 0.00460
O7 0.00269 -0.01075 -0.00130
O8 0.00341 0.00020 0.00713
O9 -0.00522 -0.00105 -0.00002
O10 -0.00493 0.00465 0.00292
O11 0.00959 0.01020 0.02629
O12 0.00447 0.00141 0.00982
O13 0.00066 0.00698 0.00106
O14 0.00134 0.01100 -0.02702
O15 0.00254 -0.00012 0.00874
O16 0.00388 -0.00082 0.03092
V1 -0.00413 0.00355 -0.01167
V2 -0.00773 0.00585 0.00003
V3 0.01064 -0.01378 -0.02234
V4 0.06981 0.01397 0.10594
Cu1 -0.00610 -0.00258 -0.00885
Cu2 -0.00136 -0.00237 -0.01236
Cu3 0.00042 0.00075 -0.00644
Y1 -0.00815 -0.01379 0.02066
Y2 -0.00166 0.00409 0.01489

O4 moved by 0.00255 0.00377 -0.01429
O1 -0.00333 0.01628 -0.01138
O2 -0.00064 -0.00175 -0.00255
O3 -0.00183 0.00194 0.01187
O4 0.07629 -0.00155 0.16086
O5 0.00007 -0.00188 -0.00942
O6 0.00428 -0.00055 -0.00383
O7 -0.00545 0.01086 -0.00086
O8 -0.00353 -0.00312 -0.00689
O9 0.00314 0.00280 -0.00050
O10 -0.00044 -0.00664 -0.00430
O11 -0.00836 -0.00978 -0.02619
O12 0.00141 0.00123 -0.00563
O13 -0.00181 -0.00423 -0.00158
O14 -0.00099 -0.01531 0.02895
O15 -0.00635 0.00452 -0.00351
O16 0.00198 -0.00251 -0.03519
V1 0.00215 -0.00282 0.00599
V2 0.01273 -0.00205 0.00104
V3 -0.01112 0.01091 0.01898
V4 -0.06865 -0.00926 -0.10713
Cu1 0.00159 -0.00206 0.00828
Cu2 0.00079 0.00317 0.01309
Cu3 -0.00130 0.00096 0.00608
Y1 0.00728 0.01265 -0.02018
Y2 0.00213 -0.00182 -0.01604

O5 moved by 0.01500 0.00000 -0.00001
O1 -0.00005 -0.00171 -0.00132
O2 -0.00377 -0.00101 -0.00359
O3 0.00077 -0.00059 -0.00095
O4 0.00109 0.00006 -0.00149
O5 -0.16718 0.01798 0.07458
O6 0.05889 0.00503 -0.00130
O7 -0.00152 -0.00012 -0.00235
O8 0.00053 -0.00122 -0.00261
O9 0.00359 -0.00773 0.00895
O10 -0.02704 -0.00273 0.00455
O11 -0.00262 -0.00044 -0.00288
O12 0.00359 -0.00290 0.00151
O13 0.00462 0.00521 -0.00881
O14 0.00085 -0.00206 0.00006
O15 -0.00189 0.00355 0.00527
O16 0.01350 -0.01402 -0.00987
V1 -0.01199 0.00694 -0.00310
V2 0.00211 0.00162 0.00552
V3 0.08653 -0.02998 -0.11601
V4 0.00008 0.00322 0.00374
Cu1 -0.00693 -0.00422 -0.00390
Cu2 0.04755 0.02382 0.05011
Cu3 -0.00051 0.00097 0.00105
Y1 -0.00179 -0.00348 0.00284
Y2 0.00161 0.00378 -0.00002

O5 moved by -0.01500 0.00000 0.00001
O1 0.00078 -0.00250 0.00064
O2 0.00222 0.00089 0.00238
O3 -0.00075 -0.00092 0.00398
O4 0.00424 0.00192 0.00316
O5 0.16323 -0.01379 -0.07091
O6 -0.05489 -0.00802 0.00174
O7 -0.00089 0.00005 0.00015
O8 -0.00057 -0.00168 0.00290
O9 -0.00577 0.00936 -0.00925
O10 0.02162 0.00088 -0.00596
O11 0.00345 0.00049 0.00243
O12 0.00228 0.00547 0.00273
O13 -0.00551 -0.00216 0.00814
O14 -0.00036 -0.00228 0.00186
O15 -0.00178 0.00078 0.00007
O16 -0.00749 0.01080 0.00693
V1 0.00973 -0.00585 -0.00284
V2 0.00289 0.00213 -0.00456
V3 -0.08544 0.02691 0.11339
V4 -0.00048 0.00091 -0.00445
Cu1 0.00216 -0.00037 0.00322
Cu2 -0.04882 -0.02407 -0.05166
Cu3 -0.00031 0.00079 -0.00161
Y1 0.00096 0.00242 -0.00199
Y2 -0.00046 -0.00217 -0.00052

O5 moved by -0.00572 0.01387 0.00002
O1 0.00109 -0.00262 0.00100
O2 -0.00444 -0.00449 0.00847
O3 -0.00108 -0.00116 0.00567
O4 0.00516 0.00220 0.00562
O5 0.07589 -0.09024 -0.15800
O6 -0.01681 -0.00726 0.00070
O7 -0.00134 0.00080 0.00172
O8 -0.00055 -0.00247 -0.00154
O9 -0.00968 0.01176 -0.01456
O10 0.01176 0.00410 0.00849
O11 0.00055 -0.00071 0.00738
O12 -0.00077 0.01229 0.00364
O13 -0.00816 -0.02327 -0.00080
O14 -0.00148 -0.00313 0.00326
O15 -0.00537 0.00972 -0.00127
O16 -0.01991 0.01778 0.01120
V1 0.02064 -0.01782 0.00227
V2 0.00524 0.00730 -0.00357
V3 -0.04913 0.07837 0.13451
V4 0.00186 -0.00039 -0.01003
Cu1 -0.00141 -0.00034 0.00704
Cu2 -0.00140 0.01128 -0.00232
Cu3 -0.00055 -0.00014 -0.00268
Y1 0.00124 0.00415 -0.00466
Y2 -0.00131 -0.00573 -0.00156

O5 moved by 0.00572 -0.01387 -0.00002
O1 -0.00036 -0.00159 -0.00168
O2 0.00281 0.00435 -0.00964
O3 0.00110 -0.00034 -0.00260
O4 0.00017 -0.00022 -0.00396
O5 -0.07942 0.09417 0.15646
O6 0.02145 0.00505 0.00004
O7 -0.00107 -0.00087 -0.00390
O8 0.00049 -0.00045 0.00187
O9 0.00768 -0.01018 0.01443
O10 -0.01749 -0.00614 -0.01011
O11 0.00019 0.00080 -0.00782
O12 0.00682 -0.00992 0.00056
O13 0.00701 0.02596 0.00014
O14 0.00195 -0.00124 -0.00133
O15 0.00169 -0.00539 0.00661
O16 0.02548 -0.02090 -0.01382
V1 -0.02321 0.01875 -0.00818
V2 -0.00024 -0.00352 0.00449
V3 0.04892 -0.08260 -0.13539
V4 -0.00226 0.00455 0.00934
Cu1 -0.00316 -0.00420 -0.00770
Cu2 0.00130 -0.01011 0.00358
Cu3 -0.00028 0.00188 0.00214
Y1 -0.00202 -0.00525 0.00549
Y2 0.00247 0.00742 0.00097

O5 moved by -0.00255 -0.00377 0.01429
O1 0.00306 -0.00377 0.00581
O2 -0.01333 -0.00218 0.02574
O3 -0.00545 -0.00125 0.01648
O4 0.00889 0.00529 0.01300
O5 0.09658 -0.11507 -0.43520
O6 0.00290 0.01294 -0.01755
O7 -0.00082 0.00109 0.00699
O8 -0.00245 -0.00337 0.00301
O9 0.01252 -0.00884 -0.01215
O10 0.03373 0.01358 0.02587
O11 -0.00144 0.00649 0.01711
O12 -0.00178 0.00336 -0.00489
O13 -0.02256 -0.03349 0.02622
O14 -0.00399 -0.00680 0.01080
O15 -0.00717 0.00509 -0.00850
O16 -0.02695 0.02650 -0.02648
V1 0.00197 -0.01578 0.03308
V2 0.00871 0.01217 -0.02046
V3 -0.10401 0.09447 0.35941
V4 0.00519 -0.00007 -0.02898
Cu1 0.00376 0.00375 0.01528
Cu2 0.01531 0.00429 0.02893
Cu3 -0.00171 -0.00233 -0.00335
Y1 0.00351 0.00842 -0.02203
Y2 -0.00446 -0.00450 -0.00814

O5 moved by 0.00255 0.00377 -0.01429
O1 -0.00231 -0.00044 -0.00644
O2 0.01171 0.00175 -0.02719
O3 0.00544 -0.00028 -0.01333
O4 -0.00350 -0.00323 -0.01119
O5 -0.08977 0.11006 0.41608
O6 0.00158 -0.01503 0.01855
O7 -0.00159 -0.00115 -0.00906
O8 0.00248 0.00051 -0.00266
O9 -0.01461 0.01055 0.01134
O10 -0.03832 -0.01521 -0.02700
O11 0.00207 -0.00642 -0.01718
O12 0.00767 -0.00054 0.00927
O13 0.02097 0.03552 -0.02625
O14 0.00442 0.00242 -0.00880
O15 0.00336 -0.00074 0.01369
O16 0.03232 -0.02927 0.02231
V1 -0.00378 0.01592 -0.03864
V2 -0.00371 -0.00830 0.02125
V3 0.09513 -0.08774 -0.33858
V4 -0.00548 0.00416 0.02786
Cu1 -0.00826 -0.00827 -0.01593
Cu2 -0.01789 -0.00506 -0.03113
Cu3 0.00087 0.00406 0.00265
Y1 -0.00419 -0.00929 0.02268
Y2 0.00543 0.00602 0.00771

O6 moved by 0.01500 0.00000 -0.00001
O1 -0.00038 -0.00181 -0.00074
O2 0.00114 0.00123 -0.00230
O3 0.00095 -0.00071 -0.00112
O4 0.00076 0.00058 -0.00196
O5 0.05552 0.00456 0.01282
O6 -0.18682 -0.06117 0.07879
O7 0.00079 -0.00193 -0.00055
O8 0.00025 -0.00146 0.00474
O9 0.00831 0.00265 -0.01722
O10 -0.00148 -0.00007 -0.00045
O11 -0.00444 -0.00589 -0.01503
O12 0.01927 0.02178 0.01590
O13 0.00142 -0.00240 0.00415
O14 0.00148 0.00069 -0.00238
O15 -0.02777 -0.00179 0.00473
O16 0.00147 0.00649 -0.00006
V1 0.05519 0.05745 -0.03539
V2 0.00077 -0.00316 0.00111
V3 -0.00433 -0.00526 -0.01139
V4 -0.00463 0.00193 0.00791
Cu1 -0.00057 -0.01206 -0.00047
Cu2 0.08043 -0.00341 -0.04955
Cu3 0.00158 0.00366 -0.00666
Y1 0.00179 0.00192 0.00685
Y2 -0.00069 -0.00181 0.00827

O6 moved by -0.01500 0.00000 0.00001
O1 0.00110 -0.00239 0.00009
O2 -0.00276 -0.00142 0.00095
O3 -0.00094 -0.00080 0.00421
O4 0.00460 0.00142 0.00367
O5 -0.05828 -0.00096 -0.01038
O6 0.18410 0.06034 -0.07354
O7 -0.00318 0.00186 -0.00156
O8 -0.00028 -0.00147 -0.00436
O9 -0.01038 -0.00104 0.01670
O10 -0.00395 -0.00180 -0.00095
O11 0.00509 0.00601 0.01487
O12 -0.01325 -0.01926 -0.01140
O13 -0.00258 0.00505 -0.00471
O14 -0.00103 -0.00505 0.00434
O15 0.02429 0.00617 0.00047
O16 0.00436 -0.00978 -0.00323
V1 -0.05699 -0.05736 0.02971
V2 0.00423 0.00694 -0.00025
V3 0.00391 0.00215 0.00770
V4 0.00428 0.00221 -0.00877
Cu1 -0.00399 0.00711 -0.00020
Cu2 -0.07511 0.00347 0.04551
Cu3 -0.00242 -0.00190 0.00602
Y1 -0.00257 -0.00293 -0.00608
Y2 0.00178 0.00343 -0.00882

O6 moved by -0.00572 0.01387 0.00002
O1 -0.00332 0.00094 -0.00150
O2 0.00185 -0.00579 -0.00345
O3 0.00322 -0.00173 -0.00509
O4 0.00234 0.00160 0.00126
O5 -0.01745 -0.00328 0.01019
O6 0.01888 -0.26144 0.04915
O7 -0.00094 0.00013 -0.00088
O8 -0.01020 0.00572 -0.02066
O9 0.01371 -0.01514 -0.03237
O10 0.00229 0.00169 0.00097
O11 -0.00007 -0.00211 0.00612
O12 0.02666 0.02455 0.03232
O13 -0.00233 -0.00775 0.00155
O14 0.00070 -0.00081 -0.00227
O15 -0.02032 0.03570 -0.01374
O16 0.01544 0.01114 0.01437
V1 0.02251 0.19800 -0.07111
V2 0.00843 0.00459 0.01126
V3 -0.01286 0.00289 -0.02055
V4 -0.00045 0.00063 0.00113
Cu1 -0.00257 -0.01386 -0.00278
Cu2 -0.04919 0.02287 0.03458
Cu3 0.00058 0.00376 -0.00696
Y1 0.00243 0.00366 0.00772
Y2 0.00070 -0.00596 0.01071

O6 moved by 0.00572 -0.01387 -0.00002
O1 0.00404 -0.00512 0.00085
O2 -0.00341 0.00557 0.00224
O3 -0.00320 0.00022 0.00817
O4 0.00306 0.00040 0.00051
O5 0.01386 0.00617 -0.00830
O6 -0.01046 0.26427 -0.05313
O7 -0.00152 -0.00015 -0.00127
O8 0.01002 -0.00853 0.02064
O9 -0.01605 0.01731 0.03251
O10 -0.00787 -0.00365 -0.00241
O11 0.00083 0.00233 -0.00610
O12 -0.02095 -0.02191 -0.02840
O13 0.00114 0.01052 -0.00229
O14 -0.00027 -0.00361 0.00428
O15 0.01667 -0.03210 0.01953
O16 -0.00928 -0.01450 -0.01741
V1 -0.02950 -0.20684 0.07063
V2 -0.00335 -0.00068 -0.01036
V3 0.01260 -0.00564 0.01738
V4 0.00018 0.00350 -0.00212
Cu1 -0.00184 0.01293 0.00197
Cu2 0.04961 -0.02129 -0.03484
Cu3 -0.00145 -0.00209 0.00637
Y1 -0.00328 -0.00474 -0.00703
Y2 0.00042 0.00762 -0.01142

O6 moved by -0.00255 -0.00377 0.01429
O1 0.00413 -0.00454 0.00141
O2 -0.00474 -0.00011 0.00380
O3 -0.00356 -0.00043 0.01148
O4 0.00699 0.00211 0.00671
O5 -0.01447 0.00173 -0.02318
O6 0.12060 0.17482 -0.18091
O7 -0.00386 0.00249 -0.00024
O8 0.00667 -0.01121 0.01022
O9 -0.01684 -0.00089 0.02933
O10 -0.00478 -0.00261 0.00132
O11 -0.00013 0.01212 0.02962
O12 -0.01760 -0.01131 -0.03896
O13 0.00580 0.00889 0.00774
O14 -0.00301 -0.00807 0.00870
O15 0.02847 -0.01939 0.00893
O16 0.00315 -0.00136 -0.00328
V1 -0.05649 -0.15699 0.11008
V2 0.00046 0.00728 -0.01086
V3 -0.00444 -0.00750 0.00961
V4 0.00555 0.00303 -0.01659
Cu1 -0.00095 0.01656 0.01431
Cu2 -0.04506 -0.00246 0.04819
Cu3 -0.00464 -0.00574 0.00817
Y1 -0.00239 -0.00379 -0.01636
Y2 0.00118 0.00738 -0.01925

O6 moved by 0.00255 0.00377 -0.01429
O1 -0.00339 0.00034 -0.00206
O2 0.00322 -0.00015 -0.00503
O3 0.00356 -0.00108 -0.00838
O4 -0.00164 -0.00011 -0.00499
O5 0.01109 0.00116 0.02495
O6 -0.11774 -0.16673 0.18228
O7 0.00142 -0.00253 -0.00191
O8 -0.00684 0.00850 -0.00996
O9 0.01437 0.00232 -0.02926
O10 -0.00081 0.00064 -0.00284
O11 0.00103 -0.01217 -0.03008
O12 0.02342 0.01424 0.04265
O13 -0.00681 -0.00604 -0.00833
O14 0.00347 0.00371 -0.00673
O15 -0.03158 0.02348 -0.00366
O16 0.00281 -0.00219 -0.00007
V1 0.05085 0.14803 -0.11295
V2 0.00456 -0.00343 0.01171
V3 0.00421 0.00464 -0.01257
V4 -0.00585 0.00107 0.01566
Cu1 -0.00366 -0.02079 -0.01511
Cu2 0.04902 0.00263 -0.05026
Cu3 0.00377 0.00743 -0.00871
Y1 0.00156 0.00269 0.01708
Y2 -0.00004 -0.00566 0.01858

O7 moved by 0.01500 0.00000 -0.00001
O1 0.03038 -0.01831 0.00141
O2 -0.00366 0.01467 0.00414
O3 -0.00072 -0.00503 -0.00549
O4 0.06211 0.01772 0.01997
O5 -0.00196 0.00130 0.00137
O6 0.00402 -0.00004 -0.00172
O7 -0.25450 0.17550 -0.02289
O8 -0.00138 -0.00260 0.00151
O9 -0.00333 -0.00221 -0.00173
O10 -0.00844 0.00216 -0.00210
O11 0.02905 -0.01056 -0.04092
O12 0.00968 0.00489 0.00935
O13 0.00354 0.00143 -0.00132
O14 -0.02910 -0.02849 0.02205
O15 0.00011 0.00141 0.00399
O16 0.00224 -0.00082 0.00142
V1 -0.00566 -0.00250 -0.00425
V2 -0.00625 0.00420 0.01067
V3 0.00174 -0.00356 -0.00468
V4 0.18397 -0.14316 0.01798
Cu1 -0.00292 -0.00143 -0.00362
Cu2 0.00574 0.00497 0.00412
Cu3 -0.01477 -0.00831 -0.00169
Y1 -0.00091 -0.00335 -0.00201
Y2 0.00106 0.00214 -0.00558

O7 moved by -0.01500 0.00000 0.00001
O1 -0.02917 0.01365 -0.00192
O2 0.00181 -0.01501 -0.00552
O3 0.00077 0.00385 0.00859
O4 -0.05706 -0.01560 -0.01865
O5 -0.00133 0.00187 0.00084
O6 0.00006 -0.00230 0.00252
O7 0.25997 -0.18734 0.02175
O8 0.00140 -0.00011 -0.00122
O9 0.00119 0.00389 0.00108
O10 0.00296 -0.00408 0.00116
O11 -0.02837 0.01101 0.04137
O12 -0.00380 -0.00224 -0.00514
O13 -0.00456 0.00141 0.00065
O14 0.03038 0.02425 -0.02042
O15 -0.00389 0.00296 0.00127
O16 0.00374 -0.00256 -0.00470
V1 0.00364 0.00327 -0.00141
V2 0.01095 -0.00069 -0.00981
V3 -0.00231 0.00042 0.00111
V4 -0.19503 0.15963 -0.02125
Cu1 -0.00163 -0.00320 0.00298
Cu2 -0.00639 -0.00422 -0.00349
Cu3 0.01567 0.01024 0.00313
Y1 0.00096 0.00139 0.00194
Y2 0.00007 -0.00050 0.00513

O7 moved by -0.00572 0.01387 0.00002
O1 -0.02222 0.01237 -0.00496
O2 0.00887 0.01324 0.00643
O3 0.00794 0.03099 0.00920
O4 -0.05016 -0.03224 -0.02958
O5 -0.00160 0.00249 0.00225
O6 -0.00047 -0.00218 0.00317
O7 0.27389 -0.33141 0.00667
O8 0.00356 0.00936 -0.01228
O9 0.00101 0.00486 0.00150
O10 0.00114 -0.00841 0.00193
O11 -0.02372 0.01023 0.04416
O12 -0.00166 -0.00178 -0.00532
O13 -0.00750 -0.00017 0.00309
O14 0.01492 0.04893 -0.02726
O15 -0.00350 0.00256 0.00137
O16 0.00394 -0.00291 -0.00603
V1 0.00344 0.00366 -0.00197
V2 -0.00620 -0.02703 0.00459
V3 -0.00324 0.00153 -0.00061
V4 -0.21899 0.24798 -0.02646
Cu1 -0.00052 -0.00261 0.00408
Cu2 -0.00554 -0.00463 -0.00613
Cu3 0.02422 0.02148 0.01820
Y1 0.00489 0.00877 0.00353
Y2 -0.00250 -0.00511 0.01043

O7 moved by 0.00572 -0.01387 -0.00002
O1 0.02348 -0.01659 0.00455
O2 -0.01053 -0.01371 -0.00763
O3 -0.00828 -0.03282 -0.00607
O4 0.05435 0.03327 0.03058
O5 -0.00168 0.00066 -0.00013
O6 0.00454 -0.00016 -0.00239
O7 -0.25808 0.31747 -0.00319
O8 -0.00361 -0.01216 0.01274
O9 -0.00314 -0.00321 -0.00224
O10 -0.00661 0.00656 -0.00289
O11 0.02411 -0.01014 -0.04337
O12 0.00742 0.00437 0.00946
O13 0.00668 0.00302 -0.00393
O14 -0.01410 -0.05253 0.02877
O15 -0.00029 0.00181 0.00389
O16 0.00202 -0.00046 0.00272
V1 -0.00546 -0.00288 -0.00359
V2 0.01125 0.03056 -0.00395
V3 0.00264 -0.00472 -0.00284
V4 0.19872 -0.22682 0.02155
Cu1 -0.00404 -0.00204 -0.00466
Cu2 0.00488 0.00537 0.00685
Cu3 -0.02415 -0.02003 -0.01841
Y1 -0.00378 -0.01168 -0.00483
Y2 0.00367 0.00685 -0.01100

O7 moved by -0.00255 -0.00377 0.01429
O1 0.00450 -0.01026 -0.00511
O2 -0.00060 0.01231 0.00251
O3 0.00523 -0.00609 -0.01265
O4 -0.00186 -0.00440 0.00059
O5 -0.00275 0.00378 0.00910
O6 0.00267 -0.00080 0.00123
O7 -0.02547 0.03570 -0.12216
O8 -0.00483 -0.01496 0.01335
O9 -0.00272 0.00244 0.00578
O10 0.00514 0.00189 0.03334
O11 -0.01036 0.01246 -0.01397
O12 0.00811 0.00392 0.01700
O13 -0.00257 0.00284 0.00091
O14 0.00904 -0.01573 0.00129
O15 -0.00033 0.00071 0.00498
O16 0.00579 -0.00506 0.00153
V1 -0.00446 -0.00320 -0.01240
V2 0.00486 0.01418 0.01081
V3 -0.01106 -0.00559 -0.01434
V4 0.03300 -0.04780 0.05883
Cu1 -0.00365 -0.00178 -0.00636
Cu2 0.00149 -0.00020 -0.00403
Cu3 0.00375 0.00386 0.00409
Y1 -0.01776 0.01504 0.02959
Y2 0.00488 0.00673 -0.00391

O7 moved by 0.00255 0.00377 -0.01429
O1 -0.00379 0.00605 0.00434
O2 -0.00103 -0.01243 -0.00386
O3 -0.00516 0.00462 0.01563
O4 0.00766 0.00663 0.00139
O5 -0.00053 -0.00066 -0.00701
O6 0.00143 -0.00154 -0.00047
O7 0.02078 -0.03395 0.11930
O8 0.00463 0.01159 -0.01260
O9 0.00057 -0.00074 -0.00625
O10 -0.01072 -0.00384 -0.03563
O11 0.01093 -0.01223 0.01377
O12 -0.00220 -0.00128 -0.01247
O13 0.00146 -0.00014 -0.00147
O14 -0.00894 0.01141 0.00089
O15 -0.00343 0.00366 0.00032
O16 0.00016 0.00173 -0.00474
V1 0.00238 0.00388 0.00661
V2 0.00020 -0.01024 -0.00973
V3 0.01080 0.00261 0.01080
V4 -0.03220 0.05057 -0.05895
Cu1 -0.00093 -0.00286 0.00570
Cu2 -0.00204 0.00097 0.00480
Cu3 -0.00382 -0.00177 -0.00435
Y1 0.01759 -0.01699 -0.02925
Y2 -0.00380 -0.00506 0.00324

O8 moved by 0.01500 0.00000 -0.00001
O1 0.03845 -0.01444 0.01360
O2 0.01166 0.03163 -0.00950
O3 -0.03266 -0.00394 0.02536
O4 0.00268 0.00087 0.00446
O5 -0.00108 0.00124 -0.00152
O6 0.00228 -0.01195 0.00465
O7 -0.00266 0.00324 -0.00539
O8 -0.22228 -0.11235 -0.23368
O9 -0.00477 0.00243 0.00943
O10 -0.00013 -0.00083 0.00301
O11 0.00182 -0.00335 -0.00602
O12 0.01649 0.01784 0.00961
O13 -0.00277 -0.00128 0.00530
O14 0.00034 0.00228 0.00393
O15 -0.00034 0.00119 0.00472
O16 0.00656 -0.00498 0.00882
V1 -0.00110 0.00053 -0.01150
V2 0.19593 0.09694 0.16244
V3 -0.00618 0.00559 -0.00717
V4 -0.00345 -0.00364 0.00010
Cu1 0.01573 -0.00627 0.03066
Cu2 -0.00957 0.00279 0.00719
Cu3 -0.00592 -0.00496 0.00732
Y1 0.00089 0.00410 -0.01183
Y2 0.00012 -0.00267 -0.01401

O8 moved by -0.01500 0.00000 0.00001
O1 -0.03794 0.01017 -0.01487
O2 -0.01330 -0.03203 0.00840
O3 0.03321 0.00258 -0.02240
O4 0.00268 0.00114 -0.00274
O5 -0.00218 0.00189 0.00364
O6 0.00174 0.00967 -0.00390
O7 0.00014 -0.00341 0.00332
O8 0.22717 0.11502 0.24283
O9 0.00265 -0.00074 -0.00996
O10 -0.00539 -0.00109 -0.00446
O11 -0.00106 0.00342 0.00578
O12 -0.01052 -0.01501 -0.00512
O13 0.00168 0.00402 -0.00592
O14 0.00012 -0.00669 -0.00195
O15 -0.00341 0.00317 0.00053
O16 -0.00055 0.00161 -0.01189
V1 -0.00099 0.00021 0.00582
V2 -0.19575 -0.09873 -0.17118
V3 0.00582 -0.00860 0.00371
V4 0.00308 0.00783 -0.00101
Cu1 -0.02058 0.00171 -0.03027
Cu2 0.00902 -0.00190 -0.00651
Cu3 0.00504 0.00659 -0.00785
Y1 -0.00165 -0.00515 0.01258
Y2 0.00099 0.00432 0.01343

O8 moved by -0.00572 0.01387 0.00002
O1 -0.00612 -0.01929 -0.01698
O2 0.01289 0.01267 0.00660
O3 0.00153 0.00154 0.00916
O4 0.00275 0.00105 0.00112
O5 -0.00164 0.00077 -0.00003
O6 0.00194 0.00995 -0.00880
O7 -0.00182 0.00900 -0.00984
O8 -0.01967 -0.09014 -0.02321
O9 -0.00197 0.00082 0.00136
O10 -0.00298 -0.00102 -0.00095
O11 -0.00210 0.00691 0.00234
O12 0.01023 0.00556 0.00838
O13 -0.00060 0.00088 0.00066
O14 0.00047 -0.00148 0.00197
O15 -0.00468 0.00510 0.00584
O16 0.00546 -0.00563 -0.00132
V1 -0.00012 -0.00666 -0.00424
V2 0.02146 0.07182 0.05740
V3 0.00013 -0.00045 -0.00183
V4 0.00372 -0.00446 -0.00396
Cu1 -0.01714 0.00790 -0.02532
Cu2 -0.00020 -0.00233 0.00396
Cu3 -0.00163 -0.00371 0.00142
Y1 0.00015 0.00116 -0.00073
Y2 -0.00002 0.00005 -0.00301

O8 moved by 0.00572 -0.01387 -0.00002
O1 0.00688 0.01488 0.01625
O2 -0.01471 -0.01287 -0.00808
O3 -0.00185 -0.00306 -0.00578
O4 0.00258 0.00094 0.00060
O5 -0.00164 0.00237 0.00217
O6 0.00215 -0.01252 0.00981
O7 -0.00056 -0.00904 0.00756
O8 0.01952 0.08537 0.02288
O9 -0.00018 0.00089 -0.00181
O10 -0.00252 -0.00091 -0.00049
O11 0.00292 -0.00689 -0.00274
O12 -0.00434 -0.00301 -0.00410
O13 -0.00051 0.00185 -0.00123
O14 0.00001 -0.00281 -0.00001
O15 0.00087 -0.00068 -0.00050
O16 0.00056 0.00229 -0.00182
V1 -0.00184 0.00738 -0.00153
V2 -0.01529 -0.06598 -0.05491
V3 -0.00050 -0.00254 -0.00170
V4 -0.00408 0.00855 0.00322
Cu1 0.01205 -0.01221 0.02367
Cu2 -0.00042 0.00308 -0.00326
Cu3 0.00073 0.00550 -0.00192
Y1 -0.00090 -0.00213 0.00136
Y2 0.00109 0.00156 0.00232

O8 moved by -0.00255 -0.00377 0.01429
O1 0.02110 -0.01770 0.00034
O2 0.00163 0.01864 -0.02760
O3 -0.00191 0.00610 0.03167
O4 0.00481 0.00187 0.00741
O5 -0.00444 -0.00099 0.00372
O6 0.00639 -0.02090 0.00753
O7 0.00069 -0.01561 0.01230
O8 -0.16068 -0.06190 -0.33210
O9 -0.00557 0.00265 0.01156
O10 0.00207 -0.00002 0.00626
O11 0.00161 0.00014 -0.00825
O12 0.01186 0.01283 -0.00409
O13 -0.00403 -0.00264 0.00775
O14 0.00015 -0.00097 0.00598
O15 -0.00461 0.00653 0.00959
O16 0.01075 -0.00468 0.00590
V1 0.00548 0.00020 -0.01198
V2 0.10489 0.07121 0.19033
V3 -0.00580 0.00558 -0.01436
V4 -0.00905 0.00412 -0.00209
Cu1 0.03086 -0.00878 0.11548
Cu2 -0.00529 0.00314 0.01234
Cu3 -0.00305 0.00014 0.01054
Y1 0.00177 0.00285 -0.01896
Y2 0.00037 -0.00182 -0.01926

O8 moved by 0.00255 0.00377 -0.01429
O1 -0.02049 0.01360 -0.00090
O2 -0.00329 -0.01927 0.02669
O3 0.00157 -0.00791 -0.02900
O4 0.00055 0.00013 -0.00571
O5 0.00111 0.00407 -0.00152
O6 -0.00221 0.01829 -0.00664
O7 -0.00304 0.01585 -0.01472
O8 0.16041 0.06242 0.32547
O9 0.00345 -0.00094 -0.01206
O10 -0.00757 -0.00191 -0.00768
O11 -0.00083 0.00002 0.00804
O12 -0.00608 -0.01027 0.00816
O13 0.00292 0.00537 -0.00833
O14 0.00027 -0.00340 -0.00400
O15 0.00074 -0.00205 -0.00427
O16 -0.00466 0.00139 -0.00907
V1 -0.00743 0.00055 0.00635
V2 -0.10379 -0.07076 -0.19147
V3 0.00547 -0.00860 0.01082
V4 0.00876 0.00003 0.00118
Cu1 -0.03111 0.00443 -0.10696
Cu2 0.00480 -0.00235 -0.01161
Cu3 0.00229 0.00173 -0.01109
Y1 -0.00254 -0.00388 0.01963
Y2 0.00072 0.00347 0.01868

O9 moved by 0.01500 0.00000 -0.00001
O1 0.00125 -0.00290 -0.00149
O2 -0.00007 0.00240 -0.00256
O3 0.00481 -0.00299 -0.01312
O4 -0.00191 0.00240 -0.00396
O5 0.00309 -0.00589 0.01411
O6 0.01137 0.01877 -0.00907
O7 -0.00346 0.00128 -0.00286
O8 -0.00374 -0.00395 -0.00588
O9 -0.17571 -0.00018 0.12326
O10 0.00184 -0.00162 0.00132
O11 0.00228 0.00006 -0.00595
O12 -0.02230 -0.01231 -0.00563
O13 0.04547 -0.00204 -0.00199
O14 0.00680 -0.00456 0.00017
O15 0.02917 -0.01094 0.00025
O16 0.00201 0.00544 0.00620
V1 0.10186 -0.01268 -0.11314
V2 0.00077 0.00330 0.01083
V3 -0.01300 0.01509 -0.00866
V4 0.00187 0.00048 0.00864
Cu1 -0.00274 -0.00155 -0.00363
Cu2 -0.00497 -0.00146 0.00170
Cu3 -0.00111 -0.00031 0.00623
Y1 0.01200 0.00918 0.01680
Y2 0.00445 0.00496 -0.01160

O9 moved by -0.01500 0.00000 0.00001
O1 -0.00055 -0.00128 0.00080
O2 -0.00153 -0.00257 0.00134
O3 -0.00478 0.00151 0.01632
O4 0.00734 -0.00045 0.00572
O5 -0.00628 0.00902 -0.01212
O6 -0.00732 -0.02122 0.00986
O7 0.00106 -0.00135 0.00072
O8 0.00370 0.00105 0.00625
O9 0.17468 0.00368 -0.12026
O10 -0.00739 -0.00056 -0.00286
O11 -0.00148 0.00006 0.00573
O12 0.02785 0.01475 0.00990
O13 -0.04694 0.00538 0.00164
O14 -0.00647 0.00023 0.00188
O15 -0.03296 0.01523 0.00440
O16 0.00400 -0.00854 -0.00948
V1 -0.10263 0.01273 0.10274
V2 0.00427 0.00044 -0.00999
V3 0.01267 -0.01845 0.00539
V4 -0.00225 0.00365 -0.00951
Cu1 -0.00184 -0.00301 0.00295
Cu2 0.00443 0.00224 -0.00102
Cu3 0.00028 0.00207 -0.00683
Y1 -0.01282 -0.00995 -0.01556
Y2 -0.00503 -0.00465 0.01198

O9 moved by -0.00572 0.01387 0.00002
O1 0.00339 -0.00306 0.00420
O2 -0.00105 -0.00165 0.00010
O3 -0.00394 -0.00281 0.00769
O4 0.00451 0.00392 0.00176
O5 -0.01141 0.01220 -0.01294
O6 0.00015 -0.02430 -0.00131
O7 -0.00317 0.00235 0.00142
O8 0.00287 0.00008 0.00466
O9 0.06416 -0.10188 -0.08855
O10 -0.01021 0.02161 0.00017
O11 -0.00064 -0.00030 0.00231
O12 0.00935 0.00633 0.01070
O13 -0.01736 0.00740 0.00076
O14 -0.00070 -0.00212 -0.00564
O15 -0.01940 0.00749 0.01364
O16 -0.00185 0.03000 -0.00099
V1 -0.05428 0.05443 0.06775
V2 0.00135 0.00249 -0.00486
V3 0.02980 -0.03433 0.01115
V4 -0.00043 -0.00112 -0.00310
Cu1 -0.00302 -0.00275 -0.00133
Cu2 0.00275 0.00254 0.00016
Cu3 0.00008 0.00120 -0.00483
Y1 -0.00289 0.00701 -0.00549
Y2 0.01194 0.01529 0.00254

O9 moved by 0.00572 -0.01387 -0.00002
O1 -0.00263 -0.00116 -0.00480
O2 -0.00054 0.00149 -0.00132
O3 0.00395 0.00128 -0.00463
O4 0.00084 -0.00189 -0.00003
O5 0.00797 -0.00890 0.01466
O6 0.00389 0.02204 0.00213
O7 0.00075 -0.00240 -0.00355
O8 -0.00291 -0.00297 -0.00429
O9 -0.06607 0.10229 0.08869
O10 0.00464 -0.02278 -0.00145
O11 0.00143 0.00041 -0.00254
O12 -0.00333 -0.00356 -0.00630
O13 0.01567 -0.00475 -0.00123
O14 0.00121 -0.00223 0.00765
O15 0.01579 -0.00301 -0.00886
O16 0.00752 -0.03371 -0.00241
V1 0.05229 -0.05289 -0.07397
V2 0.00363 0.00128 0.00574
V3 -0.02963 0.03087 -0.01451
V4 0.00007 0.00521 0.00224
Cu1 -0.00157 -0.00197 0.00073
Cu2 -0.00329 -0.00173 0.00056
Cu3 -0.00091 0.00057 0.00420
Y1 0.00220 -0.00793 0.00637
Y2 -0.01097 -0.01357 -0.00307

O9 moved by -0.00255 -0.00377 0.01429
O1 0.00395 -0.00300 0.00904
O2 -0.00321 -0.00636 0.00691
O3 -0.01523 0.00093 0.03131
O4 0.00840 0.00279 0.00381
O5 0.00838 -0.01061 -0.01182
O6 -0.01598 -0.04012 0.01913
O7 -0.00139 0.00032 0.00485
O8 0.00946 0.00425 0.01553
O9 0.13980 -0.01217 -0.31459
O10 -0.01504 0.00066 -0.01360
O11 -0.00547 0.00117 0.01798
O12 0.02896 0.02269 0.03375
O13 -0.00759 0.01684 -0.01422
O14 0.00223 -0.01859 0.02426
O15 -0.04499 0.02797 -0.02834
O16 -0.00049 -0.00387 -0.01874
V1 -0.11161 0.01953 0.24891
V2 0.00231 0.00105 -0.02573
V3 0.00507 -0.01454 0.03768
V4 0.00686 0.01341 -0.02257
Cu1 -0.00348 -0.00509 0.00030
Cu2 0.00646 0.00202 -0.01136
Cu3 0.00121 0.00376 -0.01840
Y1 -0.00593 -0.01014 -0.00267
Y2 0.00734 0.00709 0.02856

O9 moved by 0.00255 0.00377 -0.01429
O1 -0.00326 -0.00120 -0.00974
O2 0.00160 0.00619 -0.00811
O3 0.01511 -0.00239 -0.02793
O4 -0.00303 -0.00080 -0.00218
O5 -0.01164 0.01375 0.01426
O6 0.02039 0.03847 -0.01867
O7 -0.00103 -0.00040 -0.00706
O8 -0.00950 -0.00715 -0.01515
O9 -0.15245 0.01799 0.33197
O10 0.00947 -0.00308 0.01195
O11 0.00630 -0.00103 -0.01825
O12 -0.02369 -0.02047 -0.02999
O13 0.00630 -0.01425 0.01338
O14 -0.00161 0.01419 -0.02228
O15 0.04211 -0.02422 0.03470
O16 0.00657 0.00095 0.01555
V1 0.12090 -0.02273 -0.27494
V2 0.00272 0.00270 0.02660
V3 -0.00565 0.01210 -0.04126
V4 -0.00722 -0.00930 0.02191
Cu1 -0.00114 0.00048 -0.00116
Cu2 -0.00714 -0.00130 0.01198
Cu3 -0.00206 -0.00206 0.01795
Y1 0.00555 0.00985 0.00499
Y2 -0.00757 -0.00630 -0.02855

O10 moved by 0.01500 0.00000 -0.00001
O1 0.00452 -0.00321 0.00512
O2 -0.00307 -0.00146 0.00411
O3 -0.00494 -0.00042 0.00702
O4 0.02451 0.00108 0.00254
O5 -0.02553 0.00729 0.03567
O6 0.00327 0.00474 0.00012
O7 -0.00692 0.00178 0.00650
O8 0.00261 -0.00062 0.00591
O9 0.00348 -0.00516 -0.01382
O10 -0.27230 -0.08636 -0.13586
O11 -0.00192 0.00179 0.00813
O12 0.00090 0.00007 0.00412
O13 0.02611 0.03955 -0.02583
O14 -0.00054 -0.00789 0.00185
O15 -0.00601 0.00676 -0.00153
O16 0.05415 -0.03018 -0.00388
V1 -0.00173 -0.00454 0.00333
V2 0.00076 0.00464 -0.00881
V3 0.20893 0.07955 0.11210
V4 0.00828 0.00152 -0.00607
Cu1 -0.00549 -0.00031 -0.00385
Cu2 -0.00380 -0.00343 -0.01098
Cu3 -0.00064 0.00037 -0.00499
Y1 -0.00467 0.01058 0.00660
Y2 0.00006 -0.01613 0.01252

O10 moved by -0.01500 0.00000 0.00001
O1 -0.00378 -0.00098 -0.00579
O2 0.00149 0.00128 -0.00538
O3 0.00496 -0.00107 -0.00389
O4 -0.01880 0.00102 -0.00051
O5 0.02309 -0.00421 -0.03425
O6 0.00080 -0.00727 0.00068
O7 0.00446 -0.00188 -0.00900
O8 -0.00266 -0.00227 -0.00558
O9 -0.00572 0.00706 0.01346
O10 0.27904 0.09094 0.14465
O11 0.00275 -0.00169 -0.00844
O12 0.00502 0.00258 0.00015
O13 -0.02759 -0.03730 0.02559
O14 0.00105 0.00330 -0.00006
O15 0.00222 -0.00265 0.00698
O16 -0.04840 0.02719 0.00038
V1 -0.00033 0.00551 -0.00923
V2 0.00425 -0.00090 0.00974
V3 -0.22308 -0.08918 -0.12639
V4 -0.00904 0.00275 0.00564
Cu1 0.00095 -0.00437 0.00328
Cu2 0.00333 0.00428 0.01180
Cu3 -0.00017 0.00139 0.00445
Y1 0.00452 -0.01230 -0.00524
Y2 0.00165 0.01877 -0.01305

O10 moved by -0.00572 0.01387 0.00002
O1 -0.00319 -0.00171 -0.00522
O2 -0.00049 0.00054 -0.00073
O3 0.00338 0.00273 0.00248
O4 -0.00512 -0.00265 0.00487
O5 0.00586 0.00391 0.00285
O6 0.00239 -0.00039 -0.00015
O7 0.00383 -0.00700 -0.00241
O8 -0.00088 -0.00176 -0.00103
O9 -0.00321 0.02492 0.01226
O10 0.01846 -0.11289 0.01388
O11 0.00004 -0.00003 0.00091
O12 0.00292 0.00124 0.00210
O13 0.00125 0.00109 0.01284
O14 -0.00582 0.01426 0.01327
O15 -0.00982 0.01867 -0.01128
O16 -0.00233 -0.01508 -0.00931
V1 0.01368 -0.00810 -0.01100
V2 0.00439 -0.00038 0.00144
V3 -0.01462 0.04536 -0.00664
V4 0.00146 0.00592 -0.01406
Cu1 -0.00328 -0.00155 0.00039
Cu2 -0.00009 -0.00065 0.00037
Cu3 -0.00029 0.00159 -0.00027
Y1 -0.01011 0.01638 -0.00840
Y2 0.00162 0.01557 0.00285

O10 moved by 0.00572 -0.01387 -0.00002
O1 0.00405 -0.00250 0.00474
O2 -0.00115 -0.00073 -0.00042
O3 -0.00347 -0.00424 0.00069
O4 0.01044 0.00463 -0.00319
O5 -0.00938 -0.00057 -0.00020
O6 0.00173 -0.00182 0.00092
O7 -0.00629 0.00699 0.00018
O8 0.00088 -0.00112 0.00147
O9 0.00128 -0.02371 -0.01318
O10 -0.02777 0.11098 -0.01815
O11 0.00075 0.00016 -0.00105
O12 0.00293 0.00138 0.00220
O13 -0.00212 0.00210 -0.01382
O14 0.00622 -0.01854 -0.01102
O15 0.00609 -0.01417 0.01635
O16 0.00820 0.01149 0.00598
V1 -0.01580 0.00868 0.00544
V2 0.00054 0.00421 -0.00071
V3 0.01613 -0.04788 0.00425
V4 -0.00170 -0.00164 0.01308
Cu1 -0.00130 -0.00307 -0.00113
Cu2 -0.00051 0.00137 0.00015
Cu3 -0.00053 0.00014 -0.00035
Y1 0.01054 -0.01904 0.01091
Y2 0.00025 -0.01309 -0.00311

O10 moved by -0.00255 -0.00377 0.01429
O1 0.00413 -0.00412 0.00501
O2 -0.00276 -0.00017 0.00357
O3 -0.00409 -0.00245 0.00130
O4 -0.00068 0.00546 0.00393
O5 0.00777 0.01092 0.02144
O6 0.00183 -0.00117 0.00324
O7 -0.00251 0.00321 0.03236
O8 0.00308 -0.00036 0.00692
O9 0.00023 -0.00235 -0.01194
O10 -0.06741 0.01592 -0.14715
O11 -0.00277 0.00234 0.01072
O12 0.00438 0.00219 0.00940
O13 0.00233 0.01441 -0.02977
O14 0.00267 0.00043 0.00183
O15 0.00377 -0.01607 0.01290
O16 0.00562 -0.01143 0.00032
V1 -0.01075 0.00495 -0.00359
V2 -0.00113 0.00455 -0.00808
V3 0.05137 0.00477 0.09309
V4 0.01449 -0.01144 -0.01915
Cu1 -0.00212 -0.00135 -0.00859
Cu2 -0.00068 -0.00208 -0.01180
Cu3 -0.00212 0.00116 -0.00899
Y1 0.00285 -0.00317 0.02398
Y2 -0.00748 -0.01413 0.01907

O10 moved by 0.00255 0.00377 -0.01429
O1 -0.00336 -0.00011 -0.00561
O2 0.00116 0.00002 -0.00476
O3 0.00405 0.00090 0.00179
O4 0.00589 -0.00339 -0.00227
O5 -0.01147 -0.00798 -0.01940
O6 0.00221 -0.00118 -0.00243
O7 0.00016 -0.00322 -0.03348
O8 -0.00309 -0.00253 -0.00648
O9 -0.00244 0.00417 0.01146
O10 0.06165 -0.01650 0.14359
O11 0.00353 -0.00219 -0.01091
O12 0.00153 0.00046 -0.00505
O13 -0.00334 -0.01174 0.02916
O14 -0.00215 -0.00484 0.00007
O15 -0.00756 0.02074 -0.00776
O16 0.00056 0.00798 -0.00356
V1 0.00875 -0.00424 -0.00229
V2 0.00608 -0.00077 0.00888
V3 -0.05222 -0.00817 -0.09607
V4 -0.01464 0.01538 0.01822
Cu1 -0.00247 -0.00327 0.00786
Cu2 0.00010 0.00283 0.01245
Cu3 0.00125 0.00060 0.00833
Y1 -0.00277 0.00124 -0.02243
Y2 0.00861 0.01582 -0.01932

O11 moved by 0.01500 0.00000 -0.00001
O1 -0.00356 0.00679 0.00509
O2 0.05963 0.00416 -0.00155
O3 0.00136 -0.00558 0.00891
O4 -0.02486 -0.00300 0.00432
O5 -0.00469 0.00053 -0.00157
O6 -0.00271 -0.00363 -0.00179
O7 0.02738 -0.01419 -0.01105
O8 0.00146 -0.00353 0.00119
O9 0.00081 0.00051 -0.00619
O10 -0.00510 -0.00231 -0.00481
O11 -0.18777 -0.00780 0.06612
O12 0.00737 0.00406 -0.01625
O13 0.00070 0.00161 -0.00239
O14 0.00792 0.00860 -0.00722
O15 -0.00341 0.00322 0.00077
O16 0.00176 -0.00011 -0.00489
V1 0.00317 0.00505 0.00692
V2 -0.00072 0.00211 -0.00233
V3 0.00148 -0.00071 0.00427
V4 0.07577 -0.01127 -0.09235
Cu1 -0.00365 -0.00400 0.00015
Cu2 0.04855 0.02029 0.04364
Cu3 -0.00019 -0.00048 0.00307
Y1 0.00074 0.00228 0.00236
Y2 -0.00141 -0.00262 0.00557

O11 moved by -0.01500 0.00000 0.00001
O1 0.00445 -0.01105 -0.00584
O2 -0.06128 -0.00359 0.00060
O3 -0.00126 0.00408 -0.00595
O4 0.02997 0.00491 -0.00259
O5 0.00137 0.00264 0.00378
O6 0.00681 0.00128 0.00247
O7 -0.03011 0.01391 0.00841
O8 -0.00143 0.00072 -0.00078
O9 -0.00295 0.00119 0.00571
O10 -0.00041 0.00039 0.00336
O11 0.19050 0.00849 -0.06675
O12 -0.00154 -0.00147 0.02085
O13 -0.00180 0.00113 0.00179
O14 -0.00757 -0.01321 0.00919
O15 -0.00036 0.00114 0.00451
O16 0.00420 -0.00325 0.00168
V1 -0.00527 -0.00441 -0.01271
V2 0.00575 0.00144 0.00329
V3 -0.00183 -0.00231 -0.00776
V4 -0.07633 0.01521 0.08944
Cu1 -0.00091 -0.00062 -0.00078
Cu2 -0.04806 -0.01846 -0.04045
Cu3 -0.00289 0.00080 -0.00369
Y1 -0.00156 -0.00322 -0.00161
Y2 0.00254 0.00427 -0.00618

O11 moved by -0.00572 0.01387 0.00002
O1 -0.00032 0.00938 -0.00130
O2 -0.01808 -0.00379 -0.00027
O3 -0.00681 0.00846 -0.00749
O4 0.01013 0.00219 0.00868
O5 -0.00088 0.00107 0.00813
O6 -0.00164 -0.00478 0.01085
O7 -0.02199 0.01137 0.01413
O8 -0.00377 0.00505 0.00079
O9 -0.00178 0.00062 0.00300
O10 -0.00024 0.00013 0.00348
O11 0.06535 -0.07713 -0.11035
O12 0.00313 0.00104 -0.00168
O13 -0.00205 0.00062 0.00132
O14 -0.00536 -0.02338 0.00016
O15 -0.00074 0.00136 0.00355
O16 0.00273 -0.00098 0.00020
V1 0.00171 0.00638 -0.00589
V2 0.01977 -0.01413 0.00541
V3 0.00070 -0.00434 -0.00947
V4 -0.03935 0.05984 0.08071
Cu1 -0.00267 -0.00408 -0.00201
Cu2 -0.00371 0.01260 -0.00200
Cu3 0.00588 0.01326 0.00623
Y1 -0.00203 -0.00453 -0.00230
Y2 0.00205 0.00378 -0.00390

O11 moved by 0.00572 -0.01387 -0.00002
O1 0.00094 -0.01370 0.00058
O2 0.01594 0.00343 -0.00089
O3 0.00673 -0.00982 0.01029
O4 -0.00463 -0.00009 -0.00681
O5 -0.00235 0.00212 -0.00583
O6 0.00574 0.00235 -0.01005
O7 0.01992 -0.01150 -0.01686
O8 0.00361 -0.00778 -0.00040
O9 -0.00034 0.00107 -0.00351
O10 -0.00526 -0.00204 -0.00491
O11 -0.06386 0.07644 0.11143
O12 0.00278 0.00161 0.00591
O13 0.00095 0.00213 -0.00192
O14 0.00582 0.01900 0.00182
O15 -0.00304 0.00303 0.00174
O16 0.00322 -0.00235 -0.00342
V1 -0.00370 -0.00562 0.00013
V2 -0.01440 0.01775 -0.00440
V3 -0.00101 0.00128 0.00588
V4 0.03863 -0.05457 -0.08177
Cu1 -0.00192 -0.00056 0.00132
Cu2 0.00269 -0.01216 0.00206
Cu3 -0.00667 -0.01142 -0.00676
Y1 0.00120 0.00348 0.00307
Y2 -0.00096 -0.00208 0.00329

O11 moved by -0.00255 -0.00377 0.01429
O1 -0.00132 -0.00468 -0.01165
O2 -0.00919 0.01064 -0.01914
O3 0.01178 -0.00858 -0.00923
O4 0.03437 0.01516 0.03206
O5 -0.00344 0.00876 0.01822
O6 -0.00981 0.00105 0.02562
O7 -0.04211 0.02926 -0.01537
O8 -0.00504 -0.00238 -0.00935
O9 -0.00691 0.00120 0.01758
O10 0.00506 0.00333 0.01252
O11 0.09246 -0.06277 -0.36226
O12 -0.00172 -0.00255 0.01937
O13 -0.00621 -0.00284 0.01048
O14 -0.01918 -0.03954 0.02092
O15 0.00233 -0.00125 0.01045
O16 0.00381 -0.00256 0.00745
V1 0.00178 0.00624 -0.02672
V2 0.00249 -0.00433 0.03111
V3 0.00288 -0.00523 -0.03219
V4 -0.08434 0.04322 0.27332
Cu1 -0.00105 -0.00192 -0.00120
Cu2 0.01256 0.00257 0.03619
Cu3 0.02161 0.01390 0.00924
Y1 -0.00412 -0.00640 -0.01270
Y2 0.00334 0.00971 -0.02474

O11 moved by 0.00255 0.00377 -0.01429
O1 0.00224 0.00063 0.01112
O2 0.00726 -0.01115 0.01790
O3 -0.01182 0.00706 0.01264
O4 -0.03007 -0.01357 -0.03102
O5 0.00033 -0.00565 -0.01642
O6 0.01402 -0.00303 -0.02470
O7 0.04071 -0.03011 0.01422
O8 0.00501 -0.00067 0.00966
O9 0.00484 0.00051 -0.01825
O10 -0.01067 -0.00534 -0.01413
O11 -0.10216 0.06706 0.38071
O12 0.00757 0.00519 -0.01495
O13 0.00519 0.00562 -0.01120
O14 0.02013 0.03616 -0.01945
O15 -0.00616 0.00566 -0.00522
O16 0.00215 -0.00079 -0.01082
V1 -0.00386 -0.00576 0.02122
V2 0.00231 0.00860 -0.03060
V3 -0.00332 0.00231 0.02919
V4 0.09323 -0.04424 -0.29590
Cu1 -0.00348 -0.00265 0.00066
Cu2 -0.01119 -0.00042 -0.03257
Cu3 -0.02337 -0.01268 -0.00997
Y1 0.00348 0.00552 0.01345
Y2 -0.00233 -0.00825 0.02442

O12 moved by 0.01500 0.00000 -0.00001
O1 0.00262 -0.00466 -0.00010
O2 -0.00080 -0.00425 0.00294
O3 -0.00345 0.00046 0.00928
O4 0.00430 0.00080 0.00272
O5 -0.00096 -0.00227 -0.00480
O6 0.01833 0.03142 -0.00967
O7 0.00554 -0.00217 0.00500
O8 0.01343 0.01187 0.01545
O9 -0.02637 -0.00271 0.02213
O10 -0.00483 -0.00182 0.00017
O11 0.00481 0.00208 -0.00368
O12 -0.16065 -0.10078 -0.10785
O13 0.00035 0.00676 0.00068
O14 -0.00083 -0.00349 0.00482
O15 0.04735 -0.01388 0.01509
O16 -0.00431 0.00221 -0.01183
V1 0.12328 0.07250 0.09044
V2 -0.00072 -0.00078 -0.00827
V3 0.00170 -0.00832 0.00265
V4 -0.00406 0.00636 -0.00217
Cu1 -0.00383 0.00020 0.00906
Cu2 -0.01027 0.00572 0.00279
Cu3 0.00097 0.00230 -0.01664
Y1 -0.00138 -0.00346 -0.00954
Y2 -0.00019 0.00592 -0.00869

O12 moved by -0.01500 0.00000 0.00001
O1 -0.00196 0.00052 -0.00052
O2 -0.00072 0.00396 -0.00412
O3 0.00345 -0.00196 -0.00615
O4 0.00110 0.00120 -0.00096
O5 -0.00226 0.00539 0.00689
O6 -0.01414 -0.03345 0.01040
O7 -0.00794 0.00209 -0.00708
O8 -0.01359 -0.01499 -0.01531
O9 0.02373 0.00431 -0.02228
O10 -0.00070 -0.00011 -0.00161
O11 -0.00413 -0.00201 0.00344
O12 0.16423 0.10111 0.10535
O13 -0.00144 -0.00396 -0.00130
O14 0.00127 -0.00090 -0.00282
O15 -0.05077 0.01835 -0.00923
O16 0.01038 -0.00535 0.00843
V1 -0.12185 -0.06793 -0.09041
V2 0.00583 0.00457 0.00914
V3 -0.00201 0.00521 -0.00605
V4 0.00368 -0.00220 0.00125
Cu1 -0.00177 -0.00639 -0.00937
Cu2 0.00968 -0.00509 -0.00202
Cu3 -0.00189 -0.00056 0.01605
Y1 0.00057 0.00239 0.01021
Y2 0.00131 -0.00421 0.00806

O12 moved by -0.00572 0.01387 0.00002
O1 -0.00150 -0.00044 0.00495
O2 0.00037 0.01234 -0.01071
O3 -0.00146 -0.00037 0.00437
O4 0.00240 0.00078 0.00023
O5 -0.00579 0.01263 0.00710
O6 0.01489 0.01740 0.00351
O7 -0.00049 -0.00094 -0.00070
O8 0.01002 0.00400 0.01100
O9 -0.00387 0.00200 0.00981
O10 -0.00311 -0.00118 -0.00057
O11 0.00120 0.00002 -0.00184
O12 -0.02778 -0.11412 -0.01300
O13 -0.00071 0.00230 0.00009
O14 0.00011 -0.00241 0.00200
O15 0.00073 -0.01990 -0.01077
O16 0.00005 0.01048 -0.01878
V1 0.01063 0.06821 0.03455
V2 0.00103 -0.00752 -0.00395
V3 0.00761 -0.01057 -0.00537
V4 -0.00002 0.00312 0.00012
Cu1 -0.00337 0.01662 -0.00103
Cu2 0.00220 -0.00470 0.00407
Cu3 -0.00282 0.01032 -0.00893
Y1 -0.00109 -0.00169 -0.00330
Y2 0.00079 0.00362 -0.00285

O12 moved by 0.00572 -0.01387 -0.00002
O1 0.00225 -0.00377 -0.00569
O2 -0.00198 -0.01234 0.00925
O3 0.00150 -0.00115 -0.00135
O4 0.00296 0.00124 0.00148
O5 0.00244 -0.00930 -0.00477
O6 -0.01068 -0.02003 -0.00246
O7 -0.00195 0.00088 -0.00144
O8 -0.01009 -0.00684 -0.01066
O9 0.00200 -0.00024 -0.01060
O10 -0.00237 -0.00073 -0.00088
O11 -0.00047 0.00006 0.00162
O12 0.03507 0.11887 0.01718
O13 -0.00041 0.00037 -0.00069
O14 0.00035 -0.00196 -0.00006
O15 -0.00444 0.02438 0.01602
O16 0.00583 -0.01380 0.01571
V1 -0.01328 -0.06868 -0.04087
V2 0.00394 0.01130 0.00490
V3 -0.00793 0.00756 0.00178
V4 -0.00032 0.00098 -0.00096
Cu1 -0.00234 -0.02224 0.00073
Cu2 -0.00270 0.00548 -0.00333
Cu3 0.00204 -0.00870 0.00856
Y1 0.00033 0.00069 0.00415
Y2 0.00028 -0.00202 0.00237

O12 moved by -0.00255 -0.00377 0.01429
O1 -0.00561 0.00605 0.00746
O2 0.00231 -0.01792 0.00551
O3 -0.00318 0.00025 0.01091
O4 0.01022 0.00284 0.01010
O5 -0.00127 0.00095 -0.00581
O6 0.00709 0.02162 -0.02658
O7 0.00361 -0.00395 0.01173
O8 0.00060 0.00277 -0.00929
O9 -0.00068 0.00728 0.02304
O10 -0.00021 0.00005 0.00671
O11 -0.01849 -0.01156 0.01227
O12 -0.04699 0.00239 -0.20861
O13 -0.00246 0.00058 0.00582
O14 -0.00340 -0.00712 0.00935
O15 0.01145 -0.00766 0.00646
O16 0.00497 -0.02712 0.02146
V1 0.05508 0.03811 0.12862
V2 0.01252 0.00363 -0.00285
V3 -0.00880 0.00361 -0.00655
V4 -0.00386 0.00622 -0.02019
Cu1 -0.01468 -0.03451 0.02822
Cu2 -0.00590 0.00580 0.01507
Cu3 0.00676 0.00595 0.01568
Y1 -0.00110 -0.00246 -0.01807
Y2 0.00205 0.00421 -0.02047

O12 moved by 0.00255 0.00377 -0.01429
O1 0.00644 -0.01045 -0.00816
O2 -0.00402 0.01809 -0.00683
O3 0.00320 -0.00177 -0.00788
O4 -0.00504 -0.00087 -0.00846
O5 -0.00197 0.00211 0.00787
O6 -0.00301 -0.02381 0.02718
O7 -0.00614 0.00396 -0.01418
O8 -0.00055 -0.00557 0.00985
O9 -0.00125 -0.00540 -0.02338
O10 -0.00534 -0.00198 -0.00823
O11 0.01974 0.01197 -0.01273
O12 0.05051 -0.00163 0.21664
O13 0.00141 0.00217 -0.00648
O14 0.00390 0.00283 -0.00747
O15 -0.01532 0.01211 -0.00129
O16 0.00089 0.02328 -0.02427
V1 -0.05438 -0.03517 -0.13311
V2 -0.00760 0.00009 0.00369
V3 0.00845 -0.00667 0.00325
V4 0.00365 -0.00212 0.01958
Cu1 0.00923 0.02852 -0.02909
Cu2 0.00529 -0.00501 -0.01453
Cu3 -0.00742 -0.00351 -0.02097
Y1 0.00031 0.00142 0.01892
Y2 -0.00096 -0.00257 0.02009

O13 moved by 0.01500 0.00000 -0.00001
O1 -0.00351 -0.00062 -0.00521
O2 0.00066 0.00099 -0.00398
O3 0.00705 0.00091 0.00457
O4 0.00105 -0.00625 -0.00012
O5 0.00341 -0.00449 -0.02247
O6 0.00406 -0.00221 0.00706
O7 0.00276 -0.00593 -0.00401
O8 -0.00225 -0.00241 -0.00411
O9 0.04504 0.00174 0.00082
O10 0.02412 0.01217 0.01032
O11 0.00164 -0.00104 -0.00617
O12 0.00384 0.00151 0.00031
O13 -0.17679 -0.08696 0.09291
O14 0.00228 0.01080 -0.00528
O15 -0.00222 0.00981 0.00670
O16 -0.02328 0.00403 0.00346
V1 -0.01224 -0.00812 -0.01274
V2 0.00574 -0.00077 0.00794
V3 0.09876 0.10039 -0.06644
V4 -0.00229 -0.00089 0.00281
Cu1 -0.00075 -0.00227 0.00453
Cu2 0.00382 0.00245 0.00787
Cu3 -0.00072 0.00130 0.00308
Y1 0.00636 0.00531 -0.01444
Y2 0.01349 -0.02944 -0.00743

O13 moved by -0.01500 0.00000 0.00001
O1 0.00434 -0.00360 0.00464
O2 -0.00227 -0.00116 0.00279
O3 -0.00719 -0.00252 -0.00142
O4 0.00432 0.00819 0.00169
O5 -0.00671 0.00770 0.02469
O6 0.00007 -0.00008 -0.00631
O7 -0.00534 0.00607 0.00194
O8 0.00223 -0.00048 0.00451
O9 -0.04737 -0.00065 -0.00176
O10 -0.02967 -0.01362 -0.01209
O11 -0.00085 0.00117 0.00596
O12 0.00204 0.00110 0.00396
O13 0.17743 0.08613 -0.09284
O14 -0.00177 -0.01530 0.00729
O15 -0.00141 -0.00539 -0.00133
O16 0.02896 -0.00739 -0.00659
V1 0.01008 0.00898 0.00727
V2 -0.00080 0.00457 -0.00711
V3 -0.09819 -0.09953 0.06049
V4 0.00211 0.00503 -0.00360
Cu1 -0.00384 -0.00237 -0.00521
Cu2 -0.00439 -0.00168 -0.00727
Cu3 -0.00012 0.00043 -0.00369
Y1 -0.00914 -0.00609 0.01698
Y2 -0.01249 0.03050 0.00701

O13 moved by -0.00572 0.01387 0.00002
O1 0.00246 -0.00360 0.00073
O2 0.00107 0.00223 -0.00363
O3 -0.00457 -0.00163 -0.01638
O4 -0.00080 0.01940 0.01019
O5 -0.00027 -0.01943 -0.02901
O6 -0.00212 -0.01129 0.00175
O7 -0.00271 0.00063 0.00108
O8 -0.00162 -0.00257 -0.00287
O9 -0.02184 0.00514 0.01488
O10 0.02234 0.00808 0.01772
O11 0.00014 -0.00017 -0.00204
O12 0.00754 0.00425 0.00372
O13 -0.01552 -0.25382 0.07425
O14 0.01084 0.00894 -0.01167
O15 0.00684 0.01331 0.01794
O16 -0.00790 0.03398 -0.01133
V1 -0.01113 0.00640 -0.02389
V2 -0.00261 0.00327 0.00980
V3 0.04987 0.16316 -0.07295
V4 -0.00586 -0.00512 -0.00057
Cu1 0.00081 -0.00399 0.00564
Cu2 0.00342 0.00198 0.00666
Cu3 -0.00058 0.00163 -0.00060
Y1 -0.02332 0.01927 0.01613
Y2 -0.00446 0.00996 -0.00556

O13 moved by 0.00572 -0.01387 -0.00002
O1 -0.00176 -0.00059 -0.00143
O2 -0.00267 -0.00239 0.00242
O3 0.00462 0.00023 0.01969
O4 0.00630 -0.01744 -0.00816
O5 -0.00315 0.02228 0.03095
O6 0.00628 0.00900 -0.00086
O7 0.00036 -0.00078 -0.00326
O8 0.00158 -0.00033 0.00326
O9 0.02023 -0.00325 -0.01551
O10 -0.02820 -0.01036 -0.01920
O11 0.00065 0.00030 0.00181
O12 -0.00169 -0.00161 0.00052
O13 0.00894 0.25726 -0.07187
O14 -0.01055 -0.01330 0.01379
O15 -0.01085 -0.00901 -0.01296
O16 0.01415 -0.03689 0.00760
V1 0.00908 -0.00599 0.01812
V2 0.00767 0.00044 -0.00895
V3 -0.04549 -0.16217 0.06562
V4 0.00546 0.00935 -0.00028
Cu1 -0.00536 -0.00058 -0.00629
Cu2 -0.00396 -0.00122 -0.00600
Cu3 -0.00025 0.00013 0.00002
Y1 0.02180 -0.02064 -0.01454
Y2 0.00685 -0.01244 0.00552

O13 moved by -0.00255 -0.00377 0.01429
O1 0.00224 -0.00202 0.00468
O2 -0.00501 -0.00524 0.00710
O3 -0.00151 -0.00952 0.02873
O4 0.00433 0.01248 0.00369
O5 -0.01131 0.00519 0.03907
O6 0.00681 0.00550 0.00801
O7 -0.00287 0.00470 0.00107
O8 0.00641 0.00231 0.01206
O9 -0.00982 -0.00018 -0.01868
O10 -0.04133 -0.00345 -0.04136
O11 -0.00186 0.00127 0.01278
O12 0.00244 0.00128 0.00878
O13 0.13672 0.20020 -0.20669
O14 -0.00876 -0.02437 0.01327
O15 -0.00198 0.00346 0.00109
O16 0.03171 -0.03475 -0.00035
V1 -0.00263 -0.00335 0.00535
V2 0.00600 0.00275 -0.02490
V3 -0.09153 -0.16989 0.14774
V4 0.00002 0.00798 -0.01011
Cu1 -0.00563 -0.00051 -0.01228
Cu2 -0.00333 -0.00270 -0.01748
Cu3 0.00044 0.00026 -0.00824
Y1 -0.00321 -0.01335 0.01969
Y2 -0.00631 0.02197 0.02696

O13 moved by 0.00255 0.00377 -0.01429
O1 -0.00148 -0.00218 -0.00529
O2 0.00341 0.00505 -0.00831
O3 0.00165 0.00787 -0.02548
O4 0.00094 -0.01050 -0.00221
O5 0.00835 -0.00180 -0.03770
O6 -0.00283 -0.00802 -0.00717
O7 0.00039 -0.00466 -0.00313
O8 -0.00640 -0.00517 -0.01162
O9 0.00753 0.00211 0.01834
O10 0.03619 0.00130 0.04058
O11 0.00264 -0.00114 -0.01299
O12 0.00354 0.00142 -0.00439
O13 -0.14363 -0.21002 0.21078
O14 0.00905 0.01960 -0.01110
O15 -0.00173 0.00108 0.00436
O16 -0.02634 0.03189 -0.00292
V1 0.00031 0.00399 -0.01164
V2 -0.00105 0.00101 0.02576
V3 0.09882 0.17951 -0.15751
V4 -0.00020 -0.00382 0.00931
Cu1 0.00104 -0.00414 0.01165
Cu2 0.00287 0.00351 0.01819
Cu3 -0.00127 0.00149 0.00760
Y1 0.00070 0.01265 -0.01776
Y2 0.00750 -0.02102 -0.02734

O14 moved by 0.01500 0.00000 -0.00001
O1 -0.00350 0.00671 0.00194
O2 0.00222 -0.00264 0.00858
O3 0.04784 0.00333 0.00469
O4 0.02717 0.01474 0.01029
O5 -0.00104 -0.00005 -0.00369
O6 0.00331 -0.00012 -0.00253
O7 -0.03082 0.00344 0.00391
O8 0.00010 -0.00114 0.00024
O9 0.00564 0.00260 0.00334
O10 -0.00357 -0.00780 -0.00009
O11 0.00816 -0.00282 -0.02022
O12 0.00188 0.00076 -0.00206
O13 0.00146 0.01386 -0.00606
O14 -0.16929 -0.08878 0.07634
O15 -0.00636 0.00419 -0.00212
O16 0.00708 -0.00662 -0.00425
V1 0.00227 -0.00203 0.00305
V2 -0.00584 -0.00985 -0.01441
V3 -0.00188 -0.00353 0.00048
V4 0.09763 0.10071 -0.05352
Cu1 -0.00212 -0.00202 0.00209
Cu2 0.00363 0.00225 0.00660
Cu3 -0.00184 0.00002 0.00525
Y1 0.01180 -0.03086 -0.00499
Y2 0.00610 0.00565 -0.01288

O14 moved by -0.01500 0.00000 0.00001
O1 0.00414 -0.01098 -0.00267
O2 -0.00391 0.00240 -0.00976
O3 -0.04747 -0.00421 -0.00123
O4 -0.02180 -0.01322 -0.00833
O5 -0.00224 0.00317 0.00580
O6 0.00078 -0.00223 0.00329
O7 0.02870 -0.00347 -0.00614
O8 -0.00012 -0.00173 0.00018
O9 -0.00764 -0.00081 -0.00391
O10 -0.00197 0.00590 -0.00125
O11 -0.00732 0.00285 0.01983
O12 0.00400 0.00188 0.00629
O13 -0.00259 -0.01100 0.00539
O14 0.16801 0.08758 -0.07474
O15 0.00248 0.00022 0.00731
O16 -0.00099 0.00312 0.00094
V1 -0.00423 0.00274 -0.00873
V2 0.01097 0.01350 0.01500
V3 0.00142 0.00048 -0.00400
V4 -0.09857 -0.10003 0.05474
Cu1 -0.00245 -0.00260 -0.00272
Cu2 -0.00417 -0.00147 -0.00581
Cu3 0.00096 0.00171 -0.00581
Y1 -0.01248 0.03042 0.00557
Y2 -0.00346 -0.00424 0.01076

O14 moved by -0.00572 0.01387 0.00002
O1 0.00285 0.01577 0.01360
O2 -0.00395 -0.00965 -0.00141
O3 -0.01807 0.00309 0.01543
O4 0.03026 0.00832 0.01988
O5 -0.00177 0.00128 -0.00183
O6 0.00421 0.00091 -0.00308
O7 -0.01442 0.03904 -0.00954
O8 0.00409 0.00080 0.00273
O9 -0.00584 -0.00072 -0.01825
O10 -0.00772 0.01600 0.00430
O11 0.00753 -0.01572 -0.03173
O12 0.00214 0.00082 -0.00151
O13 0.01082 0.01273 -0.01313
O14 -0.01356 -0.27955 0.08237
O15 0.00016 0.00126 0.00350
O16 0.00130 -0.00050 0.00060
V1 -0.00566 0.00115 0.00714
V2 -0.00763 0.00392 -0.02303
V3 -0.00462 -0.00880 -0.00095
V4 0.04315 0.18148 -0.06613
Cu1 -0.00285 -0.00182 -0.00092
Cu2 0.00382 0.00215 0.00658
Cu3 0.00031 -0.00504 0.00748
Y1 -0.00466 0.01169 -0.00500
Y2 -0.01986 0.02139 0.01290

O14 moved by 0.00572 -0.01387 -0.00002
O1 -0.00198 -0.01979 -0.01395
O2 0.00223 0.00947 -0.00001
O3 0.01757 -0.00481 -0.01226
O4 -0.02471 -0.00600 -0.01824
O5 -0.00151 0.00185 0.00393
O6 -0.00013 -0.00328 0.00386
O7 0.01165 -0.03965 0.00791
O8 -0.00412 -0.00372 -0.00235
O9 0.00368 0.00229 0.01752
O10 0.00203 -0.01777 -0.00605
O11 -0.00665 0.01612 0.03179
O12 0.00374 0.00182 0.00575
O13 -0.01172 -0.00999 0.01235
O14 0.02040 0.27620 -0.08390
O15 -0.00390 0.00310 0.00182
O16 0.00458 -0.00275 -0.00382
V1 0.00359 -0.00036 -0.01282
V2 0.01270 0.00022 0.02398
V3 0.00432 0.00568 -0.00248
V4 -0.04869 -0.18306 0.06978
Cu1 -0.00172 -0.00282 0.00028
Cu2 -0.00443 -0.00136 -0.00583
Cu3 -0.00112 0.00669 -0.00805
Y1 0.00255 -0.00859 0.00510
Y2 0.02166 -0.01948 -0.01433

O14 moved by -0.00255 -0.00377 0.01429
O1 0.00207 -0.00361 -0.00213
O2 0.00669 0.00638 0.01239
O3 -0.00868 -0.00265 -0.01647
O4 -0.03315 0.00135 -0.03743
O5 -0.00261 0.00408 0.01329
O6 -0.00208 -0.00671 0.00802
O7 0.03103 -0.03237 -0.00167
O8 0.00159 0.00001 0.00548
O9 -0.00242 -0.00634 0.02475
O10 -0.00027 0.00920 0.00224
O11 -0.01156 0.00095 0.03190
O12 0.00707 0.00415 0.01397
O13 -0.01005 -0.02051 0.01162
O14 0.12515 0.21897 -0.19095
O15 0.00117 0.00070 0.00802
O16 0.00094 0.00216 0.00107
V1 0.00145 0.00191 -0.02734
V2 -0.00208 -0.00320 0.01113
V3 -0.00133 0.00283 -0.01132
V4 -0.09414 -0.18586 0.13769
Cu1 -0.00339 -0.00289 -0.00724
Cu2 -0.00230 -0.00218 -0.01620
Cu3 0.00118 0.00598 -0.01243
Y1 -0.00801 0.01925 0.02685
Y2 0.00375 -0.01159 0.01477

O14 moved by 0.00255 0.00377 -0.01429
O1 -0.00132 -0.00081 0.00133
O2 -0.00812 -0.00640 -0.01355
O3 0.00879 0.00091 0.01942
O4 0.03817 0.00095 0.03853
O5 -0.00066 -0.00096 -0.01122
O6 0.00618 0.00440 -0.00727
O7 -0.03282 0.03194 -0.00046
O8 -0.00173 -0.00295 -0.00525
O9 0.00021 0.00818 -0.02545
O10 -0.00518 -0.01115 -0.00352
O11 0.01214 -0.00106 -0.03174
O12 -0.00124 -0.00155 -0.00977
O13 0.00914 0.02366 -0.01245
O14 -0.12010 -0.21133 0.18981
O15 -0.00501 0.00370 -0.00278
O16 0.00508 -0.00559 -0.00443
V1 -0.00344 -0.00118 0.02168
V2 0.00736 0.00715 -0.00966
V3 0.00085 -0.00589 0.00785
V4 0.08716 0.17770 -0.13367
Cu1 -0.00116 -0.00175 0.00667
Cu2 0.00166 0.00295 0.01695
Cu3 -0.00200 -0.00421 0.01184
Y1 0.00709 -0.01958 -0.02630
Y2 -0.00101 0.01289 -0.01658

O15 moved by 0.01500 0.00000 -0.00001
O1 -0.00102 -0.00085 0.00042
O2 -0.00187 -0.00334 0.00229
O3 0.00037 0.00294 0.00711
O4 0.00798 -0.00163 0.00575
O5 -0.00169 -0.00217 -0.00545
O6 -0.02354 -0.03181 0.01901
O7 0.00078 -0.00094 0.00066
O8 0.00149 -0.00380 -0.00296
O9 0.02982 -0.00528 -0.04162
O10 -0.00690 -0.01114 0.00169
O11 -0.00111 0.00067 0.00421
O12 0.05192 0.02432 0.03072
O13 -0.00105 0.01061 0.00189
O14 -0.00418 -0.00181 0.00352
O15 -0.30264 0.16062 -0.05045
O16 0.02366 -0.00752 -0.00168
V1 0.25557 -0.14711 0.02637
V2 0.00647 0.00410 -0.00277
V3 -0.00154 0.00526 0.00748
V4 -0.00226 0.00241 -0.00690
Cu1 -0.02908 0.00929 0.01482
Cu2 0.00372 -0.00471 -0.00122
Cu3 0.00053 0.00211 -0.00740
Y1 0.00287 0.00498 0.00472
Y2 -0.00826 -0.00521 -0.01022

O15 moved by -0.01500 0.00000 0.00001
O1 0.00175 -0.00336 -0.00107
O2 0.00028 0.00320 -0.00353
O3 -0.00035 -0.00442 -0.00397
O4 -0.00260 0.00362 -0.00406
O5 -0.00157 0.00549 0.00762
O6 0.02847 0.02965 -0.01850
O7 -0.00321 0.00089 -0.00283
O8 -0.00157 0.00092 0.00336
O9 -0.03223 0.00711 0.04189
O10 0.00131 0.00942 -0.00328
O11 0.00193 -0.00055 -0.00447
O12 -0.04622 -0.02172 -0.02702
O13 -0.00024 -0.00815 -0.00264
O14 0.00463 -0.00255 -0.00158
O15 0.31572 -0.17061 0.05884
O16 -0.01734 0.00392 -0.00146
V1 -0.27552 0.16246 -0.03591
V2 -0.00147 -0.00037 0.00360
V3 0.00113 -0.00854 -0.01097
V4 0.00191 0.00172 0.00609
Cu1 0.02458 -0.01403 -0.01542
Cu2 -0.00427 0.00551 0.00192
Cu3 -0.00140 -0.00036 0.00689
Y1 -0.00372 -0.00608 -0.00397
Y2 0.01003 0.00681 0.01047

O15 moved by -0.00572 0.01387 0.00002
O1 0.00195 -0.00354 -0.00121
O2 0.00041 0.00338 -0.00337
O3 -0.00046 -0.00372 -0.00280
O4 -0.00102 0.00263 -0.00344
O5 -0.00038 0.01105 0.00876
O6 0.00830 0.04325 -0.01989
O7 -0.00271 0.00041 -0.00329
O8 -0.00154 0.00196 0.00600
O9 -0.02512 0.00341 0.03931
O10 0.00310 0.02112 -0.01383
O11 0.00195 -0.00061 -0.00509
O12 -0.03064 -0.03606 -0.02889
O13 0.00659 0.01170 0.00496
O14 0.00376 -0.00249 -0.00119
O15 0.27916 -0.24046 0.05017
O16 -0.00908 0.00938 -0.00500
V1 -0.25533 0.21217 -0.03331
V2 -0.00210 -0.00156 0.00167
V3 -0.01114 -0.03030 -0.00267
V4 0.00047 0.00225 0.00688
Cu1 0.02699 -0.01516 -0.01861
Cu2 -0.00513 0.00326 0.00333
Cu3 -0.00125 -0.00055 0.00665
Y1 -0.00164 -0.00706 -0.00284
Y2 0.01490 0.01551 0.01772

O15 moved by 0.00572 -0.01387 -0.00002
O1 -0.00121 -0.00067 0.00054
O2 -0.00201 -0.00355 0.00214
O3 0.00049 0.00221 0.00586
O4 0.00632 -0.00059 0.00507
O5 -0.00300 -0.00803 -0.00658
O6 -0.00413 -0.04495 0.02026
O7 0.00025 -0.00044 0.00112
O8 0.00145 -0.00487 -0.00574
O9 0.02270 -0.00181 -0.03895
O10 -0.00870 -0.02315 0.01261
O11 -0.00112 0.00073 0.00480
O12 0.03660 0.03806 0.03255
O13 -0.00778 -0.00928 -0.00555
O14 -0.00326 -0.00187 0.00309
O15 -0.26297 0.23415 -0.04124
O16 0.01543 -0.01277 0.00190
V1 0.23286 -0.19992 0.02357
V2 0.00711 0.00534 -0.00072
V3 0.01101 0.02742 -0.00103
V4 -0.00078 0.00184 -0.00762
Cu1 -0.03167 0.01026 0.01793
Cu2 0.00455 -0.00231 -0.00267
Cu3 0.00039 0.00226 -0.00713
Y1 0.00078 0.00600 0.00362
Y2 -0.01328 -0.01407 -0.01785

O15 moved by -0.00255 -0.00377 0.01429
O1 0.00088 -0.00241 0.00179
O2 -0.00131 -0.00142 0.00106
O3 -0.00184 0.00269 0.01134
O4 0.00818 -0.00170 0.00712
O5 0.00050 -0.00302 -0.01073
O6 0.00934 -0.02104 0.00319
O7 -0.00004 -0.00067 0.00143
O8 0.00200 0.00234 0.00782
O9 -0.00506 0.01271 -0.02863
O10 -0.00733 -0.02035 0.00769
O11 -0.00139 0.00027 0.00762
O12 0.01032 -0.00382 0.00631
O13 0.00144 0.01350 0.00125
O14 -0.00404 -0.00319 0.00523
O15 -0.04434 0.04771 -0.09796
O16 0.00075 -0.00553 -0.00613
V1 0.01708 -0.02736 0.07444
V2 0.00240 0.00079 -0.00989
V3 0.00374 0.00665 0.01428
V4 -0.00051 0.00275 -0.01207
Cu1 0.00196 -0.00318 0.00635
Cu2 0.00275 0.00395 -0.00250
Cu3 -0.00073 0.00222 -0.00630
Y1 0.00068 0.00213 -0.00325
Y2 0.00461 -0.00403 0.02052

O15 moved by 0.00255 0.00377 -0.01429
O1 -0.00015 -0.00179 -0.00242
O2 -0.00029 0.00122 -0.00224
O3 0.00183 -0.00412 -0.00810
O4 -0.00273 0.00362 -0.00532
O5 -0.00376 0.00612 0.01276
O6 -0.00559 0.01870 -0.00216
O7 -0.00234 0.00059 -0.00354
O8 -0.00198 -0.00527 -0.00746
O9 0.00294 -0.01087 0.02783
O10 0.00172 0.01788 -0.00895
O11 0.00216 -0.00014 -0.00782
O12 -0.00426 0.00670 -0.00170
O13 -0.00253 -0.01066 -0.00197
O14 0.00443 -0.00117 -0.00321
O15 0.03788 -0.04194 0.10036
O16 0.00516 0.00220 0.00275
V1 -0.01744 0.02682 -0.07967
V2 0.00264 0.00298 0.01066
V3 -0.00396 -0.00956 -0.01750
V4 0.00011 0.00140 0.01112
Cu1 -0.00661 -0.00151 -0.00695
Cu2 -0.00329 -0.00323 0.00313
Cu3 -0.00008 -0.00045 0.00561
Y1 -0.00145 -0.00313 0.00406
Y2 -0.00235 0.00560 -0.01927

O16 moved by 0.01500 0.00000 -0.00001
O1 0.00227 -0.00314 0.00113
O2 0.00154 0.00217 -0.00331
O3 -0.00222 -0.00300 0.00252
O4 -0.00119 0.00379 0.00171
O5 0.00894 -0.01883 -0.03393
O6 0.00064 0.01165 0.00370
O7 -0.00196 0.00071 0.00196
O8 0.00362 0.00267 0.00998
O9 -0.00204 -0.00475 -0.00563
O10 0.04859 0.01436 0.01533
O11 -0.00083 -0.00073 0.00030
O12 -0.00445 -0.00497 0.00142
O13 -0.02701 -0.02135 0.01963
O14 0.00423 -0.00233 -0.00048
O15 0.01847 -0.00248 0.00265
O16 -0.24445 0.16689 -0.05581
V1 -0.00419 0.00279 0.00770
V2 -0.00353 -0.00332 -0.00399
V3 0.17160 -0.14403 0.01474
V4 0.00064 -0.00041 -0.00333
Cu1 0.02586 -0.00408 0.02769
Cu2 0.00555 0.00503 0.00605
Cu3 -0.00012 0.00199 -0.00305
Y1 0.00104 0.00172 -0.00553
Y2 -0.00098 -0.00036 -0.00147

O16 moved by -0.01500 0.00000 0.00001
O1 -0.00152 -0.00106 -0.00177
O2 -0.00311 -0.00233 0.00205
O3 0.00222 0.00151 0.00070
O4 0.00650 -0.00178 -0.00031
O5 -0.01201 0.02156 0.03511
O6 0.00353 -0.01386 -0.00287
O7 -0.00046 -0.00075 -0.00406
O8 -0.00348 -0.00553 -0.00960
O9 -0.00005 0.00617 0.00499
O10 -0.05398 -0.01652 -0.01643
O11 0.00161 0.00082 -0.00058
O12 0.01021 0.00728 0.00305
O13 0.02519 0.02403 -0.01998
O14 -0.00384 -0.00211 0.00249
O15 -0.02252 0.00712 0.00249
O16 0.24359 -0.16048 0.05150
V1 0.00234 -0.00170 -0.01335
V2 0.00850 0.00701 0.00477
V3 -0.16362 0.13079 -0.01552
V4 -0.00088 0.00459 0.00250
Cu1 -0.03102 -0.00053 -0.03028
Cu2 -0.00599 -0.00416 -0.00525
Cu3 -0.00071 -0.00022 0.00241
Y1 -0.00183 -0.00272 0.00619
Y2 0.00134 0.00287 0.00173

O16 moved by -0.00572 0.01387 0.00002
O1 -0.00111 -0.00159 -0.00187
O2 -0.00326 -0.00154 0.00225
O3 0.00210 0.00239 0.00050
O4 0.00488 -0.00533 -0.00008
O5 -0.01688 0.02365 0.04238
O6 0.01013 0.01006 0.00507
O7 -0.00012 -0.00119 -0.00557
O8 -0.00429 -0.00820 -0.00830
O9 0.00600 0.03770 0.00966
O10 -0.04834 -0.03064 -0.02703
O11 0.00231 0.00163 -0.00054
O12 0.00915 0.01708 -0.01791
O13 0.01446 0.04726 -0.02909
O14 -0.00592 -0.00292 0.00441
O15 -0.01521 0.01290 0.00017
O16 0.23939 -0.29599 0.02318
V1 -0.01136 -0.03404 0.00464
V2 0.00688 0.00607 0.00386
V3 -0.17492 0.20474 -0.02162
V4 -0.00200 0.00603 0.00246
Cu1 -0.00571 0.01624 0.00422
Cu2 -0.00570 -0.00521 -0.00764
Cu3 -0.00128 -0.00084 0.00542
Y1 -0.00473 -0.00757 0.01086
Y2 0.00552 0.00931 0.00053

O16 moved by 0.00572 -0.01387 -0.00002
O1 0.00188 -0.00263 0.00125
O2 0.00170 0.00140 -0.00350
O3 -0.00213 -0.00387 0.00282
O4 0.00043 0.00732 0.00149
O5 0.01401 -0.02093 -0.04164
O6 -0.00601 -0.01207 -0.00432
O7 -0.00230 0.00115 0.00349
O8 0.00450 0.00535 0.00888
O9 -0.00771 -0.03549 -0.01019
O10 0.04386 0.02959 0.02616
O11 -0.00153 -0.00153 0.00031
O12 -0.00337 -0.01475 0.02194
O13 -0.01596 -0.04529 0.02897
O14 0.00617 -0.00153 -0.00225
O15 0.01101 -0.00855 0.00494
O16 -0.24969 0.30617 -0.03225
V1 0.00911 0.03499 -0.00990
V2 -0.00199 -0.00245 -0.00324
V3 0.19194 -0.22358 0.02250
V4 0.00181 -0.00181 -0.00337
Cu1 0.00079 -0.02064 -0.00494
Cu2 0.00527 0.00611 0.00842
Cu3 0.00045 0.00262 -0.00608
Y1 0.00391 0.00650 -0.01018
Y2 -0.00615 -0.00608 0.00065

O16 moved by -0.00255 -0.00377 0.01429
O1 0.00217 -0.00388 0.00209
O2 0.00021 0.00075 0.00011
O3 -0.00253 0.00040 0.00829
O4 0.01048 0.00313 0.03586
O5 -0.00834 0.01058 -0.02422
O6 0.00176 0.00934 0.00142
O7 0.00163 -0.00323 0.00210
O8 0.00998 0.00356 0.01014
O9 0.00478 -0.00382 -0.01627
O10 -0.00647 -0.00582 0.00133
O11 -0.00291 0.00042 0.00861
O12 -0.00633 -0.02277 0.02286
O13 0.00741 -0.01283 0.00216
O14 -0.00169 -0.00068 0.00309
O15 -0.00402 -0.00301 -0.00211
O16 -0.04527 0.04228 -0.20393
V1 0.00230 0.01617 0.01016
V2 -0.00134 -0.00225 -0.01035
V3 0.02546 -0.04215 0.05943
V4 -0.00988 -0.00125 -0.01471
Cu1 0.03111 -0.00530 0.09385
Cu2 0.00175 0.00116 -0.00174
Cu3 0.00113 0.00262 -0.00854
Y1 0.00364 0.00565 -0.00425
Y2 -0.01503 0.01093 0.02460

O16 moved by 0.00255 0.00377 -0.01429
O1 -0.00145 -0.00032 -0.00277
O2 -0.00182 -0.00094 -0.00132
O3 0.00257 -0.00190 -0.00526
O4 -0.00510 -0.00113 -0.03336
O5 0.00507 -0.00757 0.02628
O6 0.00234 -0.01165 -0.00052
O7 -0.00404 0.00315 -0.00428
O8 -0.01022 -0.00651 -0.00994
O9 -0.00695 0.00542 0.01582
O10 0.00062 0.00371 -0.00299
O11 0.00371 -0.00028 -0.00884
O12 0.01231 0.02606 -0.01923
O13 -0.00820 0.01544 -0.00294
O14 0.00217 -0.00363 -0.00119
O15 0.00030 0.00738 0.00745
O16 0.05659 -0.04683 0.20810
V1 -0.00442 -0.01565 -0.01602
V2 0.00636 0.00604 0.01128
V3 -0.02660 0.04024 -0.06347
V4 0.00948 0.00534 0.01395
Cu1 -0.03954 0.00006 -0.10151
Cu2 -0.00230 -0.00035 0.00239
Cu3 -0.00197 -0.00086 0.00799
Y1 -0.00442 -0.00671 0.00512
Y2 0.01552 -0.00850 -0.02478

V1 moved by 0.01500 0.00000 -0.00001
O1 0.00476 -0.00581 -0.00105
O2 -0.00219 0.00401 -0.00094
O3 -0.00199 -0.00254 0.00118
O4 -0.00019 0.00253 -0.00258
O5 -0.01220 0.02048 0.00714
O6 0.05864 0.05110 -0.03321
O7 -0.00587 0.00287 -0.00474
O8 -0.00011 -0.00053 0.00716
O9 0.10023 -0.01458 -0.10512
O10 -0.00357 0.01472 -0.00704
O11 0.00462 0.00471 0.00481
O12 0.12343 0.06218 0.09484
O13 -0.01177 -0.01434 -0.00815
O14 0.00350 -0.00586 0.00317
O15 0.27312 -0.15980 0.02921
O16 -0.00025 -0.01400 -0.00196
V1 -0.65107 0.03811 0.01827
V2 -0.00396 0.00191 -0.00287
V3 0.01831 -0.00853 -0.01178
V4 0.00663 0.00234 -0.00055
Cu1 0.04003 0.02372 -0.01175
Cu2 0.02608 0.00791 -0.01621
Cu3 -0.00690 -0.00684 0.02263
Y1 -0.00852 -0.01100 -0.00939
Y2 0.04926 0.00724 0.02894

V1 moved by -0.01500 0.00000 0.00001
O1 -0.00406 0.00162 0.00039
O2 0.00059 -0.00422 -0.00028
O3 0.00200 0.00104 0.00185
O4 0.00550 -0.00058 0.00420
O5 0.00952 -0.01797 -0.00508
O6 -0.05355 -0.05169 0.03261
O7 0.00344 -0.00293 0.00255
O8 -0.00002 -0.00235 -0.00686
O9 -0.10427 0.01620 0.11077
O10 -0.00213 -0.01660 0.00541
O11 -0.00381 -0.00462 -0.00512
O12 -0.12171 -0.06467 -0.09707
O13 0.01054 0.01668 0.00711
O14 -0.00299 0.00150 -0.00123
O15 -0.25798 0.14909 -0.02042
O16 0.00629 0.01087 -0.00129
V1 0.63480 -0.01780 -0.02550
V2 0.00900 0.00186 0.00382
V3 -0.01864 0.00587 0.00861
V4 -0.00695 0.00182 -0.00018
Cu1 -0.04453 -0.02893 0.01073
Cu2 -0.02699 -0.00682 0.01669
Cu3 0.00615 0.00857 -0.02328
Y1 0.00759 0.00979 0.01017
Y2 -0.04777 -0.00574 -0.02859

V1 moved by -0.00572 0.01387 0.00002
O1 0.00128 -0.00368 -0.00144
O2 -0.00493 -0.00140 0.00492
O3 0.00118 0.00107 0.00245
O4 0.00583 -0.00101 0.00517
O5 0.00881 -0.02182 -0.01988
O6 0.03665 0.20885 -0.06918
O7 -0.00215 0.00106 -0.00309
O8 0.00014 -0.00877 -0.00439
O9 -0.05178 0.05543 0.07353
O10 -0.00717 -0.01720 0.00242
O11 0.00324 0.00614 0.00664
O12 0.02133 0.07243 0.03736
O13 -0.00417 0.01031 -0.00176
O14 -0.00318 -0.00094 0.00119
O15 -0.23533 0.20214 -0.01804
O16 0.00652 -0.03047 0.00533
V1 0.25503 -0.56443 -0.01325
V2 0.00436 0.01161 -0.00027
V3 -0.00850 0.05300 0.02493
V4 0.00005 0.00020 -0.00543
Cu1 -0.01007 0.04654 0.01083
Cu2 0.01695 -0.01248 -0.01838
Cu3 -0.00332 -0.00621 0.01102
Y1 0.00163 0.00610 0.01152
Y2 -0.03238 -0.00646 -0.04222

V1 moved by 0.00572 -0.01387 -0.00002
O1 -0.00045 -0.00061 0.00077
O2 0.00336 0.00128 -0.00614
O3 -0.00121 -0.00257 0.00066
O4 -0.00053 0.00298 -0.00360
O5 -0.01128 0.02450 0.02173
O6 -0.02655 -0.20060 0.06434
O7 -0.00035 -0.00107 0.00082
O8 -0.00019 0.00584 0.00493
O9 0.04982 -0.05393 -0.07156
O10 0.00155 0.01537 -0.00416
O11 -0.00232 -0.00590 -0.00687
O12 -0.01518 -0.06966 -0.03420
O13 0.00316 -0.00734 0.00083
O14 0.00369 -0.00346 0.00077
O15 0.25351 -0.20967 0.02695
O16 -0.00017 0.02736 -0.00883
V1 -0.28734 0.56653 0.00819
V2 0.00052 -0.00784 0.00101
V3 0.00808 -0.05639 -0.02739
V4 -0.00032 0.00396 0.00473
Cu1 0.00583 -0.05073 -0.01197
Cu2 -0.01745 0.01311 0.01877
Cu3 0.00239 0.00779 -0.01116
Y1 -0.00257 -0.00744 -0.01072
Y2 0.03404 0.00850 0.04209

V1 moved by -0.00255 -0.00377 0.01429
O1 -0.00342 -0.00133 -0.01035
O2 0.00164 0.00739 -0.00991
O3 0.01104 -0.00194 -0.02366
O4 -0.00596 -0.00102 -0.01034
O5 -0.00142 0.00781 0.04228
O6 -0.05111 -0.15084 0.10928
O7 -0.00107 -0.00082 -0.00925
O8 -0.00840 -0.00459 -0.01254
O9 -0.12396 0.02298 0.27197
O10 0.00462 -0.00693 -0.00102
O11 0.00781 -0.00206 -0.02536
O12 0.04861 0.03766 0.13072
O13 -0.00618 -0.02248 0.00224
O14 0.00585 0.01115 -0.01996
O15 0.02148 -0.02826 0.08013
O16 0.01310 0.02156 0.01457
V1 0.12818 0.13679 -0.66301
V2 0.00145 -0.00117 0.02851
V3 -0.00898 0.01123 -0.04633
V4 -0.00717 -0.00534 0.03523
Cu1 0.00991 -0.01433 -0.01994
Cu2 -0.02615 -0.00853 0.01852
Cu3 0.00251 0.00122 0.02836
Y1 0.00860 0.01981 0.05524
Y2 -0.02095 -0.02796 0.03461

V1 moved by 0.00255 0.00377 -0.01429
O1 0.00408 -0.00282 0.00963
O2 -0.00323 -0.00759 0.00867
O3 -0.01088 0.00043 0.02650
O4 0.01132 0.00303 0.01203
O5 -0.00173 -0.00486 -0.04017
O6 0.05861 0.16039 -0.11169
O7 -0.00138 0.00078 0.00704
O8 0.00818 0.00151 0.01258
O9 0.10995 -0.01676 -0.25098
O10 -0.01011 0.00480 -0.00032
O11 -0.00703 0.00223 0.02523
O12 -0.04695 -0.03762 -0.12906
O13 0.00478 0.02500 -0.00273
O14 -0.00542 -0.01541 0.02174
O15 -0.02533 0.03335 -0.07421
O16 -0.00696 -0.02420 -0.01766
V1 -0.11734 -0.15111 0.64075
V2 0.00367 0.00513 -0.02735
V3 0.00886 -0.01411 0.04269
V4 0.00687 0.00932 -0.03601
Cu1 -0.01469 0.01012 0.01923
Cu2 0.02600 0.00928 -0.01776
Cu3 -0.00351 0.00040 -0.02886
Y1 -0.00928 -0.02050 -0.05392
Y2 0.02154 0.02924 -0.03536

V2 moved by 0.01500 0.00000 -0.00001
O1 0.19335 -0.12096 0.00659
O2 0.05695 0.05946 -0.03260
O3 0.12901 -0.01839 -0.12544
O4 -0.00166 0.01332 -0.00733
O5 -0.00203 0.00437 0.00832
O6 0.00030 0.00446 -0.00057
O7 -0.00979 -0.01319 -0.00354
O8 0.19870 0.10271 0.17629
O9 -0.00282 -0.00110 -0.00125
O10 -0.00446 0.00042 -0.00438
O11 -0.00303 0.01738 0.00384
O12 -0.00028 -0.00162 0.01132
O13 0.00268 -0.00285 0.00291
O14 -0.00811 -0.01639 -0.00909
O15 0.00208 -0.00114 0.00236
O16 -0.00299 0.00063 -0.00605
V1 -0.00747 -0.00021 -0.00539
V2 -0.65529 -0.02348 -0.02827
V3 0.00732 -0.00275 -0.00351
V4 0.02048 0.00267 -0.00383
Cu1 0.01521 0.00399 0.02438
Cu2 0.02040 0.00754 -0.01395
Cu3 0.01766 -0.01288 -0.00701
Y1 0.04177 0.00761 0.02540
Y2 -0.00795 -0.00957 -0.00921

V2 moved by -0.01500 0.00000 0.00001
O1 -0.20605 0.12860 -0.00903
O2 -0.05914 -0.06101 0.03235
O3 -0.12556 0.01651 0.12036
O4 0.00717 -0.01136 0.00921
O5 -0.00126 -0.00123 -0.00611
O6 0.00377 -0.00683 0.00135
O7 0.00742 0.01282 0.00151
O8 -0.19300 -0.09832 -0.16541
O9 0.00071 0.00281 0.00078
O10 -0.00098 -0.00232 0.00307
O11 0.00345 -0.01689 -0.00416
O12 0.00623 0.00422 -0.00710
O13 -0.00385 0.00559 -0.00349
O14 0.00869 0.01247 0.01144
O15 -0.00587 0.00555 0.00293
O16 0.00904 -0.00400 0.00293
V1 0.00548 0.00097 -0.00037
V2 0.66569 0.00876 0.02743
V3 -0.00774 -0.00029 -0.00013
V4 -0.02095 0.00122 0.00286
Cu1 -0.01991 -0.00855 -0.02498
Cu2 -0.02059 -0.00689 0.01479
Cu3 -0.01899 0.01533 0.00673
Y1 -0.04293 -0.00854 -0.02558
Y2 0.00920 0.01137 0.00859

V2 moved by -0.00572 0.01387 0.00002
O1 -0.19092 0.17266 -0.00468
O2 0.02087 0.17866 -0.05936
O3 -0.06134 0.05442 0.07700
O4 -0.00070 -0.01294 0.00463
O5 -0.00172 0.00577 0.00954
O6 -0.00195 -0.00265 0.00530
O7 0.00419 -0.02295 0.00490
O8 0.01544 0.06597 0.04828
O9 0.00095 0.00275 -0.00014
O10 0.00048 -0.00272 0.00347
O11 0.00163 -0.02209 -0.01189
O12 0.00176 -0.00795 -0.00293
O13 -0.00428 0.00341 -0.00103
O14 -0.00738 0.00065 -0.00257
O15 -0.00138 0.00091 0.00137
O16 0.00056 -0.00030 -0.00413
V1 0.00152 0.01031 -0.00235
V2 0.25318 -0.54266 -0.04745
V3 0.00079 -0.00584 -0.00770
V4 0.00093 0.05323 0.01733
Cu1 0.00275 -0.00188 0.01176
Cu2 0.01787 -0.00207 -0.02019
Cu3 -0.02502 0.07765 0.00738
Y1 -0.03031 -0.01063 -0.03794
Y2 0.00213 0.00827 0.01141

V2 moved by 0.00572 -0.01387 -0.00002
O1 0.17310 -0.16528 0.00155
O2 -0.02852 -0.18978 0.06342
O3 0.06143 -0.05563 -0.07682
O4 0.00615 0.01480 -0.00269
O5 -0.00157 -0.00270 -0.00751
O6 0.00605 0.00023 -0.00452
O7 -0.00693 0.02286 -0.00685
O8 -0.01639 -0.06981 -0.04784
O9 -0.00305 -0.00104 -0.00037
O10 -0.00596 0.00080 -0.00479
O11 -0.00145 0.02258 0.01188
O12 0.00423 0.01069 0.00705
O13 0.00313 -0.00062 0.00041
O14 0.00784 -0.00512 0.00486
O15 -0.00248 0.00354 0.00392
O16 0.00554 -0.00311 0.00100
V1 -0.00346 -0.00961 -0.00333
V2 -0.22099 0.54621 0.04822
V3 -0.00126 0.00283 0.00415
V4 -0.00111 -0.04881 -0.01896
Cu1 -0.00775 -0.00276 -0.01280
Cu2 -0.01848 0.00286 0.02124
Cu3 0.02384 -0.07609 -0.00747
Y1 0.02896 0.00933 0.03823
Y2 -0.00085 -0.00637 -0.01200

V2 moved by -0.00255 -0.00377 0.01429
O1 0.01144 -0.02028 0.06756
O2 -0.05180 -0.13776 0.10386
O3 -0.13294 0.01984 0.25492
O4 0.00767 -0.00522 0.00029
O5 0.00331 -0.00250 -0.02388
O6 0.00423 0.00908 -0.00882
O7 0.00926 0.01794 0.01215
O8 0.10429 0.07794 0.19402
O9 0.00870 -0.00047 -0.02464
O10 -0.01202 -0.00339 -0.01155
O11 -0.00177 0.00544 0.03341
O12 -0.00407 -0.00324 -0.00572
O13 0.00672 0.01455 -0.02158
O14 -0.00916 -0.02879 0.00471
O15 -0.00614 0.00344 -0.00771
O16 0.00115 -0.00077 -0.01068
V1 -0.00313 -0.00425 0.02439
V2 0.08351 0.10035 -0.68510
V3 -0.00435 -0.00837 0.03395
V4 -0.00706 0.01500 -0.04388
Cu1 0.01207 0.00229 0.02728
Cu2 -0.02284 -0.01221 0.01814
Cu3 0.01285 -0.03032 -0.01687
Y1 -0.01792 -0.02648 0.03534
Y2 0.00802 0.01820 0.05041

V2 moved by 0.00255 0.00377 -0.01429
O1 -0.01092 0.01596 -0.06890
O2 0.04751 0.12691 -0.10259
O3 0.14600 -0.02620 -0.27205
O4 -0.00238 0.00740 0.00125
O5 -0.00652 0.00564 0.02585
O6 -0.00017 -0.01143 0.00964
O7 -0.01197 -0.01845 -0.01450
O8 -0.09812 -0.07671 -0.19001
O9 -0.01097 0.00218 0.02438
O10 0.00647 0.00146 0.01010
O11 0.00260 -0.00517 -0.03369
O12 0.01007 0.00605 0.01031
O13 -0.00780 -0.01194 0.02123
O14 0.01013 0.02490 -0.00290
O15 0.00242 0.00091 0.01308
O16 0.00488 -0.00263 0.00757
V1 0.00101 0.00482 -0.03040
V2 -0.09524 -0.08467 0.70107
V3 0.00397 0.00559 -0.03746
V4 0.00656 -0.01112 0.04357
Cu1 -0.01645 -0.00692 -0.02827
Cu2 0.02196 0.01292 -0.01753
Cu3 -0.01359 0.03153 0.01620
Y1 0.01758 0.02590 -0.03439
Y2 -0.00701 -0.01694 -0.05155

V3 moved by 0.01500 0.00000 -0.00001
O1 -0.00225 -0.00126 -0.00165
O2 -0.00465 -0.00356 0.00304
O3 0.00267 -0.00163 0.00711
O4 0.01054 0.00659 0.01500
O5 0.08441 -0.01595 -0.09429
O6 -0.00196 -0.01653 -0.00871
O7 0.00082 -0.00235 -0.01284
O8 -0.00600 -0.00355 -0.00735
O9 -0.01404 0.02800 0.01024
O10 0.22077 0.07507 0.11697
O11 0.00203 0.00163 0.00379
O12 0.00485 0.01051 -0.00406
O13 0.09709 0.09173 -0.05649
O14 -0.00143 -0.00775 -0.00193
O15 -0.00323 -0.01048 0.00319
O16 0.16585 -0.12502 0.02065
V1 0.01737 -0.00108 -0.00951
V2 0.01000 0.00605 -0.00146
V3 -0.65776 -0.03457 -0.00357
V4 -0.02018 0.00685 0.00572
Cu1 0.02208 -0.00709 0.03186
Cu2 -0.01061 -0.00512 -0.00785
Cu3 0.00000 -0.00026 0.00330
Y1 0.04818 -0.02347 0.00469
Y2 0.03546 0.03324 -0.01585

V3 moved by -0.01500 0.00000 0.00001
O1 0.00296 -0.00292 0.00094
O2 0.00312 0.00338 -0.00436
O3 -0.00261 0.00009 -0.00403
O4 -0.00537 -0.00469 -0.01370
O5 -0.08760 0.01919 0.09372
O6 0.00627 0.01435 0.01001
O7 -0.00322 0.00231 0.01059
O8 0.00601 0.00070 0.00772
O9 0.01161 -0.02565 -0.01048
O10 -0.21125 -0.06975 -0.10709
O11 -0.00127 -0.00159 -0.00421
O12 0.00117 -0.00784 0.00853
O13 -0.09988 -0.09305 0.05971
O14 0.00187 0.00328 0.00383
O15 -0.00056 0.01459 0.00222
O16 -0.16939 0.13322 -0.02573
V1 -0.01958 0.00160 0.00325
V2 -0.00505 -0.00238 0.00243
V3 0.65308 0.01580 -0.01126
V4 0.01986 -0.00263 -0.00629
Cu1 -0.02667 0.00262 -0.03311
Cu2 0.01047 0.00618 0.00881
Cu3 -0.00082 0.00204 -0.00392
Y1 -0.04866 0.02199 -0.00320
Y2 -0.03446 -0.03084 0.01559

V3 moved by -0.00572 0.01387 0.00002
O1 0.00153 -0.00162 0.00075
O2 0.00223 0.00107 -0.00392
O3 -0.00312 -0.00416 0.00964
O4 -0.00057 0.00298 -0.01581
O5 -0.06117 0.07846 0.13661
O6 0.00005 0.00741 -0.00168
O7 -0.00385 0.00327 -0.00018
O8 0.00888 0.00314 0.01212
O9 0.01871 -0.03530 -0.02112
O10 -0.00757 0.05058 -0.00244
O11 0.00048 -0.00309 -0.00589
O12 -0.00397 -0.01385 0.00551
O13 0.05101 0.16472 -0.07584
O14 -0.00100 -0.00807 0.00383
O15 0.00490 -0.01934 0.00458
O16 -0.19763 0.21766 -0.03251
V1 -0.01448 0.05314 0.02380
V2 -0.00156 -0.00456 -0.00705
V3 0.24128 -0.56133 -0.00958
V4 0.00941 0.00777 0.01163
Cu1 -0.02633 -0.00461 -0.04434
Cu2 0.00514 0.01006 0.01634
Cu3 0.00014 0.00158 -0.00207
Y1 0.00390 -0.01081 -0.02051
Y2 -0.02640 0.06491 0.01812

V3 moved by 0.00572 -0.01387 -0.00002
O1 -0.00078 -0.00257 -0.00138
O2 -0.00374 -0.00124 0.00262
O3 0.00313 0.00260 -0.00657
O4 0.00583 -0.00089 0.01703
O5 0.05701 -0.07417 -0.13944
O6 0.00379 -0.01004 0.00268
O7 0.00138 -0.00326 -0.00173
O8 -0.00883 -0.00597 -0.01169
O9 -0.02207 0.03753 0.02084
O10 0.00100 -0.05179 0.00078
O11 0.00026 0.00315 0.00558
O12 0.00992 0.01645 -0.00088
O13 -0.05838 -0.16639 0.07966
O14 0.00144 0.00374 -0.00193
O15 -0.00890 0.02356 0.00075
O16 0.18464 -0.20432 0.02528
V1 0.01294 -0.05177 -0.03060
V2 0.00648 0.00826 0.00790
V3 -0.21250 0.54317 0.01127
V4 -0.00944 -0.00377 -0.01243
Cu1 0.02132 -0.00023 0.04300
Cu2 -0.00545 -0.00898 -0.01545
Cu3 -0.00097 0.00023 0.00130
Y1 -0.00466 0.01023 0.02128
Y2 0.02662 -0.06350 -0.01787

V3 moved by -0.00255 -0.00377 0.01429
O1 -0.00392 0.00115 -0.01019
O2 0.00786 0.00572 -0.01562
O3 0.00908 0.00192 -0.02219
O4 -0.00376 -0.01653 -0.02445
O5 -0.11356 0.07440 0.33072
O6 -0.00534 -0.02254 0.00687
O7 -0.00382 -0.00025 -0.01109
O8 -0.00603 -0.00432 -0.01513
O9 -0.00982 0.01395 0.04366
O10 0.05418 0.00642 0.09489
O11 0.00559 -0.00506 -0.03088
O12 0.00848 0.00101 -0.00176
O13 -0.10671 -0.17255 0.15643
O14 0.00310 0.00261 -0.00772
O15 0.00538 0.01414 0.02013
O16 0.02299 -0.04059 0.05921
V1 -0.01214 0.00934 -0.04858
V2 -0.00003 -0.00430 0.03665
V3 0.11946 0.15965 -0.71340
V4 0.00614 0.01164 0.04874
Cu1 0.00665 -0.01492 0.01330
Cu2 0.01387 0.01900 0.05645
Cu3 -0.00059 0.00160 0.01361
Y1 -0.01916 -0.01541 0.03879
Y2 0.02213 -0.02605 -0.01848

V3 moved by 0.00255 0.00377 -0.01429
O1 0.00465 -0.00532 0.00952
O2 -0.00945 -0.00589 0.01450
O3 -0.00906 -0.00337 0.02522
O4 0.00928 0.01796 0.02568
O5 0.11962 -0.08152 -0.35426
O6 0.00956 0.02035 -0.00610
O7 0.00140 0.00019 0.00902
O8 0.00589 0.00138 0.01542
O9 0.00755 -0.01200 -0.04414
O10 -0.05721 -0.00841 -0.09614
O11 -0.00485 0.00517 0.03046
O12 -0.00256 0.00175 0.00588
O13 0.09772 0.16110 -0.15046
O14 -0.00272 -0.00697 0.00981
O15 -0.00921 -0.00991 -0.01495
O16 -0.01791 0.03690 -0.06299
V1 0.01003 -0.00887 0.04309
V2 0.00506 0.00811 -0.03574
V3 -0.12258 -0.13667 0.73004
V4 -0.00599 -0.00730 -0.04943
Cu1 -0.01115 0.01045 -0.01345
Cu2 -0.01483 -0.01855 -0.05621
Cu3 -0.00028 0.00012 -0.01414
Y1 0.01808 0.01456 -0.03810
Y2 -0.02100 0.02676 0.01745

V4 moved by 0.01500 0.00000 -0.00001
O1 -0.00402 -0.01377 0.00071
O2 -0.01200 -0.01962 -0.01585
O3 -0.01215 0.02404 0.01036
O4 0.20015 0.06746 0.12257
O5 -0.00135 0.00395 0.00743
O6 -0.00243 -0.00334 0.00502
O7 0.19421 -0.15437 0.02917
O8 -0.00338 0.00138 -0.00910
O9 0.00097 0.00144 0.00766
O10 0.00602 0.00438 0.01777
O11 0.07591 -0.01095 -0.08097
O12 -0.00096 -0.00013 -0.00279
O13 -0.00272 -0.00559 -0.00242
O14 0.09916 0.09009 -0.05474
O15 -0.00396 0.00198 0.00193
O16 0.00373 -0.00343 -0.01205
V1 0.00576 0.00338 -0.00830
V2 0.02322 0.01176 -0.00032
V3 -0.02026 0.00034 0.00139
V4 -0.67683 -0.00355 -0.00295
Cu1 0.00061 -0.00235 0.00394
Cu2 -0.01591 -0.00716 -0.00810
Cu3 0.06288 0.00983 0.01348
Y1 0.03628 0.02146 -0.02247
Y2 0.04710 -0.01724 -0.00138

V4 moved by -0.01500 0.00000 0.00001
O1 0.00481 0.00972 -0.00150
O2 0.00989 0.01900 0.01401
O3 0.01252 -0.02605 -0.00744
O4 -0.20918 -0.07215 -0.13264
O5 -0.00191 -0.00074 -0.00515
O6 0.00648 0.00104 -0.00422
O7 -0.18482 0.14081 -0.02910
O8 0.00317 -0.00438 0.00925
O9 -0.00314 0.00030 -0.00820
O10 -0.01134 -0.00619 -0.01873
O11 -0.07622 0.01059 0.08423
O12 0.00678 0.00272 0.00719
O13 0.00168 0.00847 0.00183
O14 -0.09707 -0.09054 0.05319
O15 0.00020 0.00236 0.00340
O16 0.00222 0.00004 0.00890
V1 -0.00781 -0.00265 0.00249
V2 -0.01822 -0.00756 0.00142
V3 0.01978 -0.00350 -0.00510
V4 0.67853 0.02517 0.01228
Cu1 -0.00513 -0.00226 -0.00452
Cu2 0.01500 0.00774 0.00871
Cu3 -0.06310 -0.00805 -0.01352
Y1 -0.03681 -0.02324 0.02294
Y2 -0.04630 0.01934 0.00025

V4 moved by -0.00572 0.01387 0.00002
O1 0.00797 -0.02394 0.00082
O2 -0.00342 0.01336 -0.00301
O3 0.01772 -0.03503 -0.01826
O4 0.00741 0.06057 0.00112
O5 -0.00067 -0.00133 -0.00370
O6 0.00357 -0.00181 -0.00079
O7 -0.20273 0.22703 -0.03546
O8 -0.00412 -0.01123 0.00228
O9 -0.00330 -0.00312 0.00650
O10 -0.00661 0.00051 -0.01960
O11 -0.04037 0.05582 0.08668
O12 0.00834 0.00453 0.00951
O13 -0.00243 -0.00435 0.00356
O14 0.05881 0.18691 -0.08243
O15 -0.00078 0.00259 0.00371
O16 0.00038 0.00193 -0.00058
V1 -0.00335 -0.00255 -0.00835
V2 -0.00501 0.04923 0.02751
V3 0.01169 0.00537 0.00899
V4 0.22917 -0.57020 0.04447
Cu1 -0.00280 -0.00240 -0.00209
Cu2 0.00333 0.00619 0.00986
Cu3 -0.04567 -0.01449 -0.03247
Y1 -0.03294 0.06649 0.02141
Y2 0.00584 -0.01010 -0.01970

V4 moved by 0.00572 -0.01387 -0.00002
O1 -0.00704 0.01966 -0.00157
O2 0.00190 -0.01331 0.00153
O3 -0.01657 0.03319 0.02108
O4 -0.00132 -0.05904 0.00065
O5 -0.00260 0.00452 0.00593
O6 0.00042 -0.00051 0.00168
O7 0.22210 -0.24485 0.03753
O8 0.00398 0.00836 -0.00221
O9 0.00117 0.00487 -0.00694
O10 0.00119 -0.00255 0.01872
O11 0.04216 -0.05668 -0.08453
O12 -0.00253 -0.00195 -0.00520
O13 0.00135 0.00701 -0.00411
O14 -0.05165 -0.18532 0.07947
O15 -0.00300 0.00177 0.00157
O16 0.00560 -0.00533 -0.00289
V1 0.00136 0.00330 0.00255
V2 0.00944 -0.04599 -0.02572
V3 -0.01238 -0.00831 -0.01254
V4 -0.26169 0.58837 -0.04699
Cu1 -0.00168 -0.00222 0.00162
Cu2 -0.00422 -0.00564 -0.00934
Cu3 0.04563 0.01659 0.03214
Y1 0.03307 -0.06728 -0.02151
Y2 -0.00465 0.01134 0.01909

V4 moved by -0.00255 -0.00377 0.01429
O1 0.00310 0.01468 0.01638
O2 -0.00509 -0.02351 0.00693
O3 -0.00851 0.01187 0.04019
O4 0.06875 0.01121 0.10673
O5 0.00193 -0.00664 -0.02928
O6 0.01080 0.00458 -0.01401
O7 0.02348 -0.04033 0.05882
O8 0.00253 -0.00307 -0.00026
O9 0.00762 0.00260 -0.02479
O10 -0.00981 -0.01882 -0.02433
O11 -0.10074 0.03835 0.29270
O12 0.00092 0.00077 -0.01871
O13 0.00368 0.00598 -0.00974
O14 -0.08971 -0.16189 0.13746
O15 -0.00783 0.00704 -0.00886
O16 0.00069 -0.00031 -0.01345
V1 -0.00240 -0.00504 0.03432
V2 -0.00445 0.00382 -0.04649
V3 0.00756 0.01072 0.04847
V4 0.11447 0.19743 -0.65590
Cu1 -0.00089 -0.00224 0.01116
Cu2 0.01538 0.01869 0.05513
Cu3 -0.03386 -0.02553 0.01105
Y1 0.02156 -0.02619 -0.01291
Y2 -0.01916 -0.01416 0.03938

V4 moved by 0.00255 0.00377 -0.01429
O1 -0.00215 -0.01882 -0.01689
O2 0.00322 0.02315 -0.00801
O3 0.00861 -0.01359 -0.03710
O4 -0.06657 -0.00929 -0.10505
O5 -0.00514 0.00976 0.03141
O6 -0.00666 -0.00690 0.01465
O7 -0.02553 0.04112 -0.06053
O8 -0.00252 0.00015 0.00085
O9 -0.00973 -0.00093 0.02417
O10 0.00402 0.01745 0.02321
O11 0.09146 -0.03278 -0.26963
O12 0.00505 0.00195 0.02297
O13 -0.00464 -0.00319 0.00893
O14 0.09701 0.17165 -0.14085
O15 0.00403 -0.00269 0.01413
O16 0.00527 -0.00303 0.01012
V1 0.00032 0.00569 -0.03998
V2 0.00942 0.00013 0.04691
V3 -0.00841 -0.01396 -0.05190
V4 -0.10803 -0.21436 0.63578
Cu1 -0.00369 -0.00238 -0.01186
Cu2 -0.01557 -0.01760 -0.05378
Cu3 0.03206 0.02682 -0.01219
Y1 -0.02240 0.02597 0.01435
Y2 0.02060 0.01568 -0.03972

Cu1 moved by 0.01500 0.00000 -0.00001
O1 -0.00469 0.00178 -0.00102
O2 -0.00374 -0.00770 0.00184
O3 0.00244 -0.00183 -0.00498
O4 0.00129 0.00048 -0.00354
O5 -0.00605 0.00062 0.00611
O6 0.00383 -0.00084 0.00220
O7 -0.00185 0.00160 -0.00218
O8 0.01827 -0.00978 0.03296
O9 -0.00154 -0.00011 -0.00180
O10 -0.00597 -0.00335 -0.00175
O11 -0.00096 -0.00091 0.00064
O12 0.00248 0.00111 -0.01092
O13 0.00100 0.00535 -0.00250
O14 0.00039 -0.00272 -0.00031
O15 -0.02858 0.02266 0.00771
O16 0.03166 0.00648 0.04368
V1 0.04119 0.00947 0.01975
V2 0.02010 0.01478 0.02182
V3 0.02396 -0.01711 0.00807
V4 0.00269 0.00264 0.00171
Cu1 -0.09318 -0.02000 -0.11066
Cu2 0.00236 -0.00577 -0.00510
Cu3 0.00115 0.00286 -0.00743
Y1 -0.00189 -0.00206 0.00530
Y2 -0.00432 0.00237 0.00038

Cu1 moved by -0.01500 0.00000 0.00001
O1 0.00538 -0.00595 0.00039
O2 0.00210 0.00746 -0.00299
O3 -0.00243 0.00032 0.00807
O4 0.00407 0.00152 0.00528
O5 0.00303 0.00251 -0.00436
O6 0.00041 -0.00143 -0.00138
O7 -0.00056 -0.00167 0.00004
O8 -0.01804 0.00684 -0.03382
O9 -0.00064 0.00182 0.00133
O10 0.00046 0.00144 0.00028
O11 0.00177 0.00103 -0.00091
O12 0.00458 0.00305 0.01514
O13 -0.00207 -0.00259 0.00184
O14 0.00007 -0.00163 0.00225
O15 0.02511 -0.01868 -0.00257
O16 -0.02524 -0.00987 -0.04464
V1 -0.04346 -0.00821 -0.02588
V2 -0.01501 -0.01099 -0.02112
V3 -0.02475 0.01427 -0.01100
V4 -0.00305 0.00148 -0.00254
Cu1 0.08665 0.01365 0.10951
Cu2 -0.00297 0.00647 0.00571
Cu3 -0.00201 -0.00110 0.00684
Y1 0.00110 0.00103 -0.00453
Y2 0.00553 -0.00078 -0.00093

Cu1 moved by -0.00572 0.01387 0.00002
O1 0.00166 -0.00294 0.00104
O2 -0.00045 -0.00012 -0.00235
O3 -0.00095 -0.00068 0.00399
O4 0.00297 0.00117 0.00226
O5 -0.00163 0.00304 0.00483
O6 -0.00752 -0.02020 0.01187
O7 -0.00015 -0.00059 0.00003
O8 -0.01049 0.01006 -0.01711
O9 -0.00022 0.00111 -0.00230
O10 0.00034 0.00148 0.00132
O11 -0.00065 -0.00197 -0.00094
O12 0.00709 0.02299 -0.01765
O13 -0.00110 -0.00185 0.00182
O14 0.00043 -0.00137 0.00111
O15 0.01912 -0.01394 -0.00033
O16 -0.00948 0.01298 -0.01665
V1 0.00703 0.05566 -0.00367
V2 0.00164 -0.00008 -0.00144
V3 -0.01401 0.00064 -0.01942
V4 -0.00130 0.00173 -0.00122
Cu1 0.01559 -0.08567 0.04628
Cu2 -0.01187 0.01338 0.00977
Cu3 0.00154 0.00480 -0.00647
Y1 0.00006 0.00128 -0.00238
Y2 0.00236 -0.00089 0.00761

Cu1 moved by 0.00572 -0.01387 -0.00002
O1 -0.00089 -0.00126 -0.00168
O2 -0.00119 -0.00021 0.00121
O3 0.00100 -0.00085 -0.00098
O4 0.00240 0.00084 -0.00048
O5 -0.00154 -0.00007 -0.00286
O6 0.01147 0.01416 -0.01083
O7 -0.00227 0.00055 -0.00217
O8 0.01071 -0.01333 0.01785
O9 -0.00190 0.00059 0.00174
O10 -0.00586 -0.00342 -0.00278
O11 0.00144 0.00211 0.00077
O12 0.00025 -0.01915 0.02152
O13 -0.00002 0.00455 -0.00247
O14 0.00002 -0.00300 0.00084
O15 -0.02294 0.01837 0.00570
O16 0.01546 -0.01633 0.01330
V1 -0.00935 -0.05496 -0.00214
V2 0.00340 0.00406 0.00238
V3 0.01351 -0.00323 0.01618
V4 0.00097 0.00239 0.00032
Cu1 -0.02179 0.08391 -0.04705
Cu2 0.01161 -0.01281 -0.00937
Cu3 -0.00239 -0.00305 0.00585
Y1 -0.00085 -0.00230 0.00318
Y2 -0.00122 0.00245 -0.00805

Cu1 moved by -0.00255 -0.00377 0.01429
O1 -0.00532 0.00291 -0.00575
O2 -0.00676 -0.00956 0.00466
O3 0.00722 -0.00221 -0.01491
O4 -0.00097 -0.00017 -0.00792
O5 -0.00377 0.00758 0.01519
O6 0.00412 0.00079 0.01086
O7 -0.00445 0.00289 -0.00680
O8 0.02479 -0.01593 0.10393
O9 -0.00432 -0.00130 0.00030
O10 -0.00605 -0.00157 -0.01000
O11 0.00152 -0.00064 -0.00136
O12 0.01158 -0.00081 0.04179
O13 0.00379 0.00923 -0.00931
O14 0.00242 -0.00192 -0.00518
O15 0.01425 -0.01204 0.00792
O16 0.02849 0.00836 0.10076
V1 -0.02560 -0.00981 -0.02861
V2 0.02153 0.02130 0.03290
V3 0.02790 -0.03001 0.01096
V4 0.00339 0.00175 0.01139
Cu1 -0.08856 0.02978 -0.28355
Cu2 0.00090 0.00050 -0.01288
Cu3 -0.00238 -0.00590 0.00468
Y1 -0.00207 -0.00588 0.01849
Y2 -0.00161 0.01267 0.02242

Cu1 moved by 0.00255 0.00377 -0.01429
O1 0.00594 -0.00703 0.00512
O2 0.00512 0.00925 -0.00584
O3 -0.00718 0.00068 0.01793
O4 0.00631 0.00218 0.00962
O5 0.00047 -0.00447 -0.01312
O6 0.00013 -0.00340 -0.01004
O7 0.00207 -0.00296 0.00468
O8 -0.02944 0.01257 -0.11309
O9 0.00215 0.00301 -0.00075
O10 0.00068 -0.00032 0.00855
O11 -0.00069 0.00078 0.00110
O12 -0.00476 0.00472 -0.03787
O13 -0.00492 -0.00648 0.00868
O14 -0.00195 -0.00244 0.00712
O15 -0.01786 0.01629 -0.00256
O16 -0.01824 -0.01128 -0.09690
V1 0.02348 0.01039 0.02260
V2 -0.01645 -0.01745 -0.03213
V3 -0.02818 0.02696 -0.01430
V4 -0.00374 0.00241 -0.01218
Cu1 0.08297 -0.03554 0.28557
Cu2 -0.00146 0.00034 0.01361
Cu3 0.00161 0.00781 -0.00536
Y1 0.00128 0.00481 -0.01769
Y2 0.00268 -0.01084 -0.02275

Cu2 moved by 0.01500 0.00000 -0.00001
O1 0.00343 -0.00533 0.00169
O2 0.07266 -0.01131 -0.04710
O3 -0.00442 0.00030 0.00772
O4 0.00037 0.00009 -0.00095
O5 0.04700 0.02063 0.03331
O6 0.07672 -0.02224 -0.03826
O7 0.00489 -0.00318 0.00106
O8 -0.00933 -0.00519 -0.00772
O9 -0.00575 0.00218 0.00639
O10 -0.00631 -0.00220 -0.00206
O11 0.04800 0.01587 0.02386
O12 -0.00704 -0.00012 -0.00596
O13 0.00354 0.00702 -0.00131
O14 0.00413 0.00389 0.00122
O15 0.00214 -0.00142 0.00559
O16 0.00872 -0.00519 0.00057
V1 0.02549 0.02992 -0.01753
V2 0.02302 0.03008 -0.01217
V3 -0.01060 -0.00018 0.01162
V4 -0.01573 -0.00023 0.01253
Cu1 0.00039 -0.01384 -0.00159
Cu2 -0.27149 -0.03496 0.03687
Cu3 0.01081 -0.00454 -0.00277
Y1 -0.00080 -0.00067 -0.00200
Y2 0.00016 0.00063 -0.00303

Cu2 moved by -0.01500 0.00000 0.00001
O1 -0.00275 0.00114 -0.00235
O2 -0.06915 0.01154 0.04094
O3 0.00441 -0.00180 -0.00460
O4 0.00498 0.00190 0.00259
O5 -0.04931 -0.01615 -0.02837
O6 -0.07883 0.02050 0.04412
O7 -0.00724 0.00309 -0.00316
O8 0.00929 0.00224 0.00817
O9 0.00365 -0.00048 -0.00693
O10 0.00081 0.00028 0.00066
O11 -0.04859 -0.01703 -0.02692
O12 0.01293 0.00281 0.01015
O13 -0.00466 -0.00433 0.00070
O14 -0.00365 -0.00823 0.00076
O15 -0.00586 0.00577 -0.00029
O16 -0.00282 0.00190 -0.00387
V1 -0.02758 -0.02925 0.01217
V2 -0.01796 -0.02623 0.01273
V3 0.01046 -0.00290 -0.01536
V4 0.01515 0.00439 -0.01312
Cu1 -0.00495 0.00936 0.00106
Cu2 0.27236 0.03468 -0.03620
Cu3 -0.01159 0.00611 0.00193
Y1 0.00003 -0.00032 0.00276
Y2 0.00092 0.00099 0.00245

Cu2 moved by -0.00572 0.01387 0.00002
O1 -0.00266 -0.00177 0.00071
O2 -0.02863 0.02265 0.01715
O3 0.00018 -0.00021 0.00085
O4 0.00098 -0.00086 -0.00224
O5 0.00206 0.01427 0.00298
O6 -0.03149 0.02741 0.01914
O7 0.00076 -0.00212 -0.00253
O8 0.00579 -0.00177 0.00589
O9 -0.00097 0.00177 -0.00114
O10 -0.00496 -0.00297 -0.00387
O11 0.00002 0.01364 0.00017
O12 0.01162 -0.00118 0.01047
O13 -0.00020 0.00158 -0.00197
O14 0.00047 -0.00200 -0.00067
O15 -0.00808 0.00437 0.00434
O16 0.00499 -0.00417 -0.00204
V1 -0.00420 -0.02060 -0.00727
V2 0.00122 -0.00885 -0.00575
V3 -0.00132 0.00527 0.01229
V4 -0.00122 0.00605 0.01201
Cu1 -0.00904 0.01295 0.00218
Cu2 0.07171 -0.07076 -0.07031
Cu3 -0.00670 0.00556 0.00462
Y1 -0.00057 0.00008 0.00313
Y2 0.00025 0.00165 0.00187

Cu2 moved by 0.00572 -0.01387 -0.00002
O1 0.00333 -0.00242 -0.00131
O2 0.02736 -0.02191 -0.01891
O3 -0.00018 -0.00128 0.00226
O4 0.00435 0.00285 0.00389
O5 -0.00556 -0.01135 -0.00096
O6 0.03421 -0.03045 -0.01716
O7 -0.00312 0.00198 0.00041
O8 -0.00566 -0.00100 -0.00534
O9 -0.00114 -0.00007 0.00059
O10 -0.00052 0.00105 0.00245
O11 0.00098 -0.01335 -0.00023
O12 -0.00602 0.00376 -0.00638
O13 -0.00090 0.00111 0.00138
O14 -0.00001 -0.00232 0.00259
O15 0.00442 -0.00005 0.00086
O16 0.00089 0.00094 -0.00126
V1 0.00246 0.02197 0.00151
V2 0.00356 0.01207 0.00659
V3 0.00108 -0.00843 -0.01596
V4 0.00077 -0.00183 -0.01265
Cu1 0.00433 -0.01744 -0.00263
Cu2 -0.07125 0.07102 0.07038
Cu3 0.00601 -0.00374 -0.00539
Y1 -0.00020 -0.00109 -0.00240
Y2 0.00084 -0.00003 -0.00236

Cu2 moved by -0.00255 -0.00377 0.01429
O1 -0.00163 -0.00053 -0.00345
O2 -0.05501 0.00890 0.05162
O3 0.00340 -0.00059 -0.01151
O4 -0.00482 -0.00186 -0.01305
O5 0.03361 0.01078 0.03641
O6 -0.05783 0.01434 0.05363
O7 0.00024 -0.00381 -0.00637
O8 0.00754 0.00608 0.01571
O9 0.00147 0.00057 -0.01319
O10 -0.01204 -0.00442 -0.01471
O11 0.02653 0.00563 0.03708
O12 0.00558 0.00716 0.01850
O13 0.00541 0.00922 -0.01364
O14 0.00501 0.00499 -0.01182
O15 -0.00272 0.00502 -0.00105
O16 0.00620 -0.00604 -0.00486
V1 -0.02320 -0.02756 0.01102
V2 -0.01638 -0.03000 0.01374
V3 -0.00473 0.00941 0.04925
V4 -0.00379 0.00806 0.04734
Cu1 -0.00637 0.00449 -0.01277
Cu2 0.08882 -0.02938 -0.26268
Cu3 0.00258 0.01289 -0.01218
Y1 0.00004 -0.00212 0.02410
Y2 0.00213 -0.00124 0.02287

Cu2 moved by 0.00255 0.00377 -0.01429
O1 0.00228 -0.00363 0.00279
O2 0.05890 -0.00907 -0.05660
O3 -0.00334 -0.00092 0.01453
O4 0.01016 0.00384 0.01472
O5 -0.03501 -0.00607 -0.03195
O6 0.05735 -0.01582 -0.05033
O7 -0.00263 0.00374 0.00426
O8 -0.00753 -0.00897 -0.01526
O9 -0.00363 0.00113 0.01269
O10 0.00654 0.00251 0.01326
O11 -0.02750 -0.00684 -0.03958
O12 0.00030 -0.00448 -0.01427
O13 -0.00654 -0.00656 0.01299
O14 -0.00452 -0.00928 0.01381
O15 -0.00093 -0.00071 0.00635
O16 -0.00029 0.00274 0.00155
V1 0.02084 0.02830 -0.01668
V2 0.02157 0.03375 -0.01297
V3 0.00463 -0.01225 -0.05242
V4 0.00314 -0.00416 -0.04845
Cu1 0.00178 -0.00911 0.01205
Cu2 -0.09030 0.02909 0.26458
Cu3 -0.00340 -0.01120 0.01162
Y1 -0.00083 0.00111 -0.02335
Y2 -0.00101 0.00286 -0.02337

Cu3 moved by 0.01500 0.00000 -0.00001
O1 0.00949 -0.00578 -0.00476
O2 0.02428 -0.01467 -0.01064
O3 0.00164 -0.00424 0.00105
O4 0.00176 -0.00072 0.00113
O5 -0.00175 0.00138 -0.00034
O6 0.00405 0.00074 -0.00318
O7 -0.01708 0.01976 0.00463
O8 -0.00543 -0.00488 -0.00444
O9 -0.00176 0.00110 0.00142
O10 -0.00298 -0.00093 -0.00250
O11 0.00312 0.00811 0.02555
O12 0.00446 -0.00057 0.00902
O13 -0.00085 0.00108 0.00046
O14 -0.00119 -0.00204 0.00247
O15 -0.00091 0.00170 0.00235
O16 0.00328 -0.00250 -0.00015
V1 -0.00761 -0.00544 -0.00247
V2 0.02055 -0.01725 0.01259
V3 0.00022 -0.00075 -0.00165
V4 0.06272 -0.02108 -0.03031
Cu1 -0.00070 0.00046 -0.00142
Cu2 0.01099 -0.00177 0.00498
Cu3 -0.09830 0.04371 -0.00149
Y1 -0.00834 0.00342 -0.00082
Y2 0.00036 0.00117 -0.00149

Cu3 moved by -0.01500 0.00000 0.00001
O1 -0.00784 0.00029 0.00344
O2 -0.02612 0.01642 0.00941
O3 -0.00150 0.00273 0.00189
O4 0.00371 0.00275 0.00058
O5 -0.00154 0.00175 0.00249
O6 0.00005 -0.00313 0.00393
O7 0.01336 -0.01997 -0.00836
O8 0.00556 0.00221 0.00500
O9 -0.00036 0.00060 -0.00193
O10 -0.00252 -0.00100 0.00109
O11 0.00037 -0.00656 -0.02597
O12 0.00154 0.00347 -0.00529
O13 -0.00025 0.00168 -0.00108
O14 0.00161 -0.00241 -0.00049
O15 -0.00286 0.00267 0.00292
O16 0.00268 -0.00086 -0.00309
V1 0.00549 0.00616 -0.00334
V2 -0.01614 0.02048 -0.01179
V3 -0.00060 -0.00229 -0.00185
V4 -0.06321 0.02560 0.02873
Cu1 -0.00387 -0.00511 0.00075
Cu2 -0.01142 0.00275 -0.00414
Cu3 0.09545 -0.04429 0.00451
Y1 0.00765 -0.00446 0.00165
Y2 0.00076 0.00050 0.00093

Cu3 moved by -0.00572 0.01387 0.00002
O1 0.00757 0.02452 0.01512
O2 -0.04449 0.04068 0.01960
O3 0.00059 -0.00287 0.00028
O4 0.00738 0.00557 0.00248
O5 -0.00151 0.00065 -0.00177
O6 0.00384 0.00208 -0.00314
O7 -0.00407 0.00974 0.00225
O8 -0.00321 -0.00684 -0.00142
O9 -0.00188 0.00062 0.00167
O10 -0.00315 -0.00045 0.00026
O11 -0.00086 0.00932 0.00609
O12 0.00371 0.01213 0.00675
O13 -0.00002 0.00241 -0.00090
O14 0.00001 -0.00841 0.00358
O15 -0.00114 0.00146 0.00398
O16 0.00389 -0.00268 -0.00066
V1 -0.00561 -0.00738 -0.00649
V2 -0.01761 0.08051 -0.01780
V3 -0.00140 -0.00157 -0.00115
V4 -0.01597 -0.00128 -0.01634
Cu1 -0.00108 0.00130 -0.00498
Cu2 -0.00955 0.00390 0.01015
Cu3 0.07811 -0.16568 -0.02638
Y1 0.00542 -0.00063 0.01302
Y2 0.00107 0.00289 -0.00422

Cu3 moved by 0.00572 -0.01387 -0.00002
O1 -0.00366 -0.03506 -0.01862
O2 0.03879 -0.03140 -0.02003
O3 -0.00051 0.00132 0.00266
O4 -0.00203 -0.00361 -0.00071
O5 -0.00176 0.00246 0.00384
O6 0.00024 -0.00440 0.00390
O7 0.00147 -0.00956 -0.00429
O8 0.00328 0.00406 0.00199
O9 -0.00023 0.00110 -0.00220
O10 -0.00238 -0.00149 -0.00175
O11 0.00135 -0.00927 -0.00622
O12 0.00219 -0.00949 -0.00277
O13 -0.00106 0.00034 0.00027
O14 0.00049 0.00410 -0.00162
O15 -0.00268 0.00295 0.00128
O16 0.00208 -0.00069 -0.00258
V1 0.00361 0.00804 0.00077
V2 0.02254 -0.07689 0.01852
V3 0.00103 -0.00145 -0.00227
V4 0.01555 0.00517 0.01537
Cu1 -0.00351 -0.00593 0.00437
Cu2 0.00882 -0.00305 -0.00935
Cu3 -0.07737 0.16439 0.02815
Y1 -0.00626 -0.00039 -0.01239
Y2 0.00004 -0.00125 0.00369

Cu3 moved by -0.00255 -0.00377 0.01429
O1 -0.00088 -0.00288 0.02233
O2 -0.00264 -0.00471 0.01698
O3 -0.00362 0.00110 0.00218
O4 0.00012 0.00042 -0.00624
O5 -0.00038 -0.00011 -0.00107
O6 -0.00506 -0.01201 0.00726
O7 0.00107 0.00972 0.00457
O8 0.00965 0.00571 0.01541
O9 0.00558 -0.00123 -0.01891
O10 -0.00710 -0.00292 -0.01047
O11 0.00367 0.00357 0.00335
O12 -0.01351 -0.01699 0.01257
O13 0.00262 0.00220 -0.00747
O14 0.00595 0.00963 -0.00868
O15 -0.00921 0.00683 -0.00371
O16 0.00004 0.00371 -0.00975
V1 0.02409 0.02462 0.03614
V2 -0.00382 -0.00939 -0.01432
V3 0.00351 -0.00206 0.01251
V4 -0.00004 -0.01859 0.01871
Cu1 -0.00993 -0.01331 0.00264
Cu2 -0.00311 0.00430 -0.01485
Cu3 0.00232 0.00534 -0.10451
Y1 0.00133 0.01309 0.02377
Y2 -0.00065 -0.00605 0.02156

Cu3 moved by 0.00255 0.00377 -0.01429
O1 0.00190 -0.00168 -0.02305
O2 0.00117 0.00445 -0.01828
O3 0.00371 -0.00264 0.00066
O4 0.00503 0.00151 0.00769
O5 -0.00290 0.00322 0.00321
O6 0.00907 0.00954 -0.00639
O7 -0.00415 -0.00997 -0.00716
O8 -0.00960 -0.00857 -0.01479
O9 -0.00766 0.00292 0.01829
O10 0.00158 0.00099 0.00898
O11 -0.00266 -0.00341 -0.00380
O12 0.01884 0.01870 -0.00387
O13 -0.00369 0.00056 0.00680
O14 -0.00547 -0.01405 0.01057
O15 0.00538 -0.00243 0.00895
O16 0.00591 -0.00700 0.00648
V1 -0.02581 -0.02360 -0.04142
V2 0.00845 0.01311 0.01529
V3 -0.00383 -0.00101 -0.01595
V4 0.00013 0.02286 -0.01915
Cu1 0.00519 0.00849 -0.00328
Cu2 0.00253 -0.00353 0.01531
Cu3 -0.00264 -0.00187 0.09986
Y1 -0.00218 -0.01435 -0.02294
Y2 0.00173 0.00775 -0.02203

Y1 moved by 0.01500 0.00000 -0.00001
O1 -0.00370 0.00623 0.00306
O2 -0.00227 -0.00285 0.00058
O3 0.00005 0.01186 0.01373
O4 -0.00203 -0.00300 -0.00929
O5 -0.00303 0.00279 0.00526
O6 0.00423 0.00283 -0.00023
O7 -0.00257 0.00476 -0.01825
O8 0.00127 -0.00036 0.00297
O9 0.01127 0.00308 -0.00376
O10 -0.00765 -0.01370 -0.00241
O11 0.00151 -0.00118 -0.00418
O12 0.00196 0.00013 0.00091
O13 0.00838 -0.02010 -0.00740
O14 0.01245 -0.00132 -0.00444
O15 0.00145 0.00224 0.00439
O16 0.00442 -0.00581 0.00181
V1 -0.00917 -0.00067 0.00489
V2 0.04461 -0.01270 -0.01415
V3 0.04845 0.02341 -0.00654
V4 0.03657 -0.01832 0.02375
Cu1 -0.00379 -0.00243 -0.00240
Cu2 -0.00072 0.00001 0.00059
Cu3 -0.00840 0.00385 0.00086
Y1 -0.14803 0.02069 0.01092
Y2 0.01476 0.00055 -0.00068

Y1 moved by -0.01500 0.00000 0.00001
O1 0.00491 -0.01057 -0.00307
O2 0.00070 0.00277 -0.00182
O3 -0.00185 -0.01457 -0.00998
O4 0.00800 0.00574 0.01105
O5 -0.00029 0.00040 -0.00300
O6 -0.00011 -0.00512 0.00102
O7 -0.00067 -0.00389 0.01696
O8 -0.00130 -0.00256 -0.00263
O9 -0.01352 -0.00166 0.00261
O10 0.00153 0.01238 0.00026
O11 -0.00078 0.00135 0.00403
O12 0.00389 0.00246 0.00331
O13 -0.00716 0.02233 0.00519
O14 -0.01181 -0.00358 0.00652
O15 -0.00514 0.00213 0.00094
O16 0.00154 0.00238 -0.00502
V1 0.00691 0.00145 -0.01035
V2 -0.04003 0.01639 0.01574
V3 -0.04835 -0.02583 0.00236
V4 -0.03663 0.02294 -0.02460
Cu1 -0.00078 -0.00220 0.00175
Cu2 0.00011 0.00075 0.00007
Cu3 0.00758 -0.00216 -0.00151
Y1 0.14695 -0.02180 -0.00975
Y2 -0.01366 0.00046 -0.00008

Y1 moved by -0.00572 0.01387 0.00002
O1 -0.00498 0.01010 -0.00329
O2 -0.00197 -0.00668 0.00230
O3 0.00135 0.01053 0.00830
O4 -0.01384 0.00463 -0.01097
O5 -0.00384 0.00469 0.00856
O6 0.00347 0.00246 -0.00079
O7 -0.00387 0.00847 0.02421
O8 0.00382 0.00156 0.00408
O9 0.00298 0.01089 -0.00455
O10 0.00895 0.02716 0.00466
O11 0.00255 -0.00242 -0.00480
O12 0.00058 -0.00055 -0.00043
O13 0.00215 0.03163 -0.00406
O14 -0.03191 -0.00618 0.01671
O15 0.00202 -0.00229 0.00431
O16 0.00444 -0.00627 0.00184
V1 -0.00762 0.00360 0.01294
V2 -0.00621 0.00073 -0.01976
V3 -0.03989 -0.03031 -0.02349
V4 0.00610 0.08512 -0.01103
Cu1 -0.00315 -0.00106 -0.00468
Cu2 -0.00028 0.00107 -0.00117
Cu3 0.00635 0.00103 0.01370
Y1 0.07586 -0.18848 -0.01583
Y2 -0.00306 0.04057 0.00320

Y1 moved by 0.00572 -0.01387 -0.00002
O1 0.00612 -0.01440 0.00304
O2 0.00026 0.00629 -0.00356
O3 -0.00181 -0.01230 -0.00507
O4 0.01989 -0.00172 0.01282
O5 0.00055 -0.00152 -0.00634
O6 0.00064 -0.00478 0.00154
O7 -0.00022 -0.00684 -0.02449
O8 -0.00374 -0.00440 -0.00362
O9 -0.00527 -0.00955 0.00341
O10 -0.01569 -0.02692 -0.00750
O11 -0.00165 0.00252 0.00430
O12 0.00528 0.00318 0.00464
O13 -0.00244 -0.02884 0.00281
O14 0.03402 -0.00220 -0.01420
O15 -0.00571 0.00660 0.00103
O16 0.00143 0.00297 -0.00501
V1 0.00545 -0.00280 -0.01848
V2 0.01114 0.00344 0.02059
V3 0.03909 0.02684 0.01978
V4 -0.00725 -0.08147 0.01090
Cu1 -0.00143 -0.00356 0.00397
Cu2 -0.00026 -0.00026 0.00192
Cu3 -0.00705 0.00056 -0.01408
Y1 -0.07607 0.18765 0.01594
Y2 0.00473 -0.03852 -0.00434

Y1 moved by -0.00255 -0.00377 0.01429
O1 -0.00354 0.00333 0.02038
O2 0.00771 0.01379 -0.01364
O3 -0.00890 -0.00904 0.01832
O4 0.02094 0.00731 0.03097
O5 0.00162 -0.00386 -0.02517
O6 0.00719 0.00695 -0.01204
O7 -0.00268 0.00062 0.02755
O8 -0.01297 -0.00840 -0.02451
O9 0.00969 -0.00264 0.00003
O10 0.00025 -0.01180 0.01971
O11 0.00135 -0.00085 -0.01088
O12 -0.00560 -0.00558 -0.01908
O13 -0.01734 0.00841 0.02036
O14 0.00094 -0.00952 0.02209
O15 0.00030 0.00175 -0.00162
O16 -0.00349 0.00921 -0.00691
V1 -0.00633 0.00728 0.04565
V2 0.01755 -0.02319 0.04149
V3 0.00125 -0.02046 0.03920
V4 -0.03365 -0.00176 -0.01831
Cu1 0.00305 -0.00357 0.02006
Cu2 -0.00242 0.00219 0.02449
Cu3 -0.00120 0.01269 0.02210
Y1 0.02905 0.03253 -0.18396
Y2 -0.00275 -0.00539 -0.03629

Y1 moved by 0.00255 0.00377 -0.01429
O1 0.00539 -0.00745 -0.01896
O2 -0.00927 -0.01385 0.01245
O3 0.00763 0.00674 -0.01467
O4 -0.01536 -0.00504 -0.02933
O5 -0.00489 0.00701 0.02728
O6 -0.00314 -0.00921 0.01287
O7 -0.00047 0.00016 -0.02890
O8 0.01309 0.00554 0.02496
O9 -0.01213 0.00370 -0.00186
O10 -0.00689 0.01101 -0.02211
O11 -0.00064 0.00106 0.01092
O12 0.01146 0.00819 0.02331
O13 0.01805 -0.00602 -0.02213
O14 -0.00031 0.00458 -0.02002
O15 -0.00407 0.00261 0.00691
O16 0.00930 -0.01263 0.00369
V1 0.00426 -0.00672 -0.05149
V2 -0.01265 0.02663 -0.04066
V3 -0.00129 0.01752 -0.04268
V4 0.03332 0.00579 0.01699
Cu1 -0.00764 -0.00106 -0.02078
Cu2 0.00184 -0.00145 -0.02385
Cu3 0.00038 -0.01072 -0.02263
Y1 -0.02974 -0.03360 0.18460
Y2 0.00383 0.00721 0.03610

Y2 moved by 0.01500 0.00000 -0.00001
O1 0.00309 -0.00211 0.00111
O2 0.00133 0.00394 -0.00097
O3 0.01106 -0.00146 -0.00495
O4 -0.00492 -0.00841 -0.00467
O5 -0.00058 -0.00008 -0.00442
O6 0.00077 -0.00161 0.00075
O7 -0.00071 -0.00314 0.00273
O8 -0.00043 -0.00221 -0.00022
O9 0.00470 0.01588 0.01183
O10 -0.00394 -0.00106 -0.00931
O11 -0.00157 0.00085 0.00269
O12 0.00220 0.00130 0.00362
O13 0.01235 0.00096 -0.00552
O14 0.00410 -0.02245 -0.00038
O15 -0.01133 0.01373 0.00722
O16 0.00220 0.00380 -0.01675
V1 0.04768 -0.01543 -0.02112
V2 -0.00595 -0.00008 0.00612
V3 0.03475 -0.01604 0.02346
V4 0.04635 0.02677 -0.00610
Cu1 -0.00723 -0.00240 -0.00349
Cu2 -0.00063 -0.00008 0.00180
Cu3 -0.00062 0.00136 -0.00148
Y1 0.01382 0.00146 0.00004
Y2 -0.14647 0.00651 0.01799

Y2 moved by -0.01500 0.00000 0.00001
O1 -0.00243 -0.00207 -0.00182
O2 -0.00296 -0.00416 -0.00027
O3 -0.01093 0.00017 0.00853
O4 0.01090 0.00987 0.00699
O5 -0.00264 0.00315 0.00643
O6 0.00326 -0.00086 0.00007
O7 -0.00172 0.00316 -0.00491
O8 0.00042 -0.00066 0.00067
O9 -0.00482 -0.01283 -0.01300
O10 -0.00230 -0.00189 0.00771
O11 0.00240 -0.00076 -0.00303
O12 0.00367 0.00134 0.00069
O13 -0.01362 0.00243 0.00477
O14 -0.00550 0.01853 0.00377
O15 0.00694 -0.00918 -0.00280
O16 0.00454 -0.00790 0.01270
V1 -0.04927 0.01629 0.01460
V2 0.01118 0.00380 -0.00547
V3 -0.03527 0.01246 -0.02682
V4 -0.04701 -0.02315 0.00587
Cu1 0.00262 -0.00220 0.00286
Cu2 0.00012 0.00088 -0.00106
Cu3 -0.00022 0.00040 0.00089
Y1 -0.01460 -0.00186 0.00092
Y2 0.14726 -0.00495 -0.01829

Y2 moved by -0.00572 0.01387 0.00002
O1 0.00368 -0.00704 0.00141
O2 -0.00001 0.00311 -0.00135
O3 0.00351 0.00727 -0.00471
O4 0.01862 0.01968 0.01288
O5 0.00067 -0.00323 -0.00278
O6 0.00016 -0.00869 0.00409
O7 -0.00014 -0.00432 0.00192
O8 -0.00308 -0.00323 -0.00332
O9 0.00178 0.01177 0.00654
O10 -0.01905 0.00596 -0.01296
O11 -0.00201 0.00135 0.00728
O12 0.00783 0.00601 0.00689
O13 -0.03401 0.00345 0.01733
O14 0.00259 0.02796 -0.00309
O15 -0.00424 0.01042 -0.00186
O16 0.00269 0.00244 0.01430
V1 -0.01343 0.00123 -0.02395
V2 -0.00383 0.00591 0.01437
V3 0.01645 0.08061 -0.01188
V4 -0.03469 -0.02494 -0.02016
Cu1 0.00101 -0.00331 0.01218
Cu2 -0.00032 0.00133 -0.00201
Cu3 -0.00005 0.00288 -0.00584
Y1 -0.00606 0.03820 0.00512
Y2 0.06196 -0.17481 -0.01041

Y2 moved by 0.00572 -0.01387 -0.00002
O1 -0.00302 0.00290 -0.00213
O2 -0.00161 -0.00332 0.00017
O3 -0.00342 -0.00841 0.00834
O4 -0.01227 -0.01937 -0.01021
O5 -0.00404 0.00642 0.00518
O6 0.00403 0.00658 -0.00332
O7 -0.00220 0.00423 -0.00415
O8 0.00307 0.00035 0.00375
O9 -0.00345 -0.00978 -0.00716
O10 0.01260 -0.00913 0.01130
O11 0.00283 -0.00125 -0.00763
O12 -0.00209 -0.00348 -0.00271
O13 0.03133 0.00339 -0.01829
O14 -0.00286 -0.03232 0.00568
O15 -0.00007 -0.00586 0.00666
O16 0.00478 -0.00723 -0.01903
V1 0.01155 -0.00085 0.01837
V2 0.00899 -0.00221 -0.01366
V3 -0.01603 -0.08315 0.00770
V4 0.03477 0.02948 0.01954
Cu1 -0.00568 -0.00124 -0.01303
Cu2 -0.00027 -0.00058 0.00267
Cu3 -0.00080 -0.00114 0.00534
Y1 0.00471 -0.03965 -0.00380
Y2 -0.06084 0.17564 0.01042

Y2 moved by -0.00255 -0.00377 0.01429
O1 0.00223 -0.00266 -0.00397
O2 0.00357 0.00618 -0.01229
O3 0.00964 -0.00704 -0.00258
O4 0.00264 -0.00519 0.01464
O5 -0.00229 0.00204 -0.00473
O6 0.01101 0.01572 -0.01429
O7 -0.00664 0.01098 -0.00509
O8 -0.01214 -0.00885 -0.02216
O9 -0.01359 -0.00736 0.02031
O10 0.01386 0.00484 0.02843
O11 0.00718 -0.00190 -0.02689
O12 -0.00627 -0.00594 -0.02287
O13 -0.00213 -0.00674 0.01991
O14 -0.01388 0.00481 0.01948
O15 -0.00930 0.01108 0.02325
O16 0.00245 -0.00564 0.02175
V1 0.01659 -0.02755 0.03921
V2 -0.00183 0.00991 0.04683
V3 -0.02915 -0.00741 -0.02307
V4 -0.00447 -0.01777 0.04070
Cu1 -0.00117 0.00620 0.02197
Cu2 -0.00275 0.00137 0.02357
Cu3 -0.00160 -0.00440 0.02199
Y1 -0.00313 -0.00784 -0.03617
Y2 0.04121 0.04314 -0.16793

Y2 moved by 0.00255 0.00377 -0.01429
O1 -0.00151 -0.00151 0.00332
O2 -0.00514 -0.00641 0.01102
O3 -0.00944 0.00599 0.00681
O4 0.00362 0.00641 -0.01217
O5 -0.00092 0.00093 0.00653
O6 -0.00697 -0.01818 0.01505
O7 0.00441 -0.01095 0.00291
O8 0.01214 0.00599 0.02259
O9 0.01285 0.00987 -0.02134
O10 -0.01959 -0.00700 -0.02983
O11 -0.00638 0.00201 0.02662
O12 0.01202 0.00856 0.02710
O13 0.00095 0.00997 -0.02057
O14 0.01272 -0.00879 -0.01632
O15 0.00423 -0.00671 -0.02013
O16 0.00425 0.00162 -0.02574
V1 -0.01855 0.02866 -0.04489
V2 0.00686 -0.00601 -0.04584
V3 0.02883 0.00451 0.02013
V4 0.00370 0.02177 -0.04147
Cu1 -0.00334 -0.01103 -0.02270
Cu2 0.00221 -0.00054 -0.02281
Cu3 0.00077 0.00609 -0.02248
Y1 0.00237 0.00664 0.03652
Y2 -0.04007 -0.04188 0.16767
```

### The modes' shifts

Each relaxed mode's eigenvector was applied to the two cells' dynamical matrices, which gives its frequency in each to first order and keeps the modes paired. The bulk modulus from the two cells is 3.0993/0.02400 = 129.1 GPa. For the highest mode the slope is (964.07 − 953.14)/3.0993 = 3.53 cm⁻¹ per GPa, and its Grüneisen parameter, the modulus times the slope over the frequency, is 129.1 × 3.53/958.8 = 0.48. An error bar is half the difference between the slopes from squeezing and from stretching, so it holds both the noise and the curvature.

| cm⁻¹ | Symmetry | Squeezed | Stretched | Slope (cm⁻¹ per GPa) | Grüneisen parameter | Kinetic energy and motion |
| --- | --- | --- | --- | --- | --- | --- |
| 68.44 | A | 70.07 | 70.27 | -0.07 ± 1.13 | -0.12 | Cu 73% |
| 95.83 | A | 95.07 | 96.60 | -0.50 ± 0.02 | -0.67 | Cu 49%, O 33% |
| 105.24 | A | 104.76 | 105.77 | -0.33 ± 0.03 | -0.40 | Cu 41%, O 23%, Y 21% |
| 109.00 | A | 110.22 | 107.94 | 0.74 ± 0.04 | 0.87 | O 37%, Cu 32%, V 27% |
| 113.72 | A | 113.66 | 113.96 | -0.10 ± 0.06 | -0.11 | Cu 55%, O 24% |
| 127.29 | A | 127.81 | 126.89 | 0.30 ± 0.03 | 0.30 | Cu 38%, O 37% |
| 133.13 | A | 132.90 | 133.54 | -0.21 ± 0.07 | -0.20 | O 56%, Cu 26% |
| 139.98 | A | 141.01 | 139.03 | 0.64 ± 0.02 | 0.59 | O 33%, Cu 27%, Y 24% |
| 143.00 | A | 143.58 | 142.59 | 0.32 ± 0.05 | 0.29 | O 39%, Y 29%, V 16% |
| 148.67 | A | 149.21 | 148.14 | 0.34 ± 0.01 | 0.30 | Cu 35%, Y 28%, O 26% |
| 153.92 | A | 155.19 | 153.15 | 0.66 ± 0.15 | 0.55 | O 38%, Cu 32%, V 19% |
| 163.80 | A | 166.03 | 161.81 | 1.36 ± 0.04 | 1.07 | O 43%, V 25%, Y 18% |
| 167.01 | A | 168.17 | 165.86 | 0.75 ± 0.02 | 0.58 | O 29%, V 27%, Cu 25% |
| 173.37 | A | 176.47 | 170.38 | 1.97 ± 0.02 | 1.46 | Y 57%, O 23% |
| 183.20 | A | 185.69 | 180.78 | 1.58 ± 0.03 | 1.12 | O 39%, Y 34%, Cu 20% |
| 188.34 | A | 191.49 | 185.23 | 2.02 ± 0.04 | 1.39 | O 38%, Y 23%, V 22% |
| 195.95 | A | 196.97 | 195.00 | 0.64 ± 0.01 | 0.42 | O 53%, V 21%, Y 15% |
| 198.98 | A | 201.47 | 196.61 | 1.57 ± 0.01 | 1.02 | O 49%, Cu 18%, V 17% |
| 208.22 | A | 208.49 | 207.99 | 0.16 ± 0.02 | 0.10 | O 71% |
| 213.13 | A | 217.16 | 209.23 | 2.56 ± 0.03 | 1.55 | Y 46%, O 34% |
| 215.94 | A | 218.76 | 213.33 | 1.75 ± 0.02 | 1.05 | O 47%, Cu 27%, V 17% |
| 219.56 | A | 221.41 | 217.89 | 1.14 ± 0.03 | 0.67 | O 57%, V 29% |
| 226.00 | A | 230.01 | 222.09 | 2.55 ± 0.04 | 1.46 | O 45%, Y 28%, V 18% |
| 227.58 | A | 229.30 | 225.96 | 1.08 ± 0.01 | 0.61 | O 62%, Y 17% |
| 241.56 | A | 244.32 | 238.94 | 1.74 ± 0.01 | 0.93 | O 48%, V 27%, Cu 16% |
| 248.88 | A | 251.72 | 246.18 | 1.79 ± 0.01 | 0.93 | O 58%, V 20% |
| 262.69 | A | 265.03 | 260.48 | 1.47 ± 0.01 | 0.72 | O 74% |
| 264.42 | A | 266.33 | 262.62 | 1.20 ± 0.01 | 0.58 | O 64% |
| 268.26 | A | 269.83 | 266.81 | 0.97 ± 0.02 | 0.47 | O 54%, V 37% |
| 279.90 | A | 281.45 | 278.44 | 0.97 ± 0.01 | 0.45 | O 68%, V 18% |
| 281.95 | A | 284.06 | 279.90 | 1.34 ± 0.02 | 0.61 | O 70%, V 16% |
| 285.27 | A | 286.61 | 284.02 | 0.84 ± 0.01 | 0.38 | O 74% |
| 292.38 | A | 293.04 | 291.77 | 0.41 ± 0.01 | 0.18 | O 67%, V 17% |
| 303.70 | A | 306.61 | 300.87 | 1.85 ± 0.03 | 0.79 | O 67%, V 20% |
| 309.75 | A | 311.51 | 308.10 | 1.10 ± 0.01 | 0.46 | O 74%, V 17% |
| 312.52 | A | 315.42 | 309.73 | 1.83 ± 0.01 | 0.76 | O 80%, V 15% |
| 332.83 | A | 336.98 | 328.80 | 2.64 ± 0.04 | 1.02 | O 74%, V 16% |
| 337.54 | A | 342.61 | 332.56 | 3.24 ± 0.06 | 1.24 | O 72% |
| 352.12 | A | 355.03 | 349.33 | 1.84 ± 0.01 | 0.67 | O 89%; bends VO₄ groups |
| 359.64 | A | 365.09 | 354.41 | 3.45 ± 0.02 | 1.24 | O 83%; bends VO₄ groups |
| 366.82 | A | 371.06 | 362.73 | 2.69 ± 0.03 | 0.95 | O 89%; bends VO₄ groups |
| 369.58 | A | 373.32 | 366.02 | 2.36 ± 0.01 | 0.82 | O 92%; bends VO₄ groups |
| 385.32 | A | 389.13 | 381.58 | 2.44 ± 0.05 | 0.82 | O 86%; bends VO₄ groups |
| 390.75 | A | 393.55 | 388.05 | 1.77 ± 0.02 | 0.59 | O 91%; bends VO₄ groups |
| 409.65 | A | 415.56 | 403.93 | 3.75 ± 0.04 | 1.18 | O 91%; bends VO₄ groups |
| 414.67 | A | 419.48 | 410.05 | 3.04 ± 0.03 | 0.95 | O 93%; bends VO₄ groups |
| 417.98 | A | 423.34 | 412.77 | 3.41 ± 0.05 | 1.05 | O 88%; bends VO₄ groups |
| 430.83 | A | 435.97 | 425.78 | 3.29 ± 0.06 | 0.99 | O 87%; bends VO₄ groups |
| 435.57 | A | 440.13 | 431.20 | 2.88 ± 0.02 | 0.85 | O 92%; bends VO₄ groups |
| 446.46 | A | 452.06 | 441.03 | 3.56 ± 0.04 | 1.03 | O 90%; bends VO₄ groups |
| 466.83 | A | 471.84 | 461.82 | 3.23 ± 0.09 | 0.89 | O 82%; bends VO₄ groups |
| 481.94 | A | 489.51 | 474.52 | 4.83 ± 0.09 | 1.30 | O 91%; bends VO₄ groups |
| 490.21 | A | 497.26 | 483.26 | 4.52 ± 0.09 | 1.19 | O 85%; bends VO₄ groups |
| 524.54 | A | 532.77 | 516.53 | 5.24 ± 0.07 | 1.29 | O 90%; bends VO₄ groups |
| 547.78 | A | 551.98 | 543.15 | 2.85 ± 0.22 | 0.67 | O 87%; bends VO₄ groups |
| 566.54 | A | 576.69 | 556.52 | 6.51 ± 0.13 | 1.48 | O 90%; bends VO₄ groups |
| 717.92 | A | 726.49 | 709.25 | 5.56 ± 0.18 | 1.00 | O 70%, V 29%; stretches V–O out of phase |
| 720.08 | A | 727.97 | 712.02 | 5.14 ± 0.19 | 0.92 | O 67%, V 33%; stretches V–O out of phase |
| 734.12 | A | 740.50 | 727.68 | 4.14 ± 0.14 | 0.73 | O 65%, V 35%; stretches V–O out of phase |
| 745.65 | A | 750.98 | 740.29 | 3.45 ± 0.10 | 0.60 | O 67%, V 33%; stretches V–O out of phase |
| 747.82 | A | 754.45 | 741.16 | 4.29 ± 0.12 | 0.74 | O 67%, V 32%; stretches V–O out of phase |
| 763.75 | A | 770.40 | 757.09 | 4.29 ± 0.12 | 0.73 | O 67%, V 33%; stretches V–O out of phase |
| 769.56 | A | 775.50 | 763.56 | 3.85 ± 0.12 | 0.65 | O 68%, V 32%; stretches V–O out of phase |
| 780.32 | A | 786.81 | 773.84 | 4.18 ± 0.11 | 0.69 | O 78%, V 21%; stretches V–O |
| 784.13 | A | 790.40 | 777.82 | 4.06 ± 0.13 | 0.67 | O 70%, V 30%; stretches V–O out of phase |
| 806.38 | A | 813.41 | 799.32 | 4.55 ± 0.13 | 0.73 | O 87%; stretches V–O |
| 812.01 | A | 819.02 | 804.92 | 4.55 ± 0.15 | 0.72 | O 76%, V 23%; stretches V–O out of phase |
| 832.45 | A | 836.12 | 828.89 | 2.33 ± 0.03 | 0.36 | O 87%; stretches V–O |
| 848.98 | A | 855.31 | 842.60 | 4.10 ± 0.13 | 0.62 | O 95%; stretches V–O |
| 864.14 | A | 869.94 | 858.25 | 3.77 ± 0.13 | 0.56 | O 95%; stretches V–O |
| 913.00 | A | 917.25 | 908.49 | 2.83 ± 0.16 | 0.40 | O 76%, V 24%; stretches V–O out of phase |
| 958.79 | A | 964.07 | 953.14 | 3.53 ± 0.21 | 0.48 | O 81%, V 19%; stretches V–O |

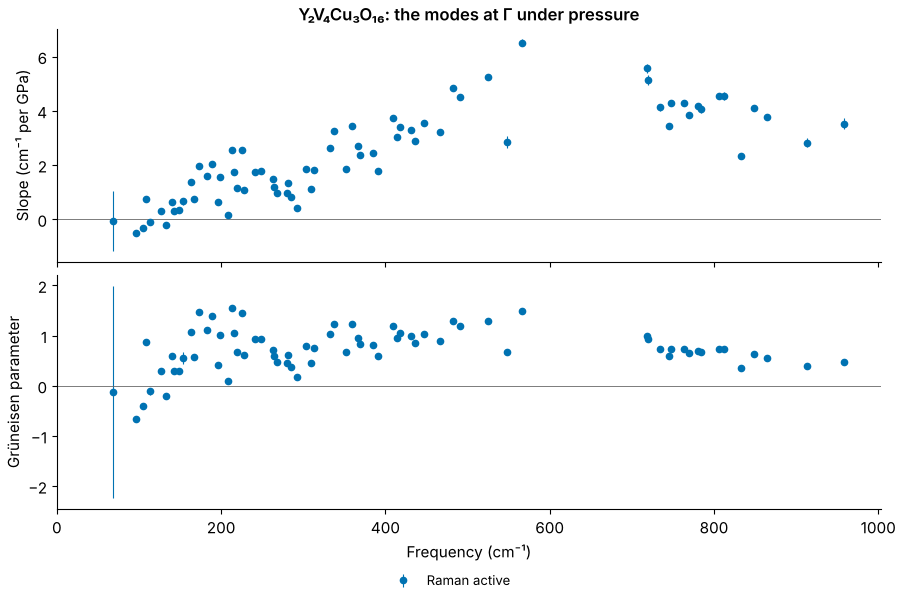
The slope with pressure (top) and the Grüneisen parameter (bottom) of each mode at Γ of polymorph S4 of Y2V4Cu3O16. An error bar is half the difference between the slopes from squeezing and from stretching.

The error bars are numerical, and rounded up. They leave out the functional's own error, which is usually the larger, and all effects of temperature.


```
Our DFT code, r²SCAN+rVV10+U with spin, the forces in the squeezed cell: 25 atoms (P1 at rest), 7×5×3 k-points, 500 eV, 6 s (median of 151 runs) on one NVIDIA H100 GPU
Our DFT code, r²SCAN+rVV10+U with spin, the forces in the stretched cell: 25 atoms (P1 at rest), 7×5×3 k-points, 500 eV, 6 s (median of 151 runs) on one NVIDIA H100 GPU
```

## The linear electro-optic effect: polymorph S4 of Y2V4Cu3O16

The modes are from r²SCAN+rVV10 with a Hubbard U of 3.47 eV on Cu, and the response to a field from HSE06, in our DFT code. The log of the vibrations tells of the spins and the U.

A field changes the inverse of ε∞ by r times the field, which is the linear electro-optic effect. In a field too fast for the crystal to change its shape, r has two parts. The electrons' is −4d/n⁴ along a principal axis, from the second-harmonic tensor d that was calculated for the second harmonics, in HSE06. In pm/V, with the light's pairs xx, yy, zz, yz, xz and xy as rows and the field along x, y and z as columns, it is:

```
-0.055  -0.353   0.106
-0.277  -0.243   0.253
 0.333   0.210  -0.604
 0.069   0.241   0.223
 0.111   0.061   0.357
-0.367  -0.273   0.057
```

The ions' part comes from modes that both carry a dipole p and have a Raman tensor R. A field E moves the mode by p·E/ω², which changes ε∞ by 4πR/V times that. The dipoles and tensors are those calculated for the infrared and Raman spectra. The tensors are from frozen modes in HSE06, in version 0.2.0. Each mode gives the following to r₃₃, the largest entry of the whole, and to its own largest entry, in pm/V:

| cm⁻¹ | Symmetry | Size of p (e/√amu) | Size of R (Å²/√amu) | To r₃₃ | Its largest |
| --- | --- | --- | --- | --- | --- |
| 68.4 | A | 0.2855 | 0.726 | -0.1925 | 1.2145 |
| 95.8 | A | 0.0984 | 0.229 | -0.0797 | 0.0797 |
| 105.2 | A | 0.0329 | 0.155 | 0.0014 | 0.0195 |
| 109.0 | A | 0.1484 | 0.511 | -0.1697 | 0.1697 |
| 113.7 | A | 0.1383 | 0.436 | -0.0891 | 0.0971 |
| 127.3 | A | 0.1478 | 0.689 | -0.1413 | 0.1413 |
| 133.1 | A | 0.2108 | 0.797 | -0.1379 | 0.2190 |
| 140.0 | A | 0.1752 | 0.531 | 0.0274 | 0.1812 |
| 143.0 | A | 0.3669 | 0.346 | 0.0017 | 0.3117 |
| 148.7 | A | 0.0786 | 0.562 | -0.0238 | 0.0393 |
| 153.9 | A | 0.2961 | 0.314 | 0.0039 | 0.1483 |
| 163.8 | A | 0.2040 | 0.720 | -0.0197 | 0.1357 |
| 167.0 | A | 0.1661 | 0.908 | 0.0206 | 0.1574 |
| 173.4 | A | 0.2743 | 0.386 | -0.1076 | 0.1129 |
| 183.2 | A | 0.6280 | 0.324 | 0.0108 | 0.2727 |
| 188.3 | A | 0.2973 | 0.486 | -0.0056 | 0.1011 |
| 195.9 | A | 0.3258 | 1.096 | -0.0483 | 0.2712 |
| 199.0 | A | 0.4863 | 0.559 | -0.0066 | 0.1543 |
| 208.2 | A | 0.3041 | 0.780 | -0.1500 | 0.1657 |
| 213.1 | A | 0.7392 | 0.628 | -0.2562 | 0.2562 |
| 215.9 | A | 0.2349 | 0.834 | -0.0248 | 0.1280 |
| 219.6 | A | 0.3840 | 1.119 | 0.1397 | 0.3164 |
| 226.0 | A | 0.3776 | 0.820 | -0.0155 | 0.2008 |
| 227.6 | A | 0.2698 | 0.649 | -0.0176 | 0.1426 |
| 241.6 | A | 0.5075 | 0.841 | -0.0947 | 0.2127 |
| 248.9 | A | 0.3645 | 0.683 | 0.0033 | 0.2186 |
| 262.7 | A | 0.4673 | 0.728 | 0.0021 | 0.1964 |
| 264.4 | A | 0.6783 | 0.619 | -0.1692 | 0.1692 |
| 268.3 | A | 0.1326 | 1.223 | -0.0074 | 0.0615 |
| 279.9 | A | 0.6298 | 0.901 | 0.0024 | 0.2226 |
| 281.9 | A | 0.3778 | 0.765 | -0.0105 | 0.1445 |
| 285.3 | A | 0.2668 | 1.105 | 0.0157 | 0.0740 |
| 292.4 | A | 0.4656 | 0.674 | 0.0554 | 0.0817 |
| 303.7 | A | 0.1862 | 1.091 | -0.0143 | 0.0883 |
| 309.7 | A | 0.1653 | 0.888 | -0.0001 | 0.0676 |
| 312.5 | A | 0.1854 | 1.641 | -0.0472 | 0.0779 |
| 332.8 | A | 0.2383 | 0.838 | 0.0107 | 0.0808 |
| 337.5 | A | 0.3687 | 2.202 | 0.0317 | 0.2205 |
| 352.1 | A | 0.3548 | 2.972 | 0.0333 | 0.2662 |
| 359.6 | A | 0.3351 | 1.132 | 0.0093 | 0.0817 |
| 366.8 | A | 0.2460 | 1.468 | -0.0382 | 0.0673 |
| 369.6 | A | 0.3176 | 1.330 | 0.0056 | 0.0979 |
| 385.3 | A | 0.1754 | 3.163 | 0.0154 | 0.1585 |
| 390.7 | A | 0.2296 | 1.999 | 0.0046 | 0.0910 |
| 409.6 | A | 0.3662 | 1.701 | -0.0405 | 0.1498 |
| 414.7 | A | 0.2071 | 1.500 | -0.0378 | 0.0391 |
| 418.0 | A | 0.0662 | 1.243 | -0.0063 | 0.0135 |
| 430.8 | A | 0.2523 | 1.454 | -0.0324 | 0.0601 |
| 435.6 | A | 0.2378 | 1.374 | -0.0711 | 0.0711 |
| 446.5 | A | 0.1644 | 1.002 | 0.0098 | 0.0181 |
| 466.8 | A | 0.5701 | 0.543 | -0.0094 | 0.0416 |
| 481.9 | A | 0.3805 | 1.027 | 0.0163 | 0.0404 |
| 490.2 | A | 0.4669 | 0.611 | 0.0090 | 0.0283 |
| 524.5 | A | 0.3117 | 1.527 | 0.0334 | 0.0406 |
| 547.8 | A | 0.3610 | 0.831 | 0.0167 | 0.0188 |
| 566.5 | A | 0.4178 | 0.647 | -0.0028 | 0.0215 |
| 717.9 | A | 1.8837 | 1.231 | 0.0209 | 0.1703 |
| 720.1 | A | 1.1033 | 2.169 | -0.0248 | 0.1301 |
| 734.1 | A | 1.8533 | 1.126 | -0.0385 | 0.0945 |
| 745.7 | A | 2.2802 | 1.869 | -0.1317 | 0.1805 |
| 747.8 | A | 0.7270 | 1.281 | -0.0069 | 0.0618 |
| 763.8 | A | 1.1770 | 1.837 | 0.0244 | 0.0990 |
| 769.6 | A | 1.2875 | 2.239 | 0.0509 | 0.1183 |
| 780.3 | A | 0.5481 | 2.337 | -0.0122 | 0.0733 |
| 784.1 | A | 0.9343 | 2.197 | -0.1029 | 0.1029 |
| 806.4 | A | 0.4776 | 4.280 | -0.0698 | 0.0857 |
| 812.0 | A | 0.4879 | 1.966 | -0.0043 | 0.0436 |
| 832.5 | A | 0.3626 | 4.035 | 0.0176 | 0.0690 |
| 849.0 | A | 0.1473 | 1.947 | 0.0042 | 0.0156 |
| 864.1 | A | 0.3239 | 8.732 | -0.0908 | 0.0909 |
| 913.0 | A | 0.7093 | 1.823 | -0.0125 | 0.0388 |
| 958.8 | A | 0.7167 | 5.630 | 0.1083 | 0.1083 |

Together with the electrons' part, the tensor at zero strain is:

```
 1.465  -1.403   0.633
-1.291  -0.299   0.285
 2.014   0.611  -2.459
 0.644   0.251   0.507
 0.304   0.152   1.103
-2.081   0.084   0.315
```

So r₃₃ is -0.604 from the electrons plus -1.855 from the ions, or -2.459 pm/V. The estimate for d gives an error of 0.002, an error of 0.16 Å² in each atom's Raman slopes 0.050, the tests of the frequencies 0.015 and the error of ε∞ 0.025, which is 0.058 in quadrature. A slow field also strains the crystal, which adds a part that isn't included. The light's frequency is taken as zero.

The entries depend on the axes, which are the Cartesian ones of the relaxed cell. Over all directions the largest coefficient is 3.40, with the light polarised along (0.24, -0.08, -0.97) and the field along (0.59, 0.13, -0.80).

The error bars are numerical, and rounded up. They leave out the functional's own error, which is usually the larger, and all effects of temperature.

## Optical properties of Y2V4Cu3O16 in polymorph S4

It is one ordered structure, in space group P1.

#### Set-up

The cell has 25 atoms, and these vectors in Å, which fix the axes x, y and z and all fractional coordinates: a₁ = (5.1215, 0.0053, 0.0068); a₂ = (-2.4890, 6.0058, -0.0234); a₃ = (-1.6832, -2.4583, 9.4261). The ground state is that of r²SCAN+rVV10 in VASP, at 600 eV on a 5×4×3 mesh, with 227 valence electrons. A Hubbard U − J of 3.6 eV on the d shell of Cu is added, as calculated in VASP for this composition, chosen within the range tried to match HSE06's moment, and the structure is kept as it was relaxed, without a U and with the relaxation's own spins. The spins are in the lowest collinear order that was found for a cell of 25 atoms, with opposed sublattices.

```
       N       E                     dE             d eps       ncg     rms          rms(c)
DAV:   1     0.727567460280E+04    0.72757E+04   -0.10619E+05 20032   0.307E+03
DAV:   2     0.167124059292E+04   -0.56044E+04   -0.53264E+04 21066   0.140E+03
DAV:   3     0.891096191523E+02   -0.15821E+04   -0.14872E+04 30564   0.895E+02
DAV:   4    -0.306594321186E+03   -0.39570E+03   -0.34893E+03 33798   0.541E+02
DAV:   5    -0.409900381324E+03   -0.10331E+03   -0.98478E+02 34192   0.332E+02
DAV:   6    -0.428375219558E+03   -0.18475E+02   -0.18277E+02 34152   0.145E+02    0.725E+01
DAV:   7    -0.292575037376E+03    0.13580E+03   -0.96792E+01 30992   0.173E+02    0.494E+01
DAV:   8    -0.297940134637E+03   -0.53651E+01   -0.16812E+02 32528   0.149E+02    0.519E+01
DAV:   9    -0.292627130639E+03    0.53130E+01   -0.32145E+01 33112   0.803E+01    0.449E+01
DAV:  10    -0.293549923981E+03   -0.92279E+00   -0.34107E+00 34104   0.195E+01    0.438E+01
DAV:  11    -0.285108298314E+03    0.84416E+01   -0.13384E+01 31736   0.861E+01    0.908E+00
DAV:  12    -0.285355318650E+03   -0.24702E+00   -0.35001E+00 33144   0.182E+01    0.795E+00
DAV:  13    -0.285359306453E+03   -0.39878E-02   -0.55295E-01 33000   0.110E+01    0.584E+00
DAV:  14    -0.285382374427E+03   -0.23068E-01   -0.13718E-01 33720   0.508E+00    0.496E+00
DAV:  15    -0.285393621583E+03   -0.11247E-01   -0.72739E-02 32440   0.391E+00    0.282E+00
DAV:  16    -0.285384472606E+03    0.91490E-02   -0.74531E-02 32464   0.343E+00    0.903E-01
DAV:  17    -0.285380515783E+03    0.39568E-02   -0.18605E-02 32976   0.227E+00    0.635E-01
DAV:  18    -0.285379325167E+03    0.11906E-02   -0.61075E-03 32112   0.134E+00    0.350E-01
DAV:  19    -0.285378720941E+03    0.60423E-03   -0.33935E-03 32144   0.558E-01    0.182E-01
DAV:  20    -0.285378727048E+03   -0.61073E-05   -0.44800E-04 29512   0.286E-01    0.135E-01
DAV:  21    -0.285378606466E+03    0.12058E-03   -0.45793E-04 32376   0.402E-01    0.594E-02
DAV:  22    -0.285378623267E+03   -0.16801E-04   -0.10675E-04 25680   0.171E-01    0.334E-02
DAV:  23    -0.285378625846E+03   -0.25798E-05   -0.17593E-05 14176   0.144E-01
   1 F= -.28537863E+03 E0= -.28537863E+03  d E =-.590925E-11  mag=     1.0000
```

Its density was then held while many empty bands were found on other meshes. ε₂ is the sum of the squared dipoles of all the vertical transitions at each energy, broadened by Gaussians of 0.1 eV, since tetrahedra need too much memory in so large a cell. This treats electrons and holes as independent, so it has no excitons, no local fields and no transitions that need a phonon. These are the optical run's main settings.

```
ENCUT = 600
NBANDS = 209
ISMEAR = 0
SIGMA = 0.1
ISPIN = 2
LDAU = True
LDAUL = -1 -1 2 -1
LDAUU = 0.0 0.0 3.6 0.0
METAGGA = R2SCAN
LUSE_VDW = True
BPARAM = 11.95
CPARAM = 0.0093
ICHARG = 11
LOPTICS = True
OMEGAMAX = 120
NEDOS = 12001
CSHIFT = 1e-06
```

#### Convergence

On the 4×3×2 mesh VASP's real part begins with the static tensor:

```
  frequency dependent      REAL DIELECTRIC FUNCTION (independent particle, no local field effects) density-density
     E(ev)        X           Y           Z
    0.000000    5.282422    5.010953    5.491626
```

On the 5×4×3 mesh VASP's real part begins with the static tensor:

```
  frequency dependent      REAL DIELECTRIC FUNCTION (independent particle, no local field effects) density-density
     E(ev)        X           Y           Z
    0.000000    5.299705    5.028936    5.508862
```

| Mesh | Distinct points | Bands | Complete to (eV) | Least direct gap (eV) | ε₁(0) along x | Along y | Along z | Mean |
| --- | --- | --- | --- | --- | --- | --- | --- | --- |
| 4×3×2 | 14 | 216 | 25.63 | 2.207 | 5.282 | 5.010 | 5.491 | 5.261 |
| 5×4×3 | 31 | 224 | 27.24 | 2.196 | 5.299 | 5.028 | 5.508 | 5.278 |

A run is complete up to its top band's lowest level, measured from the valence top. VASP rounds the number of bands up to suit its processors, so two meshes can have unlike numbers. The finer mesh is the one used from here on. As a check, the static limit was also summed directly from the dipoles at the mesh's points, as ε = 1 + (8π e²/V) Σ w r²/ΔE, where r² is the squared dipole as a mean over x, y and z, with e² = 14.400 eV Å, V = 289.88 Å³ and w each point's weight with its spins. That gives 5.278, against 5.279 from VASP. Up to 23 eV, where both runs are complete, this sum is 5.079 on the coarser mesh and 5.079 on the finer. The table shows how this sum and the oscillator strengths build up with the transitions' energy.

| Up to (eV) | ε₁(0) so far | Electrons' worth of strength |
| --- | --- | --- |
| 3 | 1.098 | 0.15 |
| 4 | 1.600 | 1.54 |
| 5 | 2.297 | 4.47 |
| 6 | 2.892 | 8.26 |
| 7 | 3.387 | 12.65 |
| 8 | 3.831 | 17.87 |
| 9 | 4.099 | 21.90 |
| 10 | 4.291 | 25.53 |
| 12 | 4.536 | 31.69 |
| 14 | 4.689 | 37.07 |
| 16 | 4.792 | 41.90 |
| 18 | 4.886 | 47.63 |
| 20 | 4.972 | 54.15 |
| 22 | 5.049 | 61.24 |
| 24 | 5.104 | 67.39 |
| 26 | 5.150 | 73.34 |
| 28 | 5.184 | 78.65 |
| 30 | 5.220 | 84.95 |
| all | 5.278 | 104.57 |

A complete set of bands would give about the cell's 227 electrons, so 122 are missing, all in transitions above 27.24 eV. One electron's strength at the energy ΔE adds (4π e² ħ²/mV)/ΔE² = 4.76 eV²/ΔE² to the static permittivity. So the permittivity here is too low, by at most 122 × 4.76/27.24² = 0.78, and by less as far as those transitions lie higher.

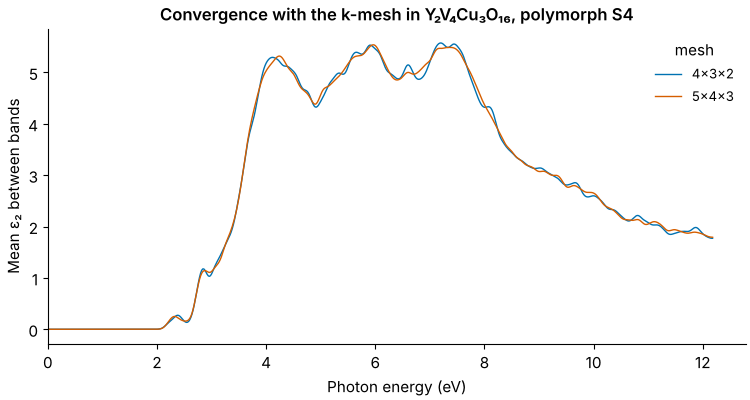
The mean ε₂ of transitions between bands on each k-mesh, as calculated, with no shift and no further smoothing.

#### The gap

The band edges were sought on the finer mesh and in a further run at the held density, at Γ and at the points where the band edges lay without a U. These are VASP's levels in eV round the gap, where the edges and the least direct gap lie.

```
 spin component 2
 k-point     1 :       0.0000   -0.2500    0.3333
  band No.  band energies     occupation
    112       2.8827      1.00000
    113       3.3986      1.00000
    114       5.5943      0.00000
    115       5.7514      0.00000
 spin component 2
 k-point     3 :       0.2000    0.5000    0.0000
  band No.  band energies     occupation
    112       2.8621      1.00000
    113       3.2741      1.00000
    114       5.5821      0.00000
    115       5.7140      0.00000
```

So r²SCAN+rVV10+U has the valence top at (0, -0.25, 0.333), spin 2 and the conduction bottom at (0.2, 0.5, 0), spin 2, and its gap is 5.5821 − 3.3986 = 2.183 eV. The least direct gap is 2.196 eV, at (0, -0.25, 0.333), spin 2.

A semilocal functional tends to make gaps too narrow, so the levels were calculated again in the hybrid HSE06, with no U. A gap needs fewer k-points than a spectrum does. It was run at 500 eV on a 3×3×2 mesh, with the points where the band edges lay without a U added at no weight where the mesh lacks them. r²SCAN+U was run first with the same settings and no rVV10, to give the starting orbitals and a gap to compare with.

```
 spin component 1
 k-point     1 :       0.0000    0.0000    0.0000
  band No.  band energies     occupation
    113       2.8647      1.00000
    114       3.0403      1.00000
    115       5.8015      0.00000
    116       6.2216      0.00000
 k-point     2 :       0.3333    0.0000    0.0000
  band No.  band energies     occupation
    113       2.7665      1.00000
    114       2.9343      1.00000
    115       5.8456      0.00000
    116       6.3435      0.00000
 k-point     3 :       0.0000    0.3333    0.0000
  band No.  band energies     occupation
    113       2.8953      1.00000
    114       2.9248      1.00000
    115       5.7369      0.00000
    116       6.2865      0.00000
 k-point     4 :       0.3333    0.3333    0.0000
  band No.  band energies     occupation
    113       2.7574      1.00000
    114       2.9139      1.00000
    115       5.8175      0.00000
    116       6.3518      0.00000
 k-point     5 :      -0.3333    0.3333    0.0000
  band No.  band energies     occupation
    113       2.6978      1.00000
    114       2.9272      1.00000
    115       5.8131      0.00000
    116       6.3278      0.00000
 k-point     6 :       0.0000    0.0000    0.5000
  band No.  band energies     occupation
    113       2.9651      1.00000
    114       3.0871      1.00000
    115       5.8399      0.00000
    116       6.2021      0.00000
 k-point     7 :       0.3333    0.0000    0.5000
  band No.  band energies     occupation
    113       2.7659      1.00000
    114       2.9983      1.00000
    115       5.8239      0.00000
    116       6.3440      0.00000
 k-point     8 :       0.0000    0.3333    0.5000
  band No.  band energies     occupation
    113       2.8908      1.00000
    114       2.9885      1.00000
    115       5.7962      0.00000
    116       6.2624      0.00000
 k-point     9 :       0.3333    0.3333    0.5000
  band No.  band energies     occupation
    113       2.7766      1.00000
    114       2.9423      1.00000
    115       5.8191      0.00000
    116       6.3556      0.00000
 k-point    10 :      -0.3333    0.3333    0.5000
  band No.  band energies     occupation
    113       2.7595      1.00000
    114       3.0069      1.00000
    115       5.7983      0.00000
    116       6.3447      0.00000
 k-point    11 :       0.0000    0.5000   -0.5000
  band No.  band energies     occupation
    113       2.8342      1.00000
    114       2.9532      1.00000
    115       5.7830      0.00000
    116       6.2999      0.00000
 k-point    12 :       0.2000    0.5000    0.0000
  band No.  band energies     occupation
    113       2.7975      1.00000
    114       2.9194      1.00000
    115       5.7731      0.00000
    116       6.3209      0.00000
 spin component 2
 k-point     1 :       0.0000    0.0000    0.0000
  band No.  band energies     occupation
    112       2.8524      1.00000
    113       3.4049      1.00000
    114       5.6137      0.00000
    115       5.8311      0.00000
 k-point     2 :       0.3333    0.0000    0.0000
  band No.  band energies     occupation
    112       2.8793      1.00000
    113       3.1844      1.00000
    114       5.6073      0.00000
    115       5.7387      0.00000
 k-point     3 :       0.0000    0.3333    0.0000
  band No.  band energies     occupation
    112       2.9335      1.00000
    113       3.3696      1.00000
    114       5.5914      0.00000
    115       5.6912      0.00000
 k-point     4 :       0.3333    0.3333    0.0000
  band No.  band energies     occupation
    112       2.8581      1.00000
    113       3.1781      1.00000
    114       5.6150      0.00000
    115       5.7224      0.00000
 k-point     5 :      -0.3333    0.3333    0.0000
  band No.  band energies     occupation
    112       2.8635      1.00000
    113       3.1314      1.00000
    114       5.6303      0.00000
    115       5.7846      0.00000
 k-point     6 :       0.0000    0.0000    0.5000
  band No.  band energies     occupation
    112       2.9705      1.00000
    113       3.3791      1.00000
    114       5.6283      0.00000
    115       5.7996      0.00000
 k-point     7 :       0.3333    0.0000    0.5000
  band No.  band energies     occupation
    112       2.8902      1.00000
    113       3.1838      1.00000
    114       5.6338      0.00000
    115       5.7030      0.00000
 k-point     8 :       0.0000    0.3333    0.5000
  band No.  band energies     occupation
    112       2.9214      1.00000
    113       3.4022      1.00000
    114       5.6018      0.00000
    115       5.7066      0.00000
 k-point     9 :       0.3333    0.3333    0.5000
  band No.  band energies     occupation
    112       2.8734      1.00000
    113       3.1974      1.00000
    114       5.6242      0.00000
    115       5.6956      0.00000
 k-point    10 :      -0.3333    0.3333    0.5000
  band No.  band energies     occupation
    112       2.8870      1.00000
    113       3.1132      1.00000
    114       5.6402      0.00000
    115       5.7669      0.00000
 k-point    11 :       0.0000    0.5000   -0.5000
  band No.  band energies     occupation
    112       2.9064      1.00000
    113       3.4011      1.00000
    114       5.5904      0.00000
    115       5.6736      0.00000
 k-point    12 :       0.2000    0.5000    0.0000
  band No.  band energies     occupation
    112       2.8763      1.00000
    113       3.2884      1.00000
    114       5.5883      0.00000
    115       5.7202      0.00000
```

Its gap is 5.5883 − 3.4049 = 2.183 eV, and its least direct gap among these few points 2.189 eV. The hybrid then took these settings and cycles.

```
ENCUT = 500
NBANDS = 132
ISPIN = 2
GGA = PE
LHFCALC = True
HFSCREEN = 0.20787
PRECFOCK = Fast
```

```
       N       E                     dE             d eps       ncg     rms          rms(c)
DAV:   1    -0.247511875408E+03   -0.24751E+03   -0.41302E+00 11460   0.345E+01    0.423E+00
DAV:   2    -0.247312928433E+03    0.19895E+00   -0.53893E-01 11656   0.121E+01    0.223E+00
DAV:   3    -0.247339068389E+03   -0.26140E-01   -0.20713E-01 11944   0.646E+00    0.208E+00
DAV:   4    -0.247330885873E+03    0.81825E-02   -0.25435E-02 10728   0.281E+00    0.147E+00
DAV:   5    -0.247329190274E+03    0.16956E-02   -0.18487E-02 10128   0.154E+00    0.969E-01
DAV:   6    -0.247329039809E+03    0.15046E-03   -0.10344E-03  4656   0.845E-01    0.722E-01
DAV:   7    -0.247328484636E+03    0.55517E-03   -0.10019E-03  4792   0.648E-01    0.534E-01
DAV:   8    -0.247328387700E+03    0.96936E-04   -0.87825E-04  4328   0.412E-01
   1 F= -.24732839E+03 E0= -.24732839E+03  d E =-.512120E-32  mag=     1.0000
```

These are its levels at every point that was run.

```
 spin component 1
 k-point     1 :       0.0000    0.0000    0.0000
  band No.  band energies     occupation
    113       2.1908      1.00000
    114       2.4145      1.00000
    115       6.2321      0.00000
    116       6.7277      0.00000
 k-point     2 :       0.3333    0.0000    0.0000
  band No.  band energies     occupation
    113       2.0941      1.00000
    114       2.3136      1.00000
    115       6.2853      0.00000
    116       6.8499      0.00000
 k-point     3 :       0.0000    0.3333    0.0000
  band No.  band energies     occupation
    113       2.2425      1.00000
    114       2.2936      1.00000
    115       6.1694      0.00000
    116       6.7906      0.00000
 k-point     4 :       0.3333    0.3333    0.0000
  band No.  band energies     occupation
    113       2.1020      1.00000
    114       2.2811      1.00000
    115       6.2541      0.00000
    116       6.8570      0.00000
 k-point     5 :      -0.3333    0.3333    0.0000
  band No.  band energies     occupation
    113       2.0256      1.00000
    114       2.3022      1.00000
    115       6.2440      0.00000
    116       6.8372      0.00000
 k-point     6 :       0.0000    0.0000    0.5000
  band No.  band energies     occupation
    113       2.3153      1.00000
    114       2.4614      1.00000
    115       6.2799      0.00000
    116       6.7085      0.00000
 k-point     7 :       0.3333    0.0000    0.5000
  band No.  band energies     occupation
    113       2.1089      1.00000
    114       2.3807      1.00000
    115       6.2592      0.00000
    116       6.8496      0.00000
 k-point     8 :       0.0000    0.3333    0.5000
  band No.  band energies     occupation
    113       2.2331      1.00000
    114       2.3580      1.00000
    115       6.2268      0.00000
    116       6.7701      0.00000
 k-point     9 :       0.3333    0.3333    0.5000
  band No.  band energies     occupation
    113       2.1154      1.00000
    114       2.3198      1.00000
    115       6.2543      0.00000
    116       6.8635      0.00000
 k-point    10 :      -0.3333    0.3333    0.5000
  band No.  band energies     occupation
    113       2.0945      1.00000
    114       2.3925      1.00000
    115       6.2327      0.00000
    116       6.8543      0.00000
 k-point    11 :       0.0000    0.5000   -0.5000
  band No.  band energies     occupation
    113       2.1677      1.00000
    114       2.3210      1.00000
    115       6.2113      0.00000
    116       6.8089      0.00000
 k-point    12 :       0.2000    0.5000    0.0000
  band No.  band energies     occupation
    113       2.1354      1.00000
    114       2.2862      1.00000
    115       6.2058      0.00000
    116       6.8270      0.00000
 spin component 2
 k-point     1 :       0.0000    0.0000    0.0000
  band No.  band energies     occupation
    112       2.1902      1.00000
    113       2.8283      1.00000
    114       5.9464      0.00000
    115       6.2216      0.00000
 k-point     2 :       0.3333    0.0000    0.0000
  band No.  band energies     occupation
    112       2.2323      1.00000
    113       2.6062      1.00000
    114       5.9437      0.00000
    115       6.1152      0.00000
 k-point     3 :       0.0000    0.3333    0.0000
  band No.  band energies     occupation
    112       2.2689      1.00000
    113       2.8002      1.00000
    114       5.9235      0.00000
    115       6.0646      0.00000
 k-point     4 :       0.3333    0.3333    0.0000
  band No.  band energies     occupation
    112       2.2059      1.00000
    113       2.5965      1.00000
    114       5.9447      0.00000
    115       6.0889      0.00000
 k-point     5 :      -0.3333    0.3333    0.0000
  band No.  band energies     occupation
    112       2.2287      1.00000
    113       2.5393      1.00000
    114       5.9511      0.00000
    115       6.1655      0.00000
 k-point     6 :       0.0000    0.0000    0.5000
  band No.  band energies     occupation
    112       2.3197      1.00000
    113       2.8025      1.00000
    114       5.9600      0.00000
    115       6.1923      0.00000
 k-point     7 :       0.3333    0.0000    0.5000
  band No.  band energies     occupation
    112       2.2411      1.00000
    113       2.6095      1.00000
    114       5.9643      0.00000
    115       6.0840      0.00000
 k-point     8 :       0.0000    0.3333    0.5000
  band No.  band energies     occupation
    112       2.2549      1.00000
    113       2.8287      1.00000
    114       5.9344      0.00000
    115       6.0807      0.00000
 k-point     9 :       0.3333    0.3333    0.5000
  band No.  band energies     occupation
    112       2.2317      1.00000
    113       2.6170      1.00000
    114       5.9524      0.00000
    115       6.0620      0.00000
 k-point    10 :      -0.3333    0.3333    0.5000
  band No.  band energies     occupation
    112       2.2494      1.00000
    113       2.5226      1.00000
    114       5.9579      0.00000
    115       6.1519      0.00000
 k-point    11 :       0.0000    0.5000   -0.5000
  band No.  band energies     occupation
    112       2.2373      1.00000
    113       2.8286      1.00000
    114       5.9237      0.00000
    115       6.0405      0.00000
 k-point    12 :       0.2000    0.5000    0.0000
  band No.  band energies     occupation
    112       2.2165      1.00000
    113       2.7104      1.00000
    114       5.9136      0.00000
    115       6.0910      0.00000
```

The valence top lies at (0, 0.333, 0.5) in spin 2 and the conduction bottom at (0.2, 0.5, 0) in spin 2, so the gap is 5.9136 − 2.8287 = 3.085 eV. Among these points the least direct gap is 3.095 eV, at (0, 0.5, -0.5). At the same settings the hybrid thus changes the gap by +0.902 eV. Those settings, with no rVV10, a lower cutoff and fewer points, take the gap from r²SCAN+rVV10+U's 2.183 to 2.183 eV, which no error bar here covers. Against the gap of the spectrum's own bands, HSE06's lies 3.0849 − 2.1835 = 0.9014 eV higher. Moving all their empty levels up by that puts their least direct gap at 2.196 + 0.901 = 3.10 eV.

These are the gaps within each spin, from the levels of those two runs.

| Spin | r²SCAN+U (eV) | HSE06 (eV) | Change |
| --- | --- | --- | --- |
| 1 | 2.650 | 3.708 | +1.058 |
| 2 | 2.183 | 3.085 | +0.902 |

For an error bar both were run again on a 2×2×1 mesh. First r²SCAN+U, then HSE06:

```
 spin component 2
 k-point     1 :       0.0000    0.0000    0.0000
  band No.  band energies     occupation
    112       2.8527      1.00000
    113       3.4039      1.00000
    114       5.6152      0.00000
    115       5.8320      0.00000
 spin component 2
 k-point     6 :       0.2000    0.5000    0.0000
  band No.  band energies     occupation
    112       2.8764      1.00000
    113       3.2871      1.00000
    114       5.5900      0.00000
    115       5.7213      0.00000
```

```
 spin component 2
 k-point     5 :       0.0000    0.5000   -0.5000
  band No.  band energies     occupation
    112       2.2392      1.00000
    113       2.8316      1.00000
    114       5.9251      0.00000
    115       6.0425      0.00000
 spin component 2
 k-point     6 :       0.2000    0.5000    0.0000
  band No.  band energies     occupation
    112       2.2139      1.00000
    113       2.7086      1.00000
    114       5.9152      0.00000
    115       6.0927      0.00000
```

Here the gaps are 5.5900 − 3.4039 = 2.186 eV and 5.9152 − 2.8316 = 3.084 eV, so the hybrid's change is +0.897 eV. HSE06's gaps on the two meshes differ by |3.0849 − 3.0836| = 0.0013 eV.

Spin–orbit coupling was left out, since without a U no p, d or f shell of arsenic or a heavier element makes up 5% of either band edge.

#### Which transitions are allowed

A transition's oscillator strength along an axis is f = ΔE |r|² / (ħ²/2m), with r the dipole between its two states, read from VASP's file WAVEDER. It is added up over degenerate levels, for one spin. ħ²/2m is 3.810 eV Å². Here and below, physical constants are CODATA's. V1 is the highest filled band and C1 the lowest empty one. Here a transition counts as allowed if f reaches 0.05 along some axis, as forbidden if it stays under 0.001, and as weak in between. These are the lowest at the points of the further run, among those from at most the 11 highest filled bands to at most the 7 lowest empty ones, with r²SCAN+rVV10+U's own energies.

At (0, -0.25, 0.333):

| ΔE (eV) | Spin | From | To | r² along x, y, z (Å²) | f along x | f along y | f along z | Kind |
| --- | --- | --- | --- | --- | --- | --- | --- | --- |
| 2.196 | 2 | V1 (O p 66% and Cu d 24%) | C1 (Cu d 58%, V d 27% and O p 10%) | 0.0027, 0.0711, 0.0699 | 0.0015 | 0.0410 | 0.0403 | weak |
| 2.353 | 2 | V1 (O p 66% and Cu d 24%) | C2 (Cu d 58%, V d 23% and O p 14%) | 0.0348, 0.0030, 0.0184 | 0.0215 | 0.0018 | 0.0114 | weak |
| 2.712 | 2 | V2 (O p 77% and Cu d 18%) | C1 (Cu d 58%, V d 27% and O p 10%) | 0.0252, 0.0174, 0.0493 | 0.0179 | 0.0124 | 0.0351 | weak |
| 2.793 | 2 | V3 (O p 88%) | C1 (Cu d 58%, V d 27% and O p 10%) | 0.0304, 0.0051, 0.0076 | 0.0223 | 0.0037 | 0.0056 | weak |
| 2.797 | 1 | V1 (O p 77% and Cu d 17%) | C1 (Cu d 43%, V d 39% and O p 13%) | 0.0137, 0.0091, 0.0901 | 0.0101 | 0.0067 | 0.0661 | allowed |
| 2.836 | 2 | V4 (O p 85%) | C1 (Cu d 58%, V d 27% and O p 10%) | 0.0398, 0.0224, 0.0195 | 0.0296 | 0.0167 | 0.0145 | weak |
| 2.853 | 2 | V1 (O p 66% and Cu d 24%) | C3 (V d 77% and O p 13%) | 0.0069, 0.0222, 0.0416 | 0.0052 | 0.0167 | 0.0312 | weak |
| 2.869 | 2 | V2 (O p 77% and Cu d 18%) | C2 (Cu d 58%, V d 23% and O p 14%) | 0.0330, 0.0610, 0.0032 | 0.0249 | 0.0459 | 0.0024 | weak |
| 2.929 | 1 | V2 (O p 87%) | C1 (Cu d 43%, V d 39% and O p 13%) | 0.0334, 0.0023, 0.1220 | 0.0256 | 0.0018 | 0.0938 | allowed |
| 2.950 | 2 | V3 (O p 88%) | C2 (Cu d 58%, V d 23% and O p 14%) | 0.0053, 0.0196, 0.0007 | 0.0041 | 0.0152 | 0.0005 | weak |
| 2.993 | 2 | V4 (O p 85%) | C2 (Cu d 58%, V d 23% and O p 14%) | 0.0038, 0.0005, 0.0064 | 0.0030 | 0.0004 | 0.0050 | weak |
| 3.002 | 1 | V3 (O p 88%) | C1 (Cu d 43%, V d 39% and O p 13%) | 0.0132, 0.0028, 0.0240 | 0.0104 | 0.0022 | 0.0189 | weak |

At (0, 0.5, -0.5):

| ΔE (eV) | Spin | From | To | r² along x, y, z (Å²) | f along x | f along y | f along z | Kind |
| --- | --- | --- | --- | --- | --- | --- | --- | --- |
| 2.197 | 2 | V1 (O p 64% and Cu d 26%) | C1 (Cu d 56%, V d 30% and O p 10%) | 0.0006, 0.0307, 0.1004 | 0.0003 | 0.0177 | 0.0579 | allowed |
| 2.281 | 2 | V1 (O p 64% and Cu d 26%) | C2 (Cu d 61%, V d 22% and O p 12%) | 0.0582, 0.0000, 0.0125 | 0.0348 | 0.0000 | 0.0075 | weak |
| 2.691 | 2 | V2 (O p 79% and Cu d 15%) | C1 (Cu d 56%, V d 30% and O p 10%) | 0.0258, 0.0000, 0.0300 | 0.0182 | 0.0000 | 0.0212 | weak |
| 2.757 | 2 | V3 (O p 89%) | C1 (Cu d 56%, V d 30% and O p 10%) | 0.0520, 0.0771, 0.0116 | 0.0376 | 0.0558 | 0.0084 | allowed |
| 2.775 | 2 | V2 (O p 79% and Cu d 15%) | C2 (Cu d 61%, V d 22% and O p 12%) | 0.0001, 0.0521, 0.0011 | 0.0001 | 0.0379 | 0.0008 | weak |
| 2.833 | 1 | V1 (O p 79% and Cu d 15%) | C1 (Cu d 42%, V d 40% and O p 13%) | 0.0068, 0.0056, 0.1380 | 0.0051 | 0.0042 | 0.1026 | allowed |
| 2.841 | 2 | V3 (O p 89%) | C2 (Cu d 61%, V d 22% and O p 12%) | 0.0061, 0.0003, 0.0001 | 0.0046 | 0.0003 | 0.0001 | weak |
| 2.870 | 2 | V4 (O p 80% and Cu d 13%) | C1 (Cu d 56%, V d 30% and O p 10%) | 0.0950, 0.0024, 0.0056 | 0.0716 | 0.0018 | 0.0042 | allowed |
| 2.890 | 2 | V5 (O p 82% and Cu d 13%) | C1 (Cu d 56%, V d 30% and O p 10%) | 0.0522, 0.0289, 0.0003 | 0.0396 | 0.0219 | 0.0002 | weak |
| 2.953 | 1 | V2 (O p 87%) | C1 (Cu d 42%, V d 40% and O p 13%) | 0.0069, 0.0010, 0.0009 | 0.0053 | 0.0008 | 0.0007 | weak |
| 2.954 | 2 | V4 (O p 80% and Cu d 13%) | C2 (Cu d 61%, V d 22% and O p 12%) | 0.0432, 0.0014, 0.0094 | 0.0335 | 0.0011 | 0.0073 | weak |
| 2.963 | 2 | V1 (O p 64% and Cu d 26%) | C3 (V d 75% and O p 14%) | 0.0003, 0.0091, 0.0172 | 0.0002 | 0.0070 | 0.0134 | weak |

At (0.2, 0.5, 0):

| ΔE (eV) | Spin | From | To | r² along x, y, z (Å²) | f along x | f along y | f along z | Kind |
| --- | --- | --- | --- | --- | --- | --- | --- | --- |
| 2.308 | 2 | V1 (O p 65% and Cu d 26%) | C1 (Cu d 62% and V d 24%) | 0.0157, 0.0134, 0.0339 | 0.0095 | 0.0081 | 0.0206 | weak |
| 2.440 | 2 | V1 (O p 65% and Cu d 26%) | C2 (Cu d 60%, V d 23% and O p 12%) | 0.0341, 0.0357, 0.0013 | 0.0218 | 0.0229 | 0.0008 | weak |
| 2.720 | 2 | V2 (O p 75% and Cu d 19%) | C1 (Cu d 62% and V d 24%) | 0.0288, 0.0214, 0.0675 | 0.0206 | 0.0153 | 0.0482 | weak |
| 2.826 | 2 | V3 (O p 76% and Cu d 17%) | C1 (Cu d 62% and V d 24%) | 0.0561, 0.0168, 0.0314 | 0.0416 | 0.0125 | 0.0233 | weak |
| 2.852 | 2 | V2 (O p 75% and Cu d 19%) | C2 (Cu d 60%, V d 23% and O p 12%) | 0.0213, 0.0571, 0.0085 | 0.0159 | 0.0427 | 0.0063 | weak |
| 2.858 | 1 | V1 (O p 80% and Cu d 14%) | C1 (Cu d 44%, V d 39% and O p 12%) | 0.0081, 0.0016, 0.0682 | 0.0061 | 0.0012 | 0.0511 | allowed |
| 2.937 | 2 | V4 (O p 85%) | C1 (Cu d 62% and V d 24%) | 0.0554, 0.0029, 0.0454 | 0.0427 | 0.0022 | 0.0350 | weak |
| 2.958 | 2 | V3 (O p 76% and Cu d 17%) | C2 (Cu d 60%, V d 23% and O p 12%) | 0.0078, 0.0011, 0.0024 | 0.0060 | 0.0008 | 0.0019 | weak |
| 2.978 | 2 | V5 (O p 83% and Cu d 12%) | C1 (Cu d 62% and V d 24%) | 0.0086, 0.0027, 0.0021 | 0.0067 | 0.0021 | 0.0016 | weak |
| 2.980 | 1 | V2 (O p 86%) | C1 (Cu d 44%, V d 39% and O p 12%) | 0.0016, 0.0065, 0.1422 | 0.0012 | 0.0051 | 0.1112 | allowed |
| 3.026 | 1 | V3 (O p 78% and Cu d 15%) | C1 (Cu d 44%, V d 39% and O p 12%) | 0.0012, 0.0147, 0.1049 | 0.0009 | 0.0117 | 0.0833 | allowed |
| 3.054 | 1 | V4 (O p 83%) | C1 (Cu d 44%, V d 39% and O p 12%) | 0.0444, 0.0267, 0.0771 | 0.0356 | 0.0214 | 0.0618 | allowed |

At Γ:

| ΔE (eV) | Spin | From | To | r² along x, y, z (Å²) | f along x | f along y | f along z | Kind |
| --- | --- | --- | --- | --- | --- | --- | --- | --- |
| 2.215 | 2 | V1 (O p 68% and Cu d 23%) | C1 (Cu d 59%, V d 26% and O p 11%) | 0.0006, 0.0919, 0.0491 | 0.0004 | 0.0534 | 0.0285 | allowed |
| 2.434 | 2 | V1 (O p 68% and Cu d 23%) | C2 (Cu d 56%, V d 24% and O p 16%) | 0.0105, 0.0019, 0.0006 | 0.0067 | 0.0012 | 0.0004 | weak |
| 2.765 | 1 | V1 (O p 74% and Cu d 20%) | C1 (Cu d 45%, V d 37% and O p 13%) | 0.0151, 0.0032, 0.0009 | 0.0109 | 0.0023 | 0.0007 | weak |
| 2.768 | 2 | V2 (O p 69% and Cu d 25%) | C1 (Cu d 59%, V d 26% and O p 11%) | 0.0584, 0.0194, 0.0471 | 0.0424 | 0.0141 | 0.0342 | weak |
| 2.835 | 2 | V1 (O p 68% and Cu d 23%) | C3 (V d 79% and O p 13%) | 0.0039, 0.0676, 0.0096 | 0.0029 | 0.0503 | 0.0071 | allowed |
| 2.839 | 2 | V3 (O p 88%) | C1 (Cu d 59%, V d 26% and O p 11%) | 0.0001, 0.0058, 0.0019 | 0.0000 | 0.0043 | 0.0014 | weak |
| 2.942 | 1 | V2 (O p 90%) | C1 (Cu d 45%, V d 37% and O p 13%) | 0.0176, 0.0035, 0.3375 | 0.0136 | 0.0027 | 0.2606 | allowed |
| 2.955 | 2 | V4 (O p 88%) | C1 (Cu d 59%, V d 26% and O p 11%) | 0.0334, 0.0157, 0.0168 | 0.0259 | 0.0122 | 0.0130 | weak |
| 2.987 | 2 | V2 (O p 69% and Cu d 25%) | C2 (Cu d 56%, V d 24% and O p 16%) | 0.0465, 0.0565, 0.0000 | 0.0365 | 0.0443 | 0.0000 | weak |
| 2.993 | 2 | V1 (O p 68% and Cu d 23%) | C4 (V d 79% and O p 13%) | 0.0020, 0.0010, 0.0050 | 0.0015 | 0.0008 | 0.0040 | weak |
| 3.042 | 2 | V5 (O p 83% and Cu d 11%) | C1 (Cu d 59%, V d 26% and O p 11%) | 0.0688, 0.0302, 0.0419 | 0.0550 | 0.0241 | 0.0335 | allowed |
| 3.058 | 1 | V3 (O p 93%) | C1 (Cu d 45%, V d 37% and O p 13%) | 0.0300, 0.0203, 0.0223 | 0.0241 | 0.0163 | 0.0179 | weak |

The lowest transition, at (0, -0.25, 0.333), goes from O p 66% and Cu d 24% to Cu d 58%, V d 27% and O p 10%. It is weak, with f = 0.041 along y. The lowest allowed one at the points listed lies 0.001 eV higher, at (0, 0.5, -0.5).

#### The spectrum

These are rows of VASP's imaginary part, every 0.1 eV and then every 0.5, on the 5×4×3 mesh, from just under the gap, before any shift.

```
  frequency dependent IMAGINARY DIELECTRIC FUNCTION (independent particle, no local field effects) density-density
     E(ev)      X         Y         Z
    1.900000    0.000000    0.000008    0.000007
    2.000000    0.000103    0.001340    0.001102
    2.100000    0.004957    0.037892    0.026364
    2.200000    0.060953    0.204504    0.128579
    2.300000    0.188635    0.330082    0.222256
    2.400000    0.196586    0.264775    0.168321
    2.500000    0.153775    0.180651    0.143375
    2.600000    0.176180    0.179422    0.279552
    2.700000    0.398801    0.458545    0.856938
    2.800000    0.780552    0.695033    1.627820
    2.900000    0.986503    0.692968    1.728129
    3.000000    0.956619    0.769160    1.668983
    3.100000    1.045405    1.109076    1.611598
    3.200000    1.174511    1.449774    1.810122
    3.300000    1.407158    1.667045    2.258272
    3.400000    1.705971    1.999110    2.494260
    3.500000    2.092341    2.650983    2.922280
    3.600000    2.794633    3.676000    3.212172
    3.700000    3.790200    4.108119    3.792303
    3.800000    4.560938    4.154433    4.396355
    3.900000    5.171342    4.359276    4.792420
    4.000000    5.490153    4.492339    5.133389
    4.100000    5.600827    4.558740    5.428759
    4.200000    5.862087    4.604853    5.411881
    4.300000    5.879495    4.550973    5.347977
    4.400000    5.465328    4.664601    5.194335
    4.500000    5.225960    4.714792    4.982360
    4.600000    5.036870    4.516484    4.781801
    4.700000    4.941531    4.308050    4.655449
    4.800000    4.713008    4.148739    4.666820
    4.900000    4.488362    4.107340    4.554492
    5.000000    4.539832    4.362092    4.774804
    5.100000    4.623044    4.465557    5.044029
    5.200000    4.769180    4.295568    5.301034
    5.300000    4.925380    4.307489    5.432352
    5.400000    5.094921    4.385998    5.567851
    5.500000    5.246728    4.504661    5.738425
    5.600000    5.281072    4.644155    5.993284
    5.700000    5.155353    4.636057    6.196814
    5.800000    5.143402    4.495816    6.473746
    5.900000    5.256776    4.466399    6.774247
    6.000000    5.310704    4.421242    6.843318
    6.100000    5.233108    4.262293    6.522545
    6.200000    5.082500    4.190901    6.103433
    6.300000    4.850703    4.128244    5.803252
    6.400000    4.835166    4.024969    5.684678
    6.500000    5.180263    3.974166    5.584149
    6.600000    5.546444    4.117035    5.342342
    6.700000    5.576457    4.209598    5.139198
    6.800000    5.698049    4.280684    5.116014
    6.900000    5.961932    4.201281    5.205893
    7.000000    6.263575    4.164415    5.251366
    7.100000    6.482117    4.299323    5.459250
    7.200000    6.508949    4.421546    5.496088
    7.300000    6.477915    4.558950    5.444060
    7.400000    6.302510    4.649324    5.479691
    7.500000    6.062932    4.617579    5.634444
    7.600000    5.694766    4.490773    5.655370
    7.700000    5.424300    4.509352    5.271750
    7.800000    5.165037    4.557710    4.882908
    7.900000    4.752107    4.599825    4.531764
    8.000000    4.303566    4.545357    4.254643
    8.100000    3.989099    4.434729    4.102580
    8.200000    3.754495    4.128177    4.082818
    8.300000    3.599895    3.751111    3.988358
    8.400000    3.443787    3.567276    3.741860
    8.500000    3.317816    3.414008    3.638428
    8.600000    3.198968    3.315917    3.498171
    8.700000    3.113978    3.262621    3.390932
    8.800000    3.101983    3.205573    3.265758
    8.900000    3.017832    3.260396    3.129353
    9.000000    2.790893    3.327891    3.074055
    9.100000    2.688128    3.434610    3.104243
    9.200000    2.663023    3.440631    2.952386
    9.300000    2.627580    3.500534    2.849140
    9.400000    2.587334    3.473276    2.713638
    9.500000    2.466097    3.324054    2.560881
    9.600000    2.409632    3.311722    2.656616
    9.700000    2.407821    3.295913    2.620235
    9.800000    2.416945    3.203753    2.479581
    9.900000    2.388505    3.209185    2.383989
   10.000000    2.378542    3.182503    2.396569
   10.100000    2.288754    3.052643    2.311941
   10.200000    2.184546    2.863758    2.200785
   10.300000    2.171857    2.696998    2.210383
   10.400000    2.106110    2.552483    2.175694
   10.500000    2.024713    2.408562    2.099656
   10.600000    1.997349    2.329521    2.082736
   10.700000    1.943199    2.342589    2.081346
   10.800000    1.910168    2.354260    2.133037
   10.900000    1.918982    2.270710    2.026100
   11.000000    1.914340    2.285740    1.949431
   11.100000    1.879712    2.374172    2.029131
   11.200000    1.864312    2.234262    2.088485
   11.300000    1.817638    2.040612    2.031249
   11.400000    1.827973    1.967507    1.955035
   11.500000    1.857962    1.960895    1.991401
   11.600000    1.781631    1.999003    1.930238
   11.700000    1.710638    2.031793    1.885485
   11.800000    1.698245    2.055628    1.891827
   11.900000    1.712159    2.091964    1.841183
   12.000000    1.707689    2.014907    1.838023
   12.100000    1.725454    1.912760    1.772513
   12.500000    1.720929    1.645696    1.702671
   13.000000    1.683657    1.535983    1.550719
   13.500000    1.362271    1.353307    1.482051
   14.000000    1.306138    1.285955    1.269468
   14.500000    1.242349    1.222159    1.129908
   15.000000    1.212753    1.171009    1.110538
   15.500000    1.123331    1.199804    1.152483
   16.000000    1.156772    1.268576    1.233760
   16.500000    1.194237    1.321452    1.315161
   17.000000    1.207851    1.322317    1.243417
   17.500000    1.246589    1.315026    1.255053
   18.000000    1.244502    1.274880    1.337851
   18.500000    1.397860    1.324070    1.234894
   19.000000    1.297024    1.280182    1.270078
   19.500000    1.310096    1.289932    1.240130
   20.000000    1.199307    1.286077    1.188228
   20.500000    1.288760    1.467337    1.276054
   21.000000    1.367565    1.374681    1.346275
   21.500000    1.193703    1.160673    1.174841
   22.000000    1.114792    1.118498    1.126393
   22.500000    1.081634    1.092661    1.024728
   23.000000    0.965312    0.961955    1.034603
   23.500000    0.890369    0.915761    0.925171
   24.000000    1.093185    0.863674    1.024151
```

Every transition under 30 eV was moved up by the 0.901 eV that brings the gap to HSE06's, with its dipole kept, and ε₁ was found again. That takes the mean static permittivity from 5.28 to 4.75, with principal values from 4.54 to 4.96.

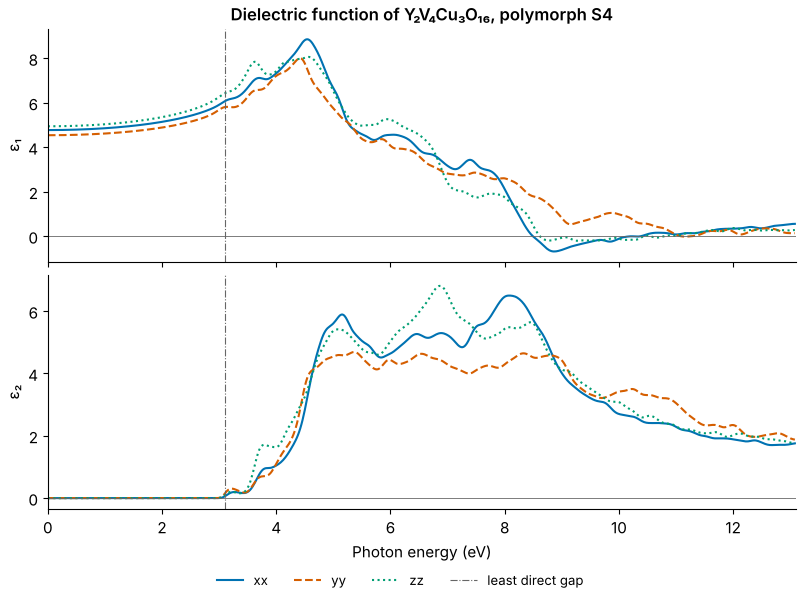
The real (top) and imaginary (bottom) diagonal parts of the dielectric tensor from independent transitions in r²SCAN+rVV10+U, moved up by 0.90 eV to HSE06's gap, smoothed by 0.05 eV.

The table gives the tensor that results, in the axes above, each value as a mean over 0.02 eV. The complex index is n + ik = √ε, the absorption coefficient is α = 4πk/λ, and the reflectance face on is |(√ε − 1)/(√ε + 1)|². In the table n, k and α are those of the mean of the tensor's diagonal, and R is the mean over its three principal polarisations.

| Energy (eV) | ε₁ xx | ε₁ yy | ε₁ zz | ε₁ xy | ε₁ xz | ε₁ yz | ε₂ xx | ε₂ yy | ε₂ zz | ε₂ xy | ε₂ xz | ε₂ yz | n | k | α (1/µm) | R (%) |
| --- | --- | --- | --- | --- | --- | --- | --- | --- | --- | --- | --- | --- | --- | --- | --- | --- |
| 0.0 | 4.77 | 4.54 | 4.94 | 0.02 | 0.06 | 0.01 | 0.00 | 0.00 | 0.00 | 0.00 | 0.00 | 0.00 | 2.179 | 0.000 | 0.00 | 13.8 |
| 0.5 | 4.79 | 4.56 | 4.96 | 0.02 | 0.06 | 0.01 | 0.00 | 0.00 | 0.00 | 0.00 | 0.00 | 0.00 | 2.184 | 0.000 | 0.00 | 13.8 |
| 1.0 | 4.85 | 4.61 | 5.03 | 0.02 | 0.06 | 0.01 | 0.00 | 0.00 | 0.00 | 0.00 | 0.00 | 0.00 | 2.198 | 0.000 | 0.00 | 14.0 |
| 1.5 | 4.96 | 4.72 | 5.15 | 0.03 | 0.06 | 0.00 | 0.00 | 0.00 | 0.00 | 0.00 | 0.00 | 0.00 | 2.224 | 0.000 | 0.00 | 14.4 |
| 2.0 | 5.14 | 4.88 | 5.35 | 0.03 | 0.07 | 0.00 | 0.00 | 0.00 | 0.00 | 0.00 | 0.00 | 0.00 | 2.264 | 0.000 | 0.00 | 15.0 |
| 2.1 | 5.19 | 4.93 | 5.40 | 0.03 | 0.07 | 0.00 | 0.00 | 0.00 | 0.00 | 0.00 | 0.00 | 0.00 | 2.274 | 0.000 | 0.00 | 15.1 |
| 2.2 | 5.23 | 4.97 | 5.46 | 0.04 | 0.07 | 0.00 | 0.00 | 0.00 | 0.00 | 0.00 | 0.00 | 0.00 | 2.285 | 0.000 | 0.00 | 15.3 |
| 2.3 | 5.29 | 5.03 | 5.52 | 0.04 | 0.07 | 0.00 | 0.00 | 0.00 | 0.00 | 0.00 | 0.00 | 0.00 | 2.297 | 0.000 | 0.00 | 15.5 |
| 2.4 | 5.35 | 5.08 | 5.59 | 0.04 | 0.07 | -0.01 | 0.00 | 0.00 | 0.00 | 0.00 | 0.00 | 0.00 | 2.311 | 0.000 | 0.00 | 15.7 |
| 2.5 | 5.41 | 5.15 | 5.66 | 0.05 | 0.08 | -0.01 | 0.00 | 0.00 | 0.00 | 0.00 | 0.00 | 0.00 | 2.325 | 0.000 | 0.00 | 15.9 |
| 2.6 | 5.49 | 5.22 | 5.75 | 0.05 | 0.08 | -0.01 | 0.00 | 0.00 | 0.00 | 0.00 | 0.00 | 0.00 | 2.342 | 0.000 | 0.00 | 16.1 |
| 2.7 | 5.57 | 5.30 | 5.84 | 0.05 | 0.08 | -0.02 | 0.00 | 0.00 | 0.00 | 0.00 | 0.00 | 0.00 | 2.360 | 0.000 | 0.00 | 16.4 |
| 2.8 | 5.66 | 5.39 | 5.95 | 0.06 | 0.08 | -0.03 | 0.00 | 0.00 | 0.00 | 0.00 | 0.00 | 0.00 | 2.381 | 0.000 | 0.00 | 16.7 |
| 2.9 | 5.77 | 5.51 | 6.09 | 0.07 | 0.08 | -0.04 | 0.00 | 0.00 | 0.00 | 0.00 | 0.00 | 0.00 | 2.406 | 0.000 | 0.00 | 17.0 |
| 3.0 | 5.90 | 5.69 | 6.27 | 0.09 | 0.08 | -0.08 | 0.00 | 0.00 | 0.00 | 0.00 | 0.00 | 0.00 | 2.440 | 0.000 | 0.00 | 17.5 |
| 3.1 | 6.08 | 5.83 | 6.44 | 0.10 | 0.07 | -0.08 | 0.06 | 0.20 | 0.13 | 0.03 | -0.02 | -0.10 | 2.473 | 0.026 | 0.83 | 18.0 |
| 3.2 | 6.18 | 5.80 | 6.52 | 0.08 | 0.11 | 0.01 | 0.19 | 0.33 | 0.22 | 0.05 | -0.05 | -0.14 | 2.483 | 0.049 | 1.60 | 18.1 |
| 3.3 | 6.22 | 5.80 | 6.64 | 0.08 | 0.17 | 0.06 | 0.20 | 0.27 | 0.17 | -0.01 | -0.01 | -0.09 | 2.494 | 0.042 | 1.42 | 18.3 |
| 3.4 | 6.39 | 5.96 | 6.95 | 0.17 | 0.15 | 0.05 | 0.15 | 0.18 | 0.15 | -0.03 | 0.04 | -0.07 | 2.537 | 0.032 | 1.10 | 18.9 |
| 3.5 | 6.67 | 6.27 | 7.42 | 0.30 | 0.11 | 0.06 | 0.17 | 0.18 | 0.27 | 0.05 | 0.04 | -0.08 | 2.605 | 0.040 | 1.42 | 19.8 |
| 3.6 | 7.01 | 6.57 | 7.91 | 0.31 | 0.14 | 0.15 | 0.39 | 0.45 | 0.85 | 0.28 | -0.03 | -0.09 | 2.679 | 0.105 | 3.83 | 20.8 |
| 3.7 | 7.15 | 6.57 | 7.71 | 0.10 | 0.23 | 0.20 | 0.78 | 0.69 | 1.64 | 0.43 | 0.09 | 0.10 | 2.679 | 0.193 | 7.25 | 21.1 |
| 3.8 | 7.04 | 6.63 | 7.28 | -0.10 | 0.07 | 0.00 | 0.99 | 0.70 | 1.72 | 0.36 | 0.16 | 0.16 | 2.651 | 0.214 | 8.25 | 20.8 |
| 3.9 | 7.11 | 6.96 | 7.26 | -0.14 | 0.04 | -0.05 | 0.95 | 0.77 | 1.65 | 0.23 | 0.03 | 0.06 | 2.675 | 0.210 | 8.30 | 21.1 |
| 4.0 | 7.31 | 7.23 | 7.38 | -0.16 | 0.10 | -0.08 | 1.05 | 1.10 | 1.61 | 0.19 | 0.02 | 0.04 | 2.713 | 0.231 | 9.35 | 21.6 |
| 4.1 | 7.57 | 7.35 | 7.78 | -0.18 | 0.08 | -0.07 | 1.17 | 1.44 | 1.80 | 0.11 | 0.00 | -0.04 | 2.763 | 0.266 | 11.05 | 22.3 |
| 4.2 | 7.86 | 7.47 | 7.84 | -0.13 | 0.14 | -0.05 | 1.40 | 1.66 | 2.26 | 0.04 | -0.06 | -0.06 | 2.797 | 0.317 | 13.50 | 22.9 |
| 4.3 | 8.13 | 7.74 | 7.93 | -0.09 | 0.26 | 0.01 | 1.71 | 2.00 | 2.50 | 0.03 | -0.07 | -0.08 | 2.840 | 0.365 | 15.89 | 23.7 |
| 4.4 | 8.49 | 8.07 | 7.96 | -0.01 | 0.41 | 0.04 | 2.08 | 2.64 | 2.92 | -0.02 | 0.08 | -0.01 | 2.892 | 0.440 | 19.61 | 24.6 |
| 4.5 | 8.87 | 7.84 | 8.02 | 0.11 | 0.31 | -0.04 | 2.79 | 3.66 | 3.21 | 0.06 | 0.35 | 0.05 | 2.923 | 0.551 | 25.13 | 25.5 |
| 4.6 | 8.83 | 7.10 | 8.08 | 0.11 | 0.07 | -0.15 | 3.79 | 4.10 | 3.79 | 0.27 | 0.38 | 0.00 | 2.907 | 0.669 | 31.21 | 26.0 |
| 4.7 | 8.39 | 6.69 | 7.83 | -0.08 | -0.06 | -0.22 | 4.55 | 4.16 | 4.40 | 0.35 | 0.26 | -0.17 | 2.867 | 0.762 | 36.32 | 26.1 |
| 4.8 | 7.85 | 6.42 | 7.40 | -0.18 | -0.12 | -0.07 | 5.17 | 4.36 | 4.79 | 0.34 | 0.12 | -0.36 | 2.818 | 0.847 | 41.19 | 26.3 |
| 4.9 | 7.13 | 6.03 | 7.07 | -0.35 | -0.03 | 0.18 | 5.49 | 4.48 | 5.12 | 0.32 | -0.02 | -0.31 | 2.753 | 0.913 | 45.37 | 26.2 |
| 5.0 | 6.66 | 5.76 | 6.51 | -0.51 | 0.06 | 0.20 | 5.58 | 4.54 | 5.40 | 0.18 | 0.01 | -0.15 | 2.690 | 0.962 | 48.74 | 26.0 |
| 5.1 | 6.18 | 5.43 | 6.02 | -0.56 | 0.07 | 0.22 | 5.87 | 4.61 | 5.42 | -0.07 | -0.07 | -0.13 | 2.626 | 1.009 | 52.16 | 25.8 |
| 5.2 | 5.38 | 5.21 | 5.58 | -0.47 | 0.32 | 0.26 | 5.90 | 4.56 | 5.37 | -0.25 | -0.09 | 0.00 | 2.542 | 1.038 | 54.71 | 25.3 |
| 5.3 | 4.88 | 5.03 | 5.23 | -0.34 | 0.44 | 0.13 | 5.46 | 4.66 | 5.18 | -0.43 | 0.22 | 0.08 | 2.472 | 1.032 | 55.43 | 24.6 |
| 5.4 | 4.74 | 4.65 | 5.03 | -0.06 | 0.23 | 0.03 | 5.23 | 4.71 | 4.99 | -0.50 | 0.41 | 0.03 | 2.421 | 1.027 | 56.22 | 24.1 |
| 5.5 | 4.57 | 4.35 | 4.95 | 0.16 | 0.07 | 0.01 | 5.03 | 4.51 | 4.77 | -0.39 | 0.41 | -0.08 | 2.374 | 1.005 | 56.00 | 23.4 |
| 5.6 | 4.47 | 4.24 | 5.00 | 0.27 | -0.06 | 0.08 | 4.94 | 4.32 | 4.66 | -0.17 | 0.33 | -0.17 | 2.354 | 0.986 | 55.95 | 23.0 |
| 5.7 | 4.29 | 4.21 | 4.99 | 0.17 | -0.08 | 0.22 | 4.73 | 4.15 | 4.68 | 0.01 | 0.22 | -0.18 | 2.331 | 0.969 | 55.99 | 22.5 |
| 5.8 | 4.40 | 4.35 | 5.08 | 0.07 | -0.09 | 0.32 | 4.49 | 4.11 | 4.55 | -0.02 | 0.19 | -0.07 | 2.342 | 0.936 | 55.00 | 22.2 |
| 5.9 | 4.55 | 4.36 | 5.29 | 0.13 | -0.10 | 0.30 | 4.55 | 4.37 | 4.78 | -0.02 | 0.05 | 0.04 | 2.378 | 0.960 | 57.40 | 22.9 |
| 6.0 | 4.55 | 4.04 | 5.23 | 0.14 | 0.08 | 0.26 | 4.63 | 4.46 | 5.04 | 0.06 | 0.05 | 0.11 | 2.366 | 0.995 | 60.53 | 23.2 |
| 6.1 | 4.57 | 3.92 | 5.14 | 0.09 | 0.05 | 0.20 | 4.77 | 4.30 | 5.29 | 0.16 | 0.15 | 0.13 | 2.360 | 1.014 | 62.69 | 23.3 |
| 6.2 | 4.49 | 3.94 | 4.93 | -0.02 | 0.05 | 0.21 | 4.91 | 4.31 | 5.44 | 0.18 | 0.10 | 0.08 | 2.353 | 1.039 | 65.30 | 23.6 |
| 6.3 | 4.39 | 3.89 | 4.83 | -0.11 | 0.14 | 0.28 | 5.08 | 4.37 | 5.57 | 0.15 | 0.09 | 0.15 | 2.347 | 1.067 | 68.15 | 23.9 |
| 6.4 | 4.17 | 3.82 | 4.71 | -0.19 | 0.23 | 0.24 | 5.25 | 4.51 | 5.74 | 0.04 | 0.22 | 0.26 | 2.336 | 1.106 | 71.72 | 24.3 |
| 6.5 | 3.87 | 3.60 | 4.57 | -0.10 | 0.17 | 0.17 | 5.27 | 4.63 | 5.97 | -0.07 | 0.37 | 0.30 | 2.309 | 1.146 | 75.50 | 24.6 |
| 6.6 | 3.71 | 3.34 | 4.35 | -0.05 | 0.05 | 0.12 | 5.15 | 4.63 | 6.19 | -0.03 | 0.43 | 0.36 | 2.274 | 1.170 | 78.30 | 24.6 |
| 6.7 | 3.70 | 3.17 | 4.10 | -0.07 | -0.07 | -0.02 | 5.14 | 4.51 | 6.48 | -0.02 | 0.45 | 0.38 | 2.254 | 1.192 | 80.97 | 24.7 |
| 6.8 | 3.59 | 3.08 | 3.63 | -0.04 | -0.22 | -0.09 | 5.26 | 4.47 | 6.77 | -0.05 | 0.40 | 0.32 | 2.227 | 1.235 | 85.11 | 25.2 |
| 6.9 | 3.37 | 2.91 | 2.96 | -0.02 | -0.28 | -0.11 | 5.31 | 4.42 | 6.84 | -0.05 | 0.23 | 0.30 | 2.168 | 1.274 | 89.08 | 25.5 |
| 7.0 | 3.15 | 2.80 | 2.36 | 0.07 | -0.15 | -0.17 | 5.24 | 4.27 | 6.53 | -0.04 | 0.15 | 0.31 | 2.097 | 1.275 | 90.46 | 25.1 |
| 7.1 | 3.00 | 2.78 | 2.09 | 0.07 | -0.12 | -0.28 | 5.09 | 4.19 | 6.10 | 0.10 | 0.23 | 0.26 | 2.047 | 1.252 | 90.07 | 24.5 |
| 7.2 | 3.04 | 2.74 | 2.04 | -0.05 | -0.18 | -0.29 | 4.85 | 4.13 | 5.81 | 0.13 | 0.24 | 0.16 | 2.023 | 1.219 | 88.93 | 23.9 |
| 7.3 | 3.31 | 2.73 | 2.00 | -0.04 | -0.22 | -0.30 | 4.83 | 4.03 | 5.70 | 0.08 | 0.20 | 0.13 | 2.027 | 1.197 | 88.57 | 23.6 |
| 7.4 | 3.49 | 2.82 | 1.83 | -0.10 | -0.21 | -0.32 | 5.18 | 3.98 | 5.58 | 0.19 | 0.14 | 0.11 | 2.040 | 1.204 | 90.29 | 23.9 |
| 7.5 | 3.24 | 2.87 | 1.72 | -0.30 | -0.14 | -0.44 | 5.55 | 4.11 | 5.34 | 0.10 | 0.17 | 0.06 | 2.031 | 1.231 | 93.58 | 24.3 |
| 7.6 | 3.02 | 2.79 | 1.79 | -0.27 | -0.21 | -0.47 | 5.56 | 4.20 | 5.14 | -0.09 | 0.27 | -0.12 | 2.013 | 1.234 | 95.03 | 24.2 |
| 7.7 | 2.98 | 2.67 | 1.91 | -0.17 | -0.33 | -0.43 | 5.68 | 4.27 | 5.11 | -0.15 | 0.22 | -0.24 | 2.017 | 1.244 | 97.12 | 24.3 |
| 7.8 | 2.87 | 2.55 | 1.91 | -0.09 | -0.37 | -0.38 | 5.96 | 4.21 | 5.22 | -0.15 | 0.15 | -0.39 | 2.016 | 1.272 | 100.60 | 24.7 |
| 7.9 | 2.58 | 2.57 | 1.87 | -0.04 | -0.47 | -0.21 | 6.27 | 4.16 | 5.26 | -0.12 | 0.04 | -0.49 | 2.009 | 1.302 | 104.22 | 25.1 |
| 8.0 | 2.11 | 2.62 | 1.77 | -0.06 | -0.37 | -0.07 | 6.49 | 4.29 | 5.46 | -0.07 | -0.16 | -0.50 | 2.000 | 1.354 | 109.76 | 26.0 |
| 8.1 | 1.62 | 2.50 | 1.48 | -0.05 | -0.30 | 0.02 | 6.50 | 4.42 | 5.49 | -0.12 | -0.12 | -0.51 | 1.956 | 1.398 | 114.78 | 26.7 |
| 8.2 | 1.16 | 2.40 | 1.33 | 0.02 | -0.30 | 0.15 | 6.47 | 4.55 | 5.44 | -0.04 | -0.27 | -0.50 | 1.917 | 1.430 | 118.86 | 27.3 |
| 8.3 | 0.70 | 2.17 | 1.21 | -0.11 | -0.09 | 0.27 | 6.32 | 4.66 | 5.48 | 0.02 | -0.34 | -0.49 | 1.872 | 1.465 | 123.25 | 27.9 |
| 8.4 | 0.26 | 1.90 | 0.97 | -0.18 | 0.07 | 0.45 | 6.07 | 4.62 | 5.63 | -0.12 | -0.28 | -0.37 | 1.814 | 1.499 | 127.61 | 28.7 |
| 8.5 | -0.04 | 1.78 | 0.46 | -0.08 | 0.18 | 0.49 | 5.71 | 4.50 | 5.66 | -0.24 | -0.14 | -0.19 | 1.742 | 1.517 | 130.72 | 29.2 |
| 8.6 | -0.22 | 1.73 | 0.01 | 0.06 | 0.17 | 0.47 | 5.44 | 4.51 | 5.30 | -0.19 | 0.03 | -0.03 | 1.676 | 1.517 | 132.22 | 29.6 |
| 8.7 | -0.49 | 1.57 | -0.18 | 0.07 | 0.10 | 0.37 | 5.16 | 4.56 | 4.88 | -0.08 | 0.09 | 0.05 | 1.609 | 1.512 | 133.34 | 29.8 |
| 8.8 | -0.68 | 1.37 | -0.21 | -0.01 | 0.06 | 0.33 | 4.74 | 4.59 | 4.52 | -0.05 | 0.15 | 0.06 | 1.546 | 1.493 | 133.17 | 29.7 |
| 8.9 | -0.69 | 1.11 | -0.14 | -0.03 | 0.00 | 0.34 | 4.32 | 4.55 | 4.26 | -0.14 | 0.16 | 0.10 | 1.495 | 1.463 | 132.01 | 29.2 |
| 9.0 | -0.62 | 0.82 | -0.07 | 0.05 | -0.03 | 0.30 | 4.00 | 4.45 | 4.11 | -0.16 | 0.16 | 0.19 | 1.454 | 1.439 | 131.31 | 28.7 |
| 9.1 | -0.53 | 0.53 | -0.04 | 0.09 | -0.04 | 0.19 | 3.76 | 4.13 | 4.08 | -0.13 | 0.19 | 0.25 | 1.410 | 1.414 | 130.42 | 28.0 |
| 9.2 | -0.43 | 0.54 | -0.19 | 0.12 | -0.10 | 0.09 | 3.60 | 3.75 | 3.99 | -0.11 | 0.23 | 0.20 | 1.369 | 1.380 | 128.68 | 27.3 |
| 9.3 | -0.38 | 0.63 | -0.20 | 0.17 | -0.18 | 0.07 | 3.44 | 3.57 | 3.74 | -0.06 | 0.25 | 0.17 | 1.342 | 1.335 | 125.88 | 26.3 |
| 9.4 | -0.31 | 0.68 | -0.19 | 0.16 | -0.28 | 0.03 | 3.32 | 3.43 | 3.65 | 0.02 | 0.20 | 0.14 | 1.328 | 1.305 | 124.32 | 25.6 |
| 9.5 | -0.26 | 0.78 | -0.19 | 0.11 | -0.33 | 0.02 | 3.20 | 3.32 | 3.50 | 0.06 | 0.13 | 0.12 | 1.314 | 1.271 | 122.40 | 24.9 |
| 9.6 | -0.19 | 0.83 | -0.20 | 0.07 | -0.35 | -0.04 | 3.12 | 3.26 | 3.39 | 0.05 | 0.05 | 0.07 | 1.305 | 1.248 | 121.44 | 24.5 |
| 9.7 | -0.15 | 0.94 | -0.19 | 0.09 | -0.36 | 0.00 | 3.10 | 3.19 | 3.26 | 0.05 | 0.00 | -0.03 | 1.302 | 1.223 | 120.20 | 24.0 |
| 9.8 | -0.25 | 1.04 | -0.15 | 0.11 | -0.39 | 0.07 | 3.02 | 3.26 | 3.13 | 0.09 | -0.10 | -0.05 | 1.296 | 1.211 | 120.29 | 24.0 |
| 9.9 | -0.24 | 1.06 | -0.06 | 0.08 | -0.32 | 0.15 | 2.80 | 3.34 | 3.08 | 0.19 | -0.22 | -0.04 | 1.291 | 1.189 | 119.35 | 23.6 |
| 10.0 | -0.10 | 0.98 | -0.11 | -0.05 | -0.22 | 0.16 | 2.69 | 3.43 | 3.10 | 0.22 | -0.24 | 0.04 | 1.292 | 1.190 | 120.57 | 23.3 |
| 10.1 | -0.04 | 0.91 | -0.19 | -0.15 | -0.17 | 0.14 | 2.66 | 3.43 | 2.95 | 0.15 | -0.23 | 0.01 | 1.276 | 1.182 | 120.99 | 23.1 |
| 10.2 | 0.00 | 0.83 | -0.15 | -0.19 | -0.14 | 0.22 | 2.63 | 3.51 | 2.85 | 0.09 | -0.25 | 0.03 | 1.271 | 1.179 | 121.89 | 23.1 |
| 10.3 | -0.02 | 0.62 | -0.19 | -0.19 | -0.06 | 0.22 | 2.59 | 3.48 | 2.72 | -0.01 | -0.26 | 0.13 | 1.239 | 1.183 | 123.46 | 23.3 |
| 10.4 | 0.00 | 0.56 | -0.04 | -0.15 | -0.01 | 0.18 | 2.46 | 3.32 | 2.55 | -0.02 | -0.21 | 0.18 | 1.216 | 1.143 | 120.45 | 22.2 |
| 10.5 | 0.10 | 0.57 | 0.05 | -0.16 | -0.02 | 0.11 | 2.41 | 3.31 | 2.65 | -0.04 | -0.20 | 0.22 | 1.233 | 1.131 | 120.38 | 21.6 |
| 10.6 | 0.15 | 0.46 | -0.06 | -0.17 | 0.04 | 0.06 | 2.41 | 3.30 | 2.63 | -0.08 | -0.22 | 0.19 | 1.218 | 1.140 | 122.45 | 21.9 |
| 10.7 | 0.15 | 0.40 | -0.07 | -0.13 | 0.12 | 0.05 | 2.41 | 3.21 | 2.48 | -0.15 | -0.16 | 0.16 | 1.197 | 1.129 | 122.41 | 21.7 |
| 10.8 | 0.15 | 0.36 | 0.01 | -0.07 | 0.13 | 0.05 | 2.39 | 3.21 | 2.39 | -0.16 | -0.08 | 0.16 | 1.192 | 1.118 | 122.34 | 21.4 |
| 10.9 | 0.11 | 0.20 | 0.04 | -0.04 | 0.11 | 0.01 | 2.38 | 3.18 | 2.40 | -0.13 | -0.01 | 0.16 | 1.177 | 1.126 | 124.43 | 21.7 |
| 11.0 | 0.06 | 0.06 | -0.01 | -0.05 | 0.05 | -0.02 | 2.29 | 3.06 | 2.31 | -0.15 | 0.04 | 0.11 | 1.138 | 1.121 | 124.96 | 21.9 |
| 11.1 | 0.11 | -0.02 | 0.08 | 0.01 | 0.00 | 0.03 | 2.18 | 2.87 | 2.20 | -0.15 | 0.02 | 0.04 | 1.112 | 1.087 | 122.24 | 21.1 |
| 11.2 | 0.14 | -0.02 | 0.15 | 0.04 | -0.01 | 0.12 | 2.17 | 2.69 | 2.21 | -0.11 | 0.02 | 0.08 | 1.107 | 1.065 | 120.95 | 20.5 |
| 11.3 | 0.12 | 0.00 | 0.12 | 0.03 | -0.05 | 0.11 | 2.11 | 2.56 | 2.18 | -0.06 | -0.01 | 0.16 | 1.089 | 1.050 | 120.22 | 20.3 |
| 11.4 | 0.15 | 0.04 | 0.16 | -0.02 | -0.02 | 0.05 | 2.02 | 2.41 | 2.10 | -0.05 | -0.05 | 0.18 | 1.073 | 1.015 | 117.33 | 19.4 |
| 11.5 | 0.21 | 0.17 | 0.23 | -0.05 | 0.02 | 0.02 | 2.00 | 2.33 | 2.08 | -0.10 | -0.03 | 0.17 | 1.083 | 0.985 | 114.81 | 18.4 |
| 11.6 | 0.22 | 0.25 | 0.28 | -0.02 | 0.03 | 0.00 | 1.94 | 2.34 | 2.08 | -0.14 | 0.01 | 0.11 | 1.091 | 0.971 | 114.21 | 17.9 |
| 11.7 | 0.30 | 0.22 | 0.26 | 0.04 | 0.00 | 0.08 | 1.91 | 2.36 | 2.14 | -0.15 | 0.07 | 0.09 | 1.099 | 0.972 | 115.30 | 17.8 |
| 11.8 | 0.32 | 0.22 | 0.18 | 0.08 | -0.07 | 0.12 | 1.92 | 2.27 | 2.03 | -0.12 | 0.04 | 0.15 | 1.079 | 0.961 | 114.89 | 17.7 |
| 11.9 | 0.33 | 0.31 | 0.31 | 0.07 | -0.06 | 0.11 | 1.92 | 2.28 | 1.95 | -0.06 | 0.01 | 0.23 | 1.093 | 0.937 | 113.04 | 16.9 |
| 12.0 | 0.33 | 0.21 | 0.38 | 0.04 | -0.06 | 0.03 | 1.88 | 2.38 | 2.02 | -0.05 | 0.01 | 0.30 | 1.101 | 0.951 | 115.69 | 17.1 |
| 12.1 | 0.35 | 0.06 | 0.33 | 0.01 | -0.06 | -0.06 | 1.86 | 2.24 | 2.09 | -0.08 | 0.01 | 0.27 | 1.078 | 0.956 | 117.29 | 17.5 |
| 12.2 | 0.37 | 0.10 | 0.24 | 0.04 | -0.08 | -0.09 | 1.82 | 2.04 | 2.04 | -0.11 | 0.01 | 0.21 | 1.053 | 0.934 | 115.52 | 17.2 |
| 12.3 | 0.43 | 0.22 | 0.28 | 0.07 | -0.08 | -0.07 | 1.83 | 1.97 | 1.96 | -0.09 | 0.01 | 0.18 | 1.062 | 0.904 | 112.72 | 16.2 |
| 12.4 | 0.38 | 0.30 | 0.28 | 0.06 | -0.10 | -0.07 | 1.86 | 1.96 | 1.99 | -0.08 | 0.03 | 0.19 | 1.068 | 0.907 | 114.01 | 16.2 |
| 12.5 | 0.34 | 0.35 | 0.24 | 0.07 | -0.14 | -0.07 | 1.78 | 2.00 | 1.93 | -0.08 | 0.01 | 0.20 | 1.059 | 0.899 | 113.91 | 16.1 |
| 12.6 | 0.39 | 0.34 | 0.28 | 0.09 | -0.17 | -0.11 | 1.71 | 2.03 | 1.88 | -0.07 | -0.03 | 0.21 | 1.058 | 0.885 | 113.03 | 15.7 |
| 12.7 | 0.46 | 0.34 | 0.28 | 0.08 | -0.17 | -0.14 | 1.70 | 2.06 | 1.89 | -0.04 | -0.09 | 0.20 | 1.067 | 0.883 | 113.61 | 15.6 |
| 12.8 | 0.48 | 0.25 | 0.26 | 0.05 | -0.11 | -0.19 | 1.71 | 2.10 | 1.84 | -0.06 | -0.11 | 0.18 | 1.059 | 0.889 | 115.38 | 15.8 |
| 12.9 | 0.51 | 0.15 | 0.27 | 0.08 | -0.12 | -0.20 | 1.71 | 2.02 | 1.84 | -0.10 | -0.07 | 0.12 | 1.045 | 0.886 | 115.87 | 15.9 |
| 13.0 | 0.54 | 0.13 | 0.25 | 0.14 | -0.15 | -0.20 | 1.73 | 1.91 | 1.78 | -0.09 | -0.13 | 0.08 | 1.035 | 0.873 | 114.98 | 15.8 |
| 13.5 | 0.43 | 0.21 | 0.29 | 0.03 | 0.02 | -0.11 | 1.69 | 1.58 | 1.64 | 0.06 | -0.17 | 0.01 | 0.994 | 0.823 | 112.57 | 14.6 |
| 14.0 | 0.29 | 0.30 | 0.34 | 0.05 | 0.05 | -0.05 | 1.63 | 1.54 | 1.57 | -0.01 | -0.07 | 0.01 | 0.980 | 0.806 | 114.38 | 14.2 |
| 14.5 | 0.43 | 0.35 | 0.33 | -0.01 | 0.01 | -0.06 | 1.37 | 1.30 | 1.43 | -0.01 | -0.08 | -0.01 | 0.944 | 0.723 | 106.26 | 12.2 |
| 15.0 | 0.52 | 0.51 | 0.43 | 0.08 | 0.10 | -0.11 | 1.34 | 1.25 | 1.27 | -0.01 | -0.06 | 0.04 | 0.965 | 0.666 | 101.31 | 10.5 |
| 15.5 | 0.62 | 0.62 | 0.53 | 0.11 | 0.04 | -0.09 | 1.23 | 1.24 | 1.11 | 0.06 | 0.01 | 0.01 | 0.978 | 0.609 | 95.74 | 8.8 |
| 16.0 | 0.62 | 0.74 | 0.72 | 0.00 | 0.00 | -0.13 | 1.21 | 1.21 | 1.15 | 0.08 | -0.05 | -0.05 | 1.018 | 0.585 | 94.85 | 7.8 |
| 16.5 | 0.70 | 0.81 | 0.79 | -0.04 | 0.02 | -0.08 | 1.15 | 1.21 | 1.19 | 0.05 | -0.04 | -0.11 | 1.042 | 0.566 | 94.67 | 7.2 |
| 17.0 | 0.76 | 0.84 | 0.78 | -0.01 | 0.06 | -0.03 | 1.14 | 1.28 | 1.26 | 0.02 | 0.01 | -0.11 | 1.061 | 0.578 | 99.55 | 7.4 |
| 17.5 | 0.85 | 0.85 | 0.70 | -0.02 | 0.01 | 0.01 | 1.23 | 1.32 | 1.30 | 0.01 | -0.03 | -0.07 | 1.074 | 0.596 | 105.78 | 7.8 |
| 18.0 | 0.79 | 0.72 | 0.70 | -0.03 | 0.04 | 0.06 | 1.21 | 1.28 | 1.23 | 0.04 | -0.05 | -0.05 | 1.045 | 0.595 | 108.46 | 7.9 |
| 18.5 | 0.74 | 0.68 | 0.72 | -0.03 | 0.07 | 0.06 | 1.23 | 1.25 | 1.26 | -0.02 | -0.04 | 0.02 | 1.037 | 0.601 | 112.66 | 8.1 |
| 19.0 | 0.82 | 0.77 | 0.65 | 0.00 | 0.08 | 0.06 | 1.26 | 1.30 | 1.32 | -0.02 | -0.03 | 0.04 | 1.058 | 0.611 | 117.59 | 8.2 |
| 19.5 | 0.74 | 0.66 | 0.68 | -0.01 | 0.13 | 0.03 | 1.39 | 1.29 | 1.23 | -0.02 | 0.05 | 0.03 | 1.042 | 0.626 | 123.80 | 8.7 |
| 20.0 | 0.66 | 0.70 | 0.63 | 0.01 | 0.05 | 0.03 | 1.32 | 1.28 | 1.26 | 0.01 | 0.09 | 0.05 | 1.027 | 0.627 | 127.03 | 8.8 |
| 20.5 | 0.61 | 0.65 | 0.59 | -0.03 | 0.00 | -0.02 | 1.28 | 1.26 | 1.23 | -0.03 | 0.06 | 0.04 | 1.005 | 0.626 | 130.12 | 8.9 |
| 21.0 | 0.61 | 0.70 | 0.60 | -0.01 | 0.00 | -0.01 | 1.18 | 1.27 | 1.15 | -0.04 | 0.04 | 0.07 | 0.999 | 0.600 | 127.68 | 8.3 |
| 21.5 | 0.64 | 0.55 | 0.66 | -0.02 | 0.01 | -0.10 | 1.30 | 1.48 | 1.34 | -0.04 | 0.04 | 0.00 | 1.031 | 0.666 | 145.10 | 9.8 |
| 22.0 | 0.39 | 0.32 | 0.41 | 0.04 | 0.01 | 0.02 | 1.32 | 1.33 | 1.34 | -0.07 | 0.02 | -0.01 | 0.936 | 0.709 | 158.19 | 11.9 |
| 22.5 | 0.40 | 0.33 | 0.34 | 0.02 | -0.01 | -0.04 | 1.22 | 1.16 | 1.18 | -0.02 | 0.04 | 0.01 | 0.893 | 0.663 | 151.12 | 11.2 |
| 23.0 | 0.37 | 0.31 | 0.32 | 0.04 | 0.00 | -0.06 | 1.10 | 1.11 | 1.09 | -0.01 | 0.01 | 0.02 | 0.861 | 0.639 | 148.98 | 11.1 |
| 23.5 | 0.33 | 0.26 | 0.37 | 0.02 | 0.02 | -0.06 | 1.07 | 1.05 | 1.02 | 0.01 | 0.00 | 0.00 | 0.840 | 0.622 | 148.20 | 11.0 |
| 24.0 | 0.35 | 0.30 | 0.31 | 0.04 | 0.01 | -0.03 | 0.95 | 0.94 | 0.99 | -0.03 | -0.01 | -0.01 | 0.817 | 0.588 | 143.09 | 10.4 |
| 24.5 | 0.47 | 0.30 | 0.41 | 0.03 | 0.05 | -0.06 | 0.89 | 0.89 | 0.94 | 0.00 | 0.03 | -0.03 | 0.832 | 0.544 | 135.14 | 9.0 |
| 25.0 | 0.24 | 0.34 | 0.30 | 0.02 | -0.03 | 0.02 | 0.99 | 0.85 | 1.02 | 0.03 | 0.07 | -0.08 | 0.804 | 0.593 | 150.24 | 10.8 |

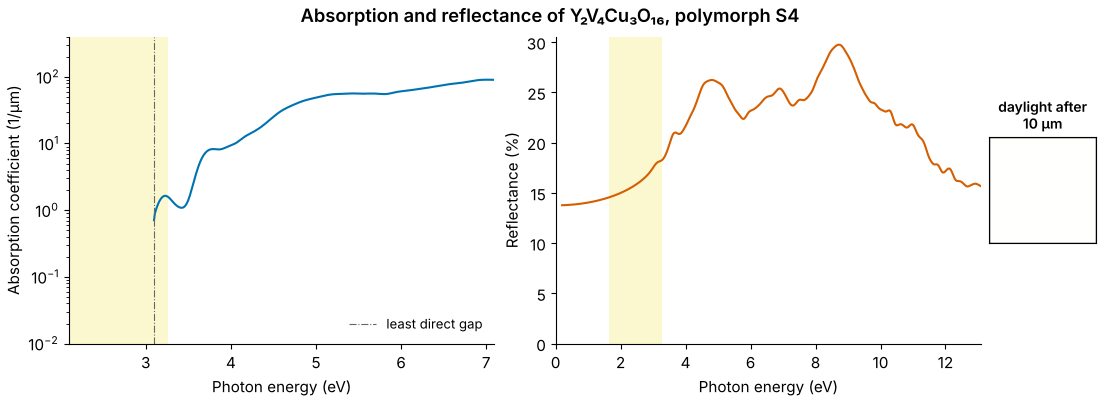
The absorption coefficient of the mean permittivity (left), and the reflectance face on as a mean over polarisations, smoothed by 0.05 eV (middle), moved up by 0.90 eV to HSE06's gap. Yellow marks the visible range. The square is the colour of daylight after 10 µm of the crystal, with no loss to reflection.

Daylight that has passed 10 µm of the crystal has the CIELAB coordinates L* 100, a* 0, b* 0, which is colourless. With no shift it has L* 72, a* 59, b* 123, which is orange. Daylight and the eye are the CIE's standards, D65 and the observer of 1931. Excitons, which are left out, absorb below the gap, and so could colour it.

These are the most prominent peaks of the mean ε₂ between bands below 13 eV, after smoothing by 0.1 eV. The shares are those of the transitions within 0.25 eV of each, by the shells on which they start and end.

| Energy (eV) | ε₂ | Largest shares |
| --- | --- | --- |
| 5.14 | 5.24 | O p → V d 53%, O p → O p 14% and Cu d → V d 9% |
| 6.84 | 5.46 | O p → V d 43%, O p → O p 14% and Cu d → V d 13% |
| 8.22 | 5.47 | O p → V d 34%, Cu d → V d 17% and O p → O p 11% |

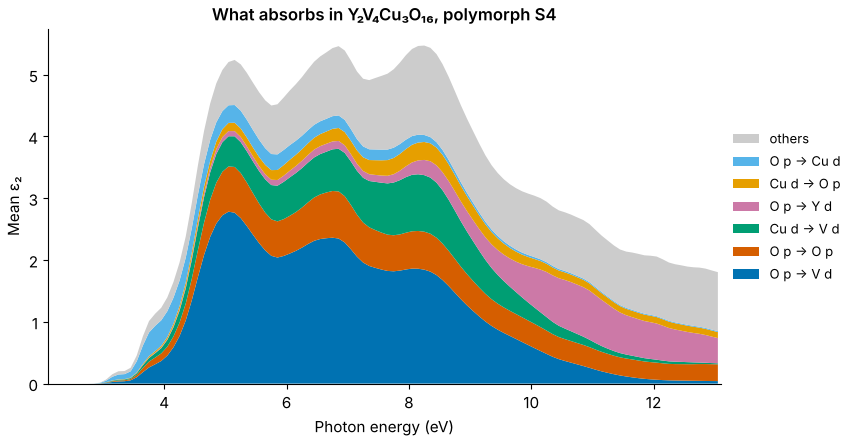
The mean ε₂, moved up by 0.90 eV to HSE06's gap, smoothed by 0.1 eV and split by the shells on which its transitions start and end. The shares are those at the coarser mesh's points, by the states' weights in the atoms' spheres.

#### Energy loss and films

A fast electron loses energy in proportion to −Im(1/ε), which peaks at a plasmon, where ε₁ passes through zero. A peak at which ε₁ stays far from zero comes from transitions between bands, and the main plasmon can lie above the range shown. Local fields, which are left out, move such peaks, and transitions above 30 eV count here only by their static part. The curve is highest near the end of its range, and isn't reliable there, since local fields can damp such a rise strongly and the calculated bands are running out.

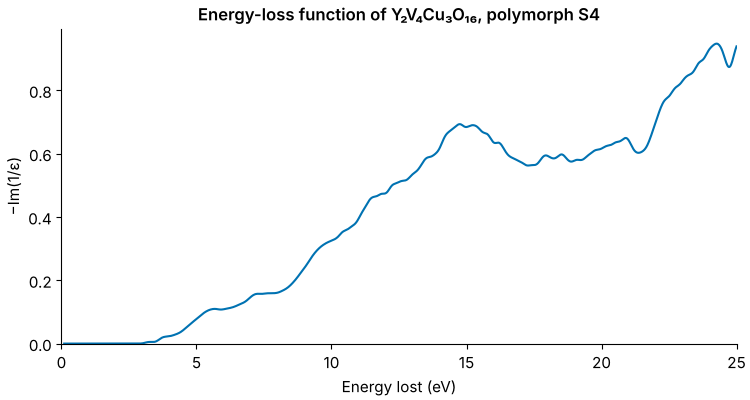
The loss function of the mean permittivity, as fast electrons would see it at small angles, moved up by 0.90 eV to HSE06's gap, smoothed by 0.1 eV.

| Peak (eV) | −Im(1/ε) | ε₁ there | ε₂ there |
| --- | --- | --- | --- |
| 14.74 | 0.69 | 0.41 | 1.29 |

A free-standing film of thickness d passes the share |(1 − r²) e^(iδ) / (1 − r² e^(2iδ))|² of the light, with r = (√ε − 1)/(√ε + 1) and δ = 2π √ε d/λ. The table gives it in %, for the mean permittivity.

| Wavelength (nm) | 50 nm | 200 nm | 1000 nm |
| --- | --- | --- | --- |
| 193 | 1.8 | 0.0 | 0.0 |
| 248 | 5.5 | 0.0 | 0.0 |
| 355 | 56.5 | 65.7 | 15.7 |
| 405 | 51.6 | 49.8 | 80.7 |
| 486 | 52.5 | 94.8 | 55.1 |
| 589 | 57.5 | 54.8 | 67.1 |
| 656 | 61.1 | 58.9 | 88.6 |
| 1064 | 78.0 | 83.3 | 87.0 |
| 1550 | 87.8 | 58.1 | 83.3 |
| 2500 | 94.8 | 62.9 | 72.5 |

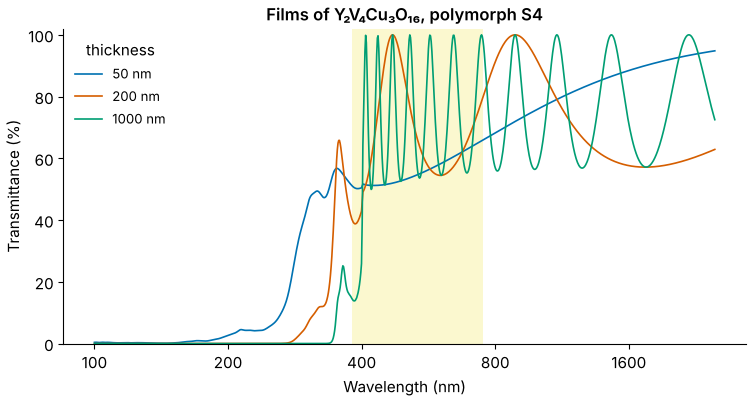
The transmittance of free-standing films of fine grains, with their interference fringes, moved up by 0.90 eV to HSE06's gap. Yellow marks the visible range.

#### Refractive index

Under the gap the principal indices are the roots of the tensor's eigenvalues, and the birefringence is the greatest less the least. The lattice's part, which lowers the index in the infrared, is left out.

| Wavelength (nm) | Least | Middle | Greatest | Mean | Birefringence |
| --- | --- | --- | --- | --- | --- |
| 486 | 2.274 | 2.332 | 2.393 | 2.333 | 0.119 |
| 589 | 2.219 | 2.274 | 2.329 | 2.274 | 0.110 |
| 656 | 2.199 | 2.253 | 2.307 | 2.253 | 0.107 |
| 1064 | 2.154 | 2.206 | 2.255 | 2.205 | 0.100 |
| 1550 | 2.141 | 2.192 | 2.240 | 2.191 | 0.099 |
| 2500 | 2.134 | 2.185 | 2.232 | 2.184 | 0.098 |
| 5000 | 2.131 | 2.181 | 2.228 | 2.180 | 0.097 |

The Abbe number is (n₅₈₉ − 1)/(n₄₈₆ − n₆₅₆) = 1.2742/0.07995 = 16. Infrared phonons and excitons, which are missing, would both lower it.

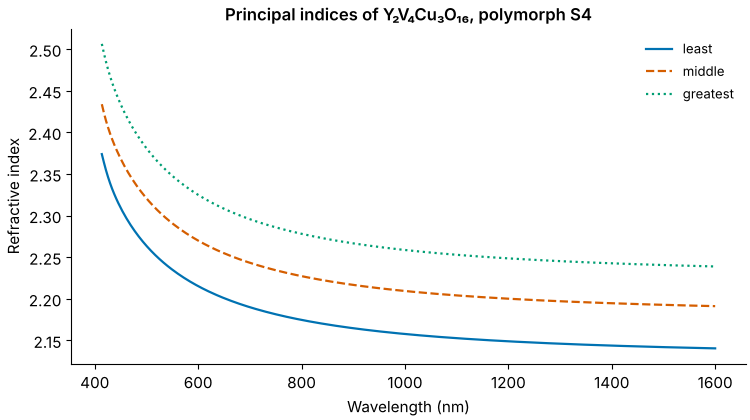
The three principal refractive indices where the crystal doesn't absorb by direct transitions, moved up by 0.90 eV to HSE06's gap. The lattice's part is left out.

Up to 2.32 eV the mean permittivity fits Sellmeier's form n² = 2.6902 + 2.0595 λ²/(λ² − 0.05927), with λ in µm, and misses by 2.3e-04 as a root mean square. From it come the group index, n − λ dn/dλ, and the dispersion of the group velocity, λ³/(2πc²) d²n/dλ². The lattice's part, which turns the dispersion negative in the infrared, is left out.

| Wavelength (nm) | Index | Group index | Dispersion (fs²/mm) |
| --- | --- | --- | --- |
| 589 | 2.275 | 2.500 | 874 |
| 656 | 2.254 | 2.423 | 701 |
| 1064 | 2.205 | 2.260 | 328 |
| 1550 | 2.191 | 2.216 | 207 |
| 2500 | 2.184 | 2.193 | 122 |

#### As a solar absorber

A film of thickness d with a mirror behind it absorbs the share 1 − exp(−2αd) of each energy in the standard spectrum AM1.5G (ASTM G173, 1000 W/m²), which gives its short-circuit current J. Its dark current is taken as the emission of a perfect absorber with its gap of 3.0849 eV, without spin–orbit coupling, at 300 K: J₀ = 2πq (kT)³ (x² + 2x + 2) exp(−x)/(h³c²) = 5.94e-46 mA/cm², with q the electron's charge and x the gap over kT. So a weak edge lowers the current, and isn't allowed to raise the open-circuit voltage, V = kT ln(J/J₀ + 1)/q. The efficiency is the greatest power on the diode's curve, J × V × the fill factor, over the sunlight's. All the sunlight above the gap would give 1.4 mA/cm² and 3.6%, which is Shockley and Queisser's limit. Defects, reflection and transport are left out.

| Thickness (nm) | J (mA/cm²) | Share of the light above the gap (%) | V (V) | Fill factor | Efficiency (%) |
| --- | --- | --- | --- | --- | --- |
| 50 | 0.29 | 20 | 2.660 | 0.946 | 0.7 |
| 100 | 0.49 | 34 | 2.673 | 0.946 | 1.2 |
| 200 | 0.73 | 51 | 2.684 | 0.946 | 1.9 |
| 500 | 1.09 | 76 | 2.694 | 0.946 | 2.8 |
| 1000 | 1.28 | 90 | 2.699 | 0.946 | 3.3 |
| 2000 | 1.35 | 95 | 2.700 | 0.946 | 3.5 |
| 5000 | 1.36 | 95 | 2.700 | 0.946 | 3.5 |

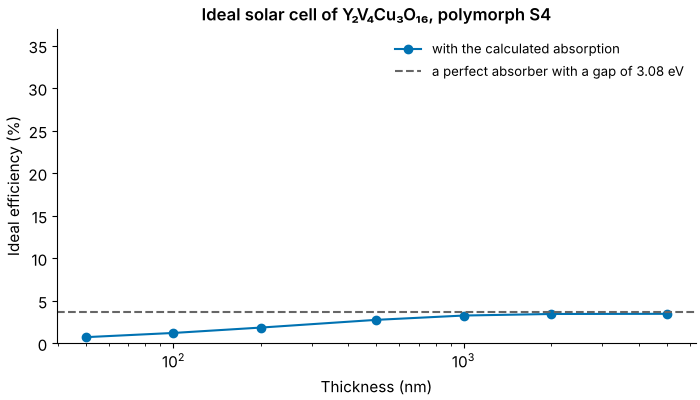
An ideal solar cell's efficiency against the film's thickness, with two passes of the light and a perfect absorber's dark current.

#### Error bars

Each value was found again from the coarser mesh's spectrum, and with the gap raised by its own error bar. Its error bar is the root of the sum of the two changes' squares. That covers the sampling of the Brillouin zone alone. The last column has each value with r²SCAN+rVV10+U's own gap, and so shows how much it hangs on the functional. Neither covers excitons, local fields or the lattice's motion.

|  | Finer mesh | Coarser mesh | Gap raised by its error bar | ± | With no shift |
| --- | --- | --- | --- | --- | --- |
| Mean electronic permittivity after the shift | 4.749 | 4.749 | 4.749 | 0.001 | 5.278 |
| Least principal permittivity | 4.537 | 4.537 | 4.536 | 0.001 | 5.026 |
| Greatest principal permittivity | 4.959 | 4.959 | 4.958 | 0.001 | 5.529 |
| Mean index at 589 nm | 2.2742 | 2.2741 | 2.2739 | 0.0002 | – |
| Birefringence at 589 nm without local fields | 0.1103 | 0.1102 | 0.1102 | 0.0001 | – |
| Abbe number | 15.9 | 15.9 | 16.0 | 0.0 | – |
| Energy at which absorption first reaches 1 per µm (eV) | 3.118 | 3.142 | 3.119 | 0.024 | 2.267 |
| Absorption 0.5 eV above the least direct gap (1/µm) | 3.73 | 3.70 | 3.73 | 0.03 | 2.75 |
| Absorption 1 eV above the least direct gap (1/µm) | 10.98 | 11.43 | 10.98 | 0.45 | 8.45 |
| Ideal solar efficiency of a 500 nm film (%) | 2.77 | 2.74 | 2.77 | 0.03 | 14.19 |
| Ideal solar efficiency of a 2 µm film (%) | 3.46 | 3.45 | 3.46 | 0.01 | 18.24 |
| Solar limit of a perfect absorber with the same gap (%) | 3.64 | 3.64 | 3.63 | 0.01 | 18.93 |
| Reflectance at 589 nm (%) | 15.14 | 15.14 | 15.14 | 0.00 | 18.29 |

The error bar of HSE06's gaps is the 0.0013 eV between its two meshes, and covers the mesh alone.

#### Limits

The shift rests on HSE06. Another hybrid can give another gap, which the error bars don't cover.

Local fields differ between the axes, so they can change the birefringence by far more than its error bar here. A self-consistent response to a field includes them, and this spectrum doesn't.

Gaussians at a few k-points give the absorption just above the edge as separate bumps, and what they spill under the least direct gap is cut from ε₂ but kept in ε₁. So the onset and any thin film's efficiency are rough.

Transitions within an open shell (d–d or f–f), which are weak but can set a crystal's colour, aren't described by independent electrons. Nor are the multiplets and the pull of a hole left in such a shell, so an edge that starts on one is rough.





Further known sources of error: the limited number of empty bands.

## Carrier masses and polarons of Y2V4Cu3O16 (S4)

The bands are VASP's, in r²SCAN, with a Hubbard U where the polymorph has one.

The values are those of state S4, which stands for the polymorph.

### The bands

The cell, in Å, is the one relaxed in r²SCAN+rVV10, with 25 atoms. Tensors below are in its Cartesian frame, directions in square brackets are the nearest short multiples of its vectors, within 8°, and k-points are fractions of its reciprocal vectors.

```
    5.1215     0.0053     0.0068
   -2.4890     6.0058    -0.0234
   -1.6832    -2.4583     9.4261
```

The density was found in r²SCAN+U without spin–orbit coupling, in VASP, with plane waves to 500 eV on a 6×5×3 mesh. rVV10, which serves the forces, is left out. U − J is 3.6 eV on Cu d, as fixed by matching HSE06's moment in this compound. The moments were started opposed, as in the lowest of the calculated orders that fit this cell, and the cell ended with 1.0 μB. That state is kept at every temperature. That parts the two spins' edges by 325 meV for holes and 131 meV for electrons. Once heat disorders the moments both spins would count alike, which can double a band's effective density of states and add up to (k/e) ln 2 to the size of its Seebeck coefficient.

VASP printed these iterations, with the energy, its change and the residuals:

```
       N       E                     dE             d eps       ncg     rms          rms(c)
DAV:   1     0.656702342042E+04    0.65670E+04   -0.10083E+05 28888   0.243E+03
DAV:   2     0.132177960887E+04   -0.52452E+04   -0.50083E+04 31248   0.120E+03
DAV:   3    -0.257216944876E+02   -0.13475E+04   -0.12449E+04 44192   0.744E+02
DAV:   4    -0.369613860858E+03   -0.34389E+03   -0.31519E+03 49154   0.468E+02
DAV:   5    -0.429312469988E+03   -0.59699E+02   -0.58615E+02 48608   0.214E+02
DAV:   6    -0.437456696217E+03   -0.81442E+01   -0.80709E+01 50408   0.549E+01    0.725E+01
DAV:   7    -0.299273021914E+03    0.13818E+03   -0.93319E+01 45208   0.147E+02    0.499E+01
DAV:   8    -0.301679514076E+03   -0.24065E+01   -0.14492E+02 48264   0.124E+02    0.493E+01
DAV:   9    -0.295103090942E+03    0.65764E+01   -0.24695E+01 47098   0.628E+01    0.406E+01
DAV:  10    -0.294976316383E+03    0.12677E+00   -0.23167E+00 48920   0.141E+01    0.335E+01
DAV:  11    -0.292194631627E+03    0.27817E+01   -0.34490E+00 47650   0.363E+01    0.731E+00
DAV:  12    -0.291762149982E+03    0.43248E+00   -0.22775E+00 47984   0.204E+01    0.349E+00
DAV:  13    -0.291827330413E+03   -0.65180E-01   -0.35769E-01 47946   0.795E+00    0.383E+00
DAV:  14    -0.291769653964E+03    0.57676E-01   -0.11574E-01 46536   0.508E+00    0.188E+00
DAV:  15    -0.291762078559E+03    0.75754E-02   -0.31241E-02 48870   0.369E+00    0.929E-01
DAV:  16    -0.291751677432E+03    0.10401E-01   -0.21717E-02 48304   0.211E+00    0.290E-01
DAV:  17    -0.291751462972E+03    0.21446E-03   -0.54968E-03 47446   0.101E+00    0.266E-01
DAV:  18    -0.291751068732E+03    0.39424E-03   -0.18306E-03 43496   0.377E-01    0.865E-02
DAV:  19    -0.291751032428E+03    0.36304E-04   -0.51857E-04 33680   0.490E-01    0.100E-01
DAV:  20    -0.291750952305E+03    0.80122E-04   -0.61691E-05 19904   0.338E-01    0.549E-02
DAV:  21    -0.291750926444E+03    0.25861E-04   -0.10517E-04 21328   0.212E-01    0.132E-02
DAV:  22    -0.291750933134E+03   -0.66899E-05   -0.53668E-05 19832   0.133E-01    0.151E-02
DAV:  23    -0.291750946137E+03   -0.13003E-04   -0.47514E-05 19368   0.984E-02    0.169E-02
DAV:  24    -0.291750951799E+03   -0.56624E-05   -0.26327E-05 18760   0.102E-01    0.909E-03
DAV:  25    -0.291750947585E+03    0.42147E-05   -0.18878E-05 18112   0.753E-02
   1 F= -.29175095E+03 E0= -.29175095E+03  d E =-.435989E-13  mag=     1.0000
```

Transport needs the bands' slopes within a few kT of each edge, which a uniform mesh smooths over where a valley is narrow. So the levels were found on a 10×8×6 mesh. No band bends sharply enough near an edge to need a finer spacing there. The mesh has 244 distinct k-points. 20 valence and 17 conduction levels come within 1.2 eV of the edges, and BoltzTraP2 fitted each by a Fourier series that reaches 104 Å in real space.

These are the levels in eV that VASP returned at the 160 k-points that come nearest to either edge, with the nearest first. V1 is the highest valence level and C1 the lowest conduction level.

| k | V3 | V2 | V1 | C1 | C2 | C3 |
| --- | --- | --- | --- | --- | --- | --- |
| (0, 0.25, −0.333) | 2.8972 | 3.0111 | 3.4126 | 5.6014 | 5.7571 | 5.8034 |
| (0, 0.125, −0.167) | 2.8704 | 3.0336 | 3.4104 | 5.6090 | 5.8026 | 5.8102 |
| (0.1, −0.375, 0.167) | 2.8701 | 2.9467 | 3.3683 | 5.5791 | 5.7506 | 5.7626 |
| (0.1, 0.5, 0.167) | 2.8952 | 2.9011 | 3.3532 | 5.5793 | 5.6876 | 5.7375 |
| (0.1, 0.5, 0.333) | 2.8780 | 2.9297 | 3.3751 | 5.5809 | 5.6997 | 5.7679 |
| (0.1, −0.375, 0) | 2.9096 | 2.9512 | 3.3439 | 5.5816 | 5.7299 | 5.7522 |
| (0, 0.125, −0.333) | 2.9099 | 3.0558 | 3.4065 | 5.6160 | 5.7984 | 5.8233 |
| (0.1, −0.375, 0.333) | 2.8714 | 2.9653 | 3.3872 | 5.5833 | 5.7492 | 5.7888 |
| (0, 0, 0) | 2.8647 | 3.0403 | 3.4048 | 5.6133 | 5.8008 | 5.8307 |
| (0, 0.375, −0.167) | 2.9167 | 2.9242 | 3.3857 | 5.5846 | 5.6898 | 5.7457 |
| (0.1, 0.5, 0) | 2.9210 | 2.9254 | 3.3399 | 5.5849 | 5.6623 | 5.7302 |
| (0, 0.25, −0.167) | 2.8879 | 2.9841 | 3.4043 | 5.5948 | 5.7581 | 5.7779 |
| (0, 0.375, −0.333) | 2.9031 | 2.9618 | 3.4038 | 5.5883 | 5.7025 | 5.7788 |
| (0.1, 0.5, 0.5) | 2.9009 | 2.9414 | 3.3852 | 5.5867 | 5.6873 | 5.7922 |
| (0, 0.375, 0.5) | 2.9153 | 2.9746 | 3.4020 | 5.5971 | 5.6927 | 5.7900 |
| (0.2, 0.5, 0.167) | 2.8364 | 2.8979 | 3.3039 | 5.5874 | 5.7357 | 5.7708 |
| (0, 0, 0.167) | 2.8816 | 3.0559 | 3.4015 | 5.6166 | 5.8107 | 5.8230 |
| (0.2, 0.5, 0) | 2.8764 | 2.9193 | 3.2882 | 5.5881 | 5.7199 | 5.7724 |
| (0, 0.5, 0.5) | 2.9064 | 2.9532 | 3.4008 | 5.5903 | 5.6733 | 5.7823 |
| (0.1, −0.375, −0.167) | 2.9509 | 2.9775 | 3.3386 | 5.5900 | 5.7067 | 5.7656 |
| (0, 0.125, 0) | 2.8746 | 3.0214 | 3.3993 | 5.6088 | 5.7904 | 5.8056 |
| (0, 0.25, 0.5) | 2.9362 | 3.0200 | 3.3990 | 5.6118 | 5.7381 | 5.8095 |
| (0.1, −0.375, 0.5) | 2.9132 | 2.9749 | 3.3839 | 5.5907 | 5.7265 | 5.8038 |
| (0, 0.375, 0) | 2.9186 | 2.9395 | 3.3635 | 5.5908 | 5.6670 | 5.7257 |
| (0, 0.5, 0.333) | 2.9233 | 2.9381 | 3.3904 | 5.5913 | 5.6619 | 5.7620 |
| (0.2, 0.5, 0.333) | 2.8391 | 2.9206 | 3.3206 | 5.5914 | 5.7300 | 5.7891 |
| (0.1, 0.25, −0.333) | 2.9008 | 2.9856 | 3.3966 | 5.6162 | 5.6975 | 5.8093 |
| (0.2, 0.375, 0.167) | 2.8606 | 2.9013 | 3.3015 | 5.5929 | 5.6949 | 5.7613 |
| (0.1, −0.25, 0.167) | 2.8573 | 2.9953 | 3.3830 | 5.5941 | 5.7908 | 5.8061 |
| (0.1, 0.5, −0.333) | 2.9362 | 2.9371 | 3.3746 | 5.5942 | 5.6600 | 5.7820 |
| (0.2, −0.375, 0) | 2.8625 | 2.9486 | 3.2829 | 5.5943 | 5.7769 | 5.7870 |
| (0.1, −0.25, 0) | 2.8819 | 2.9974 | 3.3572 | 5.5944 | 5.7805 | 5.7967 |
| (0.2, 0.375, 0) | 2.8949 | 2.9271 | 3.2990 | 5.5944 | 5.6753 | 5.7692 |
| (0.2, 0.5, −0.167) | 2.9165 | 2.9505 | 3.2901 | 5.5948 | 5.6969 | 5.7914 |
| (0.1, −0.375, −0.333) | 2.9523 | 2.9820 | 3.3601 | 5.5951 | 5.7045 | 5.7910 |
| (0.1, 0.5, −0.167) | 2.9370 | 2.9463 | 3.3514 | 5.5952 | 5.6458 | 5.7508 |
| (0.2, −0.375, 0.167) | 2.8390 | 2.9429 | 3.3078 | 5.5953 | 5.7832 | 5.7898 |
| (0, 0.5, 0.167) | 2.9190 | 2.9405 | 3.3675 | 5.5961 | 5.6367 | 5.7264 |
| (0.5, 0, 0) | 2.8738 | 2.9669 | 3.0748 | 5.5961 | 5.7366 | 5.8616 |
| (0.1, 0.125, −0.167) | 2.8831 | 3.0108 | 3.3931 | 5.6182 | 5.7526 | 5.8071 |
| (0.2, 0.375, 0.333) | 2.8411 | 2.9075 | 3.3186 | 5.5968 | 5.6979 | 5.7801 |
| (0.1, −0.25, 0.333) | 2.8795 | 3.0140 | 3.3922 | 5.5998 | 5.7933 | 5.8118 |
| (0, 0.25, 0) | 2.9147 | 2.9664 | 3.3829 | 5.5973 | 5.7414 | 5.7604 |
| (0.2, 0.5, 0.5) | 2.8829 | 2.9410 | 3.3231 | 5.5974 | 5.7072 | 5.8093 |
| (0.4, 0, −0.167) | 2.9040 | 2.9519 | 3.1487 | 5.5982 | 5.7233 | 5.8614 |
| (0.5, 0, 0.167) | 2.8888 | 2.9680 | 3.0896 | 5.5982 | 5.7269 | 5.8536 |
| (0.2, −0.375, −0.167) | 2.9068 | 2.9802 | 3.2691 | 5.5989 | 5.7554 | 5.7981 |
| (0.4, 0, 0) | 2.8772 | 2.9522 | 3.1197 | 5.5989 | 5.7383 | 5.8552 |
| (0.1, 0.25, −0.167) | 2.9151 | 2.9457 | 3.3901 | 5.6107 | 5.6886 | 5.7848 |
| (0.4, 0.125, −0.167) | 2.8961 | 2.9604 | 3.1458 | 5.6001 | 5.7135 | 5.8603 |
| (0.2, −0.375, 0.333) | 2.8445 | 2.9642 | 3.3203 | 5.6002 | 5.7684 | 5.8042 |
| (0.4, 0.125, 0) | 2.8742 | 2.9577 | 3.1219 | 5.6004 | 5.7263 | 5.8510 |
| (0, 0, 0.333) | 2.9376 | 3.0792 | 3.3889 | 5.6238 | 5.8072 | 5.8299 |
| (0.1, 0.375, −0.333) | 2.9214 | 2.9385 | 3.3888 | 5.6028 | 5.6588 | 5.7908 |
| (0.2, 0.5, −0.333) | 2.9204 | 2.9541 | 3.3085 | 5.6006 | 5.6895 | 5.8099 |
| (0.1, −0.125, 0.167) | 2.8525 | 3.0299 | 3.3884 | 5.6112 | 5.8094 | 5.8242 |
| (0.1, −0.25, −0.167) | 2.9342 | 3.0260 | 3.3382 | 5.6010 | 5.7742 | 5.7901 |
| (0.3, 0.25, 0) | 2.8814 | 2.9429 | 3.2196 | 5.6023 | 5.7027 | 5.8177 |
| (0.1, 0.375, 0.5) | 2.8913 | 2.9541 | 3.3858 | 5.6024 | 5.6738 | 5.7930 |
| (0, 0.125, 0.5) | 2.9595 | 3.0661 | 3.3869 | 5.6238 | 5.7815 | 5.8302 |
| (0.1, 0.125, −0.333) | 2.8893 | 3.0401 | 3.3869 | 5.6264 | 5.7498 | 5.8235 |
| (0.2, 0.375, 0.5) | 2.8773 | 2.9262 | 3.3337 | 5.6029 | 5.6803 | 5.8092 |
| (0.5, 0, 0.333) | 2.9153 | 2.9768 | 3.1158 | 5.6035 | 5.7073 | 5.8380 |
| (0.1, 0.375, 0.333) | 2.8981 | 2.9377 | 3.3658 | 5.6038 | 5.6689 | 5.7619 |
| (0.2, 0.375, −0.167) | 2.9212 | 2.9360 | 3.3152 | 5.6041 | 5.6544 | 5.7957 |
| (0, 0.375, 0.167) | 2.9539 | 2.9586 | 3.3608 | 5.6042 | 5.6530 | 5.7350 |
| (0, 0.5, 0) | 2.9254 | 2.9462 | 3.3547 | 5.6045 | 5.6185 | 5.7105 |
| (0.1, 0, 0) | 2.8577 | 3.0263 | 3.3847 | 5.6182 | 5.8048 | 5.8052 |
| (0.1, 0.125, 0) | 2.8940 | 2.9817 | 3.3846 | 5.6209 | 5.7453 | 5.7913 |
| (0.2, −0.375, −0.333) | 2.9243 | 2.9968 | 3.2826 | 5.6051 | 5.7401 | 5.8118 |
| (0.3, 0.25, −0.167) | 2.9066 | 2.9462 | 3.2383 | 5.6052 | 5.6850 | 5.8408 |
| (0, 0.125, 0.167) | 2.9206 | 3.0401 | 3.3841 | 5.6158 | 5.7891 | 5.7978 |
| (0.2, −0.375, 0.5) | 2.8903 | 2.9870 | 3.3088 | 5.6053 | 5.7469 | 5.8151 |
| (0.2, −0.25, 0) | 2.8588 | 2.9861 | 3.2877 | 5.6056 | 5.8010 | 5.8110 |
| (0.5, 0.125, 0.167) | 2.8899 | 2.9393 | 3.0877 | 5.6056 | 5.7320 | 5.8449 |
| (0, 0.375, 0.333) | 2.9480 | 2.9643 | 3.3813 | 5.6059 | 5.6671 | 5.7658 |
| (0.4, 0.125, 0.167) | 2.8645 | 2.9517 | 3.1229 | 5.6060 | 5.7219 | 5.8321 |
| (0.1, −0.125, 0.333) | 2.9001 | 3.0515 | 3.3832 | 5.6182 | 5.8083 | 5.8267 |
| (0.3, 0.125, 0) | 2.8899 | 2.9375 | 3.2253 | 5.6064 | 5.7087 | 5.8335 |
| (0.1, 0, 0.167) | 2.8779 | 3.0301 | 3.3828 | 5.6247 | 5.7964 | 5.8115 |
| (0.1, −0.25, 0.5) | 2.9297 | 3.0334 | 3.3745 | 5.6067 | 5.7708 | 5.8212 |
| (0.4, 0.125, −0.333) | 2.9118 | 2.9648 | 3.1680 | 5.6067 | 5.6954 | 5.8500 |
| (0.1, 0.375, 0.167) | 2.9136 | 2.9188 | 3.3468 | 5.6068 | 5.6479 | 5.7337 |
| (0.5, 0, 0.5) | 2.9272 | 2.9840 | 3.1277 | 5.6068 | 5.6972 | 5.8305 |
| (0.1, 0.25, 0.5) | 2.8964 | 2.9983 | 3.3821 | 5.6286 | 5.6919 | 5.8050 |
| (0.5, 0.125, 0) | 2.8660 | 2.9444 | 3.0687 | 5.6073 | 5.7410 | 5.8530 |
| (0.3, 0.25, 0.167) | 2.8489 | 2.9271 | 3.2184 | 5.6075 | 5.7087 | 5.7992 |
| (0.1, −0.25, −0.333) | 2.9598 | 3.0434 | 3.3459 | 5.6077 | 5.7610 | 5.8099 |
| (0.4, 0, 0.167) | 2.8691 | 2.9638 | 3.1025 | 5.6077 | 5.7339 | 5.8352 |
| (0.4, 0, −0.333) | 2.9174 | 2.9734 | 3.1624 | 5.6080 | 5.7030 | 5.8466 |
| (0, 0.25, 0.167) | 2.9558 | 2.9913 | 3.3676 | 5.6081 | 5.7224 | 5.7660 |
| (0.1, 0.375, −0.167) | 2.9124 | 2.9342 | 3.3716 | 5.6084 | 5.6355 | 5.7591 |
| (0.3, 0.375, 0) | 2.8605 | 2.9102 | 3.2094 | 5.6087 | 5.7203 | 5.8059 |
| (0.1, −0.125, 0) | 2.8541 | 3.0287 | 3.3729 | 5.6089 | 5.7996 | 5.8264 |
| (0.2, −0.25, 0.167) | 2.8366 | 2.9824 | 3.3117 | 5.6089 | 5.8061 | 5.8088 |
| (0.2, −0.25, −0.167) | 2.8944 | 3.0184 | 3.2634 | 5.6090 | 5.7963 | 5.8065 |
| (0.4, −0.125, −0.167) | 2.8987 | 2.9450 | 3.1152 | 5.6092 | 5.7453 | 5.8428 |
| (0.2, 0.375, −0.333) | 2.9175 | 2.9316 | 3.3324 | 5.6094 | 5.6556 | 5.8168 |
| (0.5, 0.125, 0.333) | 2.9152 | 2.9635 | 3.1031 | 5.6094 | 5.7151 | 5.8286 |
| (0.3, 0.125, −0.167) | 2.9146 | 2.9348 | 3.2514 | 5.6096 | 5.6907 | 5.8539 |
| (0.3, 0.375, −0.167) | 2.8924 | 2.9432 | 3.2109 | 5.6096 | 5.7053 | 5.8238 |
| (0, 0, 0.5) | 2.9704 | 3.0871 | 3.3790 | 5.6279 | 5.7991 | 5.8392 |
| (0.4, −0.125, 0) | 2.8690 | 2.9211 | 3.1007 | 5.6116 | 5.7582 | 5.8432 |
| (0.4, 0.125, 0.333) | 2.8813 | 2.9549 | 3.1465 | 5.6123 | 5.7040 | 5.8227 |
| (0.5, 0.125, −0.167) | 2.8743 | 2.9619 | 3.0658 | 5.6123 | 5.7327 | 5.8442 |
| (0.3, 0.375, 0.167) | 2.8241 | 2.8730 | 3.2181 | 5.6127 | 5.7234 | 5.7935 |
| (0.1, 0, −0.167) | 2.8694 | 3.0512 | 3.3766 | 5.6193 | 5.8018 | 5.8136 |
| (0.3, 0, 0) | 2.8792 | 2.9315 | 3.2205 | 5.6128 | 5.7387 | 5.8384 |
| (0.1, −0.125, −0.167) | 2.8967 | 3.0563 | 3.3529 | 5.6132 | 5.8075 | 5.8123 |
| (0.4, 0.125, 0.5) | 2.9057 | 2.9657 | 3.1678 | 5.6137 | 5.6900 | 5.8313 |
| (0.3, 0, −0.167) | 2.9009 | 2.9565 | 3.2346 | 5.6140 | 5.7239 | 5.8488 |
| (0, 0.125, 0.333) | 2.9655 | 3.0627 | 3.3753 | 5.6238 | 5.7768 | 5.8170 |
| (0, 0.25, 0.333) | 2.9683 | 3.0135 | 3.3751 | 5.6163 | 5.7197 | 5.7895 |
| (0.3, 0.125, 0.167) | 2.8662 | 2.9471 | 3.2075 | 5.6143 | 5.7134 | 5.8120 |
| (0.1, 0.375, 0) | 2.9116 | 2.9299 | 3.3496 | 5.6149 | 5.6256 | 5.7327 |
| (0.2, 0.25, 0) | 2.9062 | 2.9169 | 3.3128 | 5.6151 | 5.6645 | 5.7849 |
| (0.3, 0.25, 0.333) | 2.8396 | 2.9200 | 3.2349 | 5.6151 | 5.6977 | 5.8029 |
| (0.2, −0.25, 0.333) | 2.8554 | 3.0063 | 3.3135 | 5.6155 | 5.7924 | 5.8162 |
| (0.5, 0.125, 0.5) | 2.9208 | 2.9854 | 3.1017 | 5.6155 | 5.7066 | 5.8206 |
| (0.2, −0.125, 0) | 2.8504 | 3.0002 | 3.3033 | 5.6158 | 5.8030 | 5.8128 |
| (0.2, −0.25, −0.333) | 2.9268 | 3.0428 | 3.2624 | 5.6162 | 5.7794 | 5.8161 |
| (0.3, 0.25, −0.333) | 2.9087 | 2.9424 | 3.2545 | 5.6162 | 5.6706 | 5.8451 |
| (0.3, 0.5, −0.167) | 2.8772 | 2.9359 | 3.1812 | 5.6162 | 5.7451 | 5.8129 |
| (0.3, 0.375, −0.333) | 2.8989 | 2.9525 | 3.2219 | 5.6164 | 5.6916 | 5.8292 |
| (0.5, 0.125, −0.333) | 2.9035 | 2.9808 | 3.0834 | 5.6166 | 5.7154 | 5.8282 |
| (0.2, 0.25, 0.167) | 2.8829 | 2.9225 | 3.2995 | 5.6167 | 5.6792 | 5.7715 |
| (0.3, −0.125, −0.167) | 2.8796 | 2.9863 | 3.1923 | 5.6169 | 5.7646 | 5.8291 |
| (0.3, 0.5, 0) | 2.8402 | 2.8907 | 3.1919 | 5.6171 | 5.7554 | 5.8036 |
| (0.2, −0.125, −0.167) | 2.8714 | 3.0334 | 3.2834 | 5.6172 | 5.7952 | 5.8158 |
| (0.3, −0.125, 0) | 2.8607 | 2.9457 | 3.1987 | 5.6172 | 5.7742 | 5.8284 |
| (0.4, 0, 0.333) | 2.8902 | 2.9798 | 3.1174 | 5.6175 | 5.7132 | 5.8216 |
| (0.3, 0.375, 0.333) | 2.8260 | 2.9047 | 3.2278 | 5.6176 | 5.7114 | 5.7991 |
| (0.4, 0.25, −0.167) | 2.8799 | 2.9490 | 3.1184 | 5.6178 | 5.7205 | 5.8428 |
| (0.1, 0.25, 0) | 2.9140 | 2.9220 | 3.3691 | 5.6179 | 5.6742 | 5.7599 |
| (0.4, −0.125, −0.333) | 2.9083 | 2.9902 | 3.1134 | 5.6185 | 5.7289 | 5.8249 |
| (0.4, 0, 0.5) | 2.9103 | 2.9887 | 3.1486 | 5.6192 | 5.6966 | 5.8271 |
| (0.4, 0.25, −0.333) | 2.8960 | 2.9632 | 3.1315 | 5.6193 | 5.7077 | 5.8343 |
| (0.4, 0.25, 0) | 2.8562 | 2.9242 | 3.1163 | 5.6194 | 5.7280 | 5.8355 |
| (0.2, −0.25, 0.5) | 2.9080 | 3.0352 | 3.2891 | 5.6196 | 5.7775 | 5.8208 |
| (0.3, −0.25, −0.167) | 2.8820 | 2.9891 | 3.1572 | 5.6201 | 5.7872 | 5.8131 |
| (0.3, −0.375, −0.167) | 2.8759 | 2.9632 | 3.1572 | 5.6202 | 5.7798 | 5.8087 |
| (0.3, 0.375, 0.5) | 2.8699 | 2.9386 | 3.2300 | 5.6203 | 5.6946 | 5.8169 |
| (0.3, 0.25, 0.5) | 2.8760 | 2.9353 | 3.2524 | 5.6205 | 5.6776 | 5.8258 |
| (0.1, −0.125, −0.333) | 2.9495 | 3.0798 | 3.3435 | 5.6206 | 5.7959 | 5.8244 |
| (0.3, 0.5, −0.333) | 2.8953 | 2.9655 | 3.1849 | 5.6206 | 5.7305 | 5.8158 |
| (0.1, 0.125, 0.167) | 2.9177 | 2.9882 | 3.3683 | 5.6329 | 5.7341 | 5.7905 |
| (0.3, −0.25, 0) | 2.8597 | 2.9490 | 3.1767 | 5.6212 | 5.7922 | 5.8151 |
| (0.3, 0.5, 0.167) | 2.8233 | 2.8929 | 3.2054 | 5.6214 | 5.7519 | 5.7974 |
| (0.3, −0.375, 0) | 2.8562 | 2.9266 | 3.1756 | 5.6216 | 5.7851 | 5.8071 |
| (0.1, 0.125, 0.5) | 2.9274 | 3.0435 | 3.3677 | 5.6390 | 5.7382 | 5.8218 |
| (0.4, 0.25, 0.167) | 2.8467 | 2.9021 | 3.1265 | 5.6219 | 5.7230 | 5.8201 |
| (0.2, −0.125, 0.167) | 2.8420 | 2.9974 | 3.3133 | 5.6221 | 5.7990 | 5.8158 |
| (0.4, 0.25, 0.5) | 2.8924 | 2.9570 | 3.1403 | 5.6224 | 5.7022 | 5.8194 |
| (0.4, −0.125, 0.167) | 2.8570 | 2.9416 | 3.0796 | 5.6225 | 5.7546 | 5.8262 |
| (0.1, 0, 0.333) | 2.9267 | 3.0533 | 3.3668 | 5.6331 | 5.7844 | 5.8252 |
| (0.3, 0, 0.167) | 2.8621 | 2.9470 | 3.1985 | 5.6226 | 5.7410 | 5.8208 |
| (0.2, 0.25, 0.333) | 2.8678 | 2.9392 | 3.3112 | 5.6229 | 5.6829 | 5.7850 |
| (0.1, −0.125, 0.5) | 2.9491 | 3.0744 | 3.3584 | 5.6232 | 5.7939 | 5.8337 |
| (0.4, 0.25, 0.333) | 2.8692 | 2.9255 | 3.1375 | 5.6234 | 5.7100 | 5.8125 |
| (0.2, 0, −0.167) | 2.8767 | 3.0104 | 3.3178 | 5.6235 | 5.7537 | 5.8272 |

BoltzTraP2 returned 3.4134 eV for the valence band's top and 5.5759 eV for the conduction band's bottom. Their difference is a gap of 2.163 eV, against 0.804 eV in the run that relaxed the cell, which had rVV10 and other settings, and no Hubbard term. The gap is left as it is, with no hybrid's correction.

A series can swing between its points, so 40 further k-points beside the edges were calculated and kept out of the fit:

| k | V1 calculated | V1 fitted | C1 calculated | C1 fitted |
| --- | --- | --- | --- | --- |
| (0.003, −0.009, −0.007) | 3.4046 | 3.4047 | 5.6133 | 5.6133 |
| (−0.016, −0.007, 0.019) | 3.4043 | 3.4043 | 5.6135 | 5.6135 |
| (−0.01, 0.024, −0.047) | 3.4051 | 3.4051 | 5.6132 | 5.6132 |
| (−0.041, 0.044, 0.038) | 3.3978 | 3.3978 | 5.6130 | 5.6130 |
| (0.003, 0.116, −0.341) | 3.4048 | 3.4048 | 5.6173 | 5.6173 |
| (−0.016, 0.119, −0.315) | 3.4070 | 3.4070 | 5.6150 | 5.6151 |
| (−0.01, 0.149, −0.38) | 3.4046 | 3.4045 | 5.6156 | 5.6156 |
| (−0.041, 0.169, −0.295) | 3.4093 | 3.4093 | 5.6079 | 5.6079 |
| (0.003, 0.116, −0.174) | 3.4103 | 3.4104 | 5.6101 | 5.6101 |
| (−0.016, 0.119, −0.148) | 3.4090 | 3.4091 | 5.6087 | 5.6087 |
| (−0.01, 0.149, −0.214) | 3.4119 | 3.4119 | 5.6076 | 5.6076 |
| (−0.041, 0.169, −0.129) | 3.4031 | 3.4031 | 5.6025 | 5.6026 |
| (0.003, 0.241, −0.341) | 3.4125 | 3.4125 | 5.6033 | 5.6032 |
| (−0.016, 0.244, −0.315) | 3.4126 | 3.4126 | 5.5999 | 5.6000 |
| (−0.01, 0.274, −0.38) | 3.4109 | 3.4108 | 5.6002 | 5.6002 |
| (−0.041, 0.294, −0.295) | 3.4072 | 3.4071 | 5.5909 | 5.5909 |
| (0.003, 0.241, −0.174) | 3.4060 | 3.4060 | 5.5963 | 5.5963 |
| (−0.016, 0.244, −0.148) | 3.4021 | 3.4021 | 5.5942 | 5.5944 |
| (−0.01, 0.274, −0.214) | 3.4060 | 3.4060 | 5.5922 | 5.5921 |
| (−0.041, 0.294, −0.129) | 3.3897 | 3.3896 | 5.5867 | 5.5867 |
| (0.103, 0.491, 0.159) | 3.3506 | 3.3507 | 5.5801 | 5.5802 |
| (0.084, 0.494, 0.185) | 3.3592 | 3.3592 | 5.5812 | 5.5817 |
| (0.09, −0.476, 0.119) | 3.3522 | 3.3522 | 5.5785 | 5.5781 |
| (0.059, −0.456, 0.205) | 3.3730 | 3.3731 | 5.5788 | 5.5791 |
| (0.103, 0.491, 0.326) | 3.3726 | 3.3726 | 5.5814 | 5.5814 |
| (0.084, 0.494, 0.352) | 3.3811 | 3.3810 | 5.5827 | 5.5829 |
| (0.09, −0.476, 0.286) | 3.3748 | 3.3748 | 5.5787 | 5.5788 |
| (0.059, −0.456, 0.371) | 3.3930 | 3.3929 | 5.5821 | 5.5824 |
| (0.103, −0.384, −0.007) | 3.3413 | 3.3414 | 5.5814 | 5.5814 |
| (0.084, −0.382, 0.019) | 3.3509 | 3.3509 | 5.5804 | 5.5799 |
| (0.09, −0.351, −0.047) | 3.3445 | 3.3446 | 5.5850 | 5.5850 |
| (0.059, −0.331, 0.038) | 3.3665 | 3.3665 | 5.5837 | 5.5832 |
| (0.103, −0.384, 0.159) | 3.3649 | 3.3650 | 5.5785 | 5.5785 |
| (0.084, −0.382, 0.185) | 3.3752 | 3.3752 | 5.5783 | 5.5782 |
| (0.09, −0.351, 0.119) | 3.3674 | 3.3674 | 5.5806 | 5.5807 |
| (0.059, −0.331, 0.205) | 3.3914 | 3.3914 | 5.5830 | 5.5830 |
| (0.103, −0.384, 0.326) | 3.3849 | 3.3849 | 5.5824 | 5.5824 |
| (0.084, −0.382, 0.352) | 3.3928 | 3.3928 | 5.5830 | 5.5830 |
| (0.09, −0.351, 0.286) | 3.3895 | 3.3896 | 5.5836 | 5.5836 |
| (0.059, −0.331, 0.371) | 3.4033 | 3.4033 | 5.5893 | 5.5893 |

Over all the bands, weighted by how near each level is to its edge, the root mean square miss is 0.2 meV. The series overshoots the calculated edges by 3 meV at most.

### Valleys and band edges

A valley is a minimum of a band's distance from the gap. Minima with a barrier of under 15 meV between them count as one valley, which is placed at a point of symmetry if it holds one, and its depth is that of its lowest point. These lie within 0.3 eV of their edge. Copies are those that symmetry makes, less any that are joined in that way, and more copies or bands hold more carriers at the same energy. Each band here holds one electron to a cell, since the two spins are counted apart.

| Carriers | k | Depth (eV) | Copies | Bands |
| --- | --- | --- | --- | --- |
| holes | (0, 0, 0) | 0.000 | 1 | 1 |
| electrons | (0, 0.5, 0.5) | 0.000 | 1 | 1 |
| electrons | (0, 0.5, 0) | 0.135 | 1 | 1 |
| electrons | (0.5, 0.5, 0.5) | 0.203 | 1 | 1 |

The highest valence band is 0.44 eV wide among the calculated points, and the lowest conduction band 0.09 eV.

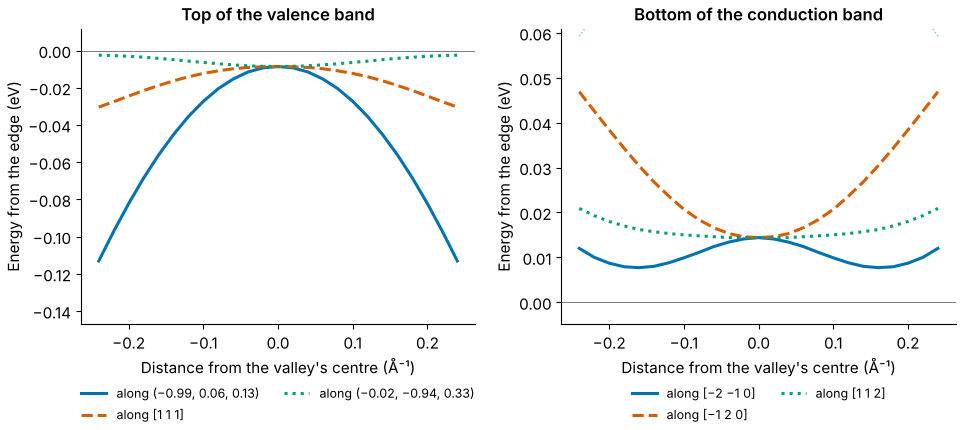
The interpolated bands of Y2V4Cu3O16 (S4) near each edge, in r²SCAN+U, along the three principal axes of that side's conductivity. Thick lines are the band at the edge, and thin ones any of the next three that come into view. The two panels have their own scales.

The band at the holes' edge, in eV from that edge, through k = (0, 0, 0):

| Distance (Å⁻¹) | Along (−0.99, 0.06, 0.13) | Along [1 1 1] | Along (−0.02, −0.94, 0.33) |
| --- | --- | --- | --- |
| −0.24 | −0.1131 | −0.0304 | −0.0025 |
| −0.22 | −0.0972 | −0.0275 | −0.0027 |
| −0.20 | −0.0823 | −0.0245 | −0.0031 |
| −0.18 | −0.0686 | −0.0215 | −0.0036 |
| −0.16 | −0.0562 | −0.0188 | −0.0042 |
| −0.14 | −0.0452 | −0.0163 | −0.0049 |
| −0.12 | −0.0355 | −0.0141 | −0.0057 |
| −0.10 | −0.0273 | −0.0123 | −0.0064 |
| −0.08 | −0.0205 | −0.0109 | −0.0071 |
| −0.06 | −0.0153 | −0.0098 | −0.0077 |
| −0.04 | −0.0115 | −0.0091 | −0.0082 |
| −0.02 | −0.0093 | −0.0087 | −0.0085 |
| 0.00 | −0.0086 | −0.0086 | −0.0086 |
| 0.02 | −0.0093 | −0.0087 | −0.0085 |
| 0.04 | −0.0115 | −0.0091 | −0.0082 |
| 0.06 | −0.0153 | −0.0098 | −0.0077 |
| 0.08 | −0.0205 | −0.0109 | −0.0071 |
| 0.10 | −0.0273 | −0.0123 | −0.0064 |
| 0.12 | −0.0355 | −0.0141 | −0.0057 |
| 0.14 | −0.0452 | −0.0163 | −0.0049 |
| 0.16 | −0.0562 | −0.0188 | −0.0042 |
| 0.18 | −0.0686 | −0.0215 | −0.0036 |
| 0.20 | −0.0823 | −0.0245 | −0.0031 |
| 0.22 | −0.0972 | −0.0275 | −0.0027 |
| 0.24 | −0.1131 | −0.0304 | −0.0025 |

Its rise is its mean move away from the gap at ±0.04 Å⁻¹, and a parabola has m/mₑ = 3.81 eV Å² × k² over that rise. These masses are the fitted series' at this one point, and the next section's average over all the warm carriers.

| Along | Rise (meV) | Mass (mₑ) |
| --- | --- | --- |
| (−0.99, 0.06, 0.13) | 2.90 | 2.1 |
| [1 1 1] | 0.50 | 12 |
| (−0.02, −0.94, 0.33) | −0.40 | bends towards the gap |

The band at the electrons' edge, in eV from that edge, through k = (0, 0.5, 0.5):

| Distance (Å⁻¹) | Along [−2 −1 0] | Along [−1 2 0] | Along [1 1 2] |
| --- | --- | --- | --- |
| −0.24 | 0.0120 | 0.0469 | 0.0209 |
| −0.22 | 0.0100 | 0.0426 | 0.0193 |
| −0.20 | 0.0087 | 0.0384 | 0.0180 |
| −0.18 | 0.0079 | 0.0343 | 0.0170 |
| −0.16 | 0.0077 | 0.0304 | 0.0162 |
| −0.14 | 0.0080 | 0.0268 | 0.0157 |
| −0.12 | 0.0088 | 0.0236 | 0.0153 |
| −0.10 | 0.0099 | 0.0207 | 0.0150 |
| −0.08 | 0.0111 | 0.0184 | 0.0148 |
| −0.06 | 0.0124 | 0.0166 | 0.0146 |
| −0.04 | 0.0134 | 0.0153 | 0.0144 |
| −0.02 | 0.0141 | 0.0146 | 0.0144 |
| 0.00 | 0.0144 | 0.0144 | 0.0144 |
| 0.02 | 0.0141 | 0.0146 | 0.0144 |
| 0.04 | 0.0134 | 0.0153 | 0.0144 |
| 0.06 | 0.0124 | 0.0166 | 0.0146 |
| 0.08 | 0.0111 | 0.0184 | 0.0148 |
| 0.10 | 0.0099 | 0.0207 | 0.0150 |
| 0.12 | 0.0088 | 0.0236 | 0.0153 |
| 0.14 | 0.0080 | 0.0268 | 0.0157 |
| 0.16 | 0.0077 | 0.0304 | 0.0162 |
| 0.18 | 0.0079 | 0.0343 | 0.0170 |
| 0.20 | 0.0087 | 0.0384 | 0.0180 |
| 0.22 | 0.0100 | 0.0426 | 0.0193 |
| 0.24 | 0.0120 | 0.0469 | 0.0209 |

Its rises and masses are found in the same way.

| Along | Rise (meV) | Mass (mₑ) |
| --- | --- | --- |
| [−2 −1 0] | −1.00 | bends towards the gap |
| [−1 2 0] | 0.90 | 6.8 |
| [1 1 2] | 0.00 | flat |

### Effective masses

The mass that counts for conduction averages over every valley and band that the carriers occupy. With one time τ between collisions, σ = ne²τ/m, so the calculated σ/τ and n give the tensor 1/m without any knowledge of τ.

For holes at 300 K, BoltzTraP2 returned these densities and conductivities, with σ/τ in 10¹⁶ S/(m s):

| Fermi level into the band (eV) | Holes per cm³ | xx | xy | xz | yy | yz | zz |
| --- | --- | --- | --- | --- | --- | --- | --- |
| −0.260 | 1.36×10¹⁶ | 0.0144 | −0.0007 | −0.0014 | 0.0008 | 0.0011 | 0.0036 |
| −0.240 | 2.95×10¹⁶ | 0.0313 | −0.0016 | −0.0030 | 0.0018 | 0.0025 | 0.0077 |
| −0.220 | 6.40×10¹⁶ | 0.0679 | −0.0035 | −0.0064 | 0.0039 | 0.0053 | 0.0167 |
| −0.200 | 1.39×10¹⁷ | 0.1471 | −0.0076 | −0.0139 | 0.0083 | 0.0116 | 0.0362 |
| −0.180 | 3.01×10¹⁷ | 0.3188 | −0.0165 | −0.0302 | 0.0181 | 0.0251 | 0.0784 |
| −0.160 | 6.52×10¹⁷ | 0.6906 | −0.0357 | −0.0654 | 0.0392 | 0.0543 | 0.1698 |
| −0.140 | 1.41×10¹⁸ | 1.4955 | −0.0772 | −0.1415 | 0.0848 | 0.1175 | 0.3675 |
| −0.120 | 3.05×10¹⁸ | 3.2345 | −0.1667 | −0.3054 | 0.1831 | 0.2539 | 0.7940 |
| −0.100 | 6.58×10¹⁸ | 6.9780 | −0.3585 | −0.6564 | 0.3940 | 0.5463 | 1.7084 |
| −0.080 | 1.41×10¹⁹ | 14.9730 | −0.7640 | −1.3973 | 0.8403 | 1.1658 | 3.6454 |
| −0.060 | 3.00×10¹⁹ | 31.7676 | −1.5972 | −2.9142 | 1.7603 | 2.4451 | 7.6434 |
| −0.040 | 6.22×10¹⁹ | 65.8918 | −3.2133 | −5.8339 | 3.5582 | 4.9515 | 15.4709 |

Between those rows, the 1.0×10¹⁷ holes per cm³ of a net doping of 10¹⁷ have this σ/τ, in the same unit:

```
    0.105993    -0.005479    -0.010040
   -0.005479     0.006015     0.008336
   -0.010040     0.008336     0.026074
```

Dividing by ne²/mₑ = 0.2818, also in that unit, gives 1/m in 1/mₑ:

```
    0.37614    -0.01944    -0.03563
   -0.01944     0.02135     0.02958
   -0.03563     0.02958     0.09253
```

Its principal masses are 2.6 along (0.99, −0.06, −0.13), 10 along [1 1 1] and over 30 along (0.02, 0.94, −0.33). The conductivity mass of grains side by side is their harmonic mean, 6.12 mₑ. The Fermi level lies 0.208 eV from the edge, inside the gap, where one parabolic band of free electrons would hold 7.90×10¹⁵ per cm³. The density-of-states mass is therefore (1.00×10¹⁷/7.90×10¹⁵)^(2/3) = 5.43 mₑ.

With four different tenths of the k-points left out of the fit, though never the two at the edges, the conductivity mass is 6.120, 6.120, 6.121 and 6.123. Its largest change, 0.0024 mₑ, is taken as the error from the sampling.

For electrons at 300 K, BoltzTraP2 returned these densities and conductivities, with σ/τ in 10¹⁶ S/(m s):

| Fermi level into the band (eV) | Electrons per cm³ | xx | xy | xz | yy | yz | zz |
| --- | --- | --- | --- | --- | --- | --- | --- |
| −0.293 | 1.04×10¹⁶ | 0.0018 | 0.0003 | 0.0001 | 0.0016 | 0.0000 | 0.0006 |
| −0.273 | 2.25×10¹⁶ | 0.0039 | 0.0007 | 0.0003 | 0.0035 | 0.0000 | 0.0013 |
| −0.253 | 4.88×10¹⁶ | 0.0085 | 0.0014 | 0.0006 | 0.0076 | 0.0000 | 0.0028 |
| −0.233 | 1.06×10¹⁷ | 0.0185 | 0.0031 | 0.0013 | 0.0165 | 0.0000 | 0.0061 |
| −0.213 | 2.29×10¹⁷ | 0.0401 | 0.0067 | 0.0028 | 0.0357 | 0.0000 | 0.0133 |
| −0.193 | 4.97×10¹⁷ | 0.0868 | 0.0145 | 0.0062 | 0.0774 | −0.0001 | 0.0289 |
| −0.173 | 1.08×10¹⁸ | 0.1882 | 0.0314 | 0.0133 | 0.1678 | −0.0001 | 0.0626 |
| −0.153 | 2.33×10¹⁸ | 0.4075 | 0.0681 | 0.0289 | 0.3635 | −0.0003 | 0.1355 |
| −0.133 | 5.06×10¹⁸ | 0.8818 | 0.1474 | 0.0626 | 0.7865 | −0.0007 | 0.2933 |
| −0.113 | 1.09×10¹⁹ | 1.9039 | 0.3189 | 0.1352 | 1.6987 | −0.0017 | 0.6334 |
| −0.093 | 2.36×10¹⁹ | 4.0927 | 0.6883 | 0.2910 | 3.6530 | −0.0046 | 1.3621 |
| −0.073 | 5.05×10¹⁹ | 8.7145 | 1.4780 | 0.6211 | 7.7856 | −0.0136 | 2.9032 |

Between those rows, the 1.0×10¹⁷ electrons per cm³ of a net doping of 10¹⁷ have this σ/τ, in the same unit:

```
    0.017463     0.002916     0.001239
    0.002916     0.015575    -0.000013
    0.001239    -0.000013     0.005807
```

Dividing by ne²/mₑ = 0.2818, also in that unit, gives 1/m in 1/mₑ:

```
    0.06197     0.01035     0.00440
    0.01035     0.05527    -0.00005
    0.00440    -0.00005     0.02061
```

Its principal masses are 14 along [2 1 0], 21 along [−1 2 0] and over 30 along [1 1 2]. The conductivity mass of grains side by side is their harmonic mean, 21.8 mₑ. The Fermi level lies 0.234 eV from the edge, inside the gap, where one parabolic band of free electrons would hold 2.94×10¹⁵ per cm³. The density-of-states mass is therefore (1.00×10¹⁷/2.94×10¹⁵)^(2/3) = 10.5 mₑ.

With four different tenths of the k-points left out of the fit, though never the two at the edges, the conductivity mass is 21.86, 21.80, 21.67 and 21.80. Its largest change, 0.10 mₑ, is taken as the error from the sampling. BoltzTraP2's four fits and sums, for both carriers, took 49 s on 4 CPUs (AMD EPYC).

Hotter carriers reach further from the edge, where a band is no longer a parabola and other valleys begin:

| Carriers | T (K) | Lightest | Middle | Heaviest | Conductivity mass | Density-of-states mass |
| --- | --- | --- | --- | --- | --- | --- |
| holes | 300 | 2.62 | 10.3 | over 30 | 6.12 | 5.43 |
| holes | 600 | 2.75 | 17.6 | over 30 | 6.99 | 4.32 |
| holes | 900 | 3.00 | 24.6 | over 30 | 7.83 | 3.67 |
| electrons | 300 | 14.3 | 20.8 | over 30 | 21.8 | 10.5 |
| electrons | 600 | 19.1 | over 30 | over 30 | over 30 | 8.84 |
| electrons | 900 | 23.1 | over 30 | over 30 | over 30 | 7.62 |

### Polarons

A carrier in a polar crystal polarises the ions round it, and drags that cloud along. The coupling comes from the gap between the electronic permittivity ε∞ and the static one ε₀, which were calculated with the infrared response:

```
    4.498     0.039     0.092
    0.039     4.334    -0.001
    0.092    -0.001     4.654
```

```
   16.659    -0.583     0.018
   -0.583    11.758    -0.941
    0.018    -0.941    12.716
```

For long waves along x, y and z the longitudinal modes are the zeros of ε(ω), and each contributes a part of 1/ε∞ − 1/ε₀, here divided by three for the mean over the directions. The strongest are:

| Wave along | Energy (meV) | Frequency (THz) | Part of 1/ε∞ − 1/ε₀ |
| --- | --- | --- | --- |
| y | 110.5 | 26.71 | 0.0156 |
| z | 121.9 | 29.48 | 0.0110 |
| x | 111.6 | 26.99 | 0.0107 |
| x | 120.7 | 29.19 | 0.0076 |
| z | 109.2 | 26.40 | 0.0072 |
| y | 39.8 | 9.61 | 0.0072 |
| x | 114.2 | 27.62 | 0.0072 |
| y | 114.2 | 27.62 | 0.0069 |
| z | 116.0 | 28.05 | 0.0051 |
| x | 36.1 | 8.72 | 0.0029 |
| x | 9.1 | 2.21 | 0.0028 |
| x | 29.5 | 7.13 | 0.0026 |
| x | 33.6 | 8.12 | 0.0026 |
| y | 119.4 | 28.88 | 0.0025 |
| z | 42.6 | 10.31 | 0.0022 |
| z | 37.8 | 9.13 | 0.0019 |
| z | 37.5 | 9.07 | 0.0019 |
| x | 46.3 | 11.18 | 0.0017 |
| x | 31.7 | 7.67 | 0.0017 |
| y | 28.8 | 6.97 | 0.0017 |
| y | 42.1 | 10.19 | 0.0016 |
| z | 106.7 | 25.81 | 0.0015 |
| x | 48.9 | 11.81 | 0.0015 |
| y | 38.1 | 9.22 | 0.0014 |
| z | 46.3 | 11.19 | 0.0013 |
| z | 39.0 | 9.43 | 0.0012 |
| z | 34.8 | 8.40 | 0.0012 |
| z | 27.7 | 6.70 | 0.0011 |
| x | 37.9 | 9.17 | 0.0010 |
| z | 35.1 | 8.50 | 0.0010 |

All of them add up to 0.1481. They are replaced by the one phonon that a slow carrier would absorb as often, which is 51.3 meV at 300 K.

For holes, with their conductivity mass at 300 K, Fröhlich's coupling is α = (1/ε∞ − 1/ε₀) √(m Ry/ħω) = 0.1481 × √(6.12 × 13.606/0.0513) = 5.97. Feynman's model ties the carrier by a spring to a second particle that stands for the cloud, and chooses its two frequencies v and w, in units of ω, to make the energy least. At 0 K they are 4.64 and 1.88, which binds the polaron by 342 meV. At 300 K the free energy is least for 7.45 and 2.34. The length √(ħ/mω) is 4.9 Å, so the radius is 4.9 × √(3v/(2(v² − w²))) = 2.3 Å. That is under 5 Å, no more than a few bonds, so the continuum fails: its binding isn't to be believed, and its mass and mobility aren't given. Such a carrier is likely to trap itself on one site and move by hopping.

For electrons, with their conductivity mass at 300 K, Fröhlich's coupling is α = (1/ε∞ − 1/ε₀) √(m Ry/ħω) = 0.1481 × √(21.8 × 13.606/0.0513) = 11.25. Feynman's model ties the carrier by a spring to a second particle that stands for the cloud, and chooses its two frequencies v and w, in units of ω, to make the energy least. At 0 K they are 16.19 and 1.15, which binds the polaron by 836 meV. At 300 K the free energy is least for 19.10 and 1.45. The length √(ħ/mω) is 2.6 Å, so the radius is 2.6 × √(3v/(2(v² − w²))) = 0.73 Å. That is under 5 Å, no more than a few bonds, so the continuum fails: its binding isn't to be believed, and its mass and mobility aren't given. Such a carrier is likely to trap itself on one site and move by hopping.

| Carriers | T (K) | Phonon (meV) | α | v | w | Radius (Å) |
| --- | --- | --- | --- | --- | --- | --- |
| holes | 300 | 51.3 | 5.97 | 7.45 | 2.34 | 2.3 |
| holes | 600 | 57.2 | 5.65 | 9.77 | 4.36 | 2.0 |
| holes | 900 | 58.4 | 5.59 | 12.68 | 6.71 | 1.9 |
| electrons | 300 | 51.3 | 11.25 | 19.10 | 1.45 | 0.73 |
| electrons | 600 | 57.2 | 10.65 | 19.23 | 2.61 | 0.70 |
| electrons | 900 | 58.4 | 10.54 | 21.22 | 4.38 | 0.67 |

The model takes one round, parabolic band, with its mass at 300 K in every row, and one phonon, and leaves out the short-range pull of the lattice, which can trap a carrier even where the radius is large.

### The undoped crystal, and its dopants

A band holds carriers as N = 2(m kT/2πħ²)^(3/2) levels at its edge would, with m the density-of-states mass above. Heat then excites nᵢ = √(N_c N_v) exp(−E_g/2kT) of each kind. The gap is 2.163 eV, as these bands have it, and is kept at its value for atoms at rest.

| T (K) | N_c (per cm³) | N_v (per cm³) | E_g/2kT | nᵢ (per cm³) | Fermi level above the valence top (eV) |
| --- | --- | --- | --- | --- | --- |
| 300 | 8.54×10²⁰ | 3.18×10²⁰ | 41.83 | 357 | 1.069 |
| 600 | 1.87×10²¹ | 6.37×10²⁰ | 20.91 | 9.02×10¹¹ | 1.053 |
| 900 | 2.74×10²¹ | 9.15×10²⁰ | 13.94 | 1.40×10¹⁵ | 1.039 |

A singly charged acceptor that kept the band's shape would hold one of its holes as a hydrogen atom does. With the mean static permittivity of 13.71, it is bound by 13.606 eV × 6.12/13.71² = 443 meV, at a radius of 0.529 Å × 13.71/6.12 = 1.2 Å. That is under 5 Å, too small for this picture, so the real level depends on the dopant and is likely to be deep.

A singly charged donor that kept the band's shape would hold one of its electrons as a hydrogen atom does. With the mean static permittivity of 13.71, it is bound by 13.606 eV × 21.8/13.71² = 1580 meV, at a radius of 0.529 Å × 13.71/21.8 = 0.33 Å. That is under 5 Å, too small for this picture, so the real level depends on the dopant and is likely to be deep.

### Limits

A mass's error bar is its largest change when a tenth of the k-points is left out of the fit. That covers the sampling alone, and not the functional or the model. Any open shell's filling is the one in which the run settled, and wasn't compared with others. No Boltzmann mobility is given. Moments that heat has disordered would scatter the carriers and change their bands, which this calculation leaves out. Whether the crystal can be doped is a question for its defects.

## The gap against temperature of Y2V4Cu3O16 in polymorph S4

Structure: S4 (P1), 25 atoms
Spins: collinear, with opposed sublattices (Cu↑, Cu↓, Cu↑), held fully ordered at every temperature; U − J: Cu 3.6 eV, from the calculation of the Hubbard U

Atoms move even at 0 K, and that moves the band edges. The shift is found here by freezing the motion. In a supercell every phonon is given its root mean square amplitude at a temperature, with a random sign, and DFT gives the levels of that one arrangement. Each pattern of signs is calculated forward and reversed, which cancels every term that is odd in the displacements, and several patterns show how much is left of the cross terms between modes. The same signs serve at every temperature. Freezing the atoms is sound between levels that lie far more than a phonon's energy apart, and is rough for closer ones.

The levels are from VASP with r²SCAN+rVV10+U at a cutoff of 500 eV. The density is summed at the one wave vector (¼, ¼, ¼) of the supercell, which can split degenerate levels a little, and the wave vectors of the band edges are added with no weight. The weighted point alone sets the Fermi level, so the occupations that VASP prints at the others mean nothing, and the edges are found by counting bands. Only differences from the same supercell at rest are used. A single edge's shift is measured from the cell's mean electrostatic potential, and only the gap's is free of that reference.

### The magnetic state

The crystal's own cell was first run in r²SCAN+rVV10+U with its moment free, at 600 eV and on a 5×4×3 mesh. VASP's last line, and its levels at the edges, were:

```
   1 F= -.28538010E+03 E0= -.28538010E+03  d E =-.670313E-27  mag=     1.0000
 spin component 2
 k-point    27 :       0.0000   -0.2500    0.3333
  band No.  band energies     occupation
    112       2.8831      1.00000
    113       3.3988      1.00000
    114       5.5946      0.00000
    115       5.7517      0.00000
 spin component 2
 k-point    10 :       0.2000    0.5000    0.0000
  band No.  band energies     occupation
    112       2.8625      1.00000
    113       3.2743      1.00000
    114       5.5824      0.00000
    115       5.7143      0.00000
```

The moments within the atoms' spheres, in μB, are +0.74 on Cu, −0.71 on Cu and +0.77 on Cu, and the gap is 2.184 eV. Every supercell is held at this cell's net moment, 1 μB for each cell in it, and takes these edges' wave vectors. The supercells' energies can't be compared with this one, as their cutoff and wave vectors differ.

### The supercells and their phonons

A displaced supercell samples only the phonons whose waves fit it, so it should be wide in every direction. Among the multiples of the cell of its size, the roundest was taken, and a smaller one to show how much the size matters.

| Supercell | Atoms | Rows, in the cell's vectors | Lengths (Å) | Volume (Å³) |
| --- | --- | --- | --- | --- |
| Main | 100 | −2 0 0; 0 −1 −1; 0 −1 1 | 10.24, 10.88, 12.71 | 1160 |
| Small | 50 | −1 −1 0; −1 1 0; 0 0 −1 | 6.56, 9.69, 9.89 | 580 |

The phonons come from PET-MAD, a potential learned from r²SCAN, which is the one meant here unless another is named, by displacements of 0.02 Å at DFT's lattice. Its atoms were first relaxed, and moved by at most 0.091 Å. The modes are then laid on DFT's own positions. The main supercell has 297 modes besides the translations, all real. Their frequencies in THz are:

```
2.00 2.13 2.24 2.27 2.47 2.52 2.57 2.61 2.67 2.81 2.82 2.85 2.92 2.99 3.05 3.11
3.14 3.18 3.28 3.31 3.32 3.35 3.38 3.47 3.52 3.60 3.60 3.61 3.67 3.69 3.69 3.79
3.84 3.85 3.90 3.92 3.94 3.97 4.07 4.12 4.12 4.15 4.18 4.20 4.20 4.29 4.33 4.35
4.39 4.43 4.48 4.61 4.61 4.66 4.66 4.69 4.75 4.76 4.81 4.84 4.92 4.97 5.00 5.10
5.10 5.15 5.20 5.22 5.23 5.26 5.26 5.33 5.44 5.45 5.54 5.62 5.63 5.64 5.68 5.76
5.77 5.78 5.83 5.88 5.99 6.01 6.09 6.09 6.15 6.20 6.21 6.22 6.25 6.33 6.37 6.38
6.38 6.45 6.53 6.59 6.63 6.67 6.69 6.73 6.73 6.74 6.82 6.86 6.88 6.95 6.99 7.00
7.10 7.17 7.17 7.26 7.34 7.34 7.35 7.39 7.42 7.58 7.61 7.66 7.69 7.72 7.85 7.92
7.95 8.01 8.08 8.09 8.22 8.24 8.40 8.40 8.49 8.53 8.55 8.61 8.64 8.73 8.74 8.81
8.86 9.13 9.13 9.20 9.27 9.35 9.36 9.43 9.46 9.54 9.61 9.77 9.78 9.80 9.84 9.88
10.02 10.04 10.18 10.24 10.35 10.53 10.54 10.54 10.56 10.69 10.69 10.74 10.75 10.94 10.95 11.08
11.08 11.11 11.17 11.26 11.39 11.47 11.52 11.57 11.61 11.74 11.80 11.81 11.88 11.94 12.11 12.18
12.21 12.23 12.46 12.47 12.50 12.52 12.53 12.54 12.66 12.67 12.83 12.85 12.94 13.05 13.11 13.14
13.23 13.40 13.41 13.43 13.50 13.54 13.64 13.82 14.12 14.14 14.19 14.69 14.75 15.06 15.10 15.12
15.19 15.83 15.84 15.84 15.87 16.40 16.41 16.47 16.49 18.24 18.24 18.61 18.89 18.93 18.94 19.11
19.66 19.98 20.08 20.14 20.21 20.34 20.51 20.52 21.07 21.45 21.53 21.58 21.62 21.64 21.66 21.84
21.85 22.02 22.04 22.05 22.09 22.15 22.16 22.24 22.29 22.39 22.40 22.53 22.57 22.72 22.73 22.94
23.21 23.27 23.68 23.68 24.00 24.36 24.37 24.39 24.45 24.47 24.47 24.53 24.55 25.07 25.12 25.16
25.30 25.65 25.89 26.02 26.23 26.96 26.98 27.09 27.10
```

A mode of angular frequency ω has the mean square amplitude σ² = (ħ/2ω) coth(ħω/2kT), in coordinates weighted by the square root of the mass. Summed over the modes, that gives each element's root mean square displacement along one axis, in pm:

| T (K) | O | V | Cu | Y |
| --- | --- | --- | --- | --- |
| 0 | 5.9 | 3.7 | 4.2 | 3.4 |
| 75 | 6.1 | 3.9 | 4.8 | 3.7 |
| 150 | 6.9 | 4.7 | 5.9 | 4.5 |
| 300 | 8.7 | 6.1 | 8.0 | 6.0 |
| 600 | 11.8 | 8.4 | 11.2 | 8.4 |

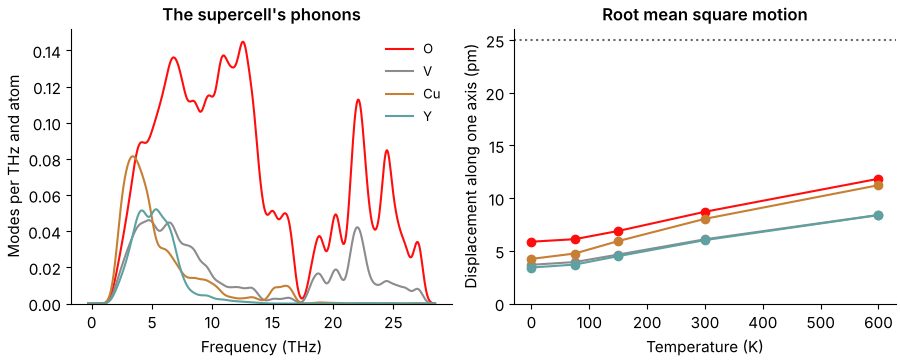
The phonons from which the supercell of 100 atoms is displaced, divided among the elements by their shares of each mode's kinetic energy (left), and each element's harmonic motion (right). Temperatures at which any element passes the dotted line aren't used.

Harmonic motion is taken as a guide only up to 25 pm, and the supercells are displaced as at 0, 300 and 600 K.

### The main supercell, of 100 atoms

At rest its 908 electrons fill 456 and 452 bands in the two spins. VASP's settings, its cycles and its levels round the gap were:

```
ENCUT = 500
EDIFF = 2.9999999999999997e-05
NBANDS = 546
ISMEAR = 0
SIGMA = 0.02
ISPIN = 2
NUPDOWN = 4
LDAU = True
LDAUL = -1 -1 2 -1
LDAUU = 0.0 0.0 3.6 0.0
METAGGA = R2SCAN
LUSE_VDW = True
BPARAM = 11.95
CPARAM = 0.0093
ISYM = -1
```

```
       N       E                     dE             d eps       ncg     rms          rms(c)
DAV:   1     0.276766885865E+05    0.27677E+05   -0.38257E+05  7410   0.241E+03
DAV:   2     0.597858424339E+04   -0.21698E+05   -0.20719E+05  7485   0.118E+03
DAV:   3     0.298289382959E+03   -0.56803E+04   -0.52164E+04 11370   0.772E+02
DAV:   4    -0.132020963541E+04   -0.16185E+04   -0.14457E+04 12960   0.519E+02
DAV:   5    -0.166479269121E+04   -0.34458E+03   -0.33557E+03 12480   0.289E+02
DAV:   6    -0.171908305953E+04   -0.54290E+02   -0.53509E+02 13230   0.952E+01    0.145E+02
DAV:   7    -0.117033856594E+04    0.54874E+03   -0.38121E+02 11865   0.147E+02    0.995E+01
DAV:   8    -0.118499023083E+04   -0.14652E+02   -0.60195E+02 12615   0.130E+02    0.101E+02
DAV:   9    -0.116107712331E+04    0.23913E+02   -0.10507E+02 12075   0.636E+01    0.842E+01
DAV:  10    -0.116462529745E+04   -0.35482E+01   -0.97151E+00 12795   0.160E+01    0.751E+01
DAV:  11    -0.114116065487E+04    0.23465E+02   -0.24276E+01 11760   0.561E+01    0.123E+01
DAV:  12    -0.114126180909E+04   -0.10115E+00   -0.13098E+01 12720   0.203E+01    0.103E+01
DAV:  13    -0.114129086341E+04   -0.29054E-01   -0.86871E-01 12480   0.441E+00    0.102E+01
DAV:  14    -0.114122744317E+04    0.63420E-01   -0.16117E-01 12405   0.229E+00    0.783E+00
DAV:  15    -0.114123359960E+04   -0.61564E-02   -0.86015E-01 12105   0.615E+00    0.370E+00
DAV:  16    -0.114119064038E+04    0.42959E-01   -0.14743E-01 12270   0.383E+00    0.291E+00
DAV:  17    -0.114118608771E+04    0.45527E-02   -0.46722E-02 12960   0.961E-01    0.257E+00
DAV:  18    -0.114117875406E+04    0.73336E-02   -0.13844E-02 12015   0.862E-01    0.183E+00
DAV:  19    -0.114116983041E+04    0.89237E-02   -0.48953E-02 12120   0.123E+00    0.596E-01
DAV:  20    -0.114116906653E+04    0.76387E-03   -0.92726E-03 10740   0.806E-01    0.474E-01
DAV:  21    -0.114116941660E+04   -0.35007E-03   -0.15303E-03 11370   0.353E-01    0.447E-01
DAV:  22    -0.114116889504E+04    0.52156E-03   -0.23972E-03 12030   0.411E-01    0.139E-01
DAV:  23    -0.114116885290E+04    0.42145E-04   -0.58538E-04 10485   0.157E-01    0.115E-01
DAV:  24    -0.114116877949E+04    0.73405E-04   -0.57677E-05  5625   0.140E-01    0.528E-02
DAV:  25    -0.114116878950E+04   -0.10006E-04   -0.53064E-05  5265   0.115E-01
   1 F= -.11411688E+04 E0= -.11411688E+04  d E =-.232179E-34  mag=     4.0000
```

```
 spin component 2
 k-point     2 :       0.0000   -0.0833   -0.4167
  band No.  band energies     occupation
    447       2.8770      1.00000
    448       2.8838      1.00000
    449       3.0146      1.00000
    450       3.0203      1.00000
    451       3.3913      1.00000
    452       3.3997      1.00000
    453       5.5868      0.00000
    454       5.5936      0.00000
    455       5.6325      0.00000
    456       5.6329      0.00000
    457       5.7266      0.00000
    458       5.7359      0.00000
 spin component 2
 k-point     3 :      -0.4000   -0.5000   -0.5000
  band No.  band energies     occupation
    447       2.8701      1.00000
    448       2.8928      1.00000
    449       3.1785      1.00000
    450       3.1935      1.00000
    451       3.2737      1.00000
    452       3.2749      1.00000
    453       5.5806      0.00000
    454       5.6100      0.00000
    455       5.6308      0.00000
    456       5.6360      0.00000
    457       5.7012      0.00000
    458       5.7115      0.00000
```
The first 8 conduction levels, from the gap outwards: 5.5806 5.6100 5.6308 5.6360 5.7012 5.7115 5.7345 5.7468

In the supercell's zone the valence edge lies at (0, −0.083, −0.417) in spin 2, and the conduction edge at (−0.4, −0.5, −0.5) in spin 2. The gap at rest is 5.5806 − 3.3997 = 2.1809 eV, the energy is −1141.1688 eV, and the root mean square force 0.075 eV/Å.

Vibrations mix levels that are closer than a phonon's energy, which here reaches 112 meV. So each edge is followed as the mean of a group of levels, cut off at the widest spacing that starts within 100 meV of the edge and ends beyond 35 meV. That is the mean of 2 levels within 0.008 eV for the valence edge, at 3.3955 eV, and the mean of 4 levels within 0.055 eV for the conduction edge, at 5.6143 eV. Their separation at rest is 2.2188 eV, and its change is taken as the gap's shift.

#### Main supercell at 0 K

Pattern 1, forward: 22 cycles, energy −1137.2608 eV, root mean square force 0.943 eV/Å.

```
 spin component 2
 k-point     2 :       0.0000   -0.0833   -0.4167
  band No.  band energies     occupation
    447       3.0456      1.00000
    448       3.0692      1.00000
    449       3.1088      1.00000
    450       3.1797      1.00000
    451       3.4540      1.00000
    452       3.4718      1.00000
    453       5.4114      0.00000
    454       5.5329      0.00000
    455       5.6212      0.00000
    456       5.6546      0.00000
    457       5.7093      0.00000
    458       5.8281      0.00000
 spin component 2
 k-point     3 :      -0.4000   -0.5000   -0.5000
  band No.  band energies     occupation
    447       3.0510      1.00000
    448       3.0904      1.00000
    449       3.2249      1.00000
    450       3.2338      1.00000
    451       3.3657      1.00000
    452       3.4159      1.00000
    453       5.4039      0.00000
    454       5.5432      0.00000
    455       5.6257      0.00000
    456       5.6368      0.00000
    457       5.6887      0.00000
    458       5.8256      0.00000
```
The first 8 conduction levels, from the gap outwards: 5.4039 5.5432 5.6257 5.6368 5.6887 5.8256 5.8645 5.9238

Pattern 1, reversed: 26 cycles, energy −1137.2423 eV, root mean square force 0.925 eV/Å.

```
 spin component 2
 k-point     2 :       0.0000   -0.0833   -0.4167
  band No.  band energies     occupation
    447       2.9514      1.00000
    448       3.0299      1.00000
    449       3.0883      1.00000
    450       3.1047      1.00000
    451       3.4674      1.00000
    452       3.5060      1.00000
    453       5.1822      0.00000
    454       5.2027      0.00000
    455       5.4842      0.00000
    456       5.5262      0.00000
    457       5.6155      0.00000
    458       5.7074      0.00000
 spin component 2
 k-point     3 :      -0.4000   -0.5000   -0.5000
  band No.  band energies     occupation
    447       2.9579      1.00000
    448       3.0054      1.00000
    449       3.2355      1.00000
    450       3.2642      1.00000
    451       3.3397      1.00000
    452       3.3932      1.00000
    453       5.1720      0.00000
    454       5.2056      0.00000
    455       5.4768      0.00000
    456       5.5264      0.00000
    457       5.6126      0.00000
    458       5.6904      0.00000
```
The first 8 conduction levels, from the gap outwards: 5.1720 5.2056 5.4768 5.5264 5.6126 5.6904 5.7664 5.8649

Pattern 2, forward: 22 cycles, energy −1137.0325 eV, root mean square force 1.000 eV/Å.

```
 spin component 2
 k-point     2 :       0.0000   -0.0833   -0.4167
  band No.  band energies     occupation
    447       2.9566      1.00000
    448       2.9961      1.00000
    449       3.0210      1.00000
    450       3.0791      1.00000
    451       3.2805      1.00000
    452       3.3671      1.00000
    453       5.4212      0.00000
    454       5.4850      0.00000
    455       5.5619      0.00000
    456       5.6905      0.00000
    457       5.7494      0.00000
    458       5.8126      0.00000
 spin component 2
 k-point     3 :      -0.4000   -0.5000   -0.5000
  band No.  band energies     occupation
    447       2.9838      1.00000
    448       3.0234      1.00000
    449       3.0871      1.00000
    450       3.1365      1.00000
    451       3.1913      1.00000
    452       3.2881      1.00000
    453       5.4168      0.00000
    454       5.4775      0.00000
    455       5.5699      0.00000
    456       5.6957      0.00000
    457       5.7413      0.00000
    458       5.7954      0.00000
```
The first 8 conduction levels, from the gap outwards: 5.4168 5.4775 5.5699 5.6957 5.7413 5.7954 5.9145 6.0204

Pattern 2, reversed: 22 cycles, energy −1137.1983 eV, root mean square force 0.959 eV/Å.

```
 spin component 2
 k-point     2 :       0.0000   -0.0833   -0.4167
  band No.  band energies     occupation
    447       2.9780      1.00000
    448       3.0992      1.00000
    449       3.1547      1.00000
    450       3.2351      1.00000
    451       3.6194      1.00000
    452       3.6598      1.00000
    453       5.1704      0.00000
    454       5.2903      0.00000
    455       5.4472      0.00000
    456       5.5841      0.00000
    457       5.6432      0.00000
    458       5.7451      0.00000
 spin component 2
 k-point     3 :      -0.4000   -0.5000   -0.5000
  band No.  band energies     occupation
    447       2.9791      1.00000
    448       3.0942      1.00000
    449       3.2486      1.00000
    450       3.3838      1.00000
    451       3.5135      1.00000
    452       3.5824      1.00000
    453       5.1714      0.00000
    454       5.2883      0.00000
    455       5.4414      0.00000
    456       5.5746      0.00000
    457       5.6386      0.00000
    458       5.7252      0.00000
```
The first 8 conduction levels, from the gap outwards: 5.1714 5.2883 5.4414 5.5746 5.6386 5.7252 5.7510 5.8684

Pattern 3, forward: 23 cycles, energy −1137.3069 eV, root mean square force 0.860 eV/Å.

```
 spin component 2
 k-point     2 :       0.0000   -0.0833   -0.4167
  band No.  band energies     occupation
    447       2.9867      1.00000
    448       3.0156      1.00000
    449       3.1100      1.00000
    450       3.2090      1.00000
    451       3.4229      1.00000
    452       3.5888      1.00000
    453       5.3309      0.00000
    454       5.3662      0.00000
    455       5.4944      0.00000
    456       5.5576      0.00000
    457       5.6506      0.00000
    458       5.7461      0.00000
 spin component 2
 k-point     3 :      -0.4000   -0.5000   -0.5000
  band No.  band energies     occupation
    447       2.9850      1.00000
    448       3.0994      1.00000
    449       3.1948      1.00000
    450       3.2470      1.00000
    451       3.3360      1.00000
    452       3.5237      1.00000
    453       5.3250      0.00000
    454       5.3710      0.00000
    455       5.4759      0.00000
    456       5.5787      0.00000
    457       5.6543      0.00000
    458       5.6922      0.00000
```
The first 8 conduction levels, from the gap outwards: 5.3250 5.3710 5.4759 5.5787 5.6543 5.6922 5.7643 5.9386

Pattern 3, reversed: 25 cycles, energy −1137.3795 eV, root mean square force 0.893 eV/Å.

```
 spin component 2
 k-point     2 :       0.0000   -0.0833   -0.4167
  band No.  band energies     occupation
    447       2.9977      1.00000
    448       3.0384      1.00000
    449       3.0974      1.00000
    450       3.1810      1.00000
    451       3.4082      1.00000
    452       3.4275      1.00000
    453       5.2930      0.00000
    454       5.4066      0.00000
    455       5.5562      0.00000
    456       5.6704      0.00000
    457       5.7216      0.00000
    458       5.8104      0.00000
 spin component 2
 k-point     3 :      -0.4000   -0.5000   -0.5000
  band No.  band energies     occupation
    447       3.0018      1.00000
    448       3.1308      1.00000
    449       3.1997      1.00000
    450       3.2136      1.00000
    451       3.3091      1.00000
    452       3.3335      1.00000
    453       5.2849      0.00000
    454       5.4043      0.00000
    455       5.5563      0.00000
    456       5.6603      0.00000
    457       5.6956      0.00000
    458       5.8235      0.00000
```
The first 8 conduction levels, from the gap outwards: 5.2849 5.4043 5.5563 5.6603 5.6956 5.8235 5.8495 5.8921

| Pattern | Separation, forward (eV) | Reversed (eV) | Their mean (eV) | Less that at rest (meV) | Valence edge's shift (meV) | Conduction edge's shift (meV) |
| --- | --- | --- | --- | --- | --- | --- |
| 1 | 2.0895 | 1.8585 | 1.9740 | −244.9 | +79.3 | −165.5 |
| 2 | 2.2162 | 1.7293 | 1.9727 | −246.1 | +86.2 | −159.9 |
| 3 | 1.9318 | 2.0586 | 1.9952 | −223.6 | +66.3 | −157.3 |

The mean shift of the gap is −238.2 meV, with a standard error of 7.3 meV over the 3 patterns.

#### Main supercell at 300 K

Pattern 1, forward: 22 cycles, energy −1135.1812 eV, root mean square force 1.022 eV/Å.

```
 spin component 2
 k-point     2 :       0.0000   -0.0833   -0.4167
  band No.  band energies     occupation
    447       3.1355      1.00000
    448       3.1383      1.00000
    449       3.2004      1.00000
    450       3.2532      1.00000
    451       3.4913      1.00000
    452       3.5066      1.00000
    453       5.4024      0.00000
    454       5.4113      0.00000
    455       5.5668      0.00000
    456       5.6168      0.00000
    457       5.6615      0.00000
    458       5.8041      0.00000
 spin component 2
 k-point     3 :      -0.4000   -0.5000   -0.5000
  band No.  band energies     occupation
    447       3.1190      1.00000
    448       3.1733      1.00000
    449       3.2540      1.00000
    450       3.2846      1.00000
    451       3.4197      1.00000
    452       3.4618      1.00000
    453       5.3749      0.00000
    454       5.4339      0.00000
    455       5.5679      0.00000
    456       5.6057      0.00000
    457       5.6361      0.00000
    458       5.8073      0.00000
```
The first 8 conduction levels, from the gap outwards: 5.3749 5.4339 5.5679 5.6057 5.6361 5.8073 5.8474 5.9338

Pattern 1, reversed: 26 cycles, energy −1135.1561 eV, root mean square force 1.010 eV/Å.

```
 spin component 2
 k-point     2 :       0.0000   -0.0833   -0.4167
  band No.  band energies     occupation
    447       2.9930      1.00000
    448       3.0850      1.00000
    449       3.1150      1.00000
    450       3.1512      1.00000
    451       3.4810      1.00000
    452       3.5040      1.00000
    453       4.9046      0.00000
    454       5.1318      0.00000
    455       5.4380      0.00000
    456       5.5417      0.00000
    457       5.6240      0.00000
    458       5.7316      0.00000
 spin component 2
 k-point     3 :      -0.4000   -0.5000   -0.5000
  band No.  band energies     occupation
    447       3.0191      1.00000
    448       3.0506      1.00000
    449       3.2637      1.00000
    450       3.2831      1.00000
    451       3.3685      1.00000
    452       3.3875      1.00000
    453       4.8968      0.00000
    454       5.1344      0.00000
    455       5.4275      0.00000
    456       5.5405      0.00000
    457       5.6285      0.00000
    458       5.7146      0.00000
```
The first 8 conduction levels, from the gap outwards: 4.8968 5.1344 5.4275 5.5405 5.6285 5.7146 5.8075 5.8274

Pattern 2, forward: 22 cycles, energy −1134.7247 eV, root mean square force 1.107 eV/Å.

```
 spin component 2
 k-point     2 :       0.0000   -0.0833   -0.4167
  band No.  band energies     occupation
    447       3.0099      1.00000
    448       3.0237      1.00000
    449       3.0552      1.00000
    450       3.1294      1.00000
    451       3.2828      1.00000
    452       3.3595      0.99900
    453       5.4111      0.00000
    454       5.4854      0.00000
    455       5.5539      0.00000
    456       5.6684      0.00000
    457       5.7107      0.00000
    458       5.8139      0.00000
 spin component 2
 k-point     3 :      -0.4000   -0.5000   -0.5000
  band No.  band energies     occupation
    447       3.0359      1.00000
    448       3.0476      1.00000
    449       3.1087      1.00000
    450       3.1532      1.00000
    451       3.2056      1.00000
    452       3.2729      1.00000
    453       5.4115      0.00000
    454       5.4726      0.00000
    455       5.5639      0.00000
    456       5.6701      0.00000
    457       5.7107      0.00000
    458       5.8014      0.00000
```
The first 8 conduction levels, from the gap outwards: 5.4115 5.4726 5.5639 5.6701 5.7107 5.8014 5.9577 6.0258

Pattern 2, reversed: 22 cycles, energy −1135.2588 eV, root mean square force 1.035 eV/Å.

```
 spin component 2
 k-point     2 :       0.0000   -0.0833   -0.4167
  band No.  band energies     occupation
    447       3.0248      1.00000
    448       3.1274      1.00000
    449       3.1708      1.00000
    450       3.2695      1.00000
    451       3.6465      1.00000
    452       3.7495      0.99999
    453       4.9702      0.00000
    454       5.1406      0.00000
    455       5.3746      0.00000
    456       5.5820      0.00000
    457       5.6689      0.00000
    458       5.7229      0.00000
 spin component 2
 k-point     3 :      -0.4000   -0.5000   -0.5000
  band No.  band energies     occupation
    447       3.0405      1.00000
    448       3.1100      1.00000
    449       3.2527      1.00000
    450       3.3853      1.00000
    451       3.5617      1.00000
    452       3.6768      1.00000
    453       4.9723      0.00000
    454       5.1386      0.00000
    455       5.3704      0.00000
    456       5.5707      0.00000
    457       5.6704      0.00000
    458       5.7032      0.00000
```
The first 8 conduction levels, from the gap outwards: 4.9723 5.1386 5.3704 5.5707 5.6704 5.7032 5.7539 5.8421

Pattern 3, forward: 23 cycles, energy −1135.4678 eV, root mean square force 0.920 eV/Å.

```
 spin component 2
 k-point     2 :       0.0000   -0.0833   -0.4167
  band No.  band energies     occupation
    447       3.0220      1.00000
    448       3.0436      1.00000
    449       3.1579      1.00000
    450       3.2569      1.00000
    451       3.3651      1.00000
    452       3.6433      1.00000
    453       5.2931      0.00000
    454       5.3228      0.00000
    455       5.4705      0.00000
    456       5.5362      0.00000
    457       5.6380      0.00000
    458       5.7349      0.00000
 spin component 2
 k-point     3 :      -0.4000   -0.5000   -0.5000
  band No.  band energies     occupation
    447       3.0604      1.00000
    448       3.0910      1.00000
    449       3.2082      1.00000
    450       3.2613      1.00000
    451       3.2868      1.00000
    452       3.5802      1.00000
    453       5.2815      0.00000
    454       5.3292      0.00000
    455       5.4562      0.00000
    456       5.5597      0.00000
    457       5.6432      0.00000
    458       5.6938      0.00000
```
The first 8 conduction levels, from the gap outwards: 5.2815 5.3292 5.4562 5.5597 5.6432 5.6938 5.7548 5.9028

Pattern 3, reversed: 22 cycles, energy −1135.5050 eV, root mean square force 0.951 eV/Å.

```
 spin component 2
 k-point     2 :       0.0000   -0.0833   -0.4167
  band No.  band energies     occupation
    447       3.0717      1.00000
    448       3.0830      1.00000
    449       3.1640      1.00000
    450       3.2516      1.00000
    451       3.4100      1.00000
    452       3.4773      1.00000
    453       5.1917      0.00000
    454       5.3937      0.00000
    455       5.5073      0.00000
    456       5.6574      0.00000
    457       5.6857      0.00000
    458       5.7904      0.00000
 spin component 2
 k-point     3 :      -0.4000   -0.5000   -0.5000
  band No.  band energies     occupation
    447       3.0672      1.00000
    448       3.1869      1.00000
    449       3.2567      1.00000
    450       3.2732      1.00000
    451       3.3052      1.00000
    452       3.3874      1.00000
    453       5.1846      0.00000
    454       5.3914      0.00000
    455       5.5035      0.00000
    456       5.6426      0.00000
    457       5.6646      0.00000
    458       5.7926      0.00000
```
The first 8 conduction levels, from the gap outwards: 5.1846 5.3914 5.5035 5.6426 5.6646 5.7926 5.8222 5.8823

| Pattern | Separation, forward (eV) | Reversed (eV) | Their mean (eV) | Less that at rest (meV) | Valence edge's shift (meV) | Conduction edge's shift (meV) |
| --- | --- | --- | --- | --- | --- | --- |
| 1 | 1.9966 | 1.7573 | 1.8770 | −341.9 | +100.2 | −241.6 |
| 2 | 2.2084 | 1.5650 | 1.8867 | −332.2 | +114.1 | −218.1 |
| 3 | 1.9024 | 1.9869 | 1.9447 | −274.2 | +78.4 | −195.8 |

The mean shift of the gap is −316.1 meV, with a standard error of 21.1 meV over the 3 patterns.

#### Main supercell at 600 K

Pattern 1, forward: 23 cycles, energy −1131.1277 eV, root mean square force 1.260 eV/Å.

```
 spin component 2
 k-point     2 :       0.0000   -0.0833   -0.4167
  band No.  band energies     occupation
    447       3.2316      1.00000
    448       3.2815      1.00000
    449       3.3096      1.00000
    450       3.3493      1.00000
    451       3.5605      1.00000
    452       3.5787      1.00000
    453       5.2650      0.00000
    454       5.3418      0.00000
    455       5.5144      0.00000
    456       5.5654      0.00000
    457       5.6103      0.00000
    458       5.7453      0.00000
 spin component 2
 k-point     3 :      -0.4000   -0.5000   -0.5000
  band No.  band energies     occupation
    447       3.2337      1.00000
    448       3.2774      1.00000
    449       3.2908      1.00000
    450       3.3753      1.00000
    451       3.5159      1.00000
    452       3.5549      1.00000
    453       5.2526      0.00000
    454       5.3455      0.00000
    455       5.5122      0.00000
    456       5.5528      0.00000
    457       5.5850      0.00000
    458       5.7962      0.00000
```
The first 8 conduction levels, from the gap outwards: 5.2526 5.3455 5.5122 5.5528 5.5850 5.7962 5.7981 5.9108

Pattern 1, reversed: 35 cycles, energy −1131.0838 eV, root mean square force 1.227 eV/Å.

```
 spin component 2
 k-point     2 :       0.0000   -0.0833   -0.4167
  band No.  band energies     occupation
    447       3.0983      1.00000
    448       3.1585      1.00000
    449       3.2005      1.00000
    450       3.2678      1.00000
    451       3.5085      1.00000
    452       3.5724      1.00000
    453       4.6093      0.00000
    454       4.9887      0.00000
    455       5.3502      0.00000
    456       5.5352      0.00000
    457       5.6116      0.00000
    458       5.6798      0.00000
 spin component 2
 k-point     3 :      -0.4000   -0.5000   -0.5000
  band No.  band energies     occupation
    447       3.1241      1.00000
    448       3.1454      1.00000
    449       3.3008      1.00000
    450       3.3799      1.00000
    451       3.4240      1.00000
    452       3.4526      1.00000
    453       4.6039      0.00000
    454       4.9929      0.00000
    455       5.3390      0.00000
    456       5.5351      0.00000
    457       5.6262      0.00000
    458       5.6691      0.00000
```
The first 8 conduction levels, from the gap outwards: 4.6039 4.9929 5.3390 5.5351 5.6262 5.6691 5.7000 5.7611

Pattern 2, forward: 23 cycles, energy −1130.1808 eV, root mean square force 1.392 eV/Å.

```
 spin component 2
 k-point     2 :       0.0000   -0.0833   -0.4167
  band No.  band energies     occupation
    447       3.0785      1.00000
    448       3.1333      1.00000
    449       3.1538      1.00000
    450       3.2134      1.00000
    451       3.2902      1.00000
    452       3.3922      1.00000
    453       5.3530      0.00000
    454       5.4462      0.00000
    455       5.5301      0.00000
    456       5.6195      0.00000
    457       5.7186      0.00000
    458       5.8188      0.00000
 spin component 2
 k-point     3 :      -0.4000   -0.5000   -0.5000
  band No.  band energies     occupation
    447       3.1117      1.00000
    448       3.1404      1.00000
    449       3.1701      1.00000
    450       3.2003      1.00000
    451       3.2374      1.00000
    452       3.3103      1.00000
    453       5.3546      0.00000
    454       5.4334      0.00000
    455       5.5360      0.00000
    456       5.6268      0.00000
    457       5.7202      0.00000
    458       5.8132      0.00000
```
The first 8 conduction levels, from the gap outwards: 5.3546 5.4334 5.5360 5.6268 5.7202 5.8132 5.9713 5.9953

Pattern 2, reversed: 23 cycles, energy −1131.4107 eV, root mean square force 1.243 eV/Å.

```
 spin component 2
 k-point     2 :       0.0000   -0.0833   -0.4167
  band No.  band energies     occupation
    447       3.1132      1.00000
    448       3.1911      1.00000
    449       3.2081      1.00000
    450       3.3464      1.00000
    451       3.6988      1.00000
    452       3.8787      1.00000
    453       4.7276      0.00000
    454       4.9587      0.00000
    455       5.2864      0.00000
    456       5.5714      0.00000
    457       5.6441      0.00000
    458       5.7249      0.00000
 spin component 2
 k-point     3 :      -0.4000   -0.5000   -0.5000
  band No.  band energies     occupation
    447       3.1346      1.00000
    448       3.1784      1.00000
    449       3.2626      1.00000
    450       3.4333      1.00000
    451       3.6298      1.00000
    452       3.8178      1.00000
    453       4.7314      0.00000
    454       4.9580      0.00000
    455       5.2828      0.00000
    456       5.5574      0.00000
    457       5.6484      0.00000
    458       5.7125      0.00000
```
The first 8 conduction levels, from the gap outwards: 4.7314 4.9580 5.2828 5.5574 5.6484 5.7125 5.7560 5.8071

Pattern 3, forward: 23 cycles, energy −1131.7468 eV, root mean square force 1.107 eV/Å.

```
 spin component 2
 k-point     2 :       0.0000   -0.0833   -0.4167
  band No.  band energies     occupation
    447       3.1119      1.00000
    448       3.1222      1.00000
    449       3.2500      1.00000
    450       3.3248      1.00000
    451       3.3546      1.00000
    452       3.7756      1.00000
    453       5.1953      0.00000
    454       5.2240      0.00000
    455       5.4103      0.00000
    456       5.4863      0.00000
    457       5.6008      0.00000
    458       5.6911      0.00000
 spin component 2
 k-point     3 :      -0.4000   -0.5000   -0.5000
  band No.  band energies     occupation
    447       3.0838      1.00000
    448       3.1864      1.00000
    449       3.2412      1.00000
    450       3.2647      1.00000
    451       3.3464      1.00000
    452       3.7271      1.00000
    453       5.1818      0.00000
    454       5.2303      0.00000
    455       5.3990      0.00000
    456       5.5147      0.00000
    457       5.6108      0.00000
    458       5.6552      0.00000
```
The first 8 conduction levels, from the gap outwards: 5.1818 5.2303 5.3990 5.5147 5.6108 5.6552 5.7177 5.8979

Pattern 3, reversed: 25 cycles, energy −1131.6295 eV, root mean square force 1.147 eV/Å.

```
 spin component 2
 k-point     2 :       0.0000   -0.0833   -0.4167
  band No.  band energies     occupation
    447       3.1589      1.00000
    448       3.2163      1.00000
    449       3.2855      1.00000
    450       3.3945      1.00000
    451       3.4447      1.00000
    452       3.5336      1.00000
    453       5.0599      0.00000
    454       5.3046      0.00000
    455       5.4379      0.00000
    456       5.6390      0.00000
    457       5.6714      0.00000
    458       5.7004      0.00000
 spin component 2
 k-point     3 :      -0.4000   -0.5000   -0.5000
  band No.  band energies     occupation
    447       3.2235      1.00000
    448       3.2507      1.00000
    449       3.3113      1.00000
    450       3.3625      1.00000
    451       3.3925      1.00000
    452       3.4737      1.00000
    453       5.0548      0.00000
    454       5.3030      0.00000
    455       5.4314      0.00000
    456       5.6174      0.00000
    457       5.6440      0.00000
    458       5.7187      0.00000
```
The first 8 conduction levels, from the gap outwards: 5.0548 5.3030 5.4314 5.6174 5.6440 5.7187 5.7896 5.8190

| Pattern | Separation, forward (eV) | Reversed (eV) | Their mean (eV) | Less that at rest (meV) | Valence edge's shift (meV) | Conduction edge's shift (meV) |
| --- | --- | --- | --- | --- | --- | --- |
| 1 | 1.8462 | 1.5773 | 1.7117 | −507.1 | +159.5 | −347.6 |
| 2 | 2.1465 | 1.3436 | 1.7451 | −473.8 | +169.5 | −304.3 |
| 3 | 1.7664 | 1.8625 | 1.8144 | −404.4 | +131.6 | −272.8 |

The mean shift of the gap is −461.8 meV, with a standard error of 30.2 meV over the 3 patterns.

### The small supercell, of 50 atoms

At rest its 454 electrons fill 228 and 226 bands in the two spins. VASP's settings, its cycles and its levels round the gap were:

```
ENCUT = 500
EDIFF = 1.4999999999999999e-05
NBANDS = 273
ISMEAR = 0
SIGMA = 0.02
ISPIN = 2
NUPDOWN = 2
LDAU = True
LDAUL = -1 -1 2 -1
LDAUU = 0.0 0.0 3.6 0.0
METAGGA = R2SCAN
LUSE_VDW = True
BPARAM = 11.95
CPARAM = 0.0093
ISYM = -1
```

```
       N       E                     dE             d eps       ncg     rms          rms(c)
DAV:   1     0.129724638425E+05    0.12972E+05   -0.19751E+05  3855   0.235E+03
DAV:   2     0.260014783955E+04   -0.10372E+05   -0.97940E+04  4080   0.116E+03
DAV:   3    -0.830930834453E+02   -0.26832E+04   -0.24516E+04  5940   0.698E+02
DAV:   4    -0.743384523890E+03   -0.66029E+03   -0.60157E+03  6660   0.445E+02
DAV:   5    -0.848990995585E+03   -0.10561E+03   -0.10358E+03  6555   0.207E+02
DAV:   6    -0.862167563417E+03   -0.13177E+02   -0.13032E+02  6720   0.505E+01    0.103E+02
DAV:   7    -0.585635226018E+03    0.27653E+03   -0.17475E+02  6180   0.142E+02    0.700E+01
DAV:   8    -0.588307780615E+03   -0.26726E+01   -0.23076E+02  6555   0.118E+02    0.670E+01
DAV:   9    -0.576158531211E+03    0.12149E+02   -0.37426E+01  6315   0.571E+01    0.564E+01
DAV:  10    -0.576557996105E+03   -0.39946E+00   -0.32888E+00  6585   0.119E+01    0.481E+01
DAV:  11    -0.571295921378E+03    0.52621E+01   -0.67743E+00  6435   0.362E+01    0.931E+00
DAV:  12    -0.570588364515E+03    0.70756E+00   -0.38362E+00  6420   0.192E+01    0.470E+00
DAV:  13    -0.570641016268E+03   -0.52652E-01   -0.45257E-01  6510   0.548E+00    0.491E+00
DAV:  14    -0.570577331231E+03    0.63685E-01   -0.11184E-01  6330   0.359E+00    0.283E+00
DAV:  15    -0.570575797965E+03    0.15333E-02   -0.64812E-02  6495   0.222E+00    0.112E+00
DAV:  16    -0.570563496774E+03    0.12301E-01   -0.24105E-02  6435   0.156E+00    0.604E-01
DAV:  17    -0.570561711766E+03    0.17850E-02   -0.10564E-02  6465   0.994E-01    0.389E-01
DAV:  18    -0.570561482992E+03    0.22877E-03   -0.18298E-03  5880   0.376E-01    0.168E-01
DAV:  19    -0.570561302283E+03    0.18071E-03   -0.14145E-03  6315   0.292E-01    0.919E-02
DAV:  20    -0.570561164401E+03    0.13788E-03   -0.18970E-04  5490   0.178E-01    0.847E-02
DAV:  21    -0.570561129254E+03    0.35147E-04   -0.19244E-04  5280   0.109E-01    0.438E-02
DAV:  22    -0.570561166472E+03   -0.37217E-04   -0.27733E-05  2985   0.753E-02    0.345E-02
DAV:  23    -0.570561192858E+03   -0.26386E-04   -0.15574E-05  2895   0.819E-02    0.155E-02
DAV:  24    -0.570561208748E+03   -0.15891E-04   -0.97702E-06  2520   0.532E-02    0.992E-03
DAV:  25    -0.570561205688E+03    0.30606E-05   -0.11118E-05  2520   0.485E-02
   1 F= -.57056121E+03 E0= -.57056121E+03  d E =-.170700E-69  mag=     2.0000
```

```
 spin component 2
 k-point     2 :       0.2500   -0.2500   -0.3333
  band No.  band energies     occupation
    221       2.7614      1.00000
    222       2.8051      1.00000
    223       2.8850      1.00000
    224       2.8977      1.00000
    225       3.0381      1.00000
    226       3.4002      1.00000
    227       5.5930      0.00000
    228       5.6203      0.00000
    229       5.7266      0.00000
    230       5.7503      0.00000
    231       6.2535      0.00000
    232       6.3839      0.00000
 spin component 2
 k-point     3 :       0.3000    0.3000    0.0000
  band No.  band energies     occupation
    221       2.6717      1.00000
    222       2.7595      1.00000
    223       2.8648      1.00000
    224       2.8674      1.00000
    225       3.2069      1.00000
    226       3.2750      1.00000
    227       5.5804      0.00000
    228       5.6046      0.00000
    229       5.7127      0.00000
    230       5.7314      0.00000
    231       6.3480      0.00000
    232       6.3492      0.00000
```

In the supercell's zone the valence edge lies at (0.25, −0.25, −0.333) in spin 2, and the conduction edge at (0.3, 0.3, 0) in spin 2. The gap at rest is 5.5804 − 3.4002 = 2.1802 eV, the energy is −570.5612 eV, and the root mean square force 0.075 eV/Å.

Vibrations mix levels that are closer than a phonon's energy, which here reaches 112 meV. So each edge is followed as the mean of a group of levels, cut off at the widest spacing that starts within 100 meV of the edge and ends beyond 35 meV. That is one level for the valence edge, at 3.4002 eV, and the mean of 2 levels within 0.024 eV for the conduction edge, at 5.5925 eV. Their separation at rest is 2.1923 eV, and its change is taken as the gap's shift.

#### Small supercell at 300 K

Pattern 1, forward: 22 cycles, energy −567.3190 eV, root mean square force 1.226 eV/Å.

```
 spin component 2
 k-point     2 :       0.2500   -0.2500   -0.3333
  band No.  band energies     occupation
    221       2.8763      1.00000
    222       2.9170      1.00000
    223       3.0160      1.00000
    224       3.0927      1.00000
    225       3.1760      1.00000
    226       3.4198      0.99487
    227       5.3036      0.00000
    228       5.4551      0.00000
    229       5.8924      0.00000
    230       5.9443      0.00000
    231       5.9895      0.00000
    232       6.0500      0.00000
 spin component 2
 k-point     3 :       0.3000    0.3000    0.0000
  band No.  band energies     occupation
    221       2.8871      1.00000
    222       2.9557      1.00000
    223       3.0044      1.00000
    224       3.0861      1.00000
    225       3.1711      1.00000
    226       3.3678      1.00000
    227       5.3137      0.00000
    228       5.4155      0.00000
    229       5.8747      0.00000
    230       5.9284      0.00000
    231       5.9805      0.00000
    232       6.0649      0.00000
```

Pattern 1, reversed: 25 cycles, energy −567.5476 eV, root mean square force 1.070 eV/Å.

```
 spin component 2
 k-point     2 :       0.2500   -0.2500   -0.3333
  band No.  band energies     occupation
    221       2.9585      1.00000
    222       3.0134      1.00000
    223       3.0925      1.00000
    224       3.2025      1.00000
    225       3.3687      1.00000
    226       3.9869      1.00000
    227       5.2196      0.00000
    228       5.3635      0.00000
    229       5.6374      0.00000
    230       5.8847      0.00000
    231       6.0678      0.00000
    232       6.1603      0.00000
 spin component 2
 k-point     3 :       0.3000    0.3000    0.0000
  band No.  band energies     occupation
    221       2.9643      1.00000
    222       3.0288      1.00000
    223       3.0795      1.00000
    224       3.1956      1.00000
    225       3.3520      1.00000
    226       3.9827      1.00000
    227       5.2344      0.00000
    228       5.3341      0.00000
    229       5.6103      0.00000
    230       5.8809      0.00000
    231       6.0717      0.00000
    232       6.2304      0.00000
```

Pattern 2, forward: 24 cycles, energy −567.5302 eV, root mean square force 1.037 eV/Å.

```
 spin component 2
 k-point     2 :       0.2500   -0.2500   -0.3333
  band No.  band energies     occupation
    221       2.8207      1.00000
    222       2.9011      1.00000
    223       2.9683      1.00000
    224       3.0797      1.00000
    225       3.1170      1.00000
    226       3.6610      1.00000
    227       5.4180      0.00000
    228       5.4630      0.00000
    229       5.6257      0.00000
    230       5.7312      0.00000
    231       6.1635      0.00000
    232       6.2532      0.00000
 spin component 2
 k-point     3 :       0.3000    0.3000    0.0000
  band No.  band energies     occupation
    221       2.8559      1.00000
    222       2.9114      1.00000
    223       2.9647      1.00000
    224       3.0422      1.00000
    225       3.1194      1.00000
    226       3.6130      1.00000
    227       5.3923      0.00000
    228       5.4377      0.00000
    229       5.6477      0.00000
    230       5.7135      0.00000
    231       6.1957      0.00000
    232       6.2661      0.00000
```

Pattern 2, reversed: 42 cycles, energy −567.8311 eV, root mean square force 1.005 eV/Å.

```
 spin component 2
 k-point     2 :       0.2500   -0.2500   -0.3333
  band No.  band energies     occupation
    221       2.8778      1.00000
    222       2.9312      1.00000
    223       2.9427      1.00000
    224       3.0280      1.00000
    225       3.0964      1.00000
    226       3.6917      1.00000
    227       5.4383      0.00000
    228       5.5812      0.00000
    229       5.8745      0.00000
    230       5.9726      0.00000
    231       6.2940      0.00000
    232       6.3950      0.00000
 spin component 2
 k-point     3 :       0.3000    0.3000    0.0000
  band No.  band energies     occupation
    221       2.8322      1.00000
    222       2.9282      1.00000
    223       2.9446      1.00000
    224       2.9769      1.00000
    225       3.1052      1.00000
    226       3.7105      1.00000
    227       5.4413      0.00000
    228       5.5766      0.00000
    229       5.8518      0.00000
    230       5.9344      0.00000
    231       6.3642      0.00000
    232       6.3890      0.00000
```

| Pattern | Separation, forward (eV) | Reversed (eV) | Their mean (eV) | Less that at rest (meV) | Valence edge's shift (meV) | Conduction edge's shift (meV) |
| --- | --- | --- | --- | --- | --- | --- |
| 1 | 1.9448 | 1.2974 | 1.6211 | −571.2 | +303.2 | −268.1 |
| 2 | 1.7540 | 1.8173 | 1.7856 | −406.7 | +276.2 | −130.5 |

The mean shift of the gap is −488.9 meV, with a standard error of 82.3 meV over the 2 patterns.

### Wider groups of levels

Displacements also make the edge's levels repel those a little further out. That narrows the gap in the real crystal too, but a supercell holds only a few of those levels, and one that happens to lie close can push far too hard. In a flat band the outermost level is also just that of the site which the displacements favour most. The mean of a wider group, cut off at the widest spacing between 0.15 and 0.35 eV from the edge, has none of these effects among its own levels, real or not, though it keeps those with deeper ones, and may take in other bands that move differently. Its difference from the edge's own shift is counted as an error. In the main supercell the wide groups have 2 and 8 of the valence and conduction levels, whose means lie 2.2734 eV apart at rest. In the small supercell the wide groups have 1 and 4 of the valence and conduction levels, whose means lie 2.2571 eV apart at rest.

| Supercell | T (K) | Pattern | Separation, forward (eV) | Reversed (eV) | Their mean less that at rest (meV) |
| --- | --- | --- | --- | --- | --- |
| Main | 0 | 1 | 2.2261 | 2.0527 | −134.0 |
| Main | 0 | 2 | 2.3801 | 1.9178 | −124.5 |
| Main | 0 | 3 | 2.0941 | 2.2280 | −112.4 |
| Main | 300 | 1 | 2.1519 | 2.0047 | −195.1 |
| Main | 300 | 2 | 2.3806 | 1.8047 | −180.8 |
| Main | 300 | 3 | 2.0735 | 2.1668 | −153.3 |
| Main | 600 | 1 | 2.0245 | 1.8630 | −329.7 |
| Main | 600 | 2 | 2.3402 | 1.6429 | −281.9 |
| Main | 600 | 3 | 1.9608 | 2.0581 | −264.0 |
| Small | 300 | 1 | 2.2133 | 1.5280 | −386.4 |
| Small | 300 | 2 | 1.8868 | 2.0093 | −309.0 |

### The amplitudes against DFT's forces

The displaced supercells also test the amplitudes. DFT's forces F do the work W = −F·u against the displacements u, which for harmonic motion is twice the energy E above rest. So 2E − W/2 is the quadratic part of DFT's energy, which should equal the potential's harmonic energy, and W/2 − E is the quartic part.

| T (K) | Pattern | Potential's harmonic energy (eV) | E, mean of the pair (eV) | W, mean of the pair (eV) | Quadratic part (eV) | Quartic part (eV) |
| --- | --- | --- | --- | --- | --- | --- |
| 0 | 1 | 3.423 | 3.917 | 7.859 | 3.905 | 0.012 |
| 0 | 2 | 3.423 | 4.053 | 8.144 | 4.035 | 0.019 |
| 0 | 3 | 3.423 | 3.826 | 7.676 | 3.813 | 0.012 |
| 300 | 1 | 5.069 | 6.000 | 12.072 | 5.964 | 0.036 |
| 300 | 2 | 5.069 | 6.177 | 12.459 | 6.125 | 0.053 |
| 300 | 3 | 5.069 | 5.682 | 11.470 | 5.630 | 0.053 |
| 600 | 1 | 8.357 | 10.063 | 20.308 | 9.972 | 0.091 |
| 600 | 2 | 8.357 | 10.373 | 21.174 | 10.159 | 0.214 |
| 600 | 3 | 8.357 | 9.481 | 19.332 | 9.295 | 0.186 |

The mean work over twice the potential's mean harmonic energy is r = 1.153 at 0 K, r = 1.184 at 300 K and r = 1.213 at 600 K. A ratio above 1, from either part, means that DFT's own amplitudes would be smaller. Their squares, and with them the shift, go as 1/√r at 0 K and nearer to 1/r when warm.

### Polar waves longer than the supercell

A periodic supercell holds no wave longer than itself, and so misses the long-range field of those longitudinal optical phonons, which binds a free electron and a free hole. That part is added by Fröhlich's model, to lowest order, over a sphere of wave vectors with the volume of the supercell's zone. Its radius is q = (6π²/1160)^(1/3) = 0.3710 Å⁻¹. A phonon of energy ħω and strength s moves an edge of mass m into the gap by s (e²k/π) [(n + 1) arctan(q/k) + (n/2) ln|(q − k)/(q + k)|], where k = √(2mω/ħ), n is its Bose occupation and e² = 14.400 eV Å. The second term, for absorption, works against the first, so this part need not grow on warming. Its singularity at q = k is rounded off over a tenth of k.

The phonons and strengths are the poles of the inverse of the direction-averaged permittivity, from this structure's Born charges, modes at Γ and electronic permittivity, ε∞ = 4.495. Those three are taken from the calculation of the permittivity and Born charges, by perturbation theory and finite displacements. The strengths add up to 0.1492, which is 1/ε∞ less the inverse of the static permittivity. The bands' curvatures are second differences of VASP's r²SCAN levels in the relaxed structure, at each edge and 0.05 Å⁻¹ to either side of it:

| Inverse mass (1/mₑ) | Along x | Along y | Along z |
| --- | --- | --- | --- |
| Holes | 0.441 | 0.063 | 0.441 |
| Electrons | 0.157 | 0.178 | 0.047 |

The masses are the inverses of these, and are capped at 50 electron masses. An inverse mass under 0.1 means that the level moves by under 1 meV over that step, or the wrong way, so it shows little more than that the band is flat there. The formula is averaged over 400 directions d, along each of which the inverse mass is the sum of d²/m over x, y and z. Those masses are from a run without a U that started from parallel spins, and the permittivity has its own calculation's spin order and U, so they need not be of the supercell's electronic state.

| Phonon (meV) | Strength s | Hole at 0 K (meV) | Electron at 0 K (meV) | Hole at 300 K (meV) | Electron at 300 K (meV) | Hole at 600 K (meV) | Electron at 600 K (meV) |
| --- | --- | --- | --- | --- | --- | --- | --- |
| 8.78 | 0.0048 | 2.6 | 3.7 | 7.8 | 9.6 | 13.9 | 16.7 |
| 11.91 | 0.0003 | 0.2 | 0.3 | 0.4 | 0.5 | 0.7 | 0.8 |
| 13.56 | 0.0004 | 0.3 | 0.4 | 0.6 | 0.6 | 0.9 | 1.0 |
| 14.14 | 0.0004 | 0.3 | 0.4 | 0.5 | 0.6 | 0.9 | 0.9 |
| 15.82 | 0.0002 | 0.2 | 0.2 | 0.3 | 0.3 | 0.5 | 0.5 |
| 16.57 | 0.0004 | 0.3 | 0.4 | 0.5 | 0.6 | 0.8 | 0.9 |
| 17.39 | 0.0001 | 0.1 | 0.1 | 0.2 | 0.2 | 0.3 | 0.3 |
| 17.94 | 0.0014 | 1.0 | 1.4 | 1.7 | 1.9 | 2.7 | 2.7 |
| 19.22 | 0.0009 | 0.7 | 0.9 | 1.1 | 1.2 | 1.7 | 1.7 |
| 20.36 | 0.0003 | 0.2 | 0.3 | 0.3 | 0.3 | 0.5 | 0.5 |
| 20.74 | 0.0002 | 0.2 | 0.2 | 0.2 | 0.3 | 0.3 | 0.3 |
| 21.57 | 0.0003 | 0.3 | 0.3 | 0.4 | 0.4 | 0.6 | 0.5 |
| 23.05 | 0.0010 | 0.8 | 1.0 | 1.1 | 1.2 | 1.6 | 1.4 |
| 23.51 | 0.0010 | 0.8 | 1.0 | 1.1 | 1.2 | 1.6 | 1.4 |
| 24.37 | 0.0002 | 0.2 | 0.2 | 0.2 | 0.3 | 0.3 | 0.3 |
| 24.98 | 0.0014 | 1.1 | 1.5 | 1.5 | 1.6 | 2.1 | 1.9 |
| 25.88 | 0.0002 | 0.2 | 0.2 | 0.2 | 0.2 | 0.3 | 0.3 |
| 26.72 | 0.0002 | 0.1 | 0.2 | 0.2 | 0.2 | 0.2 | 0.2 |
| 27.00 | 0.0007 | 0.6 | 0.8 | 0.8 | 0.9 | 1.1 | 1.0 |
| 27.60 | 0.0017 | 1.4 | 1.9 | 1.8 | 2.0 | 2.5 | 2.1 |
| 28.15 | 0.0002 | 0.2 | 0.2 | 0.2 | 0.2 | 0.3 | 0.2 |
| 28.68 | 0.0039 | 3.3 | 4.3 | 4.2 | 4.5 | 5.7 | 4.8 |
| 30.32 | 0.0017 | 1.5 | 2.0 | 1.9 | 2.0 | 2.5 | 2.0 |
| 31.12 | 0.0018 | 1.6 | 2.0 | 1.9 | 2.1 | 2.5 | 2.1 |
| 33.24 | 0.0001 | 0.1 | 0.2 | 0.1 | 0.1 | 0.2 | 0.1 |
| 33.64 | 0.0030 | 2.7 | 3.5 | 3.2 | 3.4 | 4.1 | 3.3 |
| 34.88 | 0.0001 | 0.1 | 0.1 | 0.1 | 0.1 | 0.2 | 0.1 |
| 35.28 | 0.0004 | 0.3 | 0.4 | 0.4 | 0.4 | 0.5 | 0.4 |
| 35.83 | 0.0021 | 1.9 | 2.4 | 2.2 | 2.3 | 2.7 | 2.2 |
| 37.35 | 0.0057 | 5.4 | 6.8 | 6.0 | 6.5 | 7.4 | 5.9 |
| 37.96 | 0.0058 | 5.4 | 6.9 | 6.1 | 6.6 | 7.4 | 5.9 |
| 38.52 | 0.0016 | 1.5 | 1.9 | 1.7 | 1.8 | 2.0 | 1.6 |
| 39.00 | 0.0058 | 5.5 | 7.0 | 6.1 | 6.7 | 7.4 | 5.9 |
| 41.35 | 0.0006 | 0.6 | 0.7 | 0.6 | 0.7 | 0.7 | 0.6 |
| 42.17 | 0.0030 | 2.9 | 3.7 | 3.1 | 3.4 | 3.7 | 2.9 |
| 43.88 | 0.0015 | 1.5 | 1.9 | 1.6 | 1.8 | 1.8 | 1.5 |
| 44.81 | 0.0017 | 1.7 | 2.2 | 1.8 | 2.0 | 2.1 | 1.7 |
| 45.57 | 0.0005 | 0.5 | 0.6 | 0.5 | 0.6 | 0.6 | 0.5 |
| 46.14 | 0.0037 | 3.7 | 4.6 | 3.9 | 4.3 | 4.4 | 3.5 |
| 47.83 | 0.0005 | 0.5 | 0.6 | 0.5 | 0.6 | 0.6 | 0.5 |
| 48.55 | 0.0009 | 0.9 | 1.2 | 1.0 | 1.1 | 1.1 | 0.9 |
| 50.98 | 0.0011 | 1.1 | 1.4 | 1.2 | 1.3 | 1.3 | 1.1 |
| 51.50 | 0.0008 | 0.8 | 1.0 | 0.8 | 0.9 | 0.9 | 0.7 |
| 53.50 | 0.0005 | 0.5 | 0.6 | 0.5 | 0.5 | 0.5 | 0.4 |
| 54.09 | 0.0006 | 0.6 | 0.8 | 0.6 | 0.7 | 0.7 | 0.6 |
| 55.39 | 0.0002 | 0.2 | 0.3 | 0.2 | 0.2 | 0.2 | 0.2 |
| 58.23 | 0.0016 | 1.7 | 2.1 | 1.8 | 2.0 | 1.9 | 1.6 |
| 59.91 | 0.0007 | 0.8 | 0.9 | 0.8 | 0.9 | 0.8 | 0.7 |
| 61.09 | 0.0019 | 2.1 | 2.6 | 2.1 | 2.4 | 2.2 | 1.9 |
| 65.13 | 0.0005 | 0.5 | 0.6 | 0.5 | 0.6 | 0.5 | 0.5 |
| 68.03 | 0.0005 | 0.5 | 0.6 | 0.5 | 0.6 | 0.5 | 0.5 |
| 70.39 | 0.0006 | 0.7 | 0.8 | 0.7 | 0.8 | 0.7 | 0.6 |
| 89.83 | 0.0004 | 0.4 | 0.5 | 0.4 | 0.5 | 0.4 | 0.4 |
| 91.57 | 0.0002 | 0.3 | 0.3 | 0.3 | 0.3 | 0.3 | 0.3 |
| 94.19 | 0.0005 | 0.6 | 0.7 | 0.6 | 0.7 | 0.6 | 0.6 |
| 95.12 | 0.0002 | 0.2 | 0.2 | 0.2 | 0.2 | 0.2 | 0.2 |
| 96.62 | 0.0002 | 0.2 | 0.3 | 0.2 | 0.3 | 0.2 | 0.3 |
| 97.01 | 0.0002 | 0.2 | 0.3 | 0.2 | 0.2 | 0.2 | 0.2 |
| 99.83 | 0.0004 | 0.5 | 0.6 | 0.5 | 0.6 | 0.5 | 0.5 |
| 100.55 | 0.0003 | 0.4 | 0.4 | 0.4 | 0.4 | 0.3 | 0.4 |
| 103.08 | 0.0006 | 0.7 | 0.9 | 0.7 | 0.9 | 0.7 | 0.8 |
| 105.22 | 0.0003 | 0.3 | 0.4 | 0.3 | 0.4 | 0.3 | 0.4 |
| 106.88 | 0.0028 | 3.4 | 4.0 | 3.4 | 4.0 | 3.3 | 3.7 |
| 110.15 | 0.0302 | 37.6 | 43.8 | 37.5 | 43.5 | 36.4 | 40.7 |
| 115.18 | 0.0211 | 26.6 | 30.8 | 26.5 | 30.6 | 25.7 | 29.0 |
| 120.66 | 0.0223 | 28.3 | 32.7 | 28.3 | 32.6 | 27.4 | 31.1 |
| Sum | 0.1492 | 162.8 | 196.1 | 177.4 | 201.5 | 198.0 | 199.5 |

Both edges move into the gap, so its shift is minus their sum. A band isn't parabolic over the whole sphere, so the sum is repeated with every mass halved and doubled, and the larger change is its error bar.

| T (K) | Shift of the gap (meV) | With the masses halved | Doubled | Error bar |
| --- | --- | --- | --- | --- |
| 0 | −358.9 | −304.5 | −406.2 | 54.5 |
| 300 | −378.9 | −334.7 | −403.5 | 44.2 |
| 600 | −397.5 | −380.6 | −378.1 | 19.4 |

Fröhlich's coupling constant, the sum of s e²k/2ħω averaged over directions, is 4.49 for holes and 6.81 for electrons with these masses. The carriers' calculation uses its own bands' thermally averaged masses and one effective phonon, so its constants differ.

### Thermal expansion

The supercells keep the static lattice. In the calculation of compression and biaxial strain, VASP's relaxations under pressure changed this polymorph's gap by dE/d ln V = 1.01 eV. The calculation of thermal expansion and heat capacity works to first order in the phonons' Grüneisen tensors, in the structure search's learned potential, which isn't PET-MAD. It gave the volume's expansion coefficient, in 10⁻⁶/K, as 6.4 at 100 K, 12.9 at 200 K, 16.5 at 300 K, 18.5 at 400 K and 20.3 at 600 K. That is joined by straight lines from zero at 0 K and integrated. This leaves out the expansion by zero-point motion, and takes the cell to swell in the shape in which it shrinks under pressure.

| T (K) | ΔV/V | Shift of the gap (meV) |
| --- | --- | --- |
| 300 | 0.00276 | 1.01 eV × 0.00276 = +2.8 |
| 600 | 0.00839 | 1.01 eV × 0.00839 = +8.4 |

### Error bars and the sum

The sampling error is the standard error over the patterns. The error from the choice of levels is the difference from the wide groups' mean shifts, of −123.6 meV at 0 K, −176.4 meV at 300 K and −291.8 meV at 600 K. The error from the size is the difference between the two supercells' wide groups at 300 K, |−176.4 − (−347.7)| = 171.3 meV, or that difference's standard error of 40.6 meV if it is more. It includes the smaller supercell's sampling noise and its coarser sum over the electrons' wave vectors, and tests no direction in which the two are equally long. At another temperature it is multiplied by the ratio of the wide groups' shifts, capped at 2. The error from the amplitudes is the shift times |1/√r − 1| at 0 K, and times |1/r − 1| above.

| T (K) | Sampling (meV) | Choice of levels (meV) | Supercell's size, by the wider groups (meV) | Amplitudes (meV) | In quadrature (meV) | DFT's restoring work over the harmonic one |
| --- | --- | --- | --- | --- | --- | --- |
| 0 | 7.3 | 114.6 | 120.1 | 16.4 | 166.9 | 1.15 |
| 300 | 21.1 | 139.7 | 171.3 | 49.1 | 227.4 | 1.18 |
| 600 | 30.2 | 169.9 | 283.4 | 81.0 | 341.6 | 1.21 |

The parts add up as follows, and their bars in quadrature.

| T (K) | In the supercell (meV) | By longer polar waves (meV) | By expansion (meV) | In all (meV) |
| --- | --- | --- | --- | --- |
| 0 | −238 ± 167 | −359 ± 54 | 0 | −597 ± 176 |
| 300 | −316 ± 227 | −379 ± 44 | +3 | −692 ± 232 |
| 600 | −462 ± 342 | −397 ± 19 | +8 | −851 ± 342 |

Between 300 and 600 K the slope is (−851 − (−692))/300 = −0.530 meV/K. The patterns' own slopes in the supercell are −0.551, −0.472 and −0.434 meV/K, with a standard error of 0.034. The errors from the levels, the size and the amplitudes change between those temperatures by 0.101, 0.374 and 0.107 meV/K, and all four in quadrature give ±0.403 meV/K.

If one phonon of energy E did it all, the supercell's shift would be A coth(E/2kT). A least-squares fit to the three temperatures gives A = −247.1 meV and E = 60.8 meV, and misses by at most 16.9 meV. Fitted one at a time, the patterns give 56.2, 61.8 and 65.4 meV, a standard error of 2.7. Fitted in the same way, the wider groups of levels give 47.1. The supercell's mean phonon has 46.1 meV.

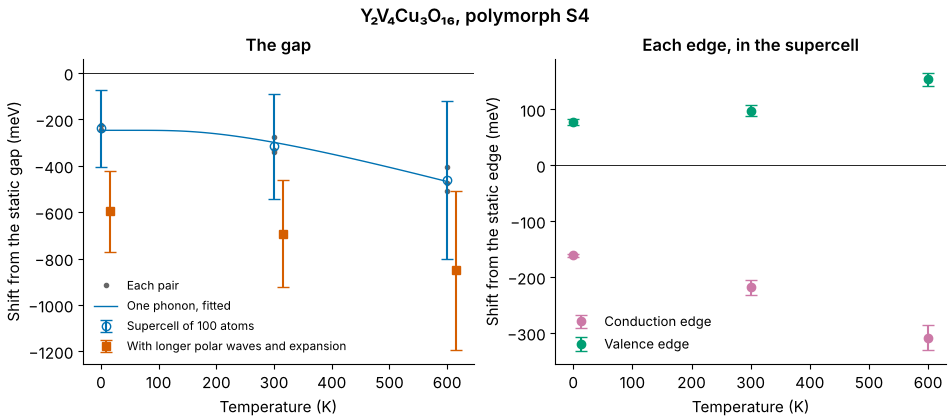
The gap's shift from its value with the atoms at rest, with its error bars (left), and each edge's shift in the main supercell, with its standard error (right). Points of one temperature are set a little apart.

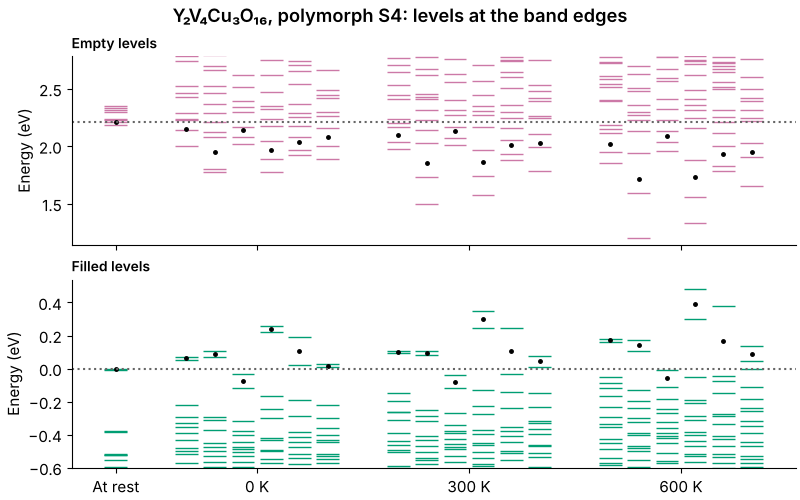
The levels at each band edge's wave vector in the main supercell, at rest and in each displaced arrangement that is used, measured from the highest filled level at rest. Black dots are the means that stand for the edges, and the dotted lines are those at rest.

### Limits

No bar covers the functional's error in the coupling, or the error of the expansion's part. Self-trapping, spin disorder and spin–orbit coupling are left out. Each edge is followed at one wave vector and in one spin, and another may pass it.

Fröhlich's coupling constant is 4.5 for holes and 6.8 for electrons, from the masses at the very edges and summed over all polar phonons (thermally averaged masses and one effective phonon, as used for mobility, give other values). The longer polar waves are taken only to lowest order, which no bar covers.

The longer polar waves' part is for a free electron and a free hole, and would be smaller for a bound pair. Its bar is from halving and doubling the masses. They come from a run without a U that started from parallel spins, so this state's own may lie outside that range.

The expansion by zero-point motion is left out.

### Wall time and hardware

Phonons by finite displacements in PET-MAD, supercells of 100 and 50 atoms: 90 s of wall time on 16 virtual x86-64 CPUs (AMD EPYC), loading included

## Molecular dynamics of Y2V4Cu3O16, polymorph S4

Classical molecular dynamics in a learned interatomic potential, by velocity Verlet with stochastic rescaling of the velocities and of the cell, which sample the constant-temperature, constant-pressure ensemble. It asks whether the structure survives heat, where it melts, and how its atoms move. The nuclei are classical, which overstates the heat capacity and the expansion of light or stiffly bound atoms near room temperature, and understates their motion. The potential has no explicit electrons or spins. The runs last tens of picoseconds in small boxes, so surviving them shows that nothing happens quickly, and says nothing of slow decomposition.

### The box

Relaxed again in the learned potential, the cell has 25 atoms, with a = 5.129, b = 6.520 and c = 9.886 Å, α = 99.3°, β = 99.9° and γ = 112.5°. Its volume is 11.652 Å³ per atom, 0.5% more than in r²SCAN+rVV10. This is the smallest cell with its shortest edges, and all directions below refer to it.

| Atom | Element | x | y | z |
| --- | --- | --- | --- | --- |
| 1 | O | 0.0017 | 0.3629 | 0.7039 |
| 2 | O | 0.0104 | 0.9703 | 0.7936 |
| 3 | O | 0.2694 | 0.0972 | 0.5671 |
| 4 | O | 0.1098 | 0.6091 | 0.4983 |
| 5 | O | 0.1226 | 0.2005 | 0.0786 |
| 6 | O | 0.5658 | 0.1015 | 0.0391 |
| 7 | O | 0.6281 | 0.5539 | 0.6228 |
| 8 | O | 0.5107 | 0.3643 | 0.8459 |
| 9 | O | 0.3275 | 0.9852 | 0.2762 |
| 10 | O | 0.5087 | 0.4706 | 0.3386 |
| 11 | O | 0.4477 | 0.8450 | 0.7668 |
| 12 | O | 0.0516 | 0.7003 | 0.9884 |
| 13 | O | 0.9398 | 0.1633 | 0.3325 |
| 14 | O | 0.6725 | 0.9237 | 0.5146 |
| 15 | O | 0.5863 | 0.7370 | 0.1390 |
| 16 | O | 0.9884 | 0.5280 | 0.2149 |
| 17 | V | 0.3783 | 0.8822 | 0.1141 |
| 18 | V | 0.2012 | 0.1989 | 0.7238 |
| 19 | V | 0.1470 | 0.3399 | 0.2417 |
| 20 | V | 0.4657 | 0.7347 | 0.5990 |
| 21 | Cu | 0.7394 | 0.4405 | 0.0310 |
| 22 | Cu | 0.7885 | 0.0165 | 0.9225 |
| 23 | Cu | 0.0167 | 0.6700 | 0.7725 |
| 24 | Y | 0.6768 | 0.2658 | 0.4771 |
| 25 | Y | 0.9174 | 0.8110 | 0.3588 |

It was repeated 3×3×2 times, which gives 450 atoms and a box 13.7 Å wide at its narrowest. The time step was 2 fs, set by the lightest atom.

### Heating until it flows

Three independent runs began at 100 K and were heated at 20 K/ps at zero pressure, with the cell free to change size and shape. The first run's table has every element. Each row is a mean over 2 ps. An element's order is the projection of its 20 strongest Bragg amplitudes on those of the crystal at rest, Re Σ F(hkl) F₀(hkl)* / Σ |F₀(hkl)|². Vibration lowers it gently, and melting takes it to 0. Its move is the mean squared shift, in Å², of its atoms' mean positions since two rows before. The order counts as lost from where its mean over the atoms stays under 0.25, which sliding layers or turning groups can bring about too. The box flows from where every element's move stays over 1.5 Å².

| T (K) | Enthalpy (meV/atom) | V (Å³/atom) | O order | V order | Cu order | Y order | Mean order | O move | V move | Cu move | Y move |
| --- | --- | --- | --- | --- | --- | --- | --- | --- | --- | --- | --- |
| 120 | 0.0 | 11.684 | 0.99 | 0.99 | 1.00 | 1.00 | 0.99 | 0.00 | 0.00 | 0.00 | 0.00 |
| 160 | 10.0 | 11.678 | 0.99 | 0.99 | 0.99 | 1.00 | 0.99 | 0.00 | 0.00 | 0.00 | 0.00 |
| 200 | 21.9 | 11.702 | 0.98 | 0.99 | 0.99 | 0.99 | 0.99 | 0.00 | 0.00 | 0.00 | 0.00 |
| 240 | 29.7 | 11.705 | 0.98 | 0.99 | 0.96 | 0.99 | 0.98 | 0.00 | 0.00 | 0.10 | 0.00 |
| 280 | 40.3 | 11.738 | 0.97 | 0.98 | 0.94 | 0.99 | 0.97 | 0.01 | 0.00 | 0.16 | 0.00 |
| 320 | 51.0 | 11.750 | 0.97 | 0.98 | 0.92 | 0.99 | 0.97 | 0.00 | 0.00 | 0.10 | 0.00 |
| 360 | 61.3 | 11.729 | 0.97 | 0.98 | 0.92 | 0.99 | 0.97 | 0.00 | 0.00 | 0.01 | 0.00 |
| 400 | 72.2 | 11.770 | 0.97 | 0.98 | 0.92 | 0.99 | 0.96 | 0.00 | 0.00 | 0.00 | 0.00 |
| 440 | 79.3 | 11.800 | 0.96 | 0.98 | 0.91 | 0.99 | 0.96 | 0.00 | 0.00 | 0.00 | 0.00 |
| 480 | 94.1 | 11.803 | 0.96 | 0.97 | 0.92 | 0.99 | 0.96 | 0.00 | 0.00 | 0.01 | 0.00 |
| 520 | 107.5 | 11.821 | 0.95 | 0.97 | 0.92 | 0.98 | 0.95 | 0.00 | 0.00 | 0.01 | 0.00 |
| 560 | 114.1 | 11.827 | 0.95 | 0.97 | 0.91 | 0.98 | 0.95 | 0.00 | 0.00 | 0.01 | 0.00 |
| 600 | 123.6 | 11.822 | 0.95 | 0.97 | 0.90 | 0.98 | 0.95 | 0.00 | 0.00 | 0.00 | 0.00 |
| 640 | 135.6 | 11.830 | 0.94 | 0.97 | 0.90 | 0.98 | 0.94 | 0.00 | 0.00 | 0.02 | 0.00 |
| 680 | 154.7 | 11.843 | 0.93 | 0.97 | 0.89 | 0.98 | 0.94 | 0.00 | 0.00 | 0.01 | 0.00 |
| 720 | 165.1 | 11.858 | 0.92 | 0.96 | 0.90 | 0.97 | 0.93 | 0.00 | 0.00 | 0.03 | 0.00 |
| 760 | 168.4 | 11.866 | 0.93 | 0.96 | 0.90 | 0.97 | 0.94 | 0.00 | 0.00 | 0.01 | 0.00 |
| 800 | 182.9 | 11.897 | 0.92 | 0.96 | 0.89 | 0.97 | 0.93 | 0.00 | 0.00 | 0.02 | 0.00 |
| 840 | 195.4 | 11.929 | 0.91 | 0.96 | 0.89 | 0.97 | 0.92 | 0.00 | 0.00 | 0.02 | 0.00 |
| 880 | 198.3 | 11.923 | 0.92 | 0.96 | 0.89 | 0.97 | 0.93 | 0.00 | 0.00 | 0.02 | 0.00 |
| 920 | 212.7 | 11.991 | 0.90 | 0.95 | 0.87 | 0.96 | 0.91 | 0.00 | 0.00 | 0.03 | 0.00 |
| 960 | 219.4 | 11.975 | 0.91 | 0.95 | 0.89 | 0.97 | 0.92 | 0.00 | 0.00 | 0.03 | 0.00 |
| 1000 | 238.6 | 11.959 | 0.90 | 0.95 | 0.88 | 0.96 | 0.91 | 0.00 | 0.00 | 0.02 | 0.00 |
| 1040 | 252.1 | 12.012 | 0.90 | 0.94 | 0.86 | 0.96 | 0.90 | 0.00 | 0.00 | 0.03 | 0.00 |
| 1080 | 261.4 | 12.002 | 0.90 | 0.95 | 0.88 | 0.97 | 0.91 | 0.00 | 0.00 | 0.02 | 0.00 |
| 1120 | 275.9 | 12.027 | 0.88 | 0.94 | 0.85 | 0.96 | 0.90 | 0.00 | 0.00 | 0.02 | 0.00 |
| 1160 | 281.5 | 12.066 | 0.89 | 0.94 | 0.84 | 0.96 | 0.90 | 0.00 | 0.00 | 0.02 | 0.00 |
| 1200 | 289.7 | 12.035 | 0.88 | 0.94 | 0.84 | 0.96 | 0.89 | 0.00 | 0.00 | 0.04 | 0.00 |
| 1240 | 296.6 | 12.070 | 0.89 | 0.95 | 0.85 | 0.96 | 0.90 | 0.00 | 0.00 | 0.03 | 0.00 |
| 1280 | 314.1 | 12.032 | 0.88 | 0.94 | 0.83 | 0.95 | 0.89 | 0.00 | 0.00 | 0.05 | 0.00 |
| 1320 | 323.2 | 12.053 | 0.87 | 0.94 | 0.85 | 0.95 | 0.88 | 0.00 | 0.00 | 0.03 | 0.00 |
| 1360 | 332.5 | 12.065 | 0.87 | 0.94 | 0.83 | 0.95 | 0.88 | 0.00 | 0.00 | 0.02 | 0.00 |
| 1400 | 349.5 | 12.110 | 0.87 | 0.93 | 0.84 | 0.95 | 0.88 | 0.00 | 0.00 | 0.03 | 0.00 |
| 1440 | 349.6 | 12.132 | 0.85 | 0.93 | 0.83 | 0.94 | 0.87 | 0.00 | 0.00 | 0.03 | 0.00 |
| 1480 | 382.0 | 12.164 | 0.85 | 0.92 | 0.81 | 0.94 | 0.87 | 0.01 | 0.00 | 0.05 | 0.00 |
| 1520 | 383.7 | 12.210 | 0.84 | 0.91 | 0.79 | 0.94 | 0.85 | 0.01 | 0.00 | 0.04 | 0.00 |
| 1560 | 414.2 | 12.254 | 0.82 | 0.91 | 0.77 | 0.94 | 0.84 | 0.01 | 0.00 | 0.06 | 0.00 |
| 1600 | 410.5 | 12.255 | 0.82 | 0.91 | 0.77 | 0.94 | 0.84 | 0.01 | 0.01 | 0.06 | 0.00 |
| 1640 | 422.4 | 12.245 | 0.81 | 0.91 | 0.77 | 0.93 | 0.83 | 0.01 | 0.01 | 0.08 | 0.00 |
| 1680 | 430.5 | 12.269 | 0.80 | 0.91 | 0.74 | 0.93 | 0.82 | 0.01 | 0.01 | 0.06 | 0.00 |
| 1720 | 451.4 | 12.322 | 0.81 | 0.90 | 0.74 | 0.92 | 0.83 | 0.01 | 0.01 | 0.07 | 0.01 |
| 1760 | 458.1 | 12.372 | 0.80 | 0.90 | 0.72 | 0.93 | 0.82 | 0.01 | 0.02 | 0.18 | 0.01 |
| 1800 | 478.8 | 12.388 | 0.78 | 0.89 | 0.74 | 0.92 | 0.81 | 0.01 | 0.01 | 0.08 | 0.01 |
| 1840 | 495.7 | 12.374 | 0.78 | 0.89 | 0.69 | 0.92 | 0.80 | 0.01 | 0.01 | 0.19 | 0.01 |
| 1880 | 494.0 | 12.442 | 0.79 | 0.89 | 0.69 | 0.92 | 0.80 | 0.01 | 0.01 | 0.10 | 0.01 |
| 1920 | 498.3 | 12.413 | 0.79 | 0.89 | 0.70 | 0.92 | 0.80 | 0.01 | 0.01 | 0.11 | 0.01 |
| 1960 | 519.5 | 12.494 | 0.76 | 0.88 | 0.70 | 0.90 | 0.78 | 0.01 | 0.01 | 0.09 | 0.01 |
| 2000 | 541.6 | 12.544 | 0.75 | 0.87 | 0.67 | 0.90 | 0.77 | 0.02 | 0.02 | 0.62 | 0.01 |
| 2040 | 542.9 | 12.508 | 0.75 | 0.86 | 0.66 | 0.90 | 0.77 | 0.02 | 0.01 | 0.91 | 0.01 |
| 2080 | 578.1 | 12.629 | 0.72 | 0.84 | 0.62 | 0.89 | 0.74 | 0.05 | 0.04 | 0.67 | 0.02 |
| 2120 | 590.7 | 12.596 | 0.71 | 0.84 | 0.63 | 0.90 | 0.74 | 0.08 | 0.03 | 0.19 | 0.02 |
| 2160 | 606.7 | 12.816 | 0.67 | 0.79 | 0.54 | 0.88 | 0.69 | 0.15 | 0.15 | 0.57 | 0.04 |
| 2200 | 650.6 | 13.032 | 0.58 | 0.73 | 0.42 | 0.83 | 0.60 | 0.24 | 0.13 | 2.31 | 0.05 |
| 2240 | 701.9 | 13.620 | 0.33 | 0.55 | 0.25 | 0.68 | 0.39 | 0.96 | 0.48 | 4.87 | 0.25 |
| 2280 | 774.4 | 14.722 | 0.05 | 0.19 | 0.07 | 0.30 | 0.09 | 4.44 | 2.03 | 10.12 | 1.67 |
| 2320 | 818.3 | 15.129 | 0.01 | 0.06 | 0.03 | 0.10 | 0.03 | 8.67 | 5.37 | 16.66 | 5.05 |
| 2360 | 831.3 | 15.747 | -0.01 | 0.01 | 0.01 | 0.00 | 0.00 | 9.70 | 5.86 | 18.58 | 7.83 |
| 2400 | 870.7 | 16.171 | 0.02 | 0.00 | -0.02 | 0.00 | 0.01 | 9.58 | 5.41 | 21.51 | 8.81 |
| 2440 | 886.9 | 16.576 | 0.02 | 0.00 | -0.01 | 0.01 | 0.01 | 11.28 | 6.96 | 27.40 | 10.94 |
| 2480 | 897.4 | 16.806 | 0.01 | -0.01 | 0.01 | -0.02 | 0.01 | 13.91 | 9.50 | 29.53 | 9.88 |

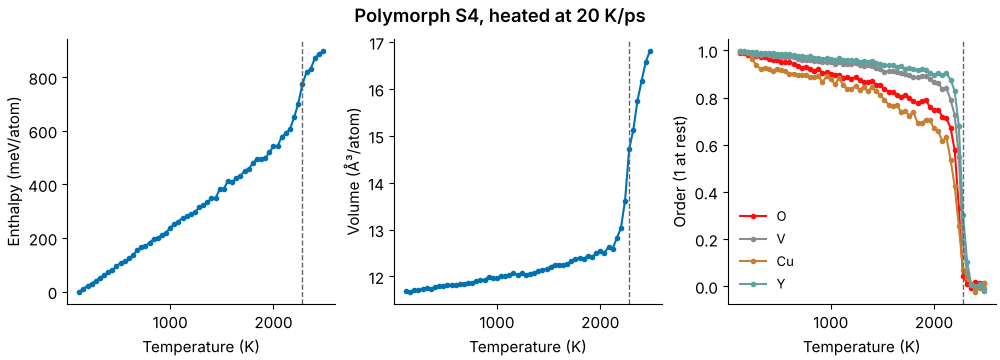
The enthalpy (from the first point), volume and each element's order as polymorph S4 is heated at 20 K/ps in the learned potential. The dashed line, at 2280 K, is where the order's mean over the atoms falls under 0.25 for good.

Heated at 20 K/ps, the crystal lost its order at about 2280 K and flowed from there. A perfect crystal with no surface superheats at this rate, so it would melt below where it flowed.

Another run, with the order's mean over the atoms, and the least move among the elements:

| T (K) | Enthalpy (meV/atom) | V (Å³/atom) | Mean order | Move |
| --- | --- | --- | --- | --- |
| 120 | 0.0 | 11.671 | 0.99 | 0.00 |
| 160 | 9.4 | 11.683 | 0.99 | 0.00 |
| 200 | 20.5 | 11.698 | 0.98 | 0.00 |
| 240 | 29.3 | 11.701 | 0.98 | 0.00 |
| 280 | 39.3 | 11.734 | 0.97 | 0.00 |
| 320 | 50.9 | 11.758 | 0.97 | 0.00 |
| 360 | 57.9 | 11.753 | 0.97 | 0.00 |
| 400 | 70.2 | 11.781 | 0.97 | 0.00 |
| 440 | 78.5 | 11.770 | 0.96 | 0.00 |
| 480 | 92.3 | 11.783 | 0.96 | 0.00 |
| 520 | 102.7 | 11.806 | 0.95 | 0.00 |
| 560 | 115.9 | 11.794 | 0.95 | 0.00 |
| 600 | 124.2 | 11.809 | 0.95 | 0.00 |
| 640 | 132.4 | 11.854 | 0.95 | 0.00 |
| 680 | 144.6 | 11.839 | 0.95 | 0.00 |
| 720 | 157.2 | 11.860 | 0.94 | 0.00 |
| 760 | 168.3 | 11.888 | 0.93 | 0.00 |
| 800 | 178.9 | 11.874 | 0.93 | 0.00 |
| 840 | 197.6 | 11.860 | 0.93 | 0.00 |
| 880 | 199.4 | 11.912 | 0.93 | 0.00 |
| 920 | 207.4 | 11.891 | 0.92 | 0.00 |
| 960 | 219.2 | 11.930 | 0.92 | 0.00 |
| 1000 | 226.2 | 11.945 | 0.91 | 0.00 |
| 1040 | 246.2 | 11.989 | 0.90 | 0.00 |
| 1080 | 261.5 | 12.011 | 0.90 | 0.00 |
| 1120 | 264.6 | 11.997 | 0.90 | 0.00 |
| 1160 | 271.2 | 12.034 | 0.90 | 0.00 |
| 1200 | 291.6 | 12.053 | 0.89 | 0.00 |
| 1240 | 300.5 | 12.071 | 0.89 | 0.00 |
| 1280 | 318.3 | 12.120 | 0.88 | 0.00 |
| 1320 | 324.3 | 12.099 | 0.88 | 0.00 |
| 1360 | 328.9 | 12.091 | 0.89 | 0.00 |
| 1400 | 354.9 | 12.154 | 0.87 | 0.00 |
| 1440 | 358.7 | 12.112 | 0.86 | 0.00 |
| 1480 | 378.1 | 12.279 | 0.85 | 0.00 |
| 1520 | 389.1 | 12.197 | 0.85 | 0.00 |
| 1560 | 399.8 | 12.295 | 0.84 | 0.00 |
| 1600 | 415.6 | 12.251 | 0.84 | 0.00 |
| 1640 | 405.1 | 12.192 | 0.84 | 0.00 |
| 1680 | 426.6 | 12.298 | 0.83 | 0.01 |
| 1720 | 450.5 | 12.304 | 0.83 | 0.00 |
| 1760 | 462.9 | 12.343 | 0.81 | 0.00 |
| 1800 | 472.9 | 12.303 | 0.80 | 0.00 |
| 1840 | 489.7 | 12.455 | 0.80 | 0.01 |
| 1880 | 509.8 | 12.562 | 0.78 | 0.01 |
| 1920 | 499.0 | 12.516 | 0.81 | 0.01 |
| 1960 | 523.2 | 12.415 | 0.78 | 0.01 |
| 2000 | 557.3 | 12.513 | 0.74 | 0.02 |
| 2040 | 582.9 | 12.641 | 0.74 | 0.01 |
| 2080 | 608.5 | 12.869 | 0.67 | 0.02 |
| 2120 | 648.2 | 13.124 | 0.57 | 0.09 |
| 2160 | 696.7 | 13.930 | 0.28 | 0.50 |
| 2200 | 721.9 | 14.570 | 0.08 | 2.14 |
| 2240 | 757.1 | 14.920 | 0.05 | 3.05 |
| 2280 | 813.8 | 15.376 | 0.00 | 4.73 |
| 2320 | 829.0 | 15.371 | 0.00 | 6.37 |
| 2360 | 828.3 | 15.441 | 0.00 | 9.25 |
| 2400 | 851.0 | 15.736 | -0.01 | 6.69 |

Another run, with the order's mean over the atoms, and the least move among the elements:

| T (K) | Enthalpy (meV/atom) | V (Å³/atom) | Mean order | Move |
| --- | --- | --- | --- | --- |
| 120 | 0.0 | 11.681 | 0.99 | 0.00 |
| 160 | 10.6 | 11.683 | 0.99 | 0.00 |
| 200 | 21.0 | 11.697 | 0.98 | 0.00 |
| 240 | 30.3 | 11.703 | 0.98 | 0.00 |
| 280 | 42.6 | 11.722 | 0.97 | 0.00 |
| 320 | 50.7 | 11.761 | 0.97 | 0.00 |
| 360 | 62.8 | 11.759 | 0.97 | 0.00 |
| 400 | 73.3 | 11.780 | 0.96 | 0.00 |
| 440 | 84.5 | 11.768 | 0.96 | 0.00 |
| 480 | 95.9 | 11.774 | 0.96 | 0.00 |
| 520 | 104.3 | 11.816 | 0.95 | 0.00 |
| 560 | 116.5 | 11.784 | 0.95 | 0.00 |
| 600 | 127.3 | 11.801 | 0.95 | 0.00 |
| 640 | 141.7 | 11.846 | 0.94 | 0.00 |
| 680 | 147.7 | 11.874 | 0.94 | 0.00 |
| 720 | 158.2 | 11.879 | 0.94 | 0.00 |
| 760 | 165.8 | 11.858 | 0.94 | 0.00 |
| 800 | 177.7 | 11.889 | 0.93 | 0.00 |
| 840 | 191.8 | 11.886 | 0.93 | 0.00 |
| 880 | 195.5 | 11.936 | 0.92 | 0.00 |
| 920 | 207.8 | 11.883 | 0.92 | 0.00 |
| 960 | 229.3 | 11.973 | 0.92 | 0.00 |
| 1000 | 240.8 | 11.991 | 0.91 | 0.00 |
| 1040 | 240.9 | 11.930 | 0.91 | 0.00 |
| 1080 | 258.2 | 12.052 | 0.91 | 0.00 |
| 1120 | 272.4 | 11.986 | 0.90 | 0.00 |
| 1160 | 280.3 | 12.028 | 0.90 | 0.00 |
| 1200 | 297.6 | 12.012 | 0.90 | 0.00 |
| 1240 | 303.3 | 12.060 | 0.89 | 0.00 |
| 1280 | 325.5 | 12.098 | 0.88 | 0.00 |
| 1320 | 329.7 | 12.090 | 0.88 | 0.00 |
| 1360 | 340.1 | 12.128 | 0.87 | 0.00 |
| 1400 | 359.6 | 12.185 | 0.87 | 0.00 |
| 1440 | 358.3 | 12.160 | 0.86 | 0.00 |
| 1480 | 369.4 | 12.190 | 0.87 | 0.00 |
| 1520 | 376.2 | 12.140 | 0.87 | 0.00 |
| 1560 | 397.1 | 12.202 | 0.85 | 0.00 |
| 1600 | 418.9 | 12.261 | 0.84 | 0.00 |
| 1640 | 425.7 | 12.257 | 0.84 | 0.00 |
| 1680 | 442.1 | 12.390 | 0.83 | 0.00 |
| 1720 | 448.6 | 12.288 | 0.82 | 0.00 |
| 1760 | 462.1 | 12.410 | 0.82 | 0.01 |
| 1800 | 482.1 | 12.412 | 0.81 | 0.01 |
| 1840 | 493.2 | 12.393 | 0.80 | 0.01 |
| 1880 | 497.3 | 12.304 | 0.81 | 0.01 |
| 1920 | 518.2 | 12.378 | 0.79 | 0.01 |
| 1960 | 515.7 | 12.389 | 0.79 | 0.01 |
| 2000 | 545.3 | 12.469 | 0.78 | 0.01 |
| 2040 | 563.8 | 12.567 | 0.76 | 0.01 |
| 2080 | 579.2 | 12.562 | 0.75 | 0.01 |
| 2120 | 591.5 | 12.700 | 0.73 | 0.02 |
| 2160 | 619.5 | 12.885 | 0.68 | 0.03 |
| 2200 | 654.1 | 13.182 | 0.58 | 0.06 |
| 2240 | 732.0 | 13.689 | 0.35 | 0.23 |
| 2280 | 753.7 | 14.799 | 0.09 | 2.00 |
| 2320 | 810.6 | 15.440 | 0.02 | 3.78 |
| 2360 | 829.7 | 15.745 | 0.02 | 5.94 |
| 2400 | 854.8 | 15.990 | 0.01 | 6.19 |
| 2440 | 904.8 | 16.647 | -0.01 | 6.77 |
| 2480 | 897.9 | 16.777 | 0.00 | 4.68 |

Read in the same way, the runs give:

| Run | Order lost (K) | Flows (K) |
| --- | --- | --- |
| 1 | 2280 | 2280 |
| 2 | 2200 | 2200 |
| 3 | 2280 | 2280 |

Over 3 independent heating runs the order was lost at 2253 ± 27 K. That error is the runs' scatter, and leaves out the potential's own. It is the standard error of the mean, or half the step between rows if that is larger.

### The crystal beside its own melt

A second copy of the box was melted, and cooled to 1640 K. That melt and the crystal were each followed there for 8 ps at zero pressure. The enthalpy is from the crystal at rest. Errors are from five blocks, and are doubled, since blocks so short are correlated.

|  | Enthalpy (meV/atom) | V (Å³/atom) |
| --- | --- | --- |
| Crystal | 458.9 ± 5.4 | 12.282 ± 0.044 |
| Melt | 632.7 ± 2.6 | 15.063 ± 0.171 |

So the heat of melting at that temperature is 632.7 − 458.9 = 174 ± 6 meV per atom, and the volume changes by 15.063/12.282 − 1 = 23%. A melt that is thick at that temperature may not have had time to settle, which those errors leave out.

A surface takes away the barrier to melting, so such a melt was stacked on a slab of the crystal 36.0 Å thick, cut across the b axis where that leaves the least dipole. That gave 1350 atoms, 58.8 Å long, with two interfaces of 306 Å². Copies settled for 4 ps at each temperature and then ran for 40 ps at zero pressure. Melting takes up heat and freezing gives it out, so the enthalpy shows which side grows. The table has it in meV per atom, from the mean of each run's first three values.

| Time (ps) | 1300 K | 1460 K | 1620 K | 1790 K | 1950 K | 2110 K |
| --- | --- | --- | --- | --- | --- | --- |
| 1 | 3.5 | 1.8 | 2.8 | 2.9 | -10.6 | -26.1 |
| 3 | 1.5 | 0.1 | -4.5 | -4.8 | -6.3 | 2.1 |
| 5 | -4.9 | -1.9 | 1.7 | 2.0 | 17.0 | 24.0 |
| 7 | 1.9 | 0.3 | 4.4 | 9.3 | 27.3 | 24.0 |
| 9 | -2.4 | 1.5 | -1.7 | 13.8 | 31.2 | 29.6 |
| 11 | -0.3 | 6.4 | -2.5 | 20.5 | 43.0 | 28.3 |
| 13 | -11.7 | 1.1 | 6.3 | 40.5 | 36.4 | 27.1 |
| 15 | -9.0 | 2.8 | -6.7 | 36.6 | 46.5 | 33.1 |
| 17 | -10.7 | 0.5 | 2.7 | 42.7 | 48.0 | 32.1 |
| 19 | -7.4 | 4.4 | -2.4 | 59.2 | 48.1 | 36.4 |
| 21 | -8.3 | 0.9 | 1.4 | 56.1 | 43.5 | 43.8 |
| 23 | -7.9 | 6.4 | 9.6 | 55.9 | 47.9 | 30.1 |
| 25 | -9.8 | 3.3 | -9.3 | 70.1 | 52.9 | 40.1 |
| 27 | -12.5 | 3.6 | 1.1 | 73.3 | 56.0 | 38.5 |
| 29 | -11.9 | 3.6 | -0.8 | 77.6 | 51.4 | 42.6 |
| 31 | -10.6 | -2.5 | -6.3 | 74.2 | 63.2 | 26.8 |
| 33 | -10.6 | -3.7 | 3.1 | 78.4 | 59.2 | 42.5 |
| 35 | -6.6 | 0.7 | 11.4 | 65.7 | 43.7 | 44.0 |
| 37 | -1.8 | 11.3 | 3.7 | 79.9 | 56.4 | 36.8 |
| 39 | -8.5 | 10.8 | -3.7 | 74.3 | 56.4 | 40.7 |

The mean of the last three values, over the heat of melting of 174 meV per atom, is the run's rise, which is about the share of the box that melted between those times. It misses what melted sooner, so it can be small in a hot run whose slab has gone. Its error is from the scatter between successive values, taken 1.6 times since they are correlated. The table also gives the share of each element's atoms in the slab that ended within 1.5 Å of where they began, and the share of the melt's atoms within 0.7 Å of the crystal's lattice, carried on beyond its faces, at the start and at the end. A run melts if its rise is over 6% and over twice its error. If instead no element kept 30% of its places, its slab counts as gone, by melting while it settled, provided that a colder run melted. Otherwise it has only left its places, as sliding would do too. It grows if half the melt ends on the lattice, or if the enthalpy fell by 6% and the share on the lattice rose by 10 points, since a cold melt also gives out heat by relaxing.

| T (K) | Rise (%) | O kept (%) | V kept (%) | Cu kept (%) | Y kept (%) | Melt on the lattice (%) | Verdict |
| --- | --- | --- | --- | --- | --- | --- | --- |
| 1300 | -3 ± 2 | 89 | 93 | 86 | 99 | 7 to 10 | steady |
| 1460 | 4 ± 2 | 82 | 86 | 69 | 90 | 7 to 6 | steady |
| 1620 | 2 ± 4 | 77 | 85 | 56 | 86 | 5 to 7 | steady |
| 1790 | 42 ± 4 | 3 | 4 | 1 | 0 | 6 to 5 | melts |
| 1950 | 30 ± 5 | 1 | 1 | 0 | 1 | 3 to 8 | melts |
| 2110 | 23 ± 6 | 1 | 0 | 0 | 3 | 4 to 8 | melts |

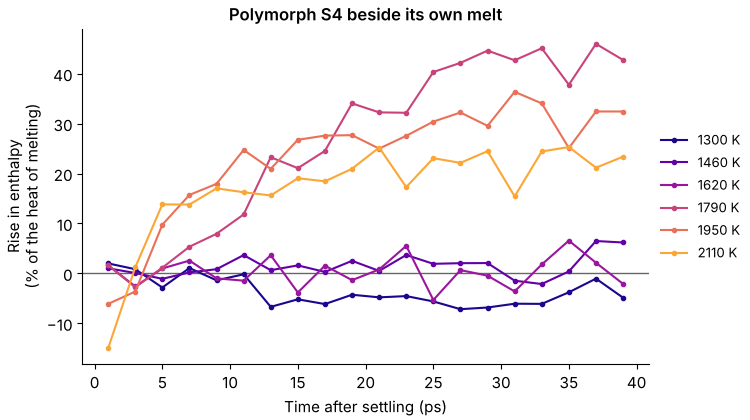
The enthalpy of a box of polymorph S4 and its melt against time, at 6 temperatures, from each run's start and as a share of the heat of melting. A rising line is melting, and a falling one is growth or a relaxing melt. A level line is a slab that neither melts nor grows, or one that has already gone.

Beside its own melt it melted from 1790 K, and at 1620 K did not clearly melt in 40 ps. It was never seen to grow, so the melting point may be well below 1790 K, and below runs in which the slab stood. A complex crystal grows far more slowly than it melts, and a slab this thin can melt a little below the bulk. This is melting to a liquid of the same composition, and a real sample may first split into other compounds, which takes longer than any of these runs.

### Runs at fixed temperatures

Independent runs began from the crystal at rest. Each settled for 10 ps and was measured for 20 ps at zero pressure, and then ran for 20 ps in its mean cell with a weak thermostat, so that the vibrations are undisturbed. The temperatures were chosen from the runs above. The enthalpy is measured from the crystal at rest, and errors are from five blocks.

| T set (K) | T found (K) | Enthalpy (meV/atom) | V (Å³/atom) | a (Å) | b (Å) | c (Å) | α (°) | β (°) | γ (°) |
| --- | --- | --- | --- | --- | --- | --- | --- | --- | --- |
| 300 | 303 | 77.8 ± 0.7 | 11.744 ± 0.005 | 5.142 ± 0.002 | 6.518 ± 0.002 | 9.913 ± 0.008 | 100.26 ± 0.07 | 100.17 ± 0.07 | 111.40 ± 0.05 |
| 650 | 652 | 171.4 ± 1.5 | 11.850 ± 0.009 | 5.159 ± 0.002 | 6.537 ± 0.005 | 9.930 ± 0.005 | 100.01 ± 0.08 | 100.07 ± 0.04 | 111.50 ± 0.07 |
| 975 | 979 | 261.9 ± 0.9 | 11.965 ± 0.005 | 5.159 ± 0.005 | 6.587 ± 0.005 | 9.961 ± 0.013 | 99.88 ± 0.12 | 100.03 ± 0.12 | 111.75 ± 0.08 |
| 1300 | 1286 | 349.2 ± 3.2 | 12.087 ± 0.007 | 5.162 ± 0.002 | 6.602 ± 0.007 | 10.019 ± 0.013 | 99.65 ± 0.17 | 100.31 ± 0.11 | 111.51 ± 0.07 |
| 1650 | 1658 | 459.8 ± 1.1 | 12.251 ± 0.008 | 5.174 ± 0.012 | 6.672 ± 0.014 | 10.038 ± 0.022 | 99.53 ± 0.20 | 100.07 ± 0.24 | 111.89 ± 0.14 |

A run that is still changing shows a drift. These are successive tenths of each measured stretch, as the enthalpy in meV per atom and V in Å³ per atom.

| Tenth | 300 K | 650 K | 975 K | 1300 K | 1650 K |
| --- | --- | --- | --- | --- | --- |
| 1 | 76.0, 11.736 | 172.5, 11.874 | 265.0, 11.965 | 350.2, 12.065 | 464.1, 12.240 |
| 2 | 77.8, 11.737 | 170.2, 11.848 | 259.6, 11.978 | 350.5, 12.059 | 453.5, 12.211 |
| 3 | 76.3, 11.715 | 167.5, 11.813 | 268.3, 11.987 | 343.2, 12.106 | 462.9, 12.286 |
| 4 | 76.7, 11.751 | 167.3, 11.832 | 257.6, 11.958 | 331.6, 12.062 | 457.3, 12.246 |
| 5 | 79.3, 11.742 | 177.1, 11.839 | 257.4, 11.971 | 350.0, 12.088 | 457.9, 12.222 |
| 6 | 80.7, 11.762 | 174.0, 11.881 | 259.5, 11.955 | 362.5, 12.087 | 465.4, 12.261 |
| 7 | 79.0, 11.777 | 168.4, 11.841 | 256.0, 11.973 | 365.4, 12.131 | 460.2, 12.296 |
| 8 | 79.3, 11.745 | 169.8, 11.831 | 268.5, 11.974 | 341.8, 12.063 | 452.4, 12.234 |
| 9 | 77.7, 11.736 | 173.9, 11.873 | 268.0, 11.975 | 344.7, 12.089 | 458.7, 12.226 |
| 10 | 75.4, 11.741 | 173.0, 11.863 | 258.7, 11.916 | 352.3, 12.118 | 465.9, 12.291 |

Straight lines were put through the runs at 300, 650, 975, 1300 and 1650 K. They take the two coldest runs, and further ones for as long as the framework stands, no element diffuses and the relaxed frame stays within 3 meV per atom of the coldest's (below). A line's slope is Σ (T − T̄) y / Σ (T − T̄)², where T is the temperature found and Σ (T − T̄)² = 1119137 K². With y = ln V, the volume's expansion is 34.937/1119137 = 31 ± 1 × 10⁻⁶/K. The same for a, b and c gives 4 ± 1, 17 ± 2 and 10 ± 1 × 10⁻⁶/K. With y the enthalpy in meV, the heat capacity is 315286/1119137 = 0.2817 meV/K per atom, or 3.27 ± 0.04 k. The errors are from the blocks' errors, or from the points' scatter about the line where that is larger. These are means over that range with classical nuclei, and a classical harmonic crystal has exactly 3 k.

### Whether it survives

The last frame of each run was relaxed at 0 K, cell and all. A crystal that only vibrated returns to its starting energy, one that gathered defects ends above it, and an end below it is a lower structure or distortion that this box can hold. The framework counts as standing if the order's mean over the atoms is over 0.2 and some element's is over 0.3.

| T (K) | O order | V order | Cu order | Y order | Mean order | Relaxed energy (meV/atom) | Relaxed V (Å³/atom) | Atoms off their sites |
| --- | --- | --- | --- | --- | --- | --- | --- | --- |
| 300 | 0.97 | 0.98 | 0.92 | 0.99 | 0.97 | -1.6 | 11.640 | 18 Cu |
| 650 | 0.94 | 0.97 | 0.90 | 0.98 | 0.95 | -1.6 | 11.639 | 18 Cu |
| 975 | 0.90 | 0.95 | 0.86 | 0.97 | 0.91 | -0.4 | 11.634 | 21 Cu |
| 1300 | 0.86 | 0.93 | 0.83 | 0.95 | 0.87 | -0.8 | 11.634 | 18 Cu |
| 1650 | 0.81 | 0.90 | 0.76 | 0.92 | 0.83 | -0.7 | 11.642 | 18 Cu |

The framework stood for 50 ps at 300, 650, 975, 1300 and 1650 K. That from 300 K ended 1.6 meV per atom below the starting structure, with 18 atoms more than 0.7 Å from any starting site of their element, and 650, 1300 and 1650 K gave a lower state too. That from 975 K ended level with the starting structure, with 21 atoms more than 0.7 Å from any starting site of their element. No element's own diffusion was resolved while the framework stood.

### Thermal motion

The atoms' paths were followed over the last 40 ps of each run.

The mean squared displacement of O, in Å²:

| Time (ps) | 300 K | 650 K | 975 K | 1300 K | 1650 K |
| --- | --- | --- | --- | --- | --- |
| 0.05 | 0.041 | 0.091 | 0.138 | 0.186 | 0.243 |
| 0.10 | 0.053 | 0.117 | 0.182 | 0.254 | 0.344 |
| 0.15 | 0.050 | 0.113 | 0.179 | 0.258 | 0.361 |
| 0.25 | 0.045 | 0.103 | 0.162 | 0.239 | 0.341 |
| 0.45 | 0.044 | 0.100 | 0.157 | 0.228 | 0.328 |
| 0.75 | 0.044 | 0.101 | 0.159 | 0.226 | 0.323 |
| 1.35 | 0.044 | 0.101 | 0.161 | 0.229 | 0.325 |
| 2.30 | 0.044 | 0.101 | 0.157 | 0.226 | 0.325 |
| 4.00 | 0.044 | 0.098 | 0.159 | 0.230 | 0.325 |
| 6.00 | 0.043 | 0.100 | 0.157 | 0.224 | 0.326 |
| 8.00 | 0.044 | 0.097 | 0.163 | 0.229 | 0.334 |
| 10.00 | 0.043 | 0.097 | 0.162 | 0.227 | 0.328 |
| 12.00 | 0.043 | 0.101 | 0.159 | 0.227 | 0.324 |
| 14.00 | 0.045 | 0.103 | 0.164 | 0.227 | 0.329 |
| 16.00 | 0.043 | 0.101 | 0.161 | 0.229 | 0.331 |

The mean squared displacement of V, in Å²:

| Time (ps) | 300 K | 650 K | 975 K | 1300 K | 1650 K |
| --- | --- | --- | --- | --- | --- |
| 0.05 | 0.017 | 0.038 | 0.056 | 0.075 | 0.096 |
| 0.10 | 0.030 | 0.066 | 0.102 | 0.142 | 0.188 |
| 0.15 | 0.030 | 0.067 | 0.106 | 0.154 | 0.214 |
| 0.25 | 0.026 | 0.059 | 0.094 | 0.140 | 0.201 |
| 0.45 | 0.024 | 0.055 | 0.085 | 0.127 | 0.185 |
| 0.75 | 0.025 | 0.055 | 0.088 | 0.126 | 0.182 |
| 1.35 | 0.024 | 0.056 | 0.090 | 0.130 | 0.184 |
| 2.30 | 0.024 | 0.056 | 0.087 | 0.126 | 0.184 |
| 4.00 | 0.025 | 0.054 | 0.088 | 0.127 | 0.183 |
| 6.00 | 0.024 | 0.056 | 0.088 | 0.126 | 0.190 |
| 8.00 | 0.024 | 0.053 | 0.091 | 0.128 | 0.185 |
| 10.00 | 0.023 | 0.054 | 0.087 | 0.125 | 0.188 |
| 12.00 | 0.024 | 0.055 | 0.088 | 0.129 | 0.186 |
| 14.00 | 0.025 | 0.057 | 0.089 | 0.126 | 0.192 |
| 16.00 | 0.024 | 0.053 | 0.090 | 0.128 | 0.187 |

The mean squared displacement of Cu, in Å²:

| Time (ps) | 300 K | 650 K | 975 K | 1300 K | 1650 K |
| --- | --- | --- | --- | --- | --- |
| 0.05 | 0.023 | 0.050 | 0.075 | 0.101 | 0.129 |
| 0.10 | 0.055 | 0.124 | 0.190 | 0.263 | 0.346 |
| 0.15 | 0.074 | 0.173 | 0.269 | 0.381 | 0.515 |
| 0.25 | 0.082 | 0.207 | 0.321 | 0.460 | 0.649 |
| 0.45 | 0.063 | 0.204 | 0.334 | 0.458 | 0.637 |
| 0.75 | 0.067 | 0.181 | 0.304 | 0.436 | 0.612 |
| 1.35 | 0.063 | 0.195 | 0.316 | 0.444 | 0.626 |
| 2.30 | 0.064 | 0.195 | 0.307 | 0.437 | 0.617 |
| 4.00 | 0.065 | 0.193 | 0.317 | 0.436 | 0.623 |
| 6.00 | 0.064 | 0.198 | 0.309 | 0.447 | 0.612 |
| 8.00 | 0.067 | 0.202 | 0.325 | 0.441 | 0.630 |
| 10.00 | 0.062 | 0.190 | 0.319 | 0.440 | 0.620 |
| 12.00 | 0.061 | 0.200 | 0.328 | 0.457 | 0.637 |
| 14.00 | 0.068 | 0.215 | 0.329 | 0.461 | 0.628 |
| 16.00 | 0.065 | 0.198 | 0.338 | 0.436 | 0.653 |

The mean squared displacement of Y, in Å²:

| Time (ps) | 300 K | 650 K | 975 K | 1300 K | 1650 K |
| --- | --- | --- | --- | --- | --- |
| 0.05 | 0.017 | 0.036 | 0.054 | 0.073 | 0.094 |
| 0.10 | 0.036 | 0.078 | 0.122 | 0.168 | 0.227 |
| 0.15 | 0.035 | 0.080 | 0.128 | 0.186 | 0.266 |
| 0.25 | 0.026 | 0.060 | 0.094 | 0.146 | 0.216 |
| 0.45 | 0.027 | 0.061 | 0.096 | 0.143 | 0.211 |
| 0.75 | 0.026 | 0.059 | 0.095 | 0.136 | 0.202 |
| 1.35 | 0.026 | 0.060 | 0.096 | 0.142 | 0.204 |
| 2.30 | 0.026 | 0.061 | 0.094 | 0.137 | 0.200 |
| 4.00 | 0.026 | 0.058 | 0.096 | 0.143 | 0.200 |
| 6.00 | 0.026 | 0.060 | 0.092 | 0.137 | 0.204 |
| 8.00 | 0.026 | 0.057 | 0.100 | 0.139 | 0.203 |
| 10.00 | 0.026 | 0.058 | 0.090 | 0.136 | 0.201 |
| 12.00 | 0.027 | 0.059 | 0.097 | 0.140 | 0.200 |
| 14.00 | 0.027 | 0.061 | 0.098 | 0.142 | 0.198 |
| 16.00 | 0.026 | 0.057 | 0.107 | 0.140 | 0.211 |

U is the variance of an atom's position along one direction, for the atoms that kept to one site, with their mean position over each picosecond within 1 Å of it, and B = 8π²U is the thermal factor that diffraction would measure. Their errors are from the scatter among copies of one site, and from how far the run was off its temperature, and are doubled, since the copies don't move independently. The counts and the furthest move compare an atom's mean position in the last picosecond with that in the first, so they leave out vibration and fast turning. D is a sixth of the slope of the mean squared displacement, between a tenth and four tenths of the run. It is resolved if it's over three times its error, from resampling the atoms, and ten atoms went beyond 2 Å, or if it's over twice its error and five went beyond 6 Å. The element then diffuses if two went beyond 6 Å, and otherwise D is an upper limit. Short of that, it changes place if any atom went beyond 2 Å, and strays if over a quarter of its atoms didn't keep to one site. Otherwise it vibrates, off its site if half its atoms ended over 0.5 Å from any.

| T (K) | Element | Atoms | Kept one site | Median from a site (Å) | U (Å²) | B (Å²) | Over 2 Å | Over 6 Å | Furthest (Å) | D (cm²/s) | Verdict |
| --- | --- | --- | --- | --- | --- | --- | --- | --- | --- | --- | --- |
| 300 | O | 288 | 288 | 0.08 | 0.0073 ± 0.0001 | 0.58 ± 0.01 | 0 | 0 | 0.1 | not resolved | vibrates |
| 300 | V | 72 | 72 | 0.05 | 0.0040 ± 0.0001 | 0.32 ± 0.01 | 0 | 0 | 0.0 | not resolved | vibrates |
| 300 | Cu | 54 | 54 | 0.14 | 0.0108 ± 0.0003 | 0.85 ± 0.03 | 0 | 0 | 0.3 | not resolved | vibrates |
| 300 | Y | 36 | 36 | 0.03 | 0.0044 ± 0.0001 | 0.35 ± 0.01 | 0 | 0 | 0.0 | not resolved | vibrates |
| 650 | O | 288 | 288 | 0.08 | 0.0166 ± 0.0001 | 1.31 ± 0.01 | 0 | 0 | 0.1 | not resolved | vibrates |
| 650 | V | 72 | 72 | 0.06 | 0.0092 ± 0.0001 | 0.73 ± 0.01 | 0 | 0 | 0.1 | not resolved | vibrates |
| 650 | Cu | 54 | 54 | 0.18 | 0.0322 ± 0.0011 | 2.54 ± 0.09 | 0 | 0 | 0.4 | not resolved | vibrates |
| 650 | Y | 36 | 36 | 0.03 | 0.0099 ± 0.0001 | 0.78 ± 0.01 | 0 | 0 | 0.1 | not resolved | vibrates |
| 975 | O | 288 | 288 | 0.09 | 0.0263 ± 0.0003 | 2.08 ± 0.02 | 0 | 0 | 0.2 | not resolved | vibrates |
| 975 | V | 72 | 72 | 0.07 | 0.0145 ± 0.0002 | 1.14 ± 0.02 | 0 | 0 | 0.1 | not resolved | vibrates |
| 975 | Cu | 54 | 54 | 0.37 | 0.0520 ± 0.0011 | 4.10 ± 0.08 | 0 | 0 | 0.6 | not resolved | vibrates |
| 975 | Y | 36 | 36 | 0.03 | 0.0157 ± 0.0003 | 1.24 ± 0.02 | 0 | 0 | 0.1 | not resolved | vibrates |
| 1300 | O | 288 | 288 | 0.09 | 0.0381 ± 0.0008 | 3.01 ± 0.07 | 0 | 0 | 0.2 | not resolved | vibrates |
| 1300 | V | 72 | 72 | 0.07 | 0.0214 ± 0.0005 | 1.69 ± 0.04 | 0 | 0 | 0.2 | not resolved | vibrates |
| 1300 | Cu | 54 | 50 | 0.23 | 0.0721 ± 0.0021 | 5.69 ± 0.17 | 0 | 0 | 0.6 | not resolved | vibrates |
| 1300 | Y | 36 | 36 | 0.05 | 0.0233 ± 0.0006 | 1.84 ± 0.04 | 0 | 0 | 0.1 | not resolved | vibrates |
| 1650 | O | 288 | 288 | 0.10 | 0.0543 ± 0.0006 | 4.29 ± 0.04 | 0 | 0 | 0.3 | not resolved | vibrates |
| 1650 | V | 72 | 72 | 0.08 | 0.0308 ± 0.0004 | 2.43 ± 0.03 | 0 | 0 | 0.2 | not resolved | vibrates |
| 1650 | Cu | 54 | 38 | 0.47 | 0.0961 ± 0.0030 | 7.59 ± 0.24 | 0 | 0 | 0.9 | not resolved | strays |
| 1650 | Y | 36 | 36 | 0.05 | 0.0338 ± 0.0006 | 2.67 ± 0.05 | 0 | 0 | 0.2 | not resolved | vibrates |

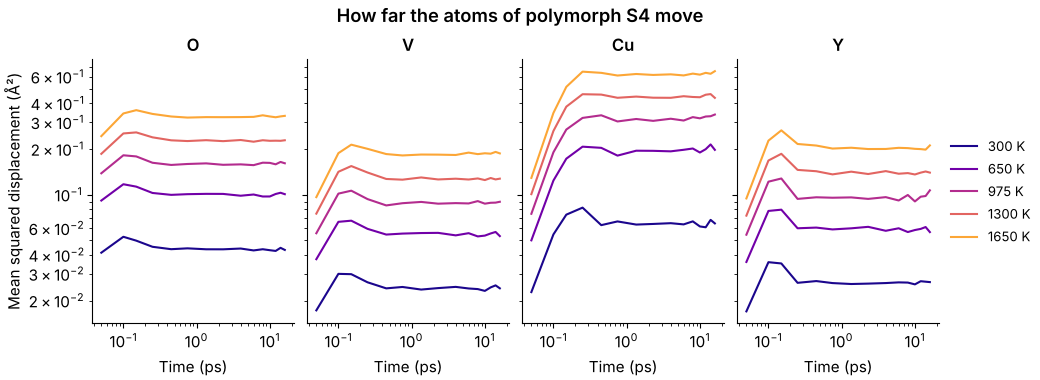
Each element's mean squared displacement against time in polymorph S4, with no defects put in. A level line is bounded motion, such as vibration or a group's turning, and one that keeps rising is hopping, diffusion or the sliding of layers or chains.

### Radial distributions

g(r) is the density of one element's atoms at a distance r from another's, over their mean density. It was gathered in the mean cell in steps of 0.05 Å, and is printed in steps of 0.1 Å from the first that isn't empty.

At 300 K:

| r (Å) | O–O | O–V | O–Cu | O–Y | V–V | V–Cu | V–Y | Cu–Cu | Cu–Y | Y–Y |
| --- | --- | --- | --- | --- | --- | --- | --- | --- | --- | --- |
| 1.55 | 0 | 0.05 | 0 | 0 | 0 | 0 | 0 | 0 | 0 | 0 |
| 1.65 | 0 | 5.33 | 0 | 0 | 0 | 0 | 0 | 0 | 0 | 0 |
| 1.75 | 0 | 13.20 | 0.06 | 0 | 0 | 0 | 0 | 0 | 0 | 0 |
| 1.85 | 0 | 1.00 | 3.12 | 0 | 0 | 0 | 0 | 0 | 0 | 0 |
| 1.95 | 0 | 0 | 7.77 | 0 | 0 | 0 | 0 | 0 | 0 | 0 |
| 2.05 | 0 | 0 | 3.75 | 0 | 0 | 0 | 0 | 0 | 0 | 0 |
| 2.15 | 0 | 0 | 1.26 | 0.46 | 0 | 0 | 0 | 0 | 0 | 0 |
| 2.25 | 0 | 0 | 0.53 | 5.19 | 0 | 0 | 0 | 0 | 0 | 0 |
| 2.35 | 0 | 0 | 0.29 | 8.88 | 0 | 0 | 0 | 0 | 0 | 0 |
| 2.45 | 0.04 | 0.01 | 0.18 | 4.83 | 0 | 0 | 0 | 0 | 0 | 0 |
| 2.55 | 0.48 | 0.05 | 0.18 | 1.32 | 0 | 0 | 0 | 0 | 0 | 0 |
| 2.65 | 2.37 | 0.25 | 0.29 | 0.22 | 0 | 0 | 0 | 0 | 0 | 0 |
| 2.75 | 4.47 | 0.73 | 0.46 | 0.03 | 0 | 0.01 | 0 | 0 | 0 | 0 |
| 2.85 | 4.43 | 1.35 | 0.58 | 0 | 0 | 0.13 | 0 | 0.04 | 0 | 0 |
| 2.95 | 2.80 | 1.44 | 0.58 | 0 | 0 | 0.89 | 0 | 0.23 | 0 | 0 |
| 3.05 | 1.39 | 1.03 | 0.59 | 0 | 0 | 2.91 | 0 | 1.48 | 0.08 | 0 |
| 3.15 | 0.84 | 0.54 | 0.59 | 0 | 0 | 5.59 | 0 | 3.97 | 1.02 | 0 |
| 3.25 | 0.61 | 0.30 | 0.58 | 0.01 | 0 | 5.84 | 0 | 3.49 | 3.41 | 0 |
| 3.35 | 0.49 | 0.16 | 0.62 | 0.11 | 0.01 | 4.36 | 0.31 | 0.97 | 2.35 | 0 |
| 3.45 | 0.49 | 0.23 | 0.75 | 0.51 | 0.09 | 3.03 | 3.20 | 0.29 | 0.36 | 0.06 |
| 3.55 | 0.62 | 0.32 | 0.95 | 0.97 | 0.81 | 2.12 | 8.42 | 1.03 | 0.02 | 1.49 |
| 3.65 | 0.68 | 0.62 | 1.14 | 1.10 | 3.18 | 0.76 | 10.30 | 1.97 | 0 | 7.80 |
| 3.75 | 0.68 | 1.66 | 1.41 | 0.60 | 5.15 | 0.64 | 7.46 | 1.97 | 0 | 10.07 |
| 3.85 | 0.67 | 2.71 | 1.65 | 0.34 | 3.85 | 1.21 | 2.70 | 1.64 | 0 | 4.77 |
| 3.95 | 0.52 | 2.24 | 1.47 | 0.48 | 1.21 | 1.32 | 1.69 | 1.12 | 0.01 | 0.88 |
| 4.05 | 0.41 | 1.39 | 1.14 | 0.74 | 0.13 | 0.94 | 0.60 | 0.94 | 0.08 | 0.05 |
| 4.15 | 0.47 | 0.79 | 1.03 | 1.30 | 0 | 0.47 | 0.08 | 1.00 | 0.45 | 0 |
| 4.25 | 0.53 | 0.57 | 0.89 | 2.20 | 0 | 0.21 | 0 | 1.22 | 1.04 | 0 |
| 4.35 | 0.71 | 0.96 | 0.83 | 2.30 | 0 | 0.03 | 0 | 1.57 | 1.26 | 0 |
| 4.45 | 0.96 | 1.38 | 0.99 | 1.63 | 0 | 0.01 | 0 | 1.71 | 0.86 | 0 |
| 4.55 | 1.07 | 1.24 | 1.72 | 1.13 | 0 | 0 | 0 | 1.46 | 0.35 | 0 |
| 4.65 | 1.11 | 1.12 | 1.96 | 0.89 | 0.04 | 0.01 | 0 | 1.62 | 0.20 | 0 |
| 4.75 | 1.06 | 0.98 | 1.56 | 0.97 | 0.39 | 0.10 | 0 | 1.68 | 0.72 | 0 |
| 4.85 | 1.04 | 0.68 | 1.04 | 1.57 | 1.09 | 0.33 | 0 | 1.32 | 1.11 | 0.02 |
| 4.95 | 1.17 | 0.55 | 0.79 | 2.35 | 1.95 | 0.57 | 0 | 0.91 | 0.93 | 0.50 |
| 5.05 | 1.63 | 0.74 | 0.64 | 2.15 | 3.15 | 0.55 | 0 | 1.37 | 0.35 | 2.37 |
| 5.15 | 1.91 | 1.06 | 0.44 | 1.17 | 3.31 | 0.37 | 0 | 1.70 | 0.04 | 3.69 |
| 5.25 | 1.68 | 1.25 | 0.35 | 0.50 | 1.30 | 0.52 | 0.03 | 1.09 | 0 | 1.94 |
| 5.35 | 1.28 | 1.15 | 0.50 | 0.38 | 0.17 | 1.10 | 0.33 | 0.49 | 0.01 | 0.30 |
| 5.45 | 0.99 | 0.97 | 0.73 | 0.44 | 0.01 | 1.85 | 1.11 | 0.18 | 0.12 | 0.01 |
| 5.55 | 0.95 | 0.67 | 0.88 | 0.43 | 0 | 1.83 | 1.51 | 0.07 | 0.77 | 0 |
| 5.65 | 0.94 | 0.70 | 0.91 | 0.26 | 0 | 1.52 | 0.69 | 0.02 | 2.26 | 0 |
| 5.75 | 0.85 | 1.15 | 0.89 | 0.15 | 0.01 | 1.22 | 0.14 | 0.02 | 3.85 | 0 |
| 5.85 | 0.70 | 1.23 | 0.98 | 0.40 | 0.13 | 0.66 | 0.01 | 0.01 | 3.91 | 0 |
| 5.95 | 0.55 | 1.19 | 1.00 | 0.82 | 0.63 | 0.37 | 0.03 | 0.01 | 2.84 | 0 |

At 650 K:

| r (Å) | O–O | O–V | O–Cu | O–Y | V–V | V–Cu | V–Y | Cu–Cu | Cu–Y | Y–Y |
| --- | --- | --- | --- | --- | --- | --- | --- | --- | --- | --- |
| 1.55 | 0 | 0.18 | 0 | 0 | 0 | 0 | 0 | 0 | 0 | 0 |
| 1.65 | 0 | 5.98 | 0 | 0 | 0 | 0 | 0 | 0 | 0 | 0 |
| 1.75 | 0 | 11.39 | 0.44 | 0 | 0 | 0 | 0 | 0 | 0 | 0 |
| 1.85 | 0 | 2.07 | 3.74 | 0 | 0 | 0 | 0 | 0 | 0 | 0 |
| 1.95 | 0 | 0.07 | 6.02 | 0 | 0 | 0 | 0 | 0 | 0 | 0 |
| 2.05 | 0 | 0 | 3.59 | 0.08 | 0 | 0 | 0 | 0 | 0 | 0 |
| 2.15 | 0 | 0 | 1.58 | 1.32 | 0 | 0 | 0 | 0 | 0 | 0 |
| 2.25 | 0 | 0 | 0.73 | 5.06 | 0 | 0 | 0 | 0 | 0 | 0 |
| 2.35 | 0.02 | 0.01 | 0.42 | 6.85 | 0 | 0 | 0 | 0 | 0 | 0 |
| 2.45 | 0.20 | 0.05 | 0.32 | 4.54 | 0 | 0 | 0 | 0 | 0 | 0 |
| 2.55 | 0.91 | 0.16 | 0.32 | 2.05 | 0 | 0 | 0 | 0 | 0 | 0 |
| 2.65 | 2.39 | 0.36 | 0.36 | 0.75 | 0 | 0.01 | 0 | 0.07 | 0 | 0 |
| 2.75 | 3.82 | 0.69 | 0.45 | 0.22 | 0 | 0.10 | 0 | 0.18 | 0 | 0 |
| 2.85 | 3.88 | 1.02 | 0.50 | 0.05 | 0 | 0.43 | 0 | 0.51 | 0 | 0 |
| 2.95 | 2.76 | 1.17 | 0.54 | 0.01 | 0 | 1.15 | 0 | 1.12 | 0.01 | 0 |
| 3.05 | 1.65 | 0.99 | 0.59 | 0.01 | 0 | 2.75 | 0 | 1.73 | 0.25 | 0 |
| 3.15 | 1.00 | 0.71 | 0.61 | 0.03 | 0 | 4.60 | 0 | 2.66 | 1.16 | 0 |
| 3.25 | 0.70 | 0.43 | 0.63 | 0.11 | 0.01 | 5.00 | 0.12 | 2.47 | 2.10 | 0 |
| 3.35 | 0.58 | 0.27 | 0.67 | 0.25 | 0.03 | 4.26 | 0.93 | 1.77 | 2.14 | 0 |
| 3.45 | 0.57 | 0.31 | 0.71 | 0.55 | 0.35 | 3.26 | 3.58 | 1.20 | 1.11 | 0.40 |
| 3.55 | 0.60 | 0.52 | 0.93 | 0.75 | 1.21 | 2.21 | 6.88 | 1.12 | 0.34 | 2.55 |
| 3.65 | 0.62 | 0.93 | 1.17 | 0.81 | 2.88 | 1.41 | 8.89 | 1.57 | 0.08 | 6.22 |
| 3.75 | 0.65 | 1.57 | 1.35 | 0.68 | 3.90 | 1.22 | 7.32 | 1.57 | 0.02 | 8.09 |
| 3.85 | 0.63 | 2.04 | 1.44 | 0.55 | 3.44 | 1.17 | 4.12 | 1.39 | 0.03 | 5.30 |
| 3.95 | 0.54 | 1.96 | 1.36 | 0.59 | 1.89 | 0.98 | 1.88 | 1.20 | 0.06 | 1.98 |
| 4.05 | 0.47 | 1.52 | 1.18 | 0.82 | 0.63 | 0.86 | 0.80 | 1.29 | 0.19 | 0.59 |
| 4.15 | 0.48 | 1.00 | 1.05 | 1.32 | 0.11 | 0.56 | 0.24 | 1.25 | 0.37 | 0.05 |
| 4.25 | 0.57 | 0.80 | 0.98 | 1.82 | 0.01 | 0.28 | 0.07 | 1.48 | 0.63 | 0 |
| 4.35 | 0.72 | 0.93 | 1.08 | 1.96 | 0 | 0.12 | 0.01 | 1.33 | 0.84 | 0 |
| 4.45 | 0.90 | 1.16 | 1.30 | 1.69 | 0 | 0.06 | 0 | 1.36 | 0.79 | 0 |
| 4.55 | 1.02 | 1.20 | 1.57 | 1.26 | 0.04 | 0.05 | 0 | 1.32 | 0.63 | 0 |
| 4.65 | 1.08 | 1.09 | 1.67 | 1.02 | 0.18 | 0.11 | 0 | 1.35 | 0.64 | 0 |
| 4.75 | 1.09 | 0.97 | 1.41 | 1.18 | 0.49 | 0.21 | 0 | 1.40 | 0.79 | 0.05 |
| 4.85 | 1.14 | 0.78 | 1.08 | 1.53 | 1.07 | 0.36 | 0 | 1.44 | 0.85 | 0.26 |
| 4.95 | 1.27 | 0.70 | 0.82 | 1.94 | 1.86 | 0.47 | 0 | 1.24 | 0.80 | 0.74 |
| 5.05 | 1.48 | 0.77 | 0.65 | 1.93 | 2.63 | 0.53 | 0 | 1.38 | 0.50 | 1.99 |
| 5.15 | 1.63 | 0.98 | 0.53 | 1.38 | 2.67 | 0.60 | 0.02 | 1.22 | 0.21 | 2.62 |
| 5.25 | 1.60 | 1.13 | 0.53 | 0.80 | 1.74 | 0.74 | 0.12 | 1.01 | 0.12 | 1.88 |
| 5.35 | 1.38 | 1.15 | 0.56 | 0.48 | 0.62 | 1.10 | 0.41 | 0.65 | 0.18 | 1.05 |
| 5.45 | 1.13 | 0.99 | 0.66 | 0.41 | 0.13 | 1.31 | 0.90 | 0.36 | 0.44 | 0.24 |
| 5.55 | 0.99 | 0.84 | 0.77 | 0.37 | 0.03 | 1.44 | 1.06 | 0.22 | 1.02 | 0.04 |
| 5.65 | 0.89 | 0.84 | 0.83 | 0.29 | 0.01 | 1.43 | 0.82 | 0.17 | 2.04 | 0 |
| 5.75 | 0.81 | 1.03 | 0.90 | 0.31 | 0.05 | 1.21 | 0.38 | 0.15 | 2.86 | 0 |
| 5.85 | 0.73 | 1.17 | 0.94 | 0.45 | 0.21 | 0.83 | 0.13 | 0.17 | 3.14 | 0 |
| 5.95 | 0.67 | 1.13 | 1.00 | 0.72 | 0.66 | 0.56 | 0.12 | 0.23 | 2.95 | 0.03 |

At 975 K:

| r (Å) | O–O | O–V | O–Cu | O–Y | V–V | V–Cu | V–Y | Cu–Cu | Cu–Y | Y–Y |
| --- | --- | --- | --- | --- | --- | --- | --- | --- | --- | --- |
| 1.55 | 0 | 0.31 | 0 | 0 | 0 | 0 | 0 | 0 | 0 | 0 |
| 1.65 | 0 | 6.25 | 0.02 | 0 | 0 | 0 | 0 | 0 | 0 | 0 |
| 1.75 | 0 | 10.00 | 0.80 | 0 | 0 | 0 | 0 | 0 | 0 | 0 |
| 1.85 | 0 | 2.99 | 3.86 | 0 | 0 | 0 | 0 | 0 | 0 | 0 |
| 1.95 | 0 | 0.22 | 5.02 | 0.01 | 0 | 0 | 0 | 0 | 0 | 0 |
| 2.05 | 0 | 0.01 | 3.31 | 0.26 | 0 | 0 | 0 | 0 | 0 | 0 |
| 2.15 | 0 | 0 | 1.78 | 1.91 | 0 | 0 | 0 | 0 | 0 | 0 |
| 2.25 | 0.01 | 0.01 | 0.95 | 4.79 | 0 | 0 | 0 | 0 | 0 | 0 |
| 2.35 | 0.08 | 0.05 | 0.58 | 5.55 | 0 | 0 | 0 | 0 | 0 | 0 |
| 2.45 | 0.37 | 0.11 | 0.43 | 4.33 | 0 | 0 | 0 | 0.01 | 0 | 0 |
| 2.55 | 1.12 | 0.20 | 0.40 | 2.34 | 0 | 0 | 0 | 0.07 | 0 | 0 |
| 2.65 | 2.40 | 0.42 | 0.41 | 1.09 | 0 | 0.04 | 0 | 0.19 | 0 | 0 |
| 2.75 | 3.39 | 0.66 | 0.43 | 0.42 | 0 | 0.18 | 0 | 0.41 | 0 | 0 |
| 2.85 | 3.44 | 0.88 | 0.46 | 0.16 | 0 | 0.58 | 0 | 0.85 | 0 | 0 |
| 2.95 | 2.71 | 1.00 | 0.51 | 0.07 | 0 | 1.43 | 0 | 1.06 | 0.06 | 0 |
| 3.05 | 1.83 | 0.92 | 0.57 | 0.05 | 0 | 2.71 | 0 | 1.91 | 0.29 | 0 |
| 3.15 | 1.16 | 0.71 | 0.63 | 0.09 | 0 | 4.11 | 0.05 | 2.07 | 0.99 | 0 |
| 3.25 | 0.79 | 0.51 | 0.61 | 0.17 | 0.03 | 4.44 | 0.24 | 2.34 | 1.61 | 0.03 |
| 3.35 | 0.64 | 0.37 | 0.68 | 0.32 | 0.16 | 4.01 | 1.35 | 1.91 | 1.79 | 0.10 |
| 3.45 | 0.58 | 0.42 | 0.74 | 0.48 | 0.56 | 3.02 | 3.63 | 1.56 | 1.22 | 0.65 |
| 3.55 | 0.57 | 0.60 | 0.91 | 0.65 | 1.39 | 2.35 | 6.32 | 1.44 | 0.71 | 2.84 |
| 3.65 | 0.61 | 0.94 | 1.13 | 0.71 | 2.42 | 1.80 | 7.88 | 1.46 | 0.28 | 5.36 |
| 3.75 | 0.64 | 1.42 | 1.31 | 0.70 | 3.17 | 1.44 | 7.03 | 1.37 | 0.14 | 6.93 |
| 3.85 | 0.61 | 1.80 | 1.34 | 0.63 | 3.15 | 1.26 | 4.44 | 1.37 | 0.07 | 5.04 |
| 3.95 | 0.56 | 1.82 | 1.28 | 0.70 | 2.18 | 1.02 | 2.28 | 1.20 | 0.12 | 2.81 |
| 4.05 | 0.51 | 1.51 | 1.18 | 0.89 | 0.99 | 0.88 | 1.11 | 1.21 | 0.20 | 1.02 |
| 4.15 | 0.52 | 1.14 | 1.14 | 1.26 | 0.36 | 0.54 | 0.45 | 1.26 | 0.35 | 0.35 |
| 4.25 | 0.63 | 0.95 | 1.08 | 1.63 | 0.10 | 0.33 | 0.15 | 1.35 | 0.46 | 0.05 |
| 4.35 | 0.73 | 0.95 | 1.17 | 1.80 | 0.02 | 0.19 | 0.05 | 1.17 | 0.58 | 0.04 |
| 4.45 | 0.86 | 1.10 | 1.37 | 1.65 | 0.02 | 0.15 | 0.01 | 1.36 | 0.67 | 0.01 |
| 4.55 | 0.98 | 1.16 | 1.53 | 1.32 | 0.05 | 0.13 | 0 | 1.36 | 0.71 | 0.01 |
| 4.65 | 1.06 | 1.10 | 1.49 | 1.15 | 0.18 | 0.16 | 0 | 1.37 | 0.76 | 0.04 |
| 4.75 | 1.10 | 0.99 | 1.35 | 1.23 | 0.49 | 0.24 | 0 | 1.33 | 0.77 | 0.18 |
| 4.85 | 1.17 | 0.84 | 1.06 | 1.48 | 1.00 | 0.34 | 0 | 1.17 | 0.78 | 0.37 |
| 4.95 | 1.28 | 0.74 | 0.82 | 1.79 | 1.77 | 0.46 | 0 | 1.43 | 0.79 | 1.05 |
| 5.05 | 1.42 | 0.79 | 0.69 | 1.76 | 2.44 | 0.55 | 0.01 | 1.36 | 0.58 | 1.86 |
| 5.15 | 1.52 | 0.91 | 0.62 | 1.42 | 2.52 | 0.68 | 0.04 | 1.18 | 0.33 | 1.90 |
| 5.25 | 1.51 | 1.06 | 0.61 | 0.97 | 1.77 | 0.77 | 0.13 | 0.89 | 0.28 | 1.72 |
| 5.35 | 1.39 | 1.05 | 0.61 | 0.63 | 0.85 | 0.96 | 0.36 | 0.78 | 0.32 | 1.09 |
| 5.45 | 1.20 | 1.01 | 0.68 | 0.44 | 0.31 | 1.10 | 0.72 | 0.48 | 0.63 | 0.49 |
| 5.55 | 1.03 | 0.94 | 0.75 | 0.35 | 0.07 | 1.30 | 0.86 | 0.31 | 1.08 | 0.22 |
| 5.65 | 0.92 | 0.93 | 0.83 | 0.33 | 0.04 | 1.28 | 0.82 | 0.29 | 1.81 | 0.02 |
| 5.75 | 0.82 | 1.03 | 0.89 | 0.35 | 0.09 | 1.23 | 0.52 | 0.26 | 2.36 | 0.01 |
| 5.85 | 0.77 | 1.12 | 0.88 | 0.48 | 0.27 | 0.96 | 0.28 | 0.30 | 2.79 | 0.02 |
| 5.95 | 0.70 | 1.12 | 0.96 | 0.66 | 0.70 | 0.77 | 0.29 | 0.37 | 2.76 | 0.07 |

At 1300 K:

| r (Å) | O–O | O–V | O–Cu | O–Y | V–V | V–Cu | V–Y | Cu–Cu | Cu–Y | Y–Y |
| --- | --- | --- | --- | --- | --- | --- | --- | --- | --- | --- |
| 1.55 | 0 | 0.56 | 0 | 0 | 0 | 0 | 0 | 0 | 0 | 0 |
| 1.65 | 0 | 6.26 | 0.06 | 0 | 0 | 0 | 0 | 0 | 0 | 0 |
| 1.75 | 0 | 9.08 | 1.08 | 0 | 0 | 0 | 0 | 0 | 0 | 0 |
| 1.85 | 0 | 3.44 | 3.62 | 0 | 0 | 0 | 0 | 0 | 0 | 0 |
| 1.95 | 0 | 0.53 | 4.56 | 0.03 | 0 | 0 | 0 | 0 | 0 | 0 |
| 2.05 | 0 | 0.04 | 3.13 | 0.52 | 0 | 0 | 0 | 0 | 0 | 0 |
| 2.15 | 0 | 0.02 | 1.81 | 2.32 | 0 | 0 | 0 | 0 | 0 | 0 |
| 2.25 | 0.03 | 0.04 | 1.04 | 4.33 | 0 | 0 | 0 | 0 | 0 | 0 |
| 2.35 | 0.16 | 0.09 | 0.75 | 4.93 | 0 | 0 | 0 | 0 | 0 | 0 |
| 2.45 | 0.54 | 0.15 | 0.52 | 3.93 | 0 | 0 | 0 | 0.05 | 0 | 0 |
| 2.55 | 1.30 | 0.27 | 0.49 | 2.39 | 0 | 0.02 | 0 | 0.11 | 0 | 0 |
| 2.65 | 2.27 | 0.44 | 0.45 | 1.32 | 0 | 0.10 | 0 | 0.33 | 0 | 0 |
| 2.75 | 3.12 | 0.60 | 0.46 | 0.62 | 0 | 0.27 | 0 | 0.47 | 0.01 | 0 |
| 2.85 | 3.13 | 0.77 | 0.49 | 0.34 | 0 | 0.69 | 0 | 0.80 | 0.01 | 0 |
| 2.95 | 2.62 | 0.83 | 0.53 | 0.18 | 0 | 1.45 | 0 | 1.29 | 0.13 | 0 |
| 3.05 | 1.84 | 0.86 | 0.55 | 0.13 | 0 | 2.64 | 0.02 | 1.65 | 0.34 | 0 |
| 3.15 | 1.24 | 0.73 | 0.58 | 0.13 | 0.03 | 3.59 | 0.10 | 2.18 | 0.86 | 0 |
| 3.25 | 0.91 | 0.55 | 0.68 | 0.22 | 0.08 | 4.23 | 0.59 | 2.00 | 1.35 | 0.03 |
| 3.35 | 0.71 | 0.48 | 0.68 | 0.33 | 0.24 | 3.88 | 1.67 | 1.89 | 1.38 | 0.32 |
| 3.45 | 0.62 | 0.52 | 0.77 | 0.49 | 0.72 | 3.27 | 3.58 | 1.77 | 1.14 | 1.24 |
| 3.55 | 0.62 | 0.69 | 0.91 | 0.56 | 1.40 | 2.49 | 5.72 | 1.67 | 0.92 | 2.81 |
| 3.65 | 0.61 | 0.98 | 1.06 | 0.61 | 2.12 | 1.83 | 6.79 | 1.49 | 0.52 | 4.30 |
| 3.75 | 0.63 | 1.32 | 1.22 | 0.70 | 2.73 | 1.48 | 6.57 | 1.38 | 0.25 | 5.44 |
| 3.85 | 0.60 | 1.58 | 1.28 | 0.68 | 2.81 | 1.26 | 4.62 | 1.33 | 0.16 | 5.12 |
| 3.95 | 0.57 | 1.65 | 1.25 | 0.76 | 2.28 | 0.96 | 2.84 | 1.33 | 0.18 | 3.39 |
| 4.05 | 0.55 | 1.50 | 1.21 | 0.96 | 1.27 | 0.79 | 1.50 | 1.28 | 0.17 | 1.67 |
| 4.15 | 0.57 | 1.27 | 1.19 | 1.22 | 0.60 | 0.62 | 0.66 | 1.23 | 0.32 | 0.67 |
| 4.25 | 0.63 | 1.05 | 1.16 | 1.49 | 0.20 | 0.42 | 0.26 | 1.30 | 0.39 | 0.19 |
| 4.35 | 0.75 | 1.02 | 1.23 | 1.66 | 0.07 | 0.30 | 0.11 | 1.32 | 0.45 | 0.08 |
| 4.45 | 0.84 | 1.08 | 1.32 | 1.56 | 0.05 | 0.22 | 0.05 | 1.33 | 0.65 | 0.03 |
| 4.55 | 0.95 | 1.08 | 1.44 | 1.38 | 0.10 | 0.21 | 0.02 | 1.29 | 0.63 | 0.03 |
| 4.65 | 1.02 | 1.08 | 1.44 | 1.25 | 0.28 | 0.20 | 0 | 1.24 | 0.72 | 0.14 |
| 4.75 | 1.11 | 0.99 | 1.27 | 1.37 | 0.57 | 0.25 | 0 | 1.33 | 0.77 | 0.29 |
| 4.85 | 1.18 | 0.88 | 1.07 | 1.48 | 1.00 | 0.32 | 0 | 1.26 | 0.84 | 0.72 |
| 4.95 | 1.28 | 0.82 | 0.90 | 1.58 | 1.50 | 0.44 | 0 | 1.34 | 0.77 | 1.12 |
| 5.05 | 1.36 | 0.82 | 0.75 | 1.62 | 2.10 | 0.55 | 0.02 | 1.21 | 0.62 | 1.38 |
| 5.15 | 1.44 | 0.91 | 0.66 | 1.37 | 2.20 | 0.65 | 0.05 | 1.11 | 0.47 | 1.58 |
| 5.25 | 1.45 | 0.99 | 0.65 | 1.04 | 1.79 | 0.82 | 0.16 | 0.95 | 0.38 | 1.49 |
| 5.35 | 1.35 | 1.02 | 0.67 | 0.74 | 1.13 | 0.92 | 0.37 | 0.71 | 0.50 | 1.04 |
| 5.45 | 1.24 | 0.99 | 0.69 | 0.55 | 0.56 | 0.95 | 0.53 | 0.50 | 0.65 | 0.71 |
| 5.55 | 1.09 | 0.98 | 0.74 | 0.42 | 0.21 | 1.13 | 0.76 | 0.41 | 1.10 | 0.33 |
| 5.65 | 0.95 | 1.00 | 0.80 | 0.40 | 0.13 | 1.23 | 0.68 | 0.36 | 1.59 | 0.15 |
| 5.75 | 0.86 | 1.02 | 0.83 | 0.41 | 0.19 | 1.16 | 0.62 | 0.32 | 2.14 | 0.07 |
| 5.85 | 0.78 | 1.08 | 0.91 | 0.51 | 0.35 | 1.08 | 0.47 | 0.41 | 2.50 | 0.04 |
| 5.95 | 0.75 | 1.05 | 0.95 | 0.63 | 0.65 | 0.89 | 0.43 | 0.47 | 2.62 | 0.14 |

At 1650 K:

| r (Å) | O–O | O–V | O–Cu | O–Y | V–V | V–Cu | V–Y | Cu–Cu | Cu–Y | Y–Y |
| --- | --- | --- | --- | --- | --- | --- | --- | --- | --- | --- |
| 1.45 | 0 | 0.02 | 0 | 0 | 0 | 0 | 0 | 0 | 0 | 0 |
| 1.55 | 0 | 0.83 | 0 | 0 | 0 | 0 | 0 | 0 | 0 | 0 |
| 1.65 | 0 | 6.07 | 0.18 | 0 | 0 | 0 | 0 | 0 | 0 | 0 |
| 1.75 | 0 | 8.29 | 1.38 | 0 | 0 | 0 | 0 | 0 | 0 | 0 |
| 1.85 | 0 | 3.81 | 3.53 | 0 | 0 | 0 | 0 | 0 | 0 | 0 |
| 1.95 | 0 | 0.90 | 4.01 | 0.09 | 0 | 0 | 0 | 0 | 0 | 0 |
| 2.05 | 0 | 0.13 | 2.90 | 0.83 | 0 | 0 | 0 | 0 | 0 | 0 |
| 2.15 | 0.01 | 0.07 | 1.82 | 2.53 | 0 | 0 | 0 | 0 | 0 | 0 |
| 2.25 | 0.08 | 0.08 | 1.17 | 3.89 | 0 | 0 | 0 | 0 | 0 | 0 |
| 2.35 | 0.27 | 0.14 | 0.80 | 4.41 | 0 | 0 | 0 | 0.02 | 0 | 0 |
| 2.45 | 0.66 | 0.20 | 0.64 | 3.58 | 0 | 0.02 | 0 | 0.09 | 0.01 | 0 |
| 2.55 | 1.42 | 0.28 | 0.53 | 2.27 | 0 | 0.08 | 0 | 0.15 | 0 | 0 |
| 2.65 | 2.18 | 0.39 | 0.51 | 1.47 | 0 | 0.19 | 0 | 0.33 | 0 | 0 |
| 2.75 | 2.79 | 0.54 | 0.49 | 0.90 | 0 | 0.44 | 0 | 0.62 | 0.01 | 0 |
| 2.85 | 2.83 | 0.68 | 0.48 | 0.52 | 0 | 0.96 | 0 | 1.01 | 0.02 | 0 |
| 2.95 | 2.44 | 0.73 | 0.55 | 0.33 | 0 | 1.61 | 0 | 1.20 | 0.14 | 0 |
| 3.05 | 1.92 | 0.77 | 0.56 | 0.23 | 0.03 | 2.42 | 0.05 | 1.54 | 0.45 | 0.01 |
| 3.15 | 1.37 | 0.68 | 0.61 | 0.23 | 0.07 | 3.41 | 0.20 | 1.79 | 0.70 | 0.03 |
| 3.25 | 1.02 | 0.63 | 0.65 | 0.27 | 0.18 | 3.84 | 0.74 | 2.08 | 1.10 | 0.03 |
| 3.35 | 0.82 | 0.60 | 0.72 | 0.35 | 0.42 | 3.73 | 1.84 | 1.94 | 1.20 | 0.54 |
| 3.45 | 0.68 | 0.65 | 0.78 | 0.43 | 0.81 | 3.13 | 3.62 | 1.97 | 1.09 | 1.27 |
| 3.55 | 0.65 | 0.75 | 0.92 | 0.55 | 1.29 | 2.43 | 5.28 | 1.67 | 0.94 | 2.61 |
| 3.65 | 0.63 | 0.99 | 1.03 | 0.61 | 1.77 | 1.84 | 6.12 | 1.52 | 0.62 | 4.05 |
| 3.75 | 0.60 | 1.21 | 1.16 | 0.66 | 2.35 | 1.46 | 5.77 | 1.63 | 0.39 | 4.67 |
| 3.85 | 0.57 | 1.43 | 1.24 | 0.75 | 2.51 | 1.18 | 4.73 | 1.20 | 0.27 | 4.71 |
| 3.95 | 0.58 | 1.49 | 1.23 | 0.85 | 2.05 | 1.11 | 3.20 | 1.30 | 0.27 | 3.65 |
| 4.05 | 0.56 | 1.47 | 1.19 | 1.00 | 1.49 | 0.83 | 1.79 | 1.20 | 0.29 | 1.97 |
| 4.15 | 0.59 | 1.28 | 1.18 | 1.19 | 0.91 | 0.67 | 1.03 | 1.31 | 0.27 | 1.16 |
| 4.25 | 0.65 | 1.15 | 1.22 | 1.36 | 0.48 | 0.52 | 0.49 | 1.22 | 0.37 | 0.35 |
| 4.35 | 0.75 | 1.09 | 1.25 | 1.45 | 0.21 | 0.39 | 0.25 | 1.35 | 0.41 | 0.22 |
| 4.45 | 0.84 | 1.08 | 1.35 | 1.50 | 0.13 | 0.34 | 0.11 | 1.34 | 0.50 | 0.08 |
| 4.55 | 0.94 | 1.06 | 1.38 | 1.40 | 0.18 | 0.28 | 0.03 | 1.26 | 0.65 | 0.10 |
| 4.65 | 1.03 | 1.04 | 1.33 | 1.33 | 0.32 | 0.27 | 0.02 | 1.19 | 0.73 | 0.19 |
| 4.75 | 1.09 | 0.97 | 1.24 | 1.31 | 0.56 | 0.30 | 0 | 1.32 | 0.79 | 0.39 |
| 4.85 | 1.18 | 0.93 | 1.10 | 1.40 | 0.99 | 0.37 | 0 | 1.09 | 0.75 | 0.63 |
| 4.95 | 1.24 | 0.88 | 0.89 | 1.57 | 1.44 | 0.44 | 0.01 | 1.25 | 0.66 | 1.15 |
| 5.05 | 1.33 | 0.87 | 0.81 | 1.53 | 1.81 | 0.52 | 0.03 | 1.16 | 0.63 | 1.13 |
| 5.15 | 1.37 | 0.89 | 0.74 | 1.39 | 1.98 | 0.61 | 0.08 | 1.09 | 0.57 | 1.52 |
| 5.25 | 1.39 | 0.94 | 0.70 | 1.11 | 1.67 | 0.71 | 0.15 | 0.89 | 0.49 | 1.32 |
| 5.35 | 1.33 | 0.98 | 0.71 | 0.84 | 1.25 | 0.84 | 0.30 | 0.77 | 0.63 | 1.08 |
| 5.45 | 1.23 | 1.01 | 0.74 | 0.65 | 0.74 | 0.97 | 0.46 | 0.63 | 0.85 | 0.73 |
| 5.55 | 1.14 | 1.00 | 0.76 | 0.51 | 0.42 | 1.07 | 0.56 | 0.59 | 1.10 | 0.51 |
| 5.65 | 0.99 | 1.01 | 0.80 | 0.45 | 0.25 | 1.14 | 0.62 | 0.49 | 1.52 | 0.23 |
| 5.75 | 0.92 | 1.05 | 0.82 | 0.45 | 0.25 | 1.14 | 0.62 | 0.45 | 1.93 | 0.11 |
| 5.85 | 0.83 | 1.07 | 0.89 | 0.52 | 0.40 | 1.06 | 0.60 | 0.52 | 2.26 | 0.08 |
| 5.95 | 0.79 | 1.05 | 0.94 | 0.62 | 0.71 | 1.00 | 0.62 | 0.55 | 2.47 | 0.20 |

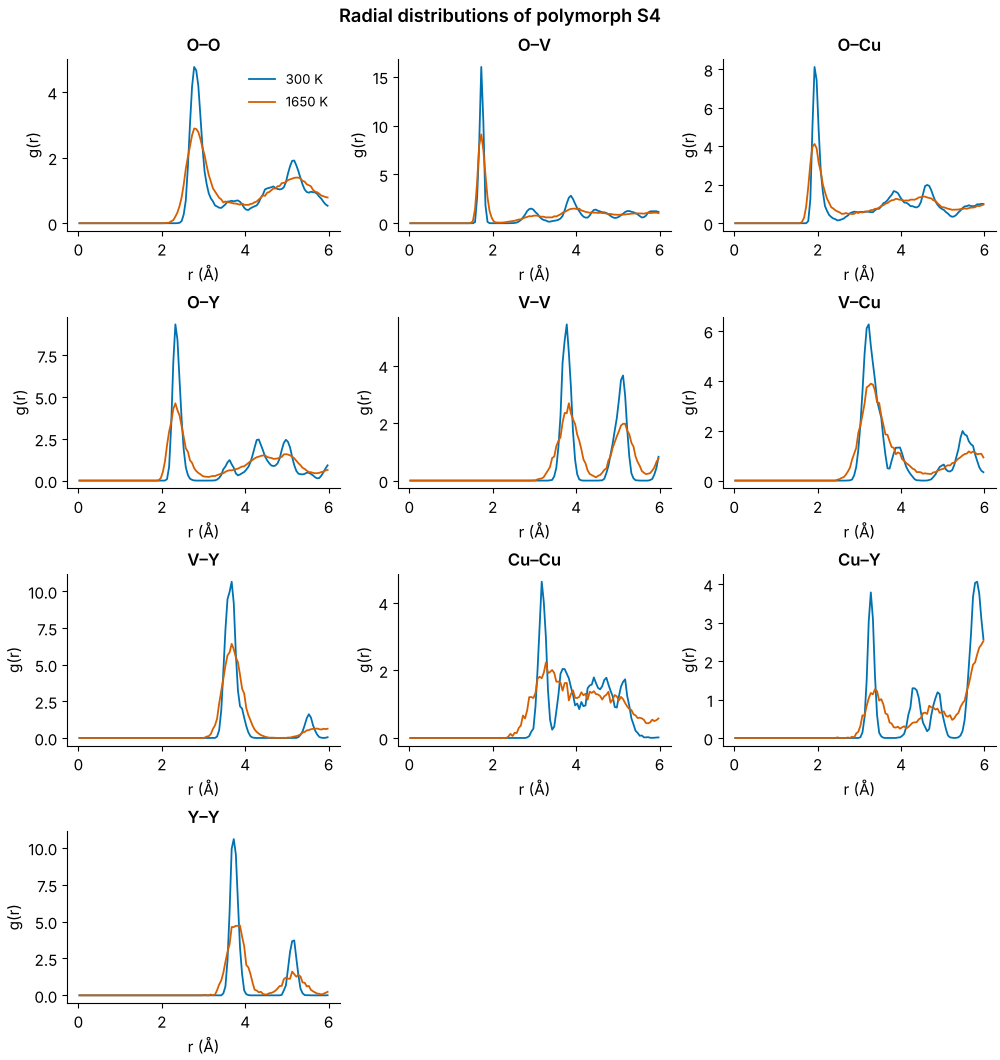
The radial distribution of each pair of elements in polymorph S4, at 300 and 1650 K.

The number of neighbours is the integral of 4πr²ρ g(r) out to the minimum after the first peak, on the finer steps. A peak under 0.8 doesn't count, and a pair is left out unless g(r), smoothed, then falls to under 1 and under 0.6 of the peak within the range gathered.

| T (K) | Pair | Peak (Å) | Height | Minimum (Å) | Of the second round the first | Of the first round the second |
| --- | --- | --- | --- | --- | --- | --- |
| 300 | O–O | 2.78 | 4.8 | 4.10 | 13.98 | 13.98 |
| 650 | O–O | 2.83 | 4.1 | 4.10 | 13.92 | 13.92 |
| 975 | O–O | 2.83 | 3.6 | 4.10 | 13.81 | 13.81 |
| 1300 | O–O | 2.78 | 3.3 | 4.10 | 13.74 | 13.74 |
| 1650 | O–O | 2.78 | 2.9 | 4.05 | 13.28 | 13.28 |
| 300 | O–V | 1.73 | 16.0 | 2.10 | 1.00 | 4.00 |
| 650 | O–V | 1.73 | 13.3 | 2.15 | 1.00 | 4.00 |
| 975 | O–V | 1.73 | 11.5 | 2.15 | 1.00 | 4.00 |
| 1300 | O–V | 1.73 | 10.2 | 2.20 | 1.00 | 4.01 |
| 1650 | O–V | 1.73 | 9.1 | 2.20 | 1.01 | 4.02 |
| 300 | O–Cu | 1.93 | 8.1 | 2.50 | 0.86 | 4.61 |
| 650 | O–Cu | 1.93 | 6.3 | 2.55 | 0.87 | 4.64 |
| 975 | O–Cu | 1.93 | 5.3 | 2.60 | 0.88 | 4.71 |
| 1300 | O–Cu | 1.93 | 4.7 | 2.70 | 0.92 | 4.90 |
| 1650 | O–Cu | 1.93 | 4.1 | 2.80 | 0.95 | 5.09 |
| 300 | O–Y | 2.33 | 9.3 | 3.00 | 1.00 | 8.00 |
| 650 | O–Y | 2.33 | 7.0 | 3.05 | 1.00 | 8.00 |
| 975 | O–Y | 2.33 | 5.7 | 3.05 | 1.00 | 8.01 |
| 1300 | O–Y | 2.33 | 5.2 | 3.10 | 1.01 | 8.04 |
| 1650 | O–Y | 2.33 | 4.6 | 3.15 | 1.01 | 8.09 |
| 300 | V–V | 3.78 | 5.4 | 4.30 | 3.50 | 3.50 |
| 650 | V–V | 3.78 | 4.1 | 4.40 | 3.50 | 3.50 |
| 975 | V–V | 3.83 | 3.3 | 4.45 | 3.50 | 3.50 |
| 1300 | V–V | 3.88 | 2.8 | 4.45 | 3.50 | 3.50 |
| 1650 | V–V | 3.83 | 2.7 | 4.50 | 3.52 | 3.52 |
| 300 | V–Cu | 3.23 | 6.3 | 3.75 | 3.57 | 4.76 |
| 650 | V–Cu | 3.28 | 5.1 | 4.55 | 4.51 | 6.01 |
| 975 | V–Cu | 3.23 | 4.4 | 4.55 | 4.52 | 6.02 |
| 1300 | V–Cu | 3.28 | 4.3 | 4.60 | 4.54 | 6.06 |
| 1650 | V–Cu | 3.28 | 3.9 | 4.65 | 4.57 | 6.09 |
| 300 | V–Y | 3.68 | 10.6 | 4.40 | 4.00 | 8.00 |
| 650 | V–Y | 3.68 | 8.9 | 4.55 | 4.00 | 8.00 |
| 975 | V–Y | 3.62 | 7.9 | 4.70 | 4.00 | 8.00 |
| 1300 | V–Y | 3.73 | 7.0 | 4.85 | 4.00 | 8.00 |
| 1650 | V–Y | 3.68 | 6.4 | 4.85 | 4.00 | 8.00 |
| 300 | Cu–Cu | 3.18 | 4.6 | 3.45 | 1.35 | 1.35 |
| 975 | Cu–Cu | 3.23 | 2.5 | 5.75 | 8.01 | 8.01 |
| 1300 | Cu–Cu | 3.18 | 2.3 | 5.75 | 7.97 | 7.97 |
| 1650 | Cu–Cu | 3.28 | 2.2 | 5.75 | 7.97 | 7.97 |
| 300 | Cu–Y | 3.28 | 3.8 | 3.75 | 0.67 | 1.00 |
| 650 | Cu–Y | 3.33 | 2.4 | 3.85 | 0.67 | 1.00 |
| 975 | Cu–Y | 3.38 | 1.8 | 3.85 | 0.67 | 1.00 |
| 1300 | Cu–Y | 3.28 | 1.5 | 3.90 | 0.67 | 1.01 |
| 1650 | Cu–Y | 3.38 | 1.3 | 4.00 | 0.70 | 1.04 |
| 300 | Y–Y | 3.73 | 10.6 | 4.25 | 3.00 | 3.00 |
| 650 | Y–Y | 3.73 | 8.6 | 4.35 | 3.00 | 3.00 |
| 975 | Y–Y | 3.73 | 7.0 | 4.55 | 3.00 | 3.00 |
| 1300 | Y–Y | 3.83 | 5.6 | 4.50 | 3.00 | 3.00 |
| 1650 | Y–Y | 3.88 | 4.7 | 4.55 | 3.01 | 3.01 |

### Vibrational spectra

Each element's spectrum is the power of the Fourier transform of its velocities, in overlapping windows of 4 ps, with the frequencies corrected for the time step. For comparison the 1350 harmonic modes of the same box were found at 0 K by finite displacements, up to 29.2 THz, and none is imaginary beyond 0.3i THz. The difference between the two is from expansion and anharmonic motion.

The spectrum of O in 1/THz, smoothed by a Gaussian of σ = 0.30 THz, up to 33.2 THz and without the empty rows:

| THz | Harmonic | 300 K | 650 K | 975 K | 1300 K | 1650 K |
| --- | --- | --- | --- | --- | --- | --- |
| 0.25 | 0.001 | 0.000 | 0.000 | 0.000 | 0.000 | 0.000 |
| 0.75 | 0.000 | 0.001 | 0.001 | 0.001 | 0.001 | 0.002 |
| 1.25 | 0.001 | 0.004 | 0.003 | 0.004 | 0.005 | 0.007 |
| 1.75 | 0.007 | 0.009 | 0.008 | 0.009 | 0.010 | 0.013 |
| 2.25 | 0.012 | 0.011 | 0.012 | 0.014 | 0.017 | 0.020 |
| 2.75 | 0.018 | 0.017 | 0.020 | 0.023 | 0.027 | 0.030 |
| 3.25 | 0.028 | 0.029 | 0.033 | 0.034 | 0.036 | 0.039 |
| 3.75 | 0.039 | 0.040 | 0.042 | 0.041 | 0.044 | 0.047 |
| 4.25 | 0.043 | 0.046 | 0.047 | 0.047 | 0.051 | 0.053 |
| 4.75 | 0.046 | 0.051 | 0.052 | 0.053 | 0.057 | 0.058 |
| 5.25 | 0.049 | 0.054 | 0.053 | 0.057 | 0.058 | 0.060 |
| 5.75 | 0.055 | 0.055 | 0.059 | 0.060 | 0.060 | 0.061 |
| 6.25 | 0.060 | 0.064 | 0.065 | 0.063 | 0.062 | 0.061 |
| 6.75 | 0.063 | 0.067 | 0.065 | 0.064 | 0.062 | 0.061 |
| 7.25 | 0.065 | 0.062 | 0.064 | 0.063 | 0.061 | 0.059 |
| 7.75 | 0.056 | 0.058 | 0.061 | 0.061 | 0.060 | 0.059 |
| 8.25 | 0.052 | 0.058 | 0.060 | 0.061 | 0.059 | 0.059 |
| 8.75 | 0.062 | 0.062 | 0.063 | 0.061 | 0.060 | 0.060 |
| 9.25 | 0.064 | 0.061 | 0.063 | 0.060 | 0.062 | 0.062 |
| 9.75 | 0.059 | 0.057 | 0.059 | 0.059 | 0.061 | 0.063 |
| 10.25 | 0.059 | 0.054 | 0.057 | 0.061 | 0.063 | 0.063 |
| 10.75 | 0.062 | 0.057 | 0.063 | 0.066 | 0.066 | 0.066 |
| 11.25 | 0.066 | 0.069 | 0.072 | 0.070 | 0.067 | 0.066 |
| 11.75 | 0.069 | 0.076 | 0.071 | 0.068 | 0.066 | 0.066 |
| 12.25 | 0.074 | 0.071 | 0.066 | 0.066 | 0.063 | 0.063 |
| 12.75 | 0.074 | 0.070 | 0.064 | 0.061 | 0.058 | 0.056 |
| 13.25 | 0.068 | 0.067 | 0.058 | 0.053 | 0.049 | 0.048 |
| 13.75 | 0.057 | 0.053 | 0.048 | 0.044 | 0.040 | 0.039 |
| 14.25 | 0.041 | 0.040 | 0.038 | 0.036 | 0.034 | 0.032 |
| 14.75 | 0.033 | 0.028 | 0.028 | 0.030 | 0.028 | 0.027 |
| 15.25 | 0.025 | 0.018 | 0.025 | 0.026 | 0.025 | 0.023 |
| 15.75 | 0.011 | 0.017 | 0.024 | 0.022 | 0.020 | 0.019 |
| 16.25 | 0.026 | 0.021 | 0.022 | 0.018 | 0.016 | 0.017 |
| 16.75 | 0.037 | 0.024 | 0.015 | 0.013 | 0.013 | 0.015 |
| 17.25 | 0.009 | 0.014 | 0.009 | 0.010 | 0.012 | 0.013 |
| 17.75 | 0.000 | 0.006 | 0.007 | 0.008 | 0.011 | 0.013 |
| 18.25 | 0.000 | 0.003 | 0.005 | 0.008 | 0.010 | 0.014 |
| 18.75 | 0.000 | 0.002 | 0.005 | 0.008 | 0.012 | 0.016 |
| 19.25 | 0.000 | 0.002 | 0.006 | 0.010 | 0.014 | 0.019 |
| 19.75 | 0.000 | 0.003 | 0.008 | 0.014 | 0.019 | 0.023 |
| 20.25 | 0.000 | 0.007 | 0.015 | 0.022 | 0.024 | 0.027 |
| 20.75 | 0.008 | 0.023 | 0.025 | 0.029 | 0.029 | 0.031 |
| 21.25 | 0.030 | 0.034 | 0.031 | 0.033 | 0.033 | 0.032 |
| 21.75 | 0.037 | 0.034 | 0.035 | 0.036 | 0.034 | 0.032 |
| 22.25 | 0.040 | 0.040 | 0.038 | 0.037 | 0.033 | 0.032 |
| 22.75 | 0.044 | 0.042 | 0.036 | 0.034 | 0.033 | 0.031 |
| 23.25 | 0.047 | 0.038 | 0.033 | 0.032 | 0.033 | 0.031 |
| 23.75 | 0.034 | 0.034 | 0.033 | 0.034 | 0.035 | 0.031 |
| 24.25 | 0.038 | 0.031 | 0.036 | 0.037 | 0.036 | 0.031 |
| 24.75 | 0.039 | 0.044 | 0.040 | 0.037 | 0.034 | 0.028 |
| 25.25 | 0.051 | 0.047 | 0.037 | 0.031 | 0.028 | 0.024 |
| 25.75 | 0.036 | 0.033 | 0.027 | 0.025 | 0.023 | 0.020 |
| 26.25 | 0.023 | 0.020 | 0.021 | 0.020 | 0.019 | 0.016 |
| 26.75 | 0.024 | 0.017 | 0.018 | 0.017 | 0.015 | 0.012 |
| 27.25 | 0.018 | 0.017 | 0.017 | 0.014 | 0.011 | 0.009 |
| 27.75 | 0.005 | 0.016 | 0.014 | 0.010 | 0.008 | 0.006 |
| 28.25 | 0.003 | 0.012 | 0.007 | 0.005 | 0.005 | 0.005 |
| 28.75 | 0.018 | 0.004 | 0.003 | 0.003 | 0.003 | 0.003 |
| 29.25 | 0.012 | 0.001 | 0.002 | 0.002 | 0.002 | 0.003 |
| 29.75 | 0.001 | 0.001 | 0.001 | 0.002 | 0.002 | 0.002 |
| 30.25 | 0.000 | 0.000 | 0.001 | 0.001 | 0.002 | 0.002 |
| 30.75 | 0.000 | 0.000 | 0.001 | 0.001 | 0.001 | 0.001 |
| 31.25 | 0.000 | 0.000 | 0.001 | 0.001 | 0.001 | 0.001 |
| 31.75 | 0.000 | 0.000 | 0.000 | 0.001 | 0.001 | 0.001 |
| 32.25 | 0.000 | 0.000 | 0.000 | 0.001 | 0.001 | 0.001 |
| 32.75 | 0.000 | 0.000 | 0.000 | 0.001 | 0.001 | 0.001 |
| 33.25 | 0.000 | 0.000 | 0.000 | 0.000 | 0.001 | 0.001 |

The spectrum of V in 1/THz, smoothed by a Gaussian of σ = 0.30 THz, up to 33.2 THz and without the empty rows:

| THz | Harmonic | 300 K | 650 K | 975 K | 1300 K | 1650 K |
| --- | --- | --- | --- | --- | --- | --- |
| 0.25 | 0.003 | 0.000 | 0.000 | 0.000 | 0.000 | 0.001 |
| 0.75 | 0.000 | 0.001 | 0.002 | 0.002 | 0.003 | 0.005 |
| 1.25 | 0.004 | 0.010 | 0.009 | 0.010 | 0.013 | 0.017 |
| 1.75 | 0.019 | 0.023 | 0.023 | 0.024 | 0.027 | 0.033 |
| 2.25 | 0.033 | 0.028 | 0.033 | 0.037 | 0.043 | 0.048 |
| 2.75 | 0.044 | 0.042 | 0.049 | 0.055 | 0.061 | 0.065 |
| 3.25 | 0.061 | 0.064 | 0.070 | 0.073 | 0.075 | 0.080 |
| 3.75 | 0.078 | 0.082 | 0.087 | 0.087 | 0.092 | 0.095 |
| 4.25 | 0.088 | 0.098 | 0.099 | 0.100 | 0.105 | 0.103 |
| 4.75 | 0.091 | 0.109 | 0.107 | 0.106 | 0.105 | 0.101 |
| 5.25 | 0.090 | 0.108 | 0.099 | 0.098 | 0.093 | 0.089 |
| 5.75 | 0.090 | 0.093 | 0.093 | 0.089 | 0.083 | 0.081 |
| 6.25 | 0.085 | 0.091 | 0.086 | 0.082 | 0.076 | 0.072 |
| 6.75 | 0.088 | 0.082 | 0.078 | 0.075 | 0.069 | 0.062 |
| 7.25 | 0.083 | 0.072 | 0.073 | 0.065 | 0.063 | 0.057 |
| 7.75 | 0.066 | 0.063 | 0.066 | 0.061 | 0.058 | 0.055 |
| 8.25 | 0.068 | 0.058 | 0.061 | 0.057 | 0.053 | 0.051 |
| 8.75 | 0.068 | 0.056 | 0.057 | 0.051 | 0.050 | 0.048 |
| 9.25 | 0.053 | 0.049 | 0.051 | 0.044 | 0.045 | 0.043 |
| 9.75 | 0.045 | 0.046 | 0.042 | 0.037 | 0.039 | 0.038 |
| 10.25 | 0.038 | 0.037 | 0.033 | 0.032 | 0.034 | 0.033 |
| 10.75 | 0.028 | 0.027 | 0.028 | 0.028 | 0.030 | 0.031 |
| 11.25 | 0.021 | 0.025 | 0.026 | 0.026 | 0.027 | 0.029 |
| 11.75 | 0.019 | 0.023 | 0.023 | 0.024 | 0.025 | 0.028 |
| 12.25 | 0.017 | 0.020 | 0.021 | 0.023 | 0.023 | 0.025 |
| 12.75 | 0.017 | 0.020 | 0.021 | 0.021 | 0.021 | 0.022 |
| 13.25 | 0.018 | 0.018 | 0.018 | 0.018 | 0.018 | 0.018 |
| 13.75 | 0.020 | 0.014 | 0.014 | 0.015 | 0.014 | 0.015 |
| 14.25 | 0.013 | 0.011 | 0.011 | 0.011 | 0.012 | 0.012 |
| 14.75 | 0.008 | 0.007 | 0.008 | 0.009 | 0.010 | 0.011 |
| 15.25 | 0.004 | 0.004 | 0.006 | 0.007 | 0.008 | 0.010 |
| 15.75 | 0.002 | 0.003 | 0.005 | 0.006 | 0.007 | 0.010 |
| 16.25 | 0.002 | 0.003 | 0.004 | 0.005 | 0.007 | 0.010 |
| 16.75 | 0.003 | 0.003 | 0.004 | 0.005 | 0.007 | 0.010 |
| 17.25 | 0.001 | 0.002 | 0.003 | 0.005 | 0.008 | 0.012 |
| 17.75 | 0.000 | 0.002 | 0.004 | 0.006 | 0.009 | 0.013 |
| 18.25 | 0.000 | 0.002 | 0.004 | 0.007 | 0.011 | 0.016 |
| 18.75 | 0.000 | 0.002 | 0.005 | 0.009 | 0.014 | 0.022 |
| 19.25 | 0.000 | 0.003 | 0.007 | 0.014 | 0.020 | 0.027 |
| 19.75 | 0.000 | 0.004 | 0.012 | 0.022 | 0.029 | 0.034 |
| 20.25 | 0.000 | 0.011 | 0.024 | 0.036 | 0.038 | 0.041 |
| 20.75 | 0.014 | 0.038 | 0.043 | 0.050 | 0.047 | 0.047 |
| 21.25 | 0.055 | 0.060 | 0.055 | 0.057 | 0.054 | 0.048 |
| 21.75 | 0.070 | 0.062 | 0.060 | 0.060 | 0.053 | 0.045 |
| 22.25 | 0.075 | 0.069 | 0.061 | 0.056 | 0.045 | 0.040 |
| 22.75 | 0.078 | 0.063 | 0.050 | 0.045 | 0.039 | 0.034 |
| 23.25 | 0.072 | 0.047 | 0.039 | 0.035 | 0.034 | 0.029 |
| 23.75 | 0.041 | 0.035 | 0.033 | 0.030 | 0.030 | 0.026 |
| 24.25 | 0.030 | 0.028 | 0.029 | 0.026 | 0.026 | 0.025 |
| 24.75 | 0.027 | 0.029 | 0.025 | 0.024 | 0.025 | 0.022 |
| 25.25 | 0.026 | 0.025 | 0.023 | 0.024 | 0.023 | 0.020 |
| 25.75 | 0.023 | 0.023 | 0.022 | 0.023 | 0.021 | 0.017 |
| 26.25 | 0.023 | 0.020 | 0.020 | 0.020 | 0.018 | 0.015 |
| 26.75 | 0.027 | 0.019 | 0.020 | 0.017 | 0.015 | 0.012 |
| 27.25 | 0.024 | 0.020 | 0.020 | 0.015 | 0.011 | 0.009 |
| 27.75 | 0.007 | 0.021 | 0.016 | 0.010 | 0.008 | 0.006 |
| 28.25 | 0.003 | 0.015 | 0.008 | 0.006 | 0.005 | 0.004 |
| 28.75 | 0.017 | 0.005 | 0.003 | 0.003 | 0.003 | 0.003 |
| 29.25 | 0.012 | 0.001 | 0.002 | 0.002 | 0.002 | 0.002 |
| 29.75 | 0.001 | 0.001 | 0.001 | 0.001 | 0.002 | 0.002 |
| 30.25 | 0.000 | 0.000 | 0.001 | 0.001 | 0.001 | 0.001 |
| 30.75 | 0.000 | 0.000 | 0.001 | 0.001 | 0.001 | 0.001 |
| 31.25 | 0.000 | 0.000 | 0.000 | 0.001 | 0.001 | 0.001 |
| 31.75 | 0.000 | 0.000 | 0.000 | 0.001 | 0.001 | 0.001 |
| 32.25 | 0.000 | 0.000 | 0.000 | 0.000 | 0.001 | 0.001 |
| 32.75 | 0.000 | 0.000 | 0.000 | 0.000 | 0.001 | 0.001 |
| 33.25 | 0.000 | 0.000 | 0.000 | 0.000 | 0.000 | 0.001 |

The spectrum of Cu in 1/THz, smoothed by a Gaussian of σ = 0.30 THz, up to 33.2 THz and without the empty rows:

| THz | Harmonic | 300 K | 650 K | 975 K | 1300 K | 1650 K |
| --- | --- | --- | --- | --- | --- | --- |
| 0.25 | 0.004 | 0.002 | 0.007 | 0.008 | 0.009 | 0.010 |
| 0.75 | 0.000 | 0.014 | 0.032 | 0.037 | 0.038 | 0.046 |
| 1.25 | 0.006 | 0.073 | 0.092 | 0.091 | 0.092 | 0.107 |
| 1.75 | 0.056 | 0.154 | 0.135 | 0.130 | 0.139 | 0.164 |
| 2.25 | 0.154 | 0.139 | 0.127 | 0.144 | 0.166 | 0.193 |
| 2.75 | 0.187 | 0.137 | 0.145 | 0.175 | 0.193 | 0.199 |
| 3.25 | 0.189 | 0.160 | 0.174 | 0.188 | 0.192 | 0.187 |
| 3.75 | 0.192 | 0.157 | 0.173 | 0.173 | 0.171 | 0.162 |
| 4.25 | 0.189 | 0.160 | 0.158 | 0.154 | 0.146 | 0.133 |
| 4.75 | 0.163 | 0.143 | 0.131 | 0.126 | 0.115 | 0.111 |
| 5.25 | 0.119 | 0.106 | 0.099 | 0.100 | 0.089 | 0.089 |
| 5.75 | 0.091 | 0.083 | 0.085 | 0.085 | 0.079 | 0.076 |
| 6.25 | 0.073 | 0.085 | 0.081 | 0.076 | 0.070 | 0.066 |
| 6.75 | 0.067 | 0.079 | 0.073 | 0.068 | 0.062 | 0.058 |
| 7.25 | 0.064 | 0.067 | 0.066 | 0.058 | 0.056 | 0.050 |
| 7.75 | 0.049 | 0.061 | 0.058 | 0.052 | 0.052 | 0.043 |
| 8.25 | 0.038 | 0.057 | 0.052 | 0.046 | 0.045 | 0.037 |
| 8.75 | 0.043 | 0.058 | 0.048 | 0.040 | 0.038 | 0.033 |
| 9.25 | 0.043 | 0.045 | 0.040 | 0.033 | 0.032 | 0.028 |
| 9.75 | 0.038 | 0.033 | 0.032 | 0.027 | 0.026 | 0.022 |
| 10.25 | 0.034 | 0.026 | 0.023 | 0.021 | 0.021 | 0.019 |
| 10.75 | 0.022 | 0.018 | 0.017 | 0.016 | 0.017 | 0.017 |
| 11.25 | 0.013 | 0.013 | 0.014 | 0.014 | 0.015 | 0.014 |
| 11.75 | 0.013 | 0.012 | 0.013 | 0.012 | 0.013 | 0.012 |
| 12.25 | 0.012 | 0.010 | 0.011 | 0.011 | 0.012 | 0.011 |
| 12.75 | 0.011 | 0.010 | 0.011 | 0.011 | 0.011 | 0.011 |
| 13.25 | 0.010 | 0.009 | 0.010 | 0.010 | 0.011 | 0.011 |
| 13.75 | 0.013 | 0.008 | 0.010 | 0.011 | 0.010 | 0.010 |
| 14.25 | 0.012 | 0.010 | 0.011 | 0.010 | 0.010 | 0.009 |
| 14.75 | 0.015 | 0.011 | 0.010 | 0.010 | 0.010 | 0.009 |
| 15.25 | 0.016 | 0.007 | 0.009 | 0.010 | 0.009 | 0.008 |
| 15.75 | 0.006 | 0.006 | 0.011 | 0.009 | 0.008 | 0.007 |
| 16.25 | 0.017 | 0.008 | 0.011 | 0.007 | 0.006 | 0.006 |
| 16.75 | 0.023 | 0.013 | 0.007 | 0.005 | 0.005 | 0.005 |
| 17.25 | 0.004 | 0.009 | 0.004 | 0.004 | 0.004 | 0.004 |
| 17.75 | 0.000 | 0.003 | 0.003 | 0.003 | 0.003 | 0.003 |
| 18.25 | 0.000 | 0.001 | 0.002 | 0.002 | 0.003 | 0.003 |
| 18.75 | 0.000 | 0.001 | 0.001 | 0.002 | 0.002 | 0.002 |
| 19.25 | 0.000 | 0.001 | 0.001 | 0.002 | 0.002 | 0.002 |
| 19.75 | 0.000 | 0.001 | 0.001 | 0.001 | 0.002 | 0.002 |
| 20.25 | 0.000 | 0.000 | 0.001 | 0.001 | 0.002 | 0.002 |
| 20.75 | 0.000 | 0.001 | 0.001 | 0.001 | 0.001 | 0.002 |
| 21.25 | 0.000 | 0.001 | 0.001 | 0.001 | 0.001 | 0.001 |
| 21.75 | 0.000 | 0.001 | 0.001 | 0.001 | 0.001 | 0.001 |
| 22.25 | 0.000 | 0.001 | 0.001 | 0.001 | 0.001 | 0.001 |
| 22.75 | 0.001 | 0.001 | 0.001 | 0.001 | 0.001 | 0.001 |
| 23.25 | 0.001 | 0.001 | 0.001 | 0.001 | 0.001 | 0.001 |
| 23.75 | 0.001 | 0.001 | 0.001 | 0.001 | 0.001 | 0.001 |
| 24.25 | 0.001 | 0.001 | 0.001 | 0.001 | 0.001 | 0.001 |
| 24.75 | 0.001 | 0.001 | 0.001 | 0.001 | 0.001 | 0.001 |
| 25.25 | 0.001 | 0.001 | 0.001 | 0.001 | 0.001 | 0.001 |
| 25.75 | 0.000 | 0.001 | 0.001 | 0.001 | 0.001 | 0.001 |
| 26.25 | 0.000 | 0.000 | 0.000 | 0.001 | 0.001 | 0.001 |
| 26.75 | 0.000 | 0.000 | 0.000 | 0.000 | 0.001 | 0.001 |

The spectrum of Y in 1/THz, smoothed by a Gaussian of σ = 0.30 THz, up to 33.2 THz and without the empty rows:

| THz | Harmonic | 300 K | 650 K | 975 K | 1300 K | 1650 K |
| --- | --- | --- | --- | --- | --- | --- |
| 0.25 | 0.006 | 0.000 | 0.000 | 0.001 | 0.001 | 0.001 |
| 0.75 | 0.001 | 0.002 | 0.003 | 0.003 | 0.005 | 0.008 |
| 1.25 | 0.008 | 0.015 | 0.015 | 0.016 | 0.023 | 0.030 |
| 1.75 | 0.031 | 0.036 | 0.039 | 0.042 | 0.051 | 0.063 |
| 2.25 | 0.052 | 0.051 | 0.064 | 0.070 | 0.087 | 0.106 |
| 2.75 | 0.078 | 0.092 | 0.109 | 0.124 | 0.143 | 0.166 |
| 3.25 | 0.135 | 0.159 | 0.176 | 0.193 | 0.210 | 0.222 |
| 3.75 | 0.199 | 0.215 | 0.234 | 0.238 | 0.247 | 0.246 |
| 4.25 | 0.233 | 0.229 | 0.233 | 0.233 | 0.230 | 0.227 |
| 4.75 | 0.218 | 0.225 | 0.212 | 0.216 | 0.205 | 0.203 |
| 5.25 | 0.206 | 0.210 | 0.187 | 0.190 | 0.172 | 0.165 |
| 5.75 | 0.185 | 0.160 | 0.166 | 0.160 | 0.144 | 0.129 |
| 6.25 | 0.156 | 0.148 | 0.145 | 0.131 | 0.116 | 0.097 |
| 6.75 | 0.142 | 0.129 | 0.113 | 0.099 | 0.087 | 0.072 |
| 7.25 | 0.109 | 0.099 | 0.081 | 0.067 | 0.061 | 0.054 |
| 7.75 | 0.064 | 0.060 | 0.051 | 0.044 | 0.043 | 0.038 |
| 8.25 | 0.035 | 0.034 | 0.033 | 0.032 | 0.031 | 0.028 |
| 8.75 | 0.027 | 0.025 | 0.024 | 0.024 | 0.023 | 0.022 |
| 9.25 | 0.020 | 0.019 | 0.018 | 0.019 | 0.018 | 0.018 |
| 9.75 | 0.016 | 0.014 | 0.015 | 0.015 | 0.015 | 0.015 |
| 10.25 | 0.014 | 0.012 | 0.012 | 0.012 | 0.013 | 0.013 |
| 10.75 | 0.012 | 0.010 | 0.011 | 0.010 | 0.011 | 0.010 |
| 11.25 | 0.008 | 0.008 | 0.009 | 0.009 | 0.009 | 0.009 |
| 11.75 | 0.007 | 0.008 | 0.007 | 0.007 | 0.007 | 0.007 |
| 12.25 | 0.006 | 0.006 | 0.006 | 0.006 | 0.006 | 0.006 |
| 12.75 | 0.005 | 0.005 | 0.005 | 0.005 | 0.005 | 0.005 |
| 13.25 | 0.005 | 0.005 | 0.005 | 0.005 | 0.004 | 0.004 |
| 13.75 | 0.004 | 0.004 | 0.004 | 0.004 | 0.004 | 0.004 |
| 14.25 | 0.002 | 0.003 | 0.003 | 0.003 | 0.003 | 0.003 |
| 14.75 | 0.001 | 0.002 | 0.002 | 0.002 | 0.002 | 0.003 |
| 15.25 | 0.000 | 0.001 | 0.001 | 0.002 | 0.002 | 0.002 |
| 15.75 | 0.000 | 0.001 | 0.001 | 0.001 | 0.002 | 0.002 |
| 16.25 | 0.000 | 0.001 | 0.001 | 0.001 | 0.001 | 0.002 |
| 16.75 | 0.000 | 0.000 | 0.001 | 0.001 | 0.001 | 0.001 |
| 17.25 | 0.000 | 0.000 | 0.001 | 0.001 | 0.001 | 0.001 |
| 17.75 | 0.000 | 0.000 | 0.001 | 0.001 | 0.001 | 0.001 |
| 18.25 | 0.000 | 0.000 | 0.001 | 0.001 | 0.001 | 0.001 |
| 18.75 | 0.000 | 0.000 | 0.000 | 0.001 | 0.001 | 0.001 |
| 19.25 | 0.000 | 0.000 | 0.000 | 0.001 | 0.001 | 0.001 |
| 19.75 | 0.000 | 0.000 | 0.000 | 0.001 | 0.001 | 0.001 |
| 20.25 | 0.000 | 0.000 | 0.000 | 0.001 | 0.001 | 0.001 |
| 20.75 | 0.000 | 0.000 | 0.001 | 0.001 | 0.001 | 0.001 |
| 21.25 | 0.000 | 0.001 | 0.001 | 0.001 | 0.001 | 0.001 |
| 21.75 | 0.000 | 0.001 | 0.001 | 0.001 | 0.001 | 0.001 |
| 22.25 | 0.001 | 0.001 | 0.001 | 0.001 | 0.001 | 0.001 |
| 22.75 | 0.001 | 0.001 | 0.001 | 0.001 | 0.001 | 0.001 |
| 23.25 | 0.001 | 0.001 | 0.001 | 0.001 | 0.001 | 0.001 |
| 23.75 | 0.001 | 0.001 | 0.001 | 0.001 | 0.001 | 0.001 |
| 24.25 | 0.001 | 0.001 | 0.001 | 0.001 | 0.001 | 0.001 |
| 24.75 | 0.001 | 0.001 | 0.001 | 0.001 | 0.001 | 0.001 |
| 25.25 | 0.001 | 0.001 | 0.001 | 0.001 | 0.001 | 0.001 |
| 25.75 | 0.001 | 0.001 | 0.001 | 0.001 | 0.000 | 0.000 |

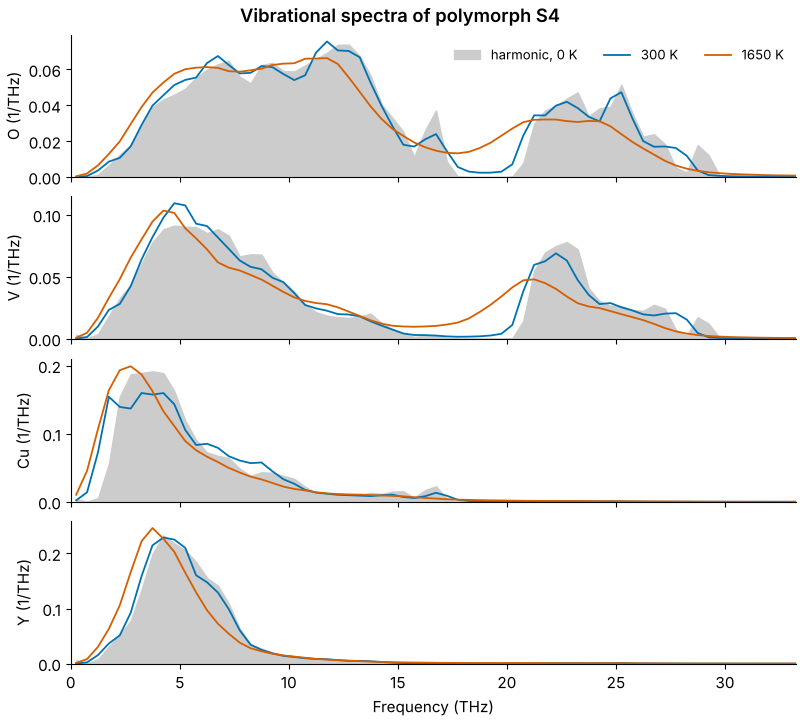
Each element's vibrational spectrum in polymorph S4, from its velocities at 300 and 1650 K, over the harmonic spectrum of the same box at 0 K (grey). Each curve has an area of 1.

Each element's mean frequency is the first moment of its spectrum before smoothing, from 0.2 THz to a quarter above the highest harmonic mode. Broad tails count in it, so it can rise while the peaks fall. The table has it in THz, with the error from the scatter between parts of the run, and its change from the harmonic one.

| Element | Harmonic | 300 K | 650 K | 975 K | 1300 K | 1650 K |
| --- | --- | --- | --- | --- | --- | --- |
| O | 13.34 | 13.15 ± 0.14 (−1.4%) | 12.93 ± 0.06 (−3.0%) | 12.85 ± 0.03 (−3.7%) | 12.72 ± 0.04 (−4.6%) | 12.48 ± 0.02 (−6.4%) |
| V | 12.17 | 11.84 ± 0.18 (−2.7%) | 11.63 ± 0.07 (−4.4%) | 11.65 ± 0.07 (−4.2%) | 11.47 ± 0.06 (−5.7%) | 11.28 ± 0.03 (−7.3%) |
| Cu | 5.70 | 5.45 ± 0.02 (−4.4%) | 5.37 ± 0.01 (−5.7%) | 5.21 ± 0.03 (−8.5%) | 5.13 ± 0.03 (−10.0%) | 4.94 ± 0.04 (−13.3%) |
| Y | 5.41 | 5.33 ± 0.02 (−1.5%) | 5.23 ± 0.01 (−3.3%) | 5.16 ± 0.03 (−4.6%) | 5.04 ± 0.03 (−6.9%) | 4.90 ± 0.02 (−9.5%) |

In the runs beside the melt the potential warned, for 7% of the configurations, that its answers are less reliable.

## Field gradients and hyperfine fields at the nuclei of Y2V4Cu3O16, polymorph S4

A nucleus with a spin above 1/2 isn't spherical, so its energy depends on its direction in the gradient of the electric field at its site. That gradient is a traceless tensor, zero at a cubic site, and comes mostly from the atom's own p and d electrons close to the nucleus. It is therefore a sensitive mark of how a site is bonded. Its principal values are ordered so that |Vxx| ≤ |Vyy| ≤ |Vzz|, and it is described by Vzz and the asymmetry η = |Vxx − Vyy|/|Vzz|. The sign of Vzz means little where η is near 1.

VASP finds the tensor from the all-electron density that the PAW method rebuilds inside each atom. The structures are held as they were relaxed in r²SCAN+rVV10, and the dispersion term, which hardly touches the density, is left out here. Each run is made in r²SCAN+U and again in LAK, a meta-GGA of another design, and the difference is the error bar. Each functional has its own zero of total energy, so the two energies can't be compared. The bar shows how far a value hangs on the functional, and leaves out the error of the structure, vibrations and spin–orbit coupling. Like atoms' values are averaged. A gradient under 0.005×10²¹ V/m² is within the numerical noise, and gets no η or coupling.

The coupling C_Q = eQVzz/h sets the levels of H = h C_Q [3Iz² − I(I + 1) + η(Ix² − Iy²)]/(4I(2I − 1)), whose transitions in no magnetic field are the lines of quadrupole resonance. Nuclear constants, which are inputs: ¹⁷O, spin 5/2, Q = -25.6 mb; ⁵¹V, spin 7/2, Q = -52 mb; ⁶³Cu, spin 3/2, Q = -220 mb. The usual NMR nuclei of Y have no quadrupole moment, so their gradients split no NMR line.

In a magnet, the spin density at and around a nucleus gives it a field. The contact part has a share from the valence electrons and one from the core, which their exchange polarises. VASP estimates the core's share afterwards, and in PBE whatever the valence's functional. The field at an ion with a large moment also hangs strongly on how exchange is treated, so it is far less sure than the change between two meta-GGAs says. The core here is only what the PAW file freezes, so a semicore s shell that the file treats as valence counts in the valence share. The two shares have opposite signs at an ion with a large moment. The dipolar part, from the spin density round the nucleus, is a traceless tensor, of which the principal value of largest size is given. The orbital part is left out.

Polymorph S4 has the space group P1 and 25 atoms in its cell.

Spins in S4 are collinear and opposed, the lowest order found in this cell; in V2Cu3O8 are parallel (ferromagnetic), as relaxed, which need not be the lowest order. The atoms of S4 stay where they were relaxed with parallel spins, and ± leaves out relaxing them again. U − J is 3.6 eV on Cu (set by HSE06's moment), in r²SCAN and LAK alike. The orbitals' filling isn't controlled, so a shell that can be filled in several ways need not be in the lowest, or in the same one in every run.

For reference, V2Cu3O8 and YVO4 are relaxed in the same way and put through the same calculation. They made up the lowest mixture of competing phases at 0 K in the learned potential of the structure search. DFT may favour another mixture, so a sample that split could hold other phases, with other spectra.

### Y2V4Cu3O16, polymorph S4

Within 0.02 Å its space group is P1, and its cell of 25 atoms has these vectors in Å, which fix x, y and z: a₁ = (5.1215, 0.0053, 0.0068); a₂ = (-2.4890, 6.0058, -0.0234); a₃ = (-1.6832, -2.4583, 9.4261). Each atom's number in VASP's tables for this cell (a supercell has its own), its site and its fractional coordinates are:

```
  1 O1    0.00309 0.36586 0.70544
  2 O2    0.00833 0.97158 0.79455
  3 O3    0.26943 0.09868 0.56833
  4 O4    0.11054 0.60867 0.49648
  5 O5    0.12087 0.19362 0.07711
  6 O6    0.56589 0.10063 0.04020
  7 O7    0.63019 0.55662 0.62503
  8 O8    0.51057 0.36708 0.84814
  9 O9    0.32686 0.98399 0.27563
 10 O10   0.50741 0.46869 0.33798
 11 O11   0.44615 0.85076 0.76615
 12 O12   0.05535 0.69589 0.98637
 13 O13   0.93793 0.16306 0.33121
 14 O14   0.67374 0.92483 0.51576
 15 O15   0.58850 0.73443 0.13876
 16 O16   0.99201 0.52725 0.21181
 17 V1    0.37939 0.87951 0.11392
 18 V2    0.20102 0.20045 0.72535
 19 V3    0.14643 0.33686 0.24033
 20 V4    0.46503 0.73637 0.59921
 21 Cu1   0.73976 0.43958 0.03002
 22 Cu2   0.78649 0.01966 0.92242
 23 Cu3   0.01347 0.67115 0.77483
 24 Y1    0.67715 0.26708 0.47794
 25 Y2    0.91634 0.80992 0.35782
```

| Site | Atoms in the cell | Neighbours (within 1.2 times either atom's nearest, as they are or scaled by covalent radii, with no atom but hydrogen between; a cation among anions lists only those) |
| --- | --- | --- |
| O1 | 1 | 1 V at 1.75 Å; 1 Cu at 1.97 Å; 1 Y at 2.38 Å |
| O2 | 1 | 1 V at 1.76 Å; 2 Cu at 1.90–1.94 Å |
| O3 | 1 | 1 V at 1.73 Å; 2 Y at 2.36–2.44 Å |
| O4 | 1 | 1 V at 1.72 Å; 2 Y at 2.39–2.42 Å |
| O5 | 1 | 1 V at 1.68 Å; 1 Cu at 1.90 Å |
| O6 | 1 | 1 V at 1.75 Å; 2 Cu at 1.90–2.07 Å |
| O7 | 1 | 1 V at 1.71 Å; 1 Cu at 2.03 Å; 1 Y at 2.29 Å |
| O8 | 1 | 1 V at 1.66 Å; 1 Cu at 1.85 Å |
| O9 | 1 | 1 V at 1.73 Å; 2 Y at 2.33–2.37 Å |
| O10 | 1 | 1 V at 1.73 Å; 2 Y at 2.34–2.35 Å |
| O11 | 1 | 1 V at 1.73 Å; 2 Cu at 1.92–2.10 Å |
| O12 | 1 | 1 V at 1.74 Å; 2 Cu at 2.00–2.04 Å |
| O13 | 1 | 1 V at 1.72 Å; 2 Y at 2.32 Å |
| O14 | 1 | 1 V at 1.72 Å; 2 Y at 2.31–2.35 Å |
| O15 | 1 | 1 V at 1.69 Å; 1 Y at 2.35 Å |
| O16 | 1 | 1 V at 1.74 Å; 1 Cu at 1.88 Å; 1 Y at 2.34 Å |
| V1 | 1 | 4 O at 1.69–1.75 Å |
| V2 | 1 | 4 O at 1.66–1.76 Å |
| V3 | 1 | 4 O at 1.68–1.74 Å |
| V4 | 1 | 4 O at 1.71–1.73 Å |
| Cu1 | 1 | 4 O at 1.85–2.07 Å |
| Cu2 | 1 | 4 O at 1.90–1.92 Å |
| Cu3 | 1 | 5 O at 1.94–2.10 Å |
| Y1 | 1 | 8 O at 2.29–2.42 Å |
| Y2 | 1 | 8 O at 2.32–2.44 Å |

The main run is in r²SCAN+U, on a 5×4×3 mesh of k-points. Its settings, its last cycles and its gradients are:

```
ENCUT = 600
LASPH = True
EDIFF = 4.9999999999999996e-06
ISMEAR = 0
SIGMA = 0.03
ISPIN = 2
LDAU = True
LDAUL = -1 -1 2 -1
LDAUU = 0.0 0.0 3.6 0.0
METAGGA = R2SCAN
LEFG = True
LHYPERFINE = True
NGYROMAG = 1 1 1 1

       N       E                     dE             d eps       ncg     rms          rms(c)
DAV:  21    -0.291842522713E+03    0.11226E-03   -0.32684E-04 31408   0.232E-01    0.773E-02
DAV:  22    -0.291842562130E+03   -0.39417E-04   -0.13624E-04 32320   0.216E-01    0.438E-02
DAV:  23    -0.291842559524E+03    0.26063E-05   -0.14712E-05 16344   0.128E-01
   1 F= -.29184256E+03 E0= -.29184256E+03  d E =-.130975E-31  mag=     1.0000

Electric field gradients (V/A^2)
---------------------------------------------------------------------
 ion       V_xx      V_yy      V_zz      V_xy      V_xz      V_yz
---------------------------------------------------------------------
   1       8.917     9.863   -18.780   -33.983    -7.869     6.313
   2      -8.677    35.949   -27.272   -10.653   -44.447   -14.123
   3     -13.730    -7.285    21.015    -4.639   -21.046     8.191
   4      16.821    -6.932    -9.889     7.786    19.946     1.615
   5     -20.742   -10.726    31.469     4.825    17.567    14.296
   6     -19.447    37.305   -17.858     0.747   -42.173   -13.299
   7      25.104   -11.939   -13.164   -13.580    25.445     3.805
   8      -6.791   -18.279    25.069     0.355    27.250    11.533
   9      -4.293   -16.018    20.311     4.373   -19.428    11.597
  10      11.680     0.867   -12.547    12.161    25.003     2.408
  11      -7.970   -19.603    27.573    28.920     6.311    13.077
  12      -9.006    -6.563    15.569    36.993     4.839     0.674
  13      -2.000     6.195    -4.195     9.037   -14.065   -20.123
  14     -10.018    12.253    -2.235     9.796   -14.730   -15.323
  15      14.513    -7.062    -7.451   -17.868     0.837    -4.467
  16       5.850   -13.704     7.854   -23.397    25.236     2.805
  17      -0.119    15.013   -14.894     9.092    -2.487    -3.128
  18       7.984    14.026   -22.011     6.945     3.128    -6.118
  19      -8.873    31.003   -22.130   -13.830    -3.143     7.119
  20     -22.369    32.635   -10.266    -0.826     1.382    31.728
  21     -83.610    10.769    72.842    54.873    79.391   -24.405
  22      44.704   -75.820    31.116    30.730    -4.809    35.176
  23     -32.382   152.929  -120.548  -136.877    13.783    81.694
  24      21.623   -21.257    -0.366    27.852    22.904   -15.953
  25      13.445   -33.666    20.221     7.724    18.809   -14.894
```

For an error bar it is repeated in LAK+U, on a 5×4×3 mesh of k-points. Its settings, its last cycles and its gradients are:

```
ENCUT = 600
LASPH = True
EDIFF = 4.9999999999999996e-06
ISMEAR = 0
SIGMA = 0.03
ISPIN = 2
LDAU = True
LDAUL = -1 -1 2 -1
LDAUU = 0.0 0.0 3.6 0.0
METAGGA = LAK
LEFG = True
LHYPERFINE = True
NGYROMAG = 1 1 1 1

       N       E                     dE             d eps       ncg     rms          rms(c)
DAV:  24    -0.812895516255E+02   -0.66683E-04   -0.11680E-05 14392   0.173E-01    0.144E-02
DAV:  25    -0.812895709279E+02   -0.19302E-04   -0.50471E-05 22040   0.777E-02    0.965E-03
DAV:  26    -0.812895726166E+02   -0.16887E-05   -0.14956E-05 15584   0.505E-02
   1 F= -.81289573E+02 E0= -.81289573E+02  d E =-.670553E-12  mag=     1.0000

Electric field gradients (V/A^2)
---------------------------------------------------------------------
 ion       V_xx      V_yy      V_zz      V_xy      V_xz      V_yz
---------------------------------------------------------------------
   1      10.273     7.965   -18.238   -33.306    -7.391     4.820
   2     -10.007    35.871   -25.864    -8.320   -42.125   -15.116
   3     -13.555    -8.575    22.130    -5.240   -21.799     7.928
   4      17.944    -7.754   -10.190     7.926    21.291     2.228
   5     -22.296   -10.303    32.599     4.311    12.813    13.979
   6     -21.004    37.514   -16.511     1.954   -39.783   -14.298
   7      25.099   -10.419   -14.680   -15.444    24.533     2.379
   8      -5.437   -17.530    22.967     1.542    26.576    13.397
   9      -4.788   -16.898    21.686     3.681   -20.153    11.200
  10      12.728    -0.467   -12.261    12.058    25.471     3.143
  11     -10.348   -18.400    28.748    26.047     2.864    11.865
  12      -7.078    -7.844    14.922    34.336     6.576     3.500
  13      -2.491     6.327    -3.836    10.500   -14.217   -21.086
  14     -10.418    12.338    -1.921    11.185   -15.182   -16.232
  15      15.648    -7.022    -8.626   -19.658     1.166    -4.549
  16       7.831   -11.635     3.804   -23.955    24.336     2.144
  17       0.532    14.556   -15.088     8.534    -1.934    -3.090
  18       7.657    13.104   -20.761     7.204     4.081    -5.522
  19      -9.210    30.208   -20.999   -13.680    -2.879     7.529
  20     -22.030    31.941    -9.912    -1.062     1.456    31.231
  21     -89.606    12.907    76.700    56.923    84.528   -25.229
  22      48.519   -82.921    34.401    32.670    -5.425    38.579
  23     -34.195   155.333  -121.139  -140.907    14.641    83.675
  24      28.680   -28.033    -0.647    35.450    28.544   -21.539
  25      17.750   -44.711    26.961    10.192    25.440   -20.174
```

VASP's hyperfine couplings need a net moment, so for those the cell is run in r²SCAN with its spins parallel, as a strong field would leave them.

```
       N       E                     dE             d eps       ncg     rms          rms(c)
DAV:  25    -0.291841489268E+03    0.23960E-04   -0.22059E-05 17288   0.145E-01    0.203E-02
DAV:  26    -0.291841502389E+03   -0.13121E-04   -0.19465E-05 16648   0.716E-02    0.928E-03
DAV:  27    -0.291841506560E+03   -0.41707E-05   -0.11769E-05 14616   0.637E-02
   1 F= -.29184151E+03 E0= -.29184151E+03  d E =-.111145E-77  mag=     3.0000
```

In r²SCAN, every nucleus was given a gyromagnetic ratio of 1 MHz/T, so a coupling in MHz, times half of the cell's moment of 3.000 μB, is a field in tesla.

```
Fermi contact (isotropic) hyperfine coupling parameter (MHz)
 -------------------------------------------------------------
  ion      A_pw      A_1PS     A_1AE     A_1c      A_tot
 -------------------------------------------------------------
   1       0.477     0.476     2.844    -0.356     2.845
   2       0.990     0.989     6.348    -0.710     6.349
   3       0.049     0.049     0.087    -0.050     0.087
   4       0.058     0.058     0.162    -0.055     0.162
   5       0.541     0.541     3.285    -0.401     3.285
   6       0.957     0.956     5.433    -0.730     5.434
   7       0.324     0.324     1.844    -0.248     1.844
   8       0.396     0.396     2.665    -0.278     2.665
   9       0.051     0.051     0.089    -0.051     0.089
  10       0.028     0.028     0.060    -0.028     0.060
  11       0.688     0.687     4.420    -0.495     4.421
  12       0.660     0.658     3.750    -0.505     3.751
  13       0.012     0.012     0.008    -0.013     0.008
  14       0.016     0.016     0.048    -0.015     0.048
  15       0.076     0.076     0.207    -0.073     0.207
  16       0.500     0.500     2.521    -0.399     2.522
  17       0.206     0.206     1.023    -0.305     1.024
  18       0.349     0.349     2.266    -0.503     2.266
  19       0.198     0.198     0.633    -0.299     0.633
  20       0.169     0.169     0.552    -0.254     0.553
  21       9.087     9.082    12.871   -17.911    12.875
  22       8.907     8.902     7.520   -17.648     7.525
  23       9.391     9.388    12.378   -18.478    12.381
  24      -0.002    -0.002    -0.082    -0.001    -0.082
  25      -0.002    -0.002    -0.103    -0.001    -0.103

Dipolar hyperfine coupling parameters (MHz)
 ---------------------------------------------------------------------
  ion      A_xx      A_yy      A_zz      A_xy      A_xz      A_yz
 ---------------------------------------------------------------------
   1      -0.202     0.414    -0.213    -0.212    -0.238     0.462
   2       0.189     0.138    -0.328    -0.452    -0.587     0.038
   3      -0.116     0.153    -0.036    -0.014    -0.019     0.043
   4      -0.003    -0.073     0.077    -0.003    -0.078     0.013
   5      -0.017    -0.237     0.253     0.174     0.608     0.254
   6       0.387     0.027    -0.414    -0.277    -0.700     0.163
   7       0.134    -0.301     0.166     0.155     0.452     0.130
   8      -0.180    -0.174     0.354    -0.098     0.315    -0.022
   9      -0.037     0.068    -0.032     0.028    -0.009     0.038
  10       0.024    -0.053     0.029     0.021    -0.045     0.000
  11       0.266    -0.348     0.082     0.499     0.527     0.269
  12      -0.181     0.281    -0.100     0.678    -0.329    -0.391
  13      -0.067     0.010     0.057    -0.024    -0.023     0.044
  14      -0.052     0.015     0.037    -0.012    -0.006     0.034
  15       0.076     0.021    -0.097     0.043    -0.054     0.024
  16      -0.405    -0.546     0.951     0.006     0.452    -0.001
  17      -0.034     0.008     0.025     0.035    -0.125    -0.065
  18       0.070     0.109    -0.179     0.060    -0.023    -0.028
  19       0.076    -0.152     0.077    -0.081    -0.102     0.079
  20       0.104    -0.099    -0.004     0.047    -0.068     0.074
  21      -9.580    -0.111     9.691     5.696    10.241    -2.265
  22       7.548   -13.851     6.302     4.233    -1.635     6.314
  23      -3.210    11.335    -8.124   -10.519     1.609     6.338
  24      -0.012    -0.022     0.034     0.001     0.005     0.016
  25      -0.028    -0.006     0.034    -0.001    -0.004    -0.003
```

VASP's hyperfine couplings need a net moment, so for those the cell is run in LAK with its spins parallel, as a strong field would leave them.

```
       N       E                     dE             d eps       ncg     rms          rms(c)
DAV:  24    -0.812899811902E+02   -0.65228E-04   -0.16352E-05 15784   0.152E-01    0.193E-02
DAV:  25    -0.812900179995E+02   -0.36809E-04   -0.99753E-05 26120   0.100E-01    0.138E-02
DAV:  26    -0.812900155972E+02    0.24023E-05   -0.49164E-06 13848   0.594E-02
   1 F= -.81290016E+02 E0= -.81290016E+02  d E =-.161216E-12  mag=     3.0000
```

In LAK, every nucleus was given a gyromagnetic ratio of 1 MHz/T, so a coupling in MHz, times half of the cell's moment of 3.000 μB, is a field in tesla.

```
Fermi contact (isotropic) hyperfine coupling parameter (MHz)
 -------------------------------------------------------------
  ion      A_pw      A_1PS     A_1AE     A_1c      A_tot
 -------------------------------------------------------------
   1       0.440     0.438     2.840    -0.315     2.842
   2       0.922     0.918     6.340    -0.635     6.344
   3       0.044     0.044     0.091    -0.043     0.092
   4       0.050     0.050     0.158    -0.046     0.158
   5       0.503     0.501     3.304    -0.357     3.306
   6       0.908     0.905     5.552    -0.669     5.555
   7       0.299     0.298     1.845    -0.220     1.847
   8       0.353     0.352     2.621    -0.232     2.622
   9       0.048     0.048     0.102    -0.047     0.102
  10       0.025     0.025     0.065    -0.024     0.065
  11       0.650     0.648     4.435    -0.452     4.437
  12       0.617     0.615     3.770    -0.456     3.772
  13       0.008     0.008     0.002    -0.008     0.002
  14       0.011     0.011     0.041    -0.010     0.041
  15       0.058     0.058     0.149    -0.056     0.150
  16       0.461     0.460     2.542    -0.355     2.543
  17       0.190     0.190     0.980    -0.280     0.981
  18       0.343     0.342     2.188    -0.491     2.188
  19       0.184     0.184     0.613    -0.276     0.613
  20       0.154     0.154     0.539    -0.231     0.539
  21       9.497     9.491    10.517   -18.793    10.523
  22       9.371     9.365     4.823   -18.648     4.829
  23       9.759     9.753    10.804   -19.268    10.810
  24      -0.003    -0.002    -0.081    -0.001    -0.081
  25      -0.002    -0.002    -0.072    -0.001    -0.073

Dipolar hyperfine coupling parameters (MHz)
 ---------------------------------------------------------------------
  ion      A_xx      A_yy      A_zz      A_xy      A_xz      A_yz
 ---------------------------------------------------------------------
   1      -0.175     0.363    -0.187    -0.192    -0.210     0.404
   2       0.176     0.110    -0.287    -0.403    -0.531     0.040
   3      -0.104     0.128    -0.024    -0.010    -0.018     0.038
   4      -0.005    -0.067     0.072    -0.002    -0.062     0.010
   5      -0.011    -0.212     0.223     0.158     0.530     0.225
   6       0.327     0.048    -0.375    -0.263    -0.623     0.156
   7       0.115    -0.266     0.150     0.134     0.396     0.112
   8      -0.151    -0.141     0.291    -0.076     0.271    -0.016
   9      -0.036     0.058    -0.022     0.025    -0.009     0.034
  10       0.017    -0.050     0.033     0.017    -0.035     0.002
  11       0.242    -0.307     0.065     0.451     0.478     0.245
  12      -0.149     0.239    -0.090     0.606    -0.298    -0.351
  13      -0.063     0.007     0.056    -0.021    -0.020     0.035
  14      -0.049     0.012     0.037    -0.011    -0.006     0.026
  15       0.070     0.012    -0.083     0.024    -0.045     0.021
  16      -0.355    -0.479     0.834     0.008     0.397     0.004
  17      -0.027     0.003     0.024     0.032    -0.127    -0.058
  18       0.062     0.100    -0.161     0.044    -0.034    -0.028
  19       0.063    -0.138     0.075    -0.074    -0.082     0.072
  20       0.097    -0.098     0.001     0.047    -0.058     0.070
  21      -9.571     0.102     9.469     5.736    10.141    -2.294
  22       7.500   -13.799     6.298     4.247    -1.594     6.284
  23      -3.139    11.186    -8.047   -10.379     1.660     6.256
  24      -0.013    -0.021     0.035     0.001     0.005     0.015
  25      -0.028    -0.008     0.036    -0.001    -0.004    -0.003
```

At Cu3, atom 23 of the table, the tensor's principal values are -67.46, -170.40 and 237.86 V/Å². As 1 V/Å² is 10²⁰ V/m², Vzz = 23.786×10²¹ V/m², and η = |-6.746 − (-17.040)|/23.786 = 0.43. Its coupling is C_Q = eQVzz/h = 0.02418 × (-220) × (23.786) = -126.532 MHz.

| Site | Atoms | Vzz (10²¹ V/m²) | η |
| --- | --- | --- | --- |
| O1 | 1 | +4.495 ± 0.129 | 0.11 ± 0.03 |
| O2 | 1 | -6.644 ± 0.275 | 0.18 ± 0.06 |
| O3 | 1 | +3.311 ± 0.140 | 0.43 ± 0.04 |
| O4 | 1 | +2.909 ± 0.197 | 0.44 ± 0.03 |
| O5 | 1 | +4.121 ± 0.151 | 0.27 ± 0.01 |
| O6 | 1 | -6.162 ± 0.228 | 0.40 ± 0.09 |
| O7 | 1 | +3.997 ± 0.020 | 0.55 ± 0.02 |
| O8 | 1 | +4.242 ± 0.095 | 0.26 ± 0.01 |
| O9 | 1 | +3.240 ± 0.150 | 0.58 ± 0.07 |
| O10 | 1 | +3.174 ± 0.114 | 0.82 ± 0.08 |
| O11 | 1 | -4.383 ± 0.236 | 0.66 ± 0.03 |
| O12 | 1 | -4.495 ± 0.307 | 0.35 ± 0.10 |
| O13 | 1 | +2.976 ± 0.181 | 0.48 ± 0.08 |
| O14 | 1 | +2.889 ± 0.182 | 0.49 ± 0.06 |
| O15 | 1 | +2.486 ± 0.244 | 0.47 ± 0.05 |
| O16 | 1 | +3.669 ± 0.027 | 0.98 ± 0.06 |
| V1 | 1 | +1.971 ± 0.074 | 0.56 ± 0.07 |
| V2 | 1 | -2.360 ± 0.105 | 0.60 ± 0.02 |
| V3 | 1 | +3.635 ± 0.072 | 0.28 ± 0.03 |
| V4 | 1 | +4.948 ± 0.087 | 0.12 ± <0.01 |
| Cu1 | 1 | -14.065 ± 0.832 | 0.51 ± <0.01 |
| Cu2 | 1 | -9.324 ± 0.842 | 0.14 ± 0.01 |
| Cu3 | 1 | +23.786 ± 0.510 | 0.43 ± <0.01 |
| Y1 | 1 | -4.807 ± 1.410 | 0.70 ± 0.02 |
| Y2 | 1 | -4.049 ± 1.354 | 0.81 ± 0.01 |

| Site | Nucleus | C_Q (MHz) | Lines with no applied or hyperfine field (MHz) |
| --- | --- | --- | --- |
| O1 | ¹⁷O | -2.78 ± 0.08 | 0.42, 0.83 |
| O2 | ¹⁷O | +4.11 ± 0.17 | 0.64, 1.23 |
| O3 | ¹⁷O | -2.05 ± 0.09 | 0.36, 0.59 |
| O4 | ¹⁷O | -1.80 ± 0.12 | 0.32, 0.52 |
| O5 | ¹⁷O | -2.55 ± 0.09 | 0.41, 0.75 |
| O6 | ¹⁷O | +3.81 ± 0.14 | 0.66, 1.11 |
| O7 | ¹⁷O | -2.47 ± 0.01 | 0.48, 0.70 |
| O8 | ¹⁷O | -2.63 ± 0.06 | 0.42, 0.78 |
| O9 | ¹⁷O | -2.01 ± 0.09 | 0.39, 0.57 |
| O10 | ¹⁷O | -1.96 ± 0.07 | 0.46, 0.54 |
| O11 | ¹⁷O | +2.71 ± 0.15 | 0.57, 0.76 |
| O12 | ¹⁷O | +2.78 ± 0.19 | 0.47, 0.82 |
| O13 | ¹⁷O | -1.84 ± 0.11 | 0.34, 0.53 |
| O14 | ¹⁷O | -1.79 ± 0.11 | 0.33, 0.51 |
| O15 | ¹⁷O | -1.54 ± 0.15 | 0.28, 0.44 |
| O16 | ¹⁷O | -2.27 ± 0.02 | 0.59, 0.60 |
| V1 | ⁵¹V | -2.48 ± 0.09 | 0.32, 0.32, 0.51 |
| V2 | ⁵¹V | +2.97 ± 0.13 | 0.39, 0.39, 0.61 |
| V3 | ⁵¹V | -4.57 ± 0.09 | 0.41, 0.63, 0.97 |
| V4 | ⁵¹V | -6.22 ± 0.11 | 0.47, 0.88, 1.33 |
| Cu1 | ⁶³Cu | +74.8 ± 4.4 | 39.0 |
| Cu2 | ⁶³Cu | +49.6 ± 4.5 | 24.9 |
| Cu3 | ⁶³Cu | -126.5 ± 2.7 | 65.2 |

A contact field is the valence coupling A_tot and the core's A_1c together. The table's values are r²SCAN's, but for its last column. At Cu3 the field is (12.381 + (-18.478)) × 1.500 = -9.15 T. A negative field opposes the cell's net magnetic moment. Moments are those inside a sphere round each atom.

| Site | Moment (μB) | Valence part (T) | Core part (T) | Contact field (T) | Largest dipolar part (T) | Contact field in LAK (T) |
| --- | --- | --- | --- | --- | --- | --- |
| O1 | +0.043 | +4.27 | -0.53 | +3.73 ± 0.06 | +1.13 | +3.79 |
| O2 | +0.087 | +9.52 | -1.06 | +8.46 ± 0.10 | +1.23 | +8.56 |
| O3 | +0.005 | +0.13 | -0.07 | +0.06 ± 0.02 | +0.25 | +0.07 |
| O4 | +0.006 | +0.24 | -0.08 | +0.16 ± 0.01 | +0.19 | +0.17 |
| O5 | +0.049 | +4.93 | -0.60 | +4.33 ± 0.10 | +1.24 | +4.42 |
| O6 | +0.086 | +8.15 | -1.09 | +7.06 ± 0.27 | +1.36 | +7.33 |
| O7 | +0.029 | +2.77 | -0.37 | +2.39 ± 0.05 | +0.97 | +2.44 |
| O8 | +0.035 | +4.00 | -0.42 | +3.58 ± <0.01 | +0.76 | +3.58 |
| O9 | +0.005 | +0.13 | -0.08 | +0.06 ± 0.03 | +0.13 | +0.08 |
| O10 | +0.003 | +0.09 | -0.04 | +0.05 ± 0.01 | +0.11 | +0.06 |
| O11 | +0.061 | +6.63 | -0.74 | +5.89 ± 0.09 | +1.42 | +5.98 |
| O12 | +0.060 | +5.63 | -0.76 | +4.87 ± 0.10 | +1.50 | +4.97 |
| O13 | +0.001 | +0.01 | -0.02 | -0.01 ± <0.01 | +0.13 | -0.01 |
| O14 | +0.002 | +0.07 | -0.02 | +0.05 ± <0.01 | +0.09 | +0.05 |
| O15 | +0.007 | +0.31 | -0.11 | +0.20 ± 0.06 | -0.18 | +0.14 |
| O16 | +0.045 | +3.78 | -0.60 | +3.18 ± 0.10 | +1.63 | +3.28 |
| V1 | +0.020 | +1.54 | -0.46 | +1.08 ± 0.03 | +0.24 | +1.05 |
| V2 | +0.034 | +3.40 | -0.75 | +2.64 ± 0.10 | -0.27 | +2.55 |
| V3 | +0.020 | +0.95 | -0.45 | +0.50 ± <0.01 | +0.32 | +0.51 |
| V4 | +0.017 | +0.83 | -0.38 | +0.45 ± 0.01 | -0.24 | +0.46 |
| Cu1 | +0.743 | +19.31 | -26.87 | -7.55 ± 4.85 | -24.48 | -12.40 |
| Cu2 | +0.717 | +11.29 | -26.47 | -15.18 ± 5.54 | -24.77 | -20.73 |
| Cu3 | +0.775 | +18.57 | -27.72 | -9.15 ± 3.54 | +26.69 | -12.69 |
| Y1 | +0.000 | -0.12 | +0.00 | -0.12 ± <0.01 | +0.06 | -0.12 |
| Y2 | +0.000 | -0.15 | +0.00 | -0.16 ± 0.04 | +0.05 | -0.11 |

### V2Cu3O8, a competing phase

Within 0.02 Å its space group is P21/c, and its cell of 26 atoms has these vectors in Å, which fix x, y and z: a₁ = (-6.2239, 0.0000, -0.0227); a₂ = (2.2871, 0.0000, -5.8891); a₃ = (0.0000, -7.9159, 0.0000). Each atom's number in VASP's tables for this cell (a supercell has its own), its site and its fractional coordinates are:

```
  1 O1    0.73249 0.35963 0.98979
  2 O2    0.25243 0.57736 0.49779
  3 O3    0.99381 0.26082 0.72674
  4 O1    0.26751 0.14037 0.48979
  5 O4    0.51968 0.53962 0.23915
  6 O2    0.74757 0.92264 0.99779
  7 O3    0.00619 0.73918 0.27326
  8 O2    0.25243 0.07736 0.00221
  9 O1    0.26751 0.64037 0.01021
 10 O3    0.00619 0.23918 0.22674
 11 O1    0.73249 0.85963 0.51021
 12 O2    0.74757 0.42264 0.50221
 13 O3    0.99381 0.76082 0.77326
 14 O4    0.51968 0.03962 0.26085
 15 O4    0.48032 0.96038 0.73915
 16 O4    0.48032 0.46038 0.76085
 17 V1    0.75399 0.64349 0.38253
 18 V1    0.75399 0.14349 0.11747
 19 V1    0.24601 0.85651 0.88253
 20 V1    0.24601 0.35651 0.61747
 21 Cu1   0.23623 0.10678 0.24262
 22 Cu2   0.50000 0.50000 0.00000
 23 Cu1   0.23623 0.60678 0.25738
 24 Cu1   0.76377 0.39322 0.74262
 25 Cu1   0.76377 0.89322 0.75738
 26 Cu2   0.50000 0.00000 0.50000
```

| Site | Atoms in the cell | Neighbours (within 1.2 times either atom's nearest, as they are or scaled by covalent radii, with no atom but hydrogen between; a cation among anions lists only those) |
| --- | --- | --- |
| O1 | 4 | 1 V at 1.74 Å; 2 Cu at 1.95–1.97 Å |
| O2 | 4 | 1 V at 1.68 Å; 1 Cu at 1.92 Å |
| O3 | 4 | 1 V at 1.70 Å; 1 Cu at 1.90 Å; 1 Cu at 2.26 Å |
| O4 | 4 | 1 V at 1.78 Å; 2 Cu at 1.91–1.96 Å |
| V1 | 4 | 4 O at 1.68–1.78 Å |
| Cu1 | 4 | 5 O at 1.90–2.26 Å |
| Cu2 | 2 | 4 O at 1.91–1.95 Å |

The main run is in r²SCAN+U, on a 4×4×3 mesh of k-points. Its settings, its last cycles and its gradients are:

```
ENCUT = 600
LASPH = True
EDIFF = 5.199999999999999e-06
ISMEAR = 0
SIGMA = 0.03
ISPIN = 2
LDAU = True
LDAUL = -1 -1 2
LDAUU = 0.0 0.0 3.6
METAGGA = R2SCAN
LEFG = True
LHYPERFINE = True
NGYROMAG = 1 1 1

       N       E                     dE             d eps       ncg     rms          rms(c)
DAV:  18    -0.264116159268E+03   -0.13440E-03   -0.48518E-04 23984   0.351E-01    0.620E-02
DAV:  19    -0.264116216903E+03   -0.57636E-04   -0.18933E-04 22344   0.302E-01    0.321E-02
DAV:  20    -0.264116214889E+03    0.20143E-05   -0.41673E-05 15016   0.128E-01
   1 F= -.26411621E+03 E0= -.26411621E+03  d E =-.143697E-19  mag=     6.0000

Electric field gradients (V/A^2)
---------------------------------------------------------------------
 ion       V_xx      V_yy      V_zz      V_xy      V_xz      V_yz
---------------------------------------------------------------------
   1       1.918    15.823   -17.741    -3.618   -37.090   -22.186
   2     -29.413    28.954     0.459     9.546    -4.143   -18.154
   3      24.671   -18.883    -5.788   -19.114     0.124    -4.284
   4       1.918    15.823   -17.741     3.618   -37.090    22.186
   5      24.779    13.817   -38.596    18.299     3.167    25.968
   6     -29.413    28.954     0.459    -9.546    -4.143    18.154
   7      24.671   -18.883    -5.788   -19.114     0.124    -4.284
   8     -29.413    28.954     0.459    -9.546    -4.143    18.154
   9       1.918    15.823   -17.741    -3.618   -37.090   -22.186
  10      24.671   -18.883    -5.788    19.114     0.124     4.284
  11       1.918    15.823   -17.741     3.618   -37.090    22.186
  12     -29.413    28.954     0.459     9.546    -4.143   -18.154
  13      24.671   -18.883    -5.788    19.114     0.124     4.284
  14      24.779    13.817   -38.596   -18.299     3.167   -25.968
  15      24.779    13.817   -38.596   -18.299     3.167   -25.968
  16      24.779    13.817   -38.596    18.299     3.167    25.968
  17       5.223     1.880    -7.103    12.713    -9.566     5.746
  18       5.223     1.880    -7.103   -12.713    -9.566    -5.746
  19       5.223     1.880    -7.103   -12.713    -9.566    -5.746
  20       5.223     1.880    -7.103    12.713    -9.566     5.746
  21      66.341    88.453  -154.794     8.720   -73.727    28.351
  22      33.379    70.310  -103.689    14.670   -81.902    26.342
  23      66.341    88.453  -154.794    -8.720   -73.727   -28.351
  24      66.341    88.453  -154.794    -8.720   -73.727   -28.351
  25      66.341    88.453  -154.794     8.720   -73.727    28.351
  26      33.379    70.310  -103.689   -14.670   -81.902   -26.342
```

For an error bar it is repeated in LAK+U, on a 4×4×3 mesh of k-points. Its settings, its last cycles and its gradients are:

```
ENCUT = 600
LASPH = True
EDIFF = 5.199999999999999e-06
ISMEAR = 0
SIGMA = 0.03
ISPIN = 2
LDAU = True
LDAUL = -1 -1 2
LDAUU = 0.0 0.0 3.6
METAGGA = LAK
LEFG = True
LHYPERFINE = True
NGYROMAG = 1 1 1

       N       E                     dE             d eps       ncg     rms          rms(c)
DAV:  22    -0.613915387318E+02   -0.49210E-04   -0.70881E-06 10248   0.163E-01    0.144E-02
DAV:  23    -0.613916018083E+02   -0.63077E-04   -0.12034E-05 10672   0.153E-01    0.105E-02
DAV:  24    -0.613916028298E+02   -0.10215E-05   -0.30992E-05 12168   0.111E-01
   1 F= -.61391603E+02 E0= -.61391603E+02  d E =-.217750E-77  mag=     6.0000

Electric field gradients (V/A^2)
---------------------------------------------------------------------
 ion       V_xx      V_yy      V_zz      V_xy      V_xz      V_yz
---------------------------------------------------------------------
   1       0.580    13.946   -14.526    -2.619   -35.300   -22.675
   2     -29.109    25.337     3.771    10.138    -5.542   -19.352
   3      23.447   -16.319    -7.128   -19.946     2.468    -4.552
   4       0.580    13.946   -14.526     2.619   -35.300    22.675
   5      23.418    12.164   -35.583    19.221     4.199    25.294
   6     -29.109    25.337     3.771   -10.138    -5.542    19.352
   7      23.447   -16.319    -7.128   -19.946     2.468    -4.552
   8     -29.109    25.337     3.771   -10.138    -5.542    19.352
   9       0.580    13.946   -14.526    -2.619   -35.300   -22.675
  10      23.447   -16.319    -7.128    19.946     2.468     4.552
  11       0.580    13.946   -14.526     2.619   -35.300    22.675
  12     -29.109    25.337     3.771    10.138    -5.542   -19.352
  13      23.447   -16.319    -7.128    19.946     2.468     4.552
  14      23.418    12.164   -35.583   -19.221     4.199   -25.294
  15      23.418    12.164   -35.583   -19.221     4.199   -25.294
  16      23.418    12.164   -35.583    19.221     4.199    25.294
  17       5.555     1.920    -7.475    11.678    -9.394     4.253
  18       5.555     1.920    -7.475   -11.678    -9.394    -4.253
  19       5.555     1.920    -7.475   -11.678    -9.394    -4.253
  20       5.555     1.920    -7.475    11.678    -9.394     4.253
  21      69.067    91.481  -160.548     9.337   -76.832    29.859
  22      35.265    72.883  -108.149    14.623   -86.602    27.856
  23      69.067    91.481  -160.548    -9.337   -76.832   -29.859
  24      69.067    91.481  -160.548    -9.337   -76.832   -29.859
  25      69.067    91.481  -160.548     9.337   -76.832    29.859
  26      35.265    72.883  -108.149   -14.623   -86.602   -27.856
```

In r²SCAN, every nucleus was given a gyromagnetic ratio of 1 MHz/T, so a coupling in MHz, times half of the cell's moment of 6.000 μB, is a field in tesla.

```
Fermi contact (isotropic) hyperfine coupling parameter (MHz)
 -------------------------------------------------------------
  ion      A_pw      A_1PS     A_1AE     A_1c      A_tot
 -------------------------------------------------------------
   1       0.466     0.465     2.826    -0.344     2.827
   2       0.252     0.252     1.443    -0.191     1.443
   3       0.249     0.249     1.212    -0.202     1.212
   4       0.466     0.465     2.826    -0.344     2.827
   5       0.464     0.463     2.694    -0.349     2.695
   6       0.252     0.252     1.443    -0.191     1.443
   7       0.249     0.249     1.212    -0.202     1.212
   8       0.252     0.252     1.443    -0.191     1.443
   9       0.466     0.465     2.826    -0.344     2.827
  10       0.249     0.249     1.212    -0.202     1.212
  11       0.466     0.465     2.826    -0.344     2.827
  12       0.252     0.252     1.443    -0.191     1.443
  13       0.249     0.249     1.212    -0.202     1.212
  14       0.464     0.463     2.694    -0.349     2.695
  15       0.464     0.463     2.694    -0.349     2.695
  16       0.464     0.463     2.694    -0.349     2.695
  17       0.235     0.235     1.057    -0.349     1.057
  18       0.235     0.235     1.057    -0.349     1.057
  19       0.235     0.235     1.057    -0.349     1.057
  20       0.235     0.235     1.057    -0.349     1.057
  21       4.607     4.605     4.752    -9.099     4.754
  22       4.577     4.574     4.326    -9.050     4.328
  23       4.607     4.605     4.752    -9.099     4.754
  24       4.607     4.605     4.752    -9.099     4.754
  25       4.607     4.605     4.752    -9.099     4.754
  26       4.577     4.574     4.326    -9.050     4.328

Dipolar hyperfine coupling parameters (MHz)
 ---------------------------------------------------------------------
  ion      A_xx      A_yy      A_zz      A_xy      A_xz      A_yz
 ---------------------------------------------------------------------
   1       0.124     0.216    -0.341    -0.143    -0.237     0.036
   2      -0.123     0.357    -0.233     0.010    -0.024    -0.046
   3       0.207    -0.161    -0.046    -0.014    -0.281     0.013
   4       0.124     0.216    -0.341     0.143    -0.237    -0.036
   5       0.199     0.220    -0.419    -0.170    -0.128     0.052
   6      -0.123     0.357    -0.233    -0.010    -0.024     0.046
   7       0.207    -0.161    -0.046    -0.014    -0.281     0.013
   8      -0.123     0.357    -0.233    -0.010    -0.024     0.046
   9       0.124     0.216    -0.341    -0.143    -0.237     0.036
  10       0.207    -0.161    -0.046     0.014    -0.281    -0.013
  11       0.124     0.216    -0.341     0.143    -0.237    -0.036
  12      -0.123     0.357    -0.233     0.010    -0.024    -0.046
  13       0.207    -0.161    -0.046     0.014    -0.281    -0.013
  14       0.199     0.220    -0.419     0.170    -0.128    -0.052
  15       0.199     0.220    -0.419     0.170    -0.128    -0.052
  16       0.199     0.220    -0.419    -0.170    -0.128     0.052
  17      -0.035    -0.014     0.049     0.032    -0.075     0.061
  18      -0.035    -0.014     0.049    -0.032    -0.075    -0.061
  19      -0.035    -0.014     0.049    -0.032    -0.075    -0.061
  20      -0.035    -0.014     0.049     0.032    -0.075     0.061
  21       3.430     4.016    -7.445     0.434    -3.640     1.353
  22       1.354     4.595    -5.949     0.906    -4.755     1.895
  23       3.430     4.016    -7.445    -0.434    -3.640    -1.353
  24       3.430     4.016    -7.445    -0.434    -3.640    -1.353
  25       3.430     4.016    -7.445     0.434    -3.640     1.353
  26       1.354     4.595    -5.949    -0.906    -4.755    -1.895
```

In LAK, every nucleus was given a gyromagnetic ratio of 1 MHz/T, so a coupling in MHz, times half of the cell's moment of 6.000 μB, is a field in tesla.

```
Fermi contact (isotropic) hyperfine coupling parameter (MHz)
 -------------------------------------------------------------
  ion      A_pw      A_1PS     A_1AE     A_1c      A_tot
 -------------------------------------------------------------
   1       0.442     0.440     2.866    -0.316     2.868
   2       0.232     0.231     1.446    -0.169     1.447
   3       0.230     0.229     1.221    -0.180     1.222
   4       0.442     0.440     2.866    -0.316     2.868
   5       0.435     0.434     2.714    -0.317     2.716
   6       0.232     0.231     1.446    -0.169     1.447
   7       0.230     0.229     1.221    -0.180     1.222
   8       0.232     0.231     1.446    -0.169     1.447
   9       0.442     0.440     2.866    -0.316     2.868
  10       0.230     0.229     1.221    -0.180     1.222
  11       0.442     0.440     2.866    -0.316     2.868
  12       0.232     0.231     1.446    -0.169     1.447
  13       0.230     0.229     1.221    -0.180     1.222
  14       0.435     0.434     2.714    -0.317     2.716
  15       0.435     0.434     2.714    -0.317     2.716
  16       0.435     0.434     2.714    -0.317     2.716
  17       0.218     0.218     0.975    -0.324     0.976
  18       0.218     0.218     0.975    -0.324     0.976
  19       0.218     0.218     0.975    -0.324     0.976
  20       0.218     0.218     0.975    -0.324     0.976
  21       4.803     4.800     3.387    -9.529     3.389
  22       4.775     4.773     2.887    -9.486     2.890
  23       4.803     4.800     3.387    -9.529     3.389
  24       4.803     4.800     3.387    -9.529     3.389
  25       4.803     4.800     3.387    -9.529     3.389
  26       4.775     4.773     2.887    -9.486     2.890

Dipolar hyperfine coupling parameters (MHz)
 ---------------------------------------------------------------------
  ion      A_xx      A_yy      A_zz      A_xy      A_xz      A_yz
 ---------------------------------------------------------------------
   1       0.112     0.193    -0.304    -0.134    -0.212     0.034
   2      -0.113     0.312    -0.199     0.011    -0.020    -0.040
   3       0.181    -0.141    -0.040    -0.016    -0.240     0.013
   4       0.112     0.193    -0.304     0.134    -0.212    -0.034
   5       0.180     0.193    -0.373    -0.154    -0.114     0.050
   6      -0.113     0.312    -0.199    -0.011    -0.020     0.040
   7       0.181    -0.141    -0.040    -0.016    -0.240     0.013
   8      -0.113     0.312    -0.199    -0.011    -0.020     0.040
   9       0.112     0.193    -0.304    -0.134    -0.212     0.034
  10       0.181    -0.141    -0.040     0.016    -0.240    -0.013
  11       0.112     0.193    -0.304     0.134    -0.212    -0.034
  12      -0.113     0.312    -0.199     0.011    -0.020    -0.040
  13       0.181    -0.141    -0.040     0.016    -0.240    -0.013
  14       0.180     0.193    -0.373     0.154    -0.114    -0.050
  15       0.180     0.193    -0.373     0.154    -0.114    -0.050
  16       0.180     0.193    -0.373    -0.154    -0.114     0.050
  17      -0.027    -0.008     0.035     0.028    -0.073     0.055
  18      -0.027    -0.008     0.035    -0.028    -0.073    -0.055
  19      -0.027    -0.008     0.035    -0.028    -0.073    -0.055
  20      -0.027    -0.008     0.035     0.028    -0.073     0.055
  21       3.405     3.985    -7.390     0.435    -3.592     1.356
  22       1.379     4.502    -5.881     0.904    -4.720     1.900
  23       3.405     3.985    -7.390    -0.435    -3.592    -1.356
  24       3.405     3.985    -7.390    -0.435    -3.592    -1.356
  25       3.405     3.985    -7.390     0.435    -3.592     1.356
  26       1.379     4.502    -5.881    -0.904    -4.720    -1.900
```

At Cu1, atom 21 of the table, the tensor's principal values are 88.66, 91.73 and -180.39 V/Å². As 1 V/Å² is 10²⁰ V/m², Vzz = -18.039×10²¹ V/m², and η = |8.866 − (9.173)|/18.039 = 0.02. Its coupling is C_Q = eQVzz/h = 0.02418 × (-220) × (-18.039) = 95.961 MHz.

| Site | Atoms | Vzz (10²¹ V/m²) | η |
| --- | --- | --- | --- |
| O1 | 4 | -5.216 ± 0.301 | 0.43 ± 0.08 |
| O2 | 4 | +3.936 ± 0.068 | 0.58 ± 0.03 |
| O3 | 4 | +3.194 ± 0.020 | 0.68 ± 0.11 |
| O4 | 4 | -4.952 ± 0.281 | 0.73 ± 0.09 |
| V1 | 4 | -1.902 ± 0.161 | 0.78 ± 0.11 |
| Cu1 | 4 | -18.039 ± 0.700 | 0.02 ± <0.01 |
| Cu2 | 2 | -14.613 ± 0.712 | 0.03 ± 0.02 |

| Site | Nucleus | C_Q (MHz) | Lines with no applied or hyperfine field (MHz) |
| --- | --- | --- | --- |
| O1 | ¹⁷O | +3.23 ± 0.19 | 0.57, 0.94 |
| O2 | ¹⁷O | -2.44 ± 0.04 | 0.48, 0.69 |
| O3 | ¹⁷O | -1.98 ± 0.01 | 0.42, 0.55 |
| O4 | ¹⁷O | +3.07 ± 0.17 | 0.67, 0.85 |
| V1 | ⁵¹V | +2.39 ± 0.20 | 0.38, 0.31, 0.48 |
| Cu1 | ⁶³Cu | +96.0 ± 3.7 | 48.0 |
| Cu2 | ⁶³Cu | +77.7 ± 3.8 | 38.9 |

A contact field is the valence coupling A_tot and the core's A_1c together. The table's values are r²SCAN's, but for its last column. At Cu1 the field is (4.754 + (-9.099)) × 3.000 = -13.03 T. A negative field opposes the cell's net magnetic moment. Moments are those inside a sphere round each atom.

| Site | Moment (μB) | Valence part (T) | Core part (T) | Contact field (T) | Largest dipolar part (T) | Contact field in LAK (T) |
| --- | --- | --- | --- | --- | --- | --- |
| O1 | +0.083 | +8.48 | -1.03 | +7.45 ± 0.21 | -1.32 | +7.66 |
| O2 | +0.046 | +4.33 | -0.57 | +3.76 ± 0.08 | +1.08 | +3.83 |
| O3 | +0.046 | +3.64 | -0.61 | +3.03 ± 0.10 | +1.17 | +3.13 |
| O4 | +0.083 | +8.08 | -1.05 | +7.04 ± 0.16 | -1.33 | +7.20 |
| V1 | +0.047 | +3.17 | -1.05 | +2.12 ± 0.17 | -0.35 | +1.96 |
| Cu1 | +0.756 | +14.26 | -27.30 | -13.03 ± 5.38 | -26.13 | -18.42 |
| Cu2 | +0.748 | +12.98 | -27.15 | -14.17 ± 5.62 | -25.88 | -19.79 |

### YVO4, a competing phase

Within 0.02 Å its space group is I41/amd, and its cell of 12 atoms has these vectors in Å, which fix x, y and z: a₁ = (-3.5532, 3.5532, 3.1384); a₂ = (3.5532, -3.5532, 3.1384); a₃ = (3.5532, 3.5532, -3.1384). Each atom's number in VASP's tables for this cell (a supercell has its own), its site and its fractional coordinates are:

```
  1 O1    0.07638 0.76095 0.68457
  2 O1    0.51095 0.32638 0.18457
  3 O1    0.14181 0.32638 0.81543
  4 O1    0.07638 0.39181 0.31543
  5 O1    0.60819 0.92362 0.68457
  6 O1    0.67362 0.85819 0.18457
  7 O1    0.67362 0.48905 0.81543
  8 O1    0.23905 0.92362 0.31543
  9 V1    0.50000 0.50000 0.00000
 10 V1    0.25000 0.75000 0.50000
 11 Y1    0.00000 0.00000 0.00000
 12 Y1    0.75000 0.25000 0.50000
```

| Site | Atoms in the cell | Neighbours (within 1.2 times either atom's nearest, as they are or scaled by covalent radii, with no atom but hydrogen between; a cation among anions lists only those) |
| --- | --- | --- |
| O1 | 8 | 1 V at 1.71 Å; 2 Y at 2.29–2.43 Å |
| V1 | 2 | 4 O at 1.71 Å |
| Y1 | 2 | 8 O at 2.29–2.43 Å |

The main run is in r²SCAN, on a 5×5×5 mesh of k-points. Its settings, its last cycles and its gradients are:

```
ENCUT = 600
LASPH = True
EDIFF = 2.4e-06
ISMEAR = 0
SIGMA = 0.03
METAGGA = R2SCAN
LEFG = True

       N       E                     dE             d eps       ncg     rms          rms(c)
DAV:   8    -0.160590151775E+03    0.13433E-04   -0.43135E-05  3552   0.709E-02    0.700E-02
DAV:   9    -0.160590138670E+03    0.13105E-04   -0.49485E-05  3816   0.506E-02    0.153E-02
DAV:  10    -0.160590138221E+03    0.44861E-06   -0.47249E-06  1888   0.227E-02
   1 F= -.16059014E+03 E0= -.16059014E+03  d E =-.143340E-11

Electric field gradients (V/A^2)
---------------------------------------------------------------------
 ion       V_xx      V_yy      V_zz      V_xy      V_xz      V_yz
---------------------------------------------------------------------
   1       6.301   -17.056    10.756    -0.007   -11.001     0.000
   2     -17.056     6.301    10.756    -0.007     0.000   -11.001
   3     -17.054     6.300    10.754    -0.009    -0.001    11.000
   4       6.300   -17.054    10.754    -0.009    11.000    -0.001
   5     -17.054     6.300    10.754    -0.009    -0.001    11.000
   6       6.300   -17.054    10.754    -0.009    11.000    -0.001
   7       6.301   -17.056    10.756    -0.007   -11.001     0.000
   8     -17.056     6.301    10.756    -0.007     0.000   -11.001
   9      20.741    20.741   -41.483     0.015     0.011     0.011
  10      20.741    20.741   -41.483     0.015     0.011     0.011
  11     -22.090   -22.090    44.180    -0.000     0.000     0.000
  12     -22.090   -22.090    44.180    -0.000     0.000     0.000
```

For an error bar it is repeated in LAK, on a 5×5×5 mesh of k-points. Its settings, its last cycles and its gradients are:

```
ENCUT = 600
LASPH = True
EDIFF = 2.4e-06
ISMEAR = 0
SIGMA = 0.03
METAGGA = LAK
LEFG = True

       N       E                     dE             d eps       ncg     rms          rms(c)
DAV:   9    -0.513951803634E+02   -0.44977E-05   -0.53892E-05  3704   0.526E-02    0.150E-02
DAV:  10    -0.513951838358E+02   -0.34724E-05   -0.42270E-06  2080   0.245E-02    0.140E-02
DAV:  11    -0.513951821365E+02    0.16993E-05   -0.74485E-07  1712   0.207E-02
   1 F= -.51395182E+02 E0= -.51395182E+02  d E =-.789725E-50

Electric field gradients (V/A^2)
---------------------------------------------------------------------
 ion       V_xx      V_yy      V_zz      V_xy      V_xz      V_yz
---------------------------------------------------------------------
   1       5.179   -15.676    10.496    -0.007   -12.870    -0.000
   2     -15.676     5.179    10.496    -0.007    -0.000   -12.870
   3     -15.674     5.179    10.495    -0.008    -0.001    12.869
   4       5.179   -15.674    10.495    -0.008    12.869    -0.001
   5     -15.674     5.179    10.495    -0.008    -0.001    12.869
   6       5.179   -15.674    10.495    -0.008    12.869    -0.001
   7       5.179   -15.676    10.496    -0.007   -12.870    -0.000
   8     -15.676     5.179    10.496    -0.007    -0.000   -12.870
   9      20.693    20.693   -41.387     0.017     0.012     0.012
  10      20.693    20.693   -41.387     0.017     0.012     0.012
  11     -23.722   -23.722    47.444    -0.000     0.000     0.000
  12     -23.722   -23.722    47.444    -0.000     0.000     0.000
```

At V1, atom 9 of the table, the tensor's principal values are 20.73, 20.76 and -41.48 V/Å². As 1 V/Å² is 10²⁰ V/m², Vzz = -4.148×10²¹ V/m², and η = |2.073 − (2.076)|/4.148 = 0.00. Its coupling is C_Q = eQVzz/h = 0.02418 × (-52) × (-4.148) = 5.216 MHz.

| Site | Atoms | Vzz (10²¹ V/m²) | η |
| --- | --- | --- | --- |
| O1 | 8 | +1.975 ± 0.123 | 0.73 ± 0.23 |
| V1 | 2 | -4.148 ± 0.010 | 0.00 ± <0.01 |
| Y1 | 2 | +4.418 ± 0.326 | 0.00 ± <0.01 |

| Site | Nucleus | C_Q (MHz) | Lines with no applied or hyperfine field (MHz) |
| --- | --- | --- | --- |
| O1 | ¹⁷O | -1.22 ± 0.08 | 0.27, 0.34 |
| V1 | ⁵¹V | +5.22 ± 0.01 | 0.37, 0.75, 1.12 |

### Pictures

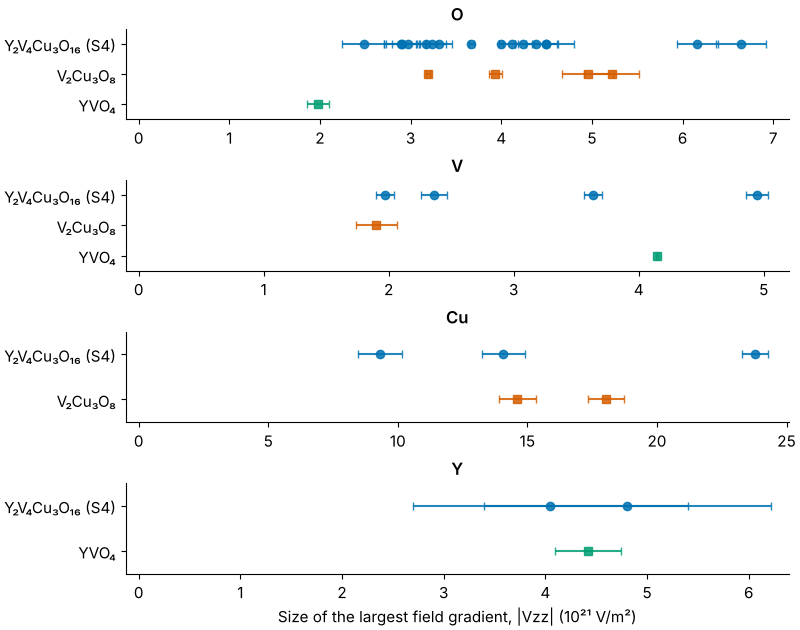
The size of the largest principal field gradient, |Vzz|, at each site of Y2V4Cu3O16 (S4), as circles, and of its competing phases, as squares, in VASP's r²SCAN+U. A bar is the change to LAK. Each element has its own scale.


Each is the whole time from the start to the converged result. Like runs can differ several times over from one machine to another.

```
```

Further known sources of error: the PAW files or their frozen cores.

## Valence photoemission of Y2V4Cu3O16, polymorph S4

An X-ray ejects a valence electron from close to a nucleus, where its orbital is much as in the free atom. So the spectrum is the density of filled states, with each element's s, p, d and f parts weighted by that atomic shell's cross-section: I(E) = Σ (σ/s) × D(E), with s the share that is explained below. The weights fall at different rates as the photons harden, so two photon energies tell the orbitals apart.

The states are from r²SCAN+U, at a cutoff of 500 eV, on the structure that r²SCAN+rVV10 relaxed, and are repeated in LAK, a meta-GGA of another design, for an error bar. Their energies are Kohn–Sham levels, which put localised bands at too small a binding energy. Spin–orbit splitting, satellites, lifetimes and the angle of emission are left out. Spectra are broadened to 0.6 eV at half height.

A cross-section is for a whole electron, while D(E) counts only the part of each state that lies inside the atoms' spheres. So each cross-section is divided by the share of the free atom's orbital that lies inside the same sphere. That is rough where the share is small, as for a cation's empty outer shells.

Nothing bound by more than 34 eV is shown.

Polymorph S4 has the space group P1 and 25 atoms in its cell.

Spins in S4 are collinear and opposed, the lowest order found in this cell; in V2Cu3O8 are parallel (ferromagnetic), as relaxed, which need not be the lowest order. The atoms of S4 stay where they were relaxed with parallel spins, and ± leaves out relaxing them again. U − J is 3.6 eV on Cu (set by HSE06's moment), in r²SCAN and LAK alike. The orbitals' filling isn't controlled, so a shell that can be filled in several ways need not be in the lowest, or in the same one in every run.

For reference, V2Cu3O8 and YVO4 are relaxed in the same way and put through the same calculation. They made up the lowest mixture of competing phases at 0 K in the learned potential of the structure search. DFT may favour another mixture, so a sample that split could hold other phases, with other spectra.

The cross-sections are calculated for free atoms in their ground configurations, in the Hartree–Fock–Slater model, without relativity. For each electron of a shell l they are σ = (4π²αω/3)[l R(l − 1)² + (l + 1) R(l + 1)²]/(2l + 1), with R the radial dipole integral to the continuum. Each orbital is given the cross-section of the element's outermost shell of that kind. Where the filled s or p shell beneath is in the valence too, states within 6 eV of that deep band's peak are given the deep shell's cross-section instead. A d or f part with no such shell in the valence is mostly the neighbours' tails, and gets no weight.

| Shell | Level in the free atom (eV) | Barns per electron at 1.5 keV | Barns per electron at 6 keV | Radius set for the sphere (Å) | Share inside it |
| --- | --- | --- | --- | --- | --- |
| O 2s | -29.2 | 934 | 18.3 | 0.85 | 0.85 |
| O 2p | -14.2 | 63.5 | 0.31 | 0.85 | 0.778 |
| V 4s | -6.6 | 262 | 11.9 | 1.45 | 0.361 |
| V 4p | -3.5 | 66.4 | 1 | 1.45 | 0.122 |
| V 3d | -9.8 | 137 | 0.454 | 1.45 | 0.957 |
| Cu 4s | -6.9 | 288 | 15.4 | 1.32 | 0.382 |
| Cu 4p | -3.4 | 62.2 | 1.28 | 1.32 | 0.0978 |
| Cu 3d | -10.2 | 784 | 3.57 | 1.32 | 0.975 |
| Y 5p | -3.1 | 89.2 | 2.83 | 1.45 | 0.0513 |
| Y 4p | -32.6 | 2000 | 63.6 | 1.45 | 0.981 |
| Y 4d | -5.6 | 428 | 3.37 | 1.45 | 0.743 |
| Y 5s | -5.5 | 206 | 13 | 1.45 | 0.189 |

### Y2V4Cu3O16, polymorph S4

In r²SCAN+U, on a 6×5×3 mesh, the highest filled level is at 3.4125 eV. The settings and the last cycles are below, and then, as a sample of VASP's projections, those of the highest filled band of spin up at the first k-point. The atoms are 16 O, 4 V, 3 Cu, 2 Y, in that order.

```
ENCUT = 500
ISMEAR = 0
SIGMA = 0.03
ISPIN = 2
LDAU = True
LDAUL = -1 -1 2 -1
LDAUU = 0.0 0.0 3.6 0.0
METAGGA = R2SCAN
LORBIT = 1
RWIGS = 0.85 1.45 1.32 1.45

       N       E                     dE             d eps       ncg     rms          rms(c)
DAV:  21    -0.291750936164E+03    0.57320E-04   -0.60632E-05 22824   0.201E-01    0.212E-02
DAV:  22    -0.291750942269E+03   -0.61050E-05   -0.57330E-05 21688   0.919E-02
   1 F= -.29175094E+03 E0= -.29175094E+03  d E =-.465984E-25  mag=     1.0000

band   114 # energy    3.04080338 # occ.  1.00000000
ion      s     py     pz     px    dxy    dyz    dz2    dxz  x2-y2  fy3x2   fxyz   fyz2    fz3   fxz2   fzx2    fx3    tot
    1  0.000  0.000  0.005  0.003  0.000  0.000  0.000  0.000  0.000  0.000  0.000  0.000  0.000  0.000  0.000  0.000  0.009
    2  0.001  0.013  0.038  0.033  0.000  0.000  0.000  0.000  0.000  0.000  0.000  0.000  0.000  0.000  0.000  0.000  0.086
    3  0.000  0.002  0.000  0.000  0.000  0.000  0.000  0.000  0.000  0.000  0.000  0.000  0.000  0.000  0.000  0.000  0.003
    4  0.000  0.000  0.007  0.000  0.000  0.000  0.000  0.000  0.000  0.000  0.000  0.000  0.000  0.000  0.000  0.000  0.008
    5  0.001  0.016  0.000  0.045  0.000  0.000  0.000  0.000  0.000  0.000  0.000  0.000  0.000  0.000  0.000  0.000  0.062
    6  0.003  0.022  0.044  0.059  0.000  0.000  0.000  0.000  0.000  0.000  0.000  0.000  0.000  0.000  0.000  0.000  0.128
    7  0.000  0.003  0.015  0.001  0.000  0.000  0.000  0.000  0.000  0.000  0.000  0.000  0.000  0.000  0.000  0.000  0.019
    8  0.001  0.014  0.046  0.000  0.000  0.000  0.000  0.000  0.000  0.000  0.000  0.000  0.000  0.000  0.000  0.000  0.061
    9  0.000  0.001  0.000  0.001  0.000  0.000  0.000  0.000  0.000  0.000  0.000  0.000  0.000  0.000  0.000  0.000  0.002
   10  0.000  0.000  0.010  0.001  0.000  0.000  0.000  0.000  0.000  0.000  0.000  0.000  0.000  0.000  0.000  0.000  0.011
   11  0.000  0.008  0.000  0.016  0.000  0.000  0.000  0.000  0.000  0.000  0.000  0.000  0.000  0.000  0.000  0.000  0.025
   12  0.000  0.048  0.048  0.012  0.000  0.000  0.000  0.000  0.000  0.000  0.000  0.000  0.000  0.000  0.000  0.000  0.108
   13  0.000  0.000  0.005  0.001  0.000  0.000  0.000  0.000  0.000  0.000  0.000  0.000  0.000  0.000  0.000  0.000  0.006
   14  0.000  0.001  0.003  0.000  0.000  0.000  0.000  0.000  0.000  0.000  0.000  0.000  0.000  0.000  0.000  0.000  0.005
   15  0.000  0.002  0.001  0.005  0.000  0.000  0.000  0.000  0.000  0.000  0.000  0.000  0.000  0.000  0.000  0.000  0.008
   16  0.001  0.005  0.057  0.001  0.000  0.000  0.000  0.000  0.000  0.000  0.000  0.000  0.000  0.000  0.000  0.000  0.064
   17  0.003  0.002  0.001  0.003  0.001  0.001  0.000  0.000  0.000  0.001  0.000  0.001  0.001  0.001  0.001  0.003  0.019
   18  0.000  0.003  0.000  0.004  0.001  0.008  0.000  0.001  0.000  0.001  0.000  0.001  0.001  0.000  0.000  0.002  0.022
   19  0.004  0.001  0.000  0.001  0.000  0.002  0.000  0.002  0.000  0.001  0.001  0.000  0.005  0.000  0.000  0.001  0.018
   20  0.002  0.001  0.000  0.000  0.000  0.000  0.000  0.001  0.002  0.001  0.000  0.000  0.002  0.000  0.000  0.000  0.010
   21  0.001  0.001  0.000  0.001  0.009  0.001  0.045  0.023  0.015  0.000  0.000  0.000  0.000  0.000  0.000  0.000  0.097
   22  0.000  0.000  0.000  0.000  0.005  0.011  0.019  0.014  0.001  0.000  0.000  0.000  0.000  0.000  0.000  0.000  0.051
   23  0.001  0.000  0.001  0.000  0.003  0.002  0.020  0.003  0.005  0.000  0.000  0.000  0.001  0.000  0.000  0.000  0.037
   24  0.000  0.000  0.000  0.000  0.000  0.000  0.000  0.000  0.000  0.000  0.000  0.000  0.000  0.000  0.000  0.000  0.001
   25  0.000  0.000  0.000  0.000  0.001  0.000  0.000  0.000  0.000  0.000  0.000  0.000  0.000  0.000  0.000  0.000  0.002
tot    0.019  0.142  0.284  0.188  0.019  0.026  0.085  0.044  0.025  0.004  0.001  0.002  0.011  0.002  0.001  0.006  0.860
```

In LAK+U, on a 6×5×3 mesh, the highest filled level is at 3.5922 eV. The settings and the last cycles are below, and then, as a sample of VASP's projections, those of the highest filled band of spin up at the first k-point. The atoms are 16 O, 4 V, 3 Cu, 2 Y, in that order.

```
ENCUT = 500
ISMEAR = 0
SIGMA = 0.03
ISPIN = 2
LDAU = True
LDAUL = -1 -1 2 -1
LDAUU = 0.0 0.0 3.6 0.0
METAGGA = LAK
LORBIT = 1
RWIGS = 0.85 1.45 1.32 1.45

       N       E                     dE             d eps       ncg     rms          rms(c)
DAV:  26    -0.812146583596E+02   -0.45936E-04   -0.47911E-05 19480   0.103E-01    0.116E-02
DAV:  27    -0.812146741058E+02   -0.15746E-04   -0.28661E-05 17960   0.966E-02
   1 F= -.81214674E+02 E0= -.81214674E+02  d E =-.672540E-99  mag=     1.0000

band   114 # energy    3.21822262 # occ.  1.00000000
ion      s     py     pz     px    dxy    dyz    dz2    dxz  x2-y2  fy3x2   fxyz   fyz2    fz3   fxz2   fzx2    fx3    tot
    1  0.000  0.000  0.005  0.003  0.000  0.000  0.000  0.000  0.000  0.000  0.000  0.000  0.000  0.000  0.000  0.000  0.008
    2  0.001  0.012  0.036  0.033  0.000  0.000  0.000  0.000  0.000  0.000  0.000  0.000  0.000  0.000  0.000  0.000  0.083
    3  0.000  0.002  0.000  0.000  0.000  0.000  0.000  0.000  0.000  0.000  0.000  0.000  0.000  0.000  0.000  0.000  0.003
    4  0.000  0.000  0.008  0.000  0.000  0.000  0.000  0.000  0.000  0.000  0.000  0.000  0.000  0.000  0.000  0.000  0.008
    5  0.001  0.017  0.000  0.052  0.000  0.000  0.000  0.000  0.000  0.000  0.000  0.000  0.000  0.000  0.000  0.000  0.069
    6  0.003  0.021  0.043  0.066  0.000  0.000  0.000  0.000  0.000  0.000  0.000  0.000  0.000  0.000  0.000  0.000  0.134
    7  0.000  0.003  0.016  0.001  0.000  0.000  0.000  0.000  0.000  0.000  0.000  0.000  0.000  0.000  0.000  0.000  0.020
    8  0.001  0.014  0.044  0.000  0.000  0.000  0.000  0.000  0.000  0.000  0.000  0.000  0.000  0.000  0.000  0.000  0.059
    9  0.000  0.000  0.000  0.001  0.000  0.000  0.000  0.000  0.000  0.000  0.000  0.000  0.000  0.000  0.000  0.000  0.001
   10  0.000  0.000  0.012  0.001  0.000  0.000  0.000  0.000  0.000  0.000  0.000  0.000  0.000  0.000  0.000  0.000  0.014
   11  0.000  0.008  0.000  0.017  0.000  0.000  0.000  0.000  0.000  0.000  0.000  0.000  0.000  0.000  0.000  0.000  0.025
   12  0.000  0.047  0.046  0.011  0.000  0.000  0.000  0.000  0.000  0.000  0.000  0.000  0.000  0.000  0.000  0.000  0.104
   13  0.000  0.000  0.004  0.000  0.000  0.000  0.000  0.000  0.000  0.000  0.000  0.000  0.000  0.000  0.000  0.000  0.005
   14  0.000  0.001  0.003  0.000  0.000  0.000  0.000  0.000  0.000  0.000  0.000  0.000  0.000  0.000  0.000  0.000  0.004
   15  0.000  0.002  0.001  0.006  0.000  0.000  0.000  0.000  0.000  0.000  0.000  0.000  0.000  0.000  0.000  0.000  0.010
   16  0.001  0.004  0.057  0.002  0.000  0.000  0.000  0.000  0.000  0.000  0.000  0.000  0.000  0.000  0.000  0.000  0.063
   17  0.002  0.001  0.001  0.003  0.001  0.001  0.000  0.000  0.000  0.001  0.000  0.001  0.001  0.001  0.001  0.003  0.019
   18  0.000  0.003  0.000  0.003  0.001  0.007  0.000  0.001  0.000  0.001  0.000  0.001  0.001  0.000  0.000  0.002  0.021
   19  0.004  0.001  0.000  0.001  0.000  0.002  0.000  0.001  0.000  0.001  0.001  0.000  0.005  0.000  0.000  0.001  0.019
   20  0.002  0.001  0.000  0.000  0.000  0.000  0.000  0.001  0.001  0.001  0.000  0.000  0.002  0.000  0.000  0.000  0.009
   21  0.002  0.001  0.000  0.001  0.008  0.001  0.043  0.022  0.014  0.000  0.000  0.000  0.000  0.000  0.000  0.000  0.092
   22  0.000  0.000  0.000  0.000  0.004  0.010  0.017  0.014  0.001  0.000  0.000  0.000  0.000  0.000  0.000  0.000  0.048
   23  0.001  0.000  0.001  0.000  0.003  0.002  0.018  0.003  0.005  0.000  0.000  0.000  0.001  0.000  0.000  0.000  0.035
   24  0.000  0.000  0.000  0.000  0.000  0.000  0.000  0.000  0.000  0.000  0.000  0.000  0.000  0.000  0.000  0.000  0.001
   25  0.000  0.000  0.000  0.000  0.000  0.000  0.000  0.000  0.000  0.000  0.000  0.000  0.000  0.000  0.000  0.000  0.001
tot    0.018  0.140  0.280  0.203  0.018  0.024  0.079  0.042  0.023  0.004  0.001  0.002  0.011  0.002  0.002  0.006  0.856
```

The filled states of r²SCAN+U, per eV and atom, summed from VASP's projections with a Gaussian of standard deviation 0.15 eV, and the two spectra in barns per eV and atom, are below. Rows with next to no filled states are left out.

| Binding energy (eV) | O s | O p | V s | V p | V d | V f | Cu s | Cu p | Cu d | Y p | Y d | At 1.5 keV | At 6 keV |
| --- | --- | --- | --- | --- | --- | --- | --- | --- | --- | --- | --- | --- | --- |
| -0.2 | 0.000 | 0.007 | 0.000 | 0.000 | 0.001 | 0.000 | 0.000 | 0.000 | 0.003 | 0.000 | 0.000 | 7.19 | 0.0461 |
| 0.0 | 0.000 | 0.032 | 0.000 | 0.001 | 0.003 | 0.001 | 0.000 | 0.000 | 0.014 | 0.000 | 0.000 | 18.6 | 0.123 |
| 0.2 | 0.001 | 0.069 | 0.001 | 0.002 | 0.005 | 0.003 | 0.000 | 0.001 | 0.026 | 0.000 | 0.000 | 38.6 | 0.268 |
| 0.4 | 0.001 | 0.187 | 0.001 | 0.004 | 0.008 | 0.008 | 0.001 | 0.002 | 0.050 | 0.000 | 0.001 | 69.3 | 0.5 |
| 0.6 | 0.002 | 0.388 | 0.002 | 0.010 | 0.013 | 0.016 | 0.002 | 0.004 | 0.075 | 0.001 | 0.002 | 105 | 0.787 |
| 0.8 | 0.003 | 0.550 | 0.002 | 0.015 | 0.020 | 0.023 | 0.002 | 0.004 | 0.091 | 0.002 | 0.005 | 135 | 1.05 |
| 1.0 | 0.003 | 0.582 | 0.003 | 0.016 | 0.026 | 0.024 | 0.003 | 0.004 | 0.097 | 0.003 | 0.006 | 154 | 1.24 |
| 1.2 | 0.004 | 0.555 | 0.004 | 0.018 | 0.031 | 0.023 | 0.003 | 0.005 | 0.104 | 0.003 | 0.007 | 164 | 1.36 |
| 1.4 | 0.004 | 0.497 | 0.004 | 0.018 | 0.034 | 0.021 | 0.004 | 0.006 | 0.116 | 0.003 | 0.007 | 172 | 1.45 |
| 1.6 | 0.004 | 0.415 | 0.005 | 0.018 | 0.037 | 0.016 | 0.004 | 0.006 | 0.132 | 0.003 | 0.006 | 184 | 1.56 |
| 1.8 | 0.004 | 0.365 | 0.006 | 0.019 | 0.041 | 0.013 | 0.005 | 0.006 | 0.158 | 0.003 | 0.006 | 202 | 1.71 |
| 2.0 | 0.004 | 0.357 | 0.007 | 0.022 | 0.050 | 0.011 | 0.005 | 0.007 | 0.185 | 0.003 | 0.006 | 224 | 1.91 |
| 2.2 | 0.004 | 0.374 | 0.009 | 0.027 | 0.064 | 0.010 | 0.004 | 0.007 | 0.201 | 0.004 | 0.007 | 247 | 2.13 |
| 2.4 | 0.004 | 0.415 | 0.012 | 0.032 | 0.081 | 0.010 | 0.004 | 0.008 | 0.212 | 0.005 | 0.009 | 271 | 2.39 |
| 2.6 | 0.004 | 0.438 | 0.017 | 0.031 | 0.099 | 0.010 | 0.005 | 0.008 | 0.233 | 0.005 | 0.010 | 295 | 2.65 |
| 2.8 | 0.004 | 0.442 | 0.022 | 0.028 | 0.112 | 0.011 | 0.005 | 0.008 | 0.259 | 0.005 | 0.011 | 316 | 2.87 |
| 3.0 | 0.004 | 0.438 | 0.027 | 0.025 | 0.123 | 0.012 | 0.004 | 0.008 | 0.269 | 0.004 | 0.012 | 333 | 3.01 |
| 3.2 | 0.004 | 0.440 | 0.028 | 0.023 | 0.142 | 0.012 | 0.004 | 0.008 | 0.291 | 0.004 | 0.013 | 347 | 3.04 |
| 3.4 | 0.004 | 0.434 | 0.022 | 0.022 | 0.159 | 0.011 | 0.004 | 0.010 | 0.310 | 0.004 | 0.013 | 354 | 2.96 |
| 3.6 | 0.003 | 0.420 | 0.017 | 0.021 | 0.164 | 0.010 | 0.004 | 0.011 | 0.306 | 0.004 | 0.013 | 346 | 2.8 |
| 3.8 | 0.003 | 0.401 | 0.015 | 0.019 | 0.160 | 0.010 | 0.003 | 0.012 | 0.274 | 0.004 | 0.013 | 325 | 2.63 |
| 4.0 | 0.002 | 0.397 | 0.014 | 0.018 | 0.158 | 0.010 | 0.003 | 0.012 | 0.232 | 0.005 | 0.014 | 301 | 2.51 |
| 4.2 | 0.002 | 0.418 | 0.013 | 0.019 | 0.170 | 0.010 | 0.003 | 0.013 | 0.213 | 0.005 | 0.015 | 285 | 2.44 |
| 4.4 | 0.002 | 0.429 | 0.012 | 0.019 | 0.178 | 0.009 | 0.003 | 0.014 | 0.208 | 0.005 | 0.014 | 273 | 2.37 |
| 4.6 | 0.001 | 0.372 | 0.011 | 0.015 | 0.154 | 0.008 | 0.003 | 0.015 | 0.196 | 0.004 | 0.010 | 256 | 2.23 |
| 4.8 | 0.001 | 0.310 | 0.010 | 0.012 | 0.128 | 0.007 | 0.004 | 0.015 | 0.193 | 0.002 | 0.007 | 236 | 2.11 |
| 5.0 | 0.001 | 0.271 | 0.010 | 0.012 | 0.111 | 0.007 | 0.007 | 0.013 | 0.182 | 0.002 | 0.005 | 212 | 2.03 |
| 5.2 | 0.001 | 0.209 | 0.009 | 0.009 | 0.082 | 0.006 | 0.016 | 0.008 | 0.139 | 0.001 | 0.003 | 182 | 2.01 |
| 5.4 | 0.001 | 0.193 | 0.009 | 0.009 | 0.071 | 0.006 | 0.028 | 0.004 | 0.112 | 0.000 | 0.002 | 151 | 1.96 |
| 5.6 | 0.001 | 0.160 | 0.006 | 0.007 | 0.058 | 0.005 | 0.029 | 0.003 | 0.085 | 0.000 | 0.001 | 115 | 1.67 |
| 5.8 | 0.001 | 0.088 | 0.002 | 0.004 | 0.030 | 0.002 | 0.017 | 0.002 | 0.044 | 0.000 | 0.000 | 74.9 | 1.12 |
| 6.0 | 0.000 | 0.023 | 0.000 | 0.001 | 0.007 | 0.001 | 0.005 | 0.000 | 0.015 | 0.000 | 0.000 | 55.4 | 0.636 |
| 6.2 | 0.000 | 0.021 | 0.001 | 0.001 | 0.005 | 0.001 | 0.001 | 0.000 | 0.062 | 0.000 | 0.000 | 75.9 | 0.536 |
| 6.4 | 0.001 | 0.060 | 0.003 | 0.004 | 0.015 | 0.002 | 0.002 | 0.000 | 0.180 | 0.000 | 0.000 | 104 | 0.626 |
| 6.6 | 0.001 | 0.042 | 0.002 | 0.003 | 0.011 | 0.001 | 0.002 | 0.000 | 0.121 | 0.000 | 0.000 | 87.8 | 0.521 |
| 6.8 | 0.000 | 0.007 | 0.000 | 0.000 | 0.002 | 0.000 | 0.000 | 0.000 | 0.018 | 0.000 | 0.000 | 42.3 | 0.252 |
| 7.0 | 0.000 | 0.000 | 0.000 | 0.000 | 0.000 | 0.000 | 0.000 | 0.000 | 0.001 | 0.000 | 0.000 | 11.4 | 0.0688 |
| 16.6 | 0.000 | 0.000 | 0.000 | 0.000 | 0.000 | 0.000 | 0.000 | 0.000 | 0.000 | 0.000 | 0.000 | 26.9 | 0.599 |
| 16.8 | 0.019 | 0.000 | 0.000 | 0.002 | 0.002 | 0.000 | 0.000 | 0.000 | 0.000 | 0.004 | 0.000 | 119 | 2.64 |
| 17.0 | 0.175 | 0.001 | 0.002 | 0.014 | 0.017 | 0.004 | 0.000 | 0.000 | 0.000 | 0.031 | 0.000 | 320 | 7.02 |
| 17.2 | 0.440 | 0.002 | 0.006 | 0.035 | 0.043 | 0.010 | 0.000 | 0.001 | 0.001 | 0.066 | 0.001 | 569 | 12.3 |
| 17.4 | 0.573 | 0.002 | 0.009 | 0.045 | 0.053 | 0.013 | 0.001 | 0.002 | 0.003 | 0.053 | 0.003 | 764 | 16.1 |
| 17.6 | 0.738 | 0.002 | 0.013 | 0.054 | 0.066 | 0.017 | 0.001 | 0.005 | 0.007 | 0.032 | 0.004 | 872 | 17.9 |
| 17.8 | 0.764 | 0.002 | 0.021 | 0.050 | 0.063 | 0.020 | 0.002 | 0.009 | 0.011 | 0.019 | 0.003 | 868 | 17.6 |
| 18.0 | 0.624 | 0.002 | 0.026 | 0.035 | 0.043 | 0.019 | 0.003 | 0.011 | 0.009 | 0.013 | 0.002 | 749 | 15.3 |
| 18.2 | 0.450 | 0.001 | 0.026 | 0.021 | 0.025 | 0.015 | 0.005 | 0.009 | 0.007 | 0.010 | 0.001 | 572 | 11.8 |
| 18.4 | 0.289 | 0.001 | 0.019 | 0.012 | 0.013 | 0.010 | 0.006 | 0.005 | 0.004 | 0.007 | 0.000 | 402 | 8.47 |
| 18.6 | 0.199 | 0.001 | 0.015 | 0.007 | 0.007 | 0.007 | 0.006 | 0.003 | 0.003 | 0.005 | 0.000 | 274 | 5.85 |
| 18.8 | 0.140 | 0.000 | 0.011 | 0.004 | 0.004 | 0.005 | 0.006 | 0.002 | 0.002 | 0.003 | 0.000 | 178 | 3.86 |
| 19.0 | 0.069 | 0.000 | 0.006 | 0.002 | 0.002 | 0.003 | 0.003 | 0.001 | 0.001 | 0.001 | 0.000 | 98.9 | 2.16 |
| 19.2 | 0.013 | 0.000 | 0.001 | 0.000 | 0.000 | 0.001 | 0.001 | 0.000 | 0.000 | 0.000 | 0.000 | 40.2 | 0.885 |
| 19.4 | 0.001 | 0.000 | 0.000 | 0.000 | 0.000 | 0.000 | 0.000 | 0.000 | 0.000 | 0.000 | 0.000 | 10.7 | 0.236 |
| 20.6 | 0.000 | 0.000 | 0.000 | 0.000 | 0.000 | 0.000 | 0.000 | 0.000 | 0.000 | 0.003 | 0.000 | 81.9 | 2.59 |
| 20.8 | 0.002 | 0.000 | 0.000 | 0.000 | 0.000 | 0.000 | 0.000 | 0.000 | 0.000 | 0.063 | 0.000 | 299 | 9.44 |
| 21.0 | 0.014 | 0.002 | 0.000 | 0.001 | 0.001 | 0.000 | 0.000 | 0.000 | 0.000 | 0.337 | 0.000 | 668 | 21.1 |
| 21.2 | 0.034 | 0.003 | 0.001 | 0.002 | 0.001 | 0.001 | 0.000 | 0.000 | 0.000 | 0.574 | 0.000 | 973 | 30.6 |
| 21.4 | 0.048 | 0.002 | 0.002 | 0.002 | 0.002 | 0.001 | 0.000 | 0.000 | 0.000 | 0.535 | 0.000 | 994 | 31.1 |
| 21.6 | 0.045 | 0.001 | 0.001 | 0.002 | 0.002 | 0.001 | 0.000 | 0.000 | 0.000 | 0.381 | 0.000 | 740 | 23.1 |
| 21.8 | 0.017 | 0.000 | 0.001 | 0.001 | 0.001 | 0.000 | 0.000 | 0.000 | 0.000 | 0.126 | 0.000 | 386 | 12 |
| 22.0 | 0.001 | 0.000 | 0.000 | 0.000 | 0.000 | 0.000 | 0.000 | 0.000 | 0.000 | 0.010 | 0.000 | 131 | 4.06 |

The peaks at 1.5 keV are below. A peak's place in LAK is the energy that has the same share of the electrons above it.

| Phase | Binding energy (eV) | In LAK (eV) | Height (b/eV per atom) | Made of |
| --- | --- | --- | --- | --- |
| S4 | 3.4 ± <0.1 | 3.4 | 354 | Cu d 68% |
| S4 | 6.4 ± 0.1 | 6.5 | 104 | Cu d 90% |
| S4 | 17.7 ± 0.5 | 18.2 | 885 | O s 87% |
| S4 | 21.3 ± 0.2 | 21.5 | 1020 | Y p 96% |

### V2Cu3O8, a competing phase

In r²SCAN+U, on a 5×5×4 mesh, the highest filled level is at 3.5457 eV. The settings and the last cycles are below, and then, as a sample of VASP's projections, those of the highest filled band of spin up at the first k-point. The atoms are 16 O, 4 V, 6 Cu, in that order.

```
ENCUT = 500
ISMEAR = 0
SIGMA = 0.03
ISPIN = 2
LDAU = True
LDAUL = -1 -1 2
LDAUU = 0.0 0.0 3.6
METAGGA = R2SCAN
LORBIT = 1
RWIGS = 0.85 1.45 1.32

       N       E                     dE             d eps       ncg     rms          rms(c)
DAV:  17    -0.264018337786E+03    0.13623E-03   -0.72754E-04 40264   0.524E-01    0.126E-01
DAV:  18    -0.264018353043E+03   -0.15257E-04   -0.22223E-04 26344   0.435E-01
   1 F= -.26401835E+03 E0= -.26401835E+03  d E =-.171862E-13  mag=     6.0000

band   134 # energy    3.43456317 # occ.  1.00000000
ion      s     py     pz     px    dxy    dyz    dz2    dxz  x2-y2  fy3x2   fxyz   fyz2    fz3   fxz2   fzx2    fx3    tot
    1  0.000  0.030  0.000  0.028  0.000  0.000  0.000  0.000  0.000  0.000  0.000  0.000  0.000  0.000  0.000  0.000  0.058
    2  0.000  0.022  0.001  0.001  0.000  0.000  0.000  0.000  0.000  0.000  0.000  0.000  0.000  0.000  0.000  0.000  0.025
    3  0.000  0.007  0.008  0.002  0.000  0.000  0.000  0.000  0.000  0.000  0.000  0.000  0.000  0.000  0.000  0.000  0.016
    4  0.000  0.030  0.000  0.028  0.000  0.000  0.000  0.000  0.000  0.000  0.000  0.000  0.000  0.000  0.000  0.000  0.058
    5  0.000  0.013  0.010  0.020  0.000  0.000  0.000  0.000  0.000  0.000  0.000  0.000  0.000  0.000  0.000  0.000  0.044
    6  0.000  0.022  0.001  0.001  0.000  0.000  0.000  0.000  0.000  0.000  0.000  0.000  0.000  0.000  0.000  0.000  0.025
    7  0.000  0.007  0.008  0.002  0.000  0.000  0.000  0.000  0.000  0.000  0.000  0.000  0.000  0.000  0.000  0.000  0.016
    8  0.000  0.022  0.001  0.001  0.000  0.000  0.000  0.000  0.000  0.000  0.000  0.000  0.000  0.000  0.000  0.000  0.025
    9  0.000  0.030  0.000  0.028  0.000  0.000  0.000  0.000  0.000  0.000  0.000  0.000  0.000  0.000  0.000  0.000  0.058
   10  0.000  0.007  0.008  0.002  0.000  0.000  0.000  0.000  0.000  0.000  0.000  0.000  0.000  0.000  0.000  0.000  0.016
   11  0.000  0.030  0.000  0.028  0.000  0.000  0.000  0.000  0.000  0.000  0.000  0.000  0.000  0.000  0.000  0.000  0.058
   12  0.000  0.022  0.001  0.001  0.000  0.000  0.000  0.000  0.000  0.000  0.000  0.000  0.000  0.000  0.000  0.000  0.025
   13  0.000  0.007  0.008  0.002  0.000  0.000  0.000  0.000  0.000  0.000  0.000  0.000  0.000  0.000  0.000  0.000  0.016
   14  0.000  0.013  0.010  0.020  0.000  0.000  0.000  0.000  0.000  0.000  0.000  0.000  0.000  0.000  0.000  0.000  0.044
   15  0.000  0.013  0.010  0.020  0.000  0.000  0.000  0.000  0.000  0.000  0.000  0.000  0.000  0.000  0.000  0.000  0.044
   16  0.000  0.013  0.010  0.020  0.000  0.000  0.000  0.000  0.000  0.000  0.000  0.000  0.000  0.000  0.000  0.000  0.044
   17  0.000  0.000  0.003  0.000  0.001  0.000  0.000  0.001  0.001  0.001  0.001  0.001  0.000  0.001  0.003  0.000  0.014
   18  0.000  0.000  0.003  0.000  0.001  0.000  0.000  0.001  0.001  0.001  0.001  0.001  0.000  0.001  0.003  0.000  0.014
   19  0.000  0.000  0.003  0.000  0.001  0.000  0.000  0.001  0.001  0.001  0.001  0.001  0.000  0.001  0.003  0.000  0.014
   20  0.000  0.000  0.003  0.000  0.001  0.000  0.000  0.001  0.001  0.001  0.001  0.001  0.000  0.001  0.003  0.000  0.014
   21  0.000  0.000  0.000  0.000  0.000  0.002  0.001  0.000  0.038  0.000  0.000  0.000  0.000  0.000  0.000  0.000  0.042
   22  0.000  0.000  0.000  0.000  0.000  0.000  0.001  0.011  0.027  0.000  0.000  0.000  0.000  0.000  0.000  0.000  0.039
   23  0.000  0.000  0.000  0.000  0.000  0.002  0.001  0.000  0.038  0.000  0.000  0.000  0.000  0.000  0.000  0.000  0.042
   24  0.000  0.000  0.000  0.000  0.000  0.002  0.001  0.000  0.038  0.000  0.000  0.000  0.000  0.000  0.000  0.000  0.042
   25  0.000  0.000  0.000  0.000  0.000  0.002  0.001  0.000  0.038  0.000  0.000  0.000  0.000  0.000  0.000  0.000  0.042
   26  0.000  0.000  0.000  0.000  0.000  0.000  0.001  0.011  0.027  0.000  0.000  0.000  0.000  0.000  0.000  0.000  0.039
tot    0.003  0.290  0.089  0.203  0.007  0.008  0.005  0.026  0.212  0.004  0.004  0.003  0.002  0.004  0.011  0.001  0.873
```

In LAK+U, on a 5×5×4 mesh, the highest filled level is at 3.7265 eV. The settings and the last cycles are below, and then, as a sample of VASP's projections, those of the highest filled band of spin up at the first k-point. The atoms are 16 O, 4 V, 6 Cu, in that order.

```
ENCUT = 500
ISMEAR = 0
SIGMA = 0.03
ISPIN = 2
LDAU = True
LDAUL = -1 -1 2
LDAUU = 0.0 0.0 3.6
METAGGA = LAK
LORBIT = 1
RWIGS = 0.85 1.45 1.32

       N       E                     dE             d eps       ncg     rms          rms(c)
DAV:  19    -0.612648614501E+02   -0.13209E-03   -0.33259E-05 19264   0.270E-01    0.439E-02
DAV:  20    -0.612648783873E+02   -0.16937E-04   -0.10588E-04 23160   0.261E-01
   1 F= -.61264878E+02 E0= -.61264878E+02  d E =-.283758E-18  mag=     6.0000

band   134 # energy    3.61557829 # occ.  1.00000000
ion      s     py     pz     px    dxy    dyz    dz2    dxz  x2-y2  fy3x2   fxyz   fyz2    fz3   fxz2   fzx2    fx3    tot
    1  0.000  0.030  0.000  0.028  0.000  0.000  0.000  0.000  0.000  0.000  0.000  0.000  0.000  0.000  0.000  0.000  0.059
    2  0.000  0.022  0.001  0.001  0.000  0.000  0.000  0.000  0.000  0.000  0.000  0.000  0.000  0.000  0.000  0.000  0.024
    3  0.000  0.007  0.007  0.002  0.000  0.000  0.000  0.000  0.000  0.000  0.000  0.000  0.000  0.000  0.000  0.000  0.016
    4  0.000  0.030  0.000  0.028  0.000  0.000  0.000  0.000  0.000  0.000  0.000  0.000  0.000  0.000  0.000  0.000  0.059
    5  0.000  0.014  0.010  0.021  0.000  0.000  0.000  0.000  0.000  0.000  0.000  0.000  0.000  0.000  0.000  0.000  0.044
    6  0.000  0.022  0.001  0.001  0.000  0.000  0.000  0.000  0.000  0.000  0.000  0.000  0.000  0.000  0.000  0.000  0.024
    7  0.000  0.007  0.007  0.002  0.000  0.000  0.000  0.000  0.000  0.000  0.000  0.000  0.000  0.000  0.000  0.000  0.016
    8  0.000  0.022  0.001  0.001  0.000  0.000  0.000  0.000  0.000  0.000  0.000  0.000  0.000  0.000  0.000  0.000  0.024
    9  0.000  0.030  0.000  0.028  0.000  0.000  0.000  0.000  0.000  0.000  0.000  0.000  0.000  0.000  0.000  0.000  0.059
   10  0.000  0.007  0.007  0.002  0.000  0.000  0.000  0.000  0.000  0.000  0.000  0.000  0.000  0.000  0.000  0.000  0.016
   11  0.000  0.030  0.000  0.028  0.000  0.000  0.000  0.000  0.000  0.000  0.000  0.000  0.000  0.000  0.000  0.000  0.059
   12  0.000  0.022  0.001  0.001  0.000  0.000  0.000  0.000  0.000  0.000  0.000  0.000  0.000  0.000  0.000  0.000  0.024
   13  0.000  0.007  0.007  0.002  0.000  0.000  0.000  0.000  0.000  0.000  0.000  0.000  0.000  0.000  0.000  0.000  0.016
   14  0.000  0.014  0.010  0.021  0.000  0.000  0.000  0.000  0.000  0.000  0.000  0.000  0.000  0.000  0.000  0.000  0.044
   15  0.000  0.014  0.010  0.021  0.000  0.000  0.000  0.000  0.000  0.000  0.000  0.000  0.000  0.000  0.000  0.000  0.044
   16  0.000  0.014  0.010  0.021  0.000  0.000  0.000  0.000  0.000  0.000  0.000  0.000  0.000  0.000  0.000  0.000  0.044
   17  0.000  0.000  0.003  0.000  0.001  0.000  0.000  0.001  0.001  0.001  0.001  0.001  0.000  0.001  0.003  0.000  0.013
   18  0.000  0.000  0.003  0.000  0.001  0.000  0.000  0.001  0.001  0.001  0.001  0.001  0.000  0.001  0.003  0.000  0.013
   19  0.000  0.000  0.003  0.000  0.001  0.000  0.000  0.001  0.001  0.001  0.001  0.001  0.000  0.001  0.003  0.000  0.013
   20  0.000  0.000  0.003  0.000  0.001  0.000  0.000  0.001  0.001  0.001  0.001  0.001  0.000  0.001  0.003  0.000  0.013
   21  0.000  0.000  0.000  0.000  0.000  0.002  0.001  0.000  0.038  0.000  0.000  0.000  0.000  0.000  0.000  0.000  0.041
   22  0.000  0.000  0.000  0.000  0.000  0.000  0.001  0.011  0.027  0.000  0.000  0.000  0.000  0.000  0.000  0.000  0.040
   23  0.000  0.000  0.000  0.000  0.000  0.002  0.001  0.000  0.038  0.000  0.000  0.000  0.000  0.000  0.000  0.000  0.041
   24  0.000  0.000  0.000  0.000  0.000  0.002  0.001  0.000  0.038  0.000  0.000  0.000  0.000  0.000  0.000  0.000  0.041
   25  0.000  0.000  0.000  0.000  0.000  0.002  0.001  0.000  0.038  0.000  0.000  0.000  0.000  0.000  0.000  0.000  0.041
   26  0.000  0.000  0.000  0.000  0.000  0.000  0.001  0.011  0.027  0.000  0.000  0.000  0.000  0.000  0.000  0.000  0.040
tot    0.003  0.292  0.087  0.206  0.007  0.008  0.005  0.025  0.210  0.004  0.004  0.003  0.002  0.004  0.011  0.001  0.871
```

The filled states of r²SCAN+U, per eV and atom, summed from VASP's projections with a Gaussian of standard deviation 0.15 eV, and the two spectra in barns per eV and atom, are below. Rows with next to no filled states are left out.

| Binding energy (eV) | O s | O p | V s | V p | V d | V f | Cu s | Cu p | Cu d | Cu f | At 1.5 keV | At 6 keV |
| --- | --- | --- | --- | --- | --- | --- | --- | --- | --- | --- | --- | --- |
| -0.2 | 0.000 | 0.003 | 0.000 | 0.000 | 0.000 | 0.000 | 0.000 | 0.000 | 0.001 | 0.000 | 6.43 | 0.0363 |
| 0.0 | 0.000 | 0.028 | 0.000 | 0.001 | 0.001 | 0.001 | 0.000 | 0.000 | 0.011 | 0.000 | 21.9 | 0.129 |
| 0.2 | 0.001 | 0.083 | 0.000 | 0.003 | 0.004 | 0.004 | 0.000 | 0.000 | 0.037 | 0.000 | 56.5 | 0.347 |
| 0.4 | 0.002 | 0.181 | 0.001 | 0.006 | 0.010 | 0.008 | 0.002 | 0.001 | 0.099 | 0.001 | 113 | 0.719 |
| 0.6 | 0.003 | 0.336 | 0.002 | 0.011 | 0.019 | 0.015 | 0.004 | 0.004 | 0.189 | 0.002 | 172 | 1.13 |
| 0.8 | 0.004 | 0.415 | 0.003 | 0.014 | 0.024 | 0.018 | 0.005 | 0.005 | 0.204 | 0.003 | 208 | 1.41 |
| 1.0 | 0.004 | 0.444 | 0.004 | 0.017 | 0.025 | 0.018 | 0.005 | 0.007 | 0.184 | 0.003 | 225 | 1.6 |
| 1.2 | 0.004 | 0.498 | 0.005 | 0.021 | 0.033 | 0.019 | 0.007 | 0.010 | 0.206 | 0.005 | 246 | 1.82 |
| 1.4 | 0.005 | 0.501 | 0.006 | 0.023 | 0.046 | 0.017 | 0.009 | 0.011 | 0.242 | 0.005 | 271 | 2.06 |
| 1.6 | 0.006 | 0.462 | 0.007 | 0.022 | 0.057 | 0.015 | 0.010 | 0.012 | 0.260 | 0.005 | 293 | 2.25 |
| 1.8 | 0.006 | 0.410 | 0.010 | 0.020 | 0.069 | 0.012 | 0.010 | 0.012 | 0.271 | 0.005 | 318 | 2.42 |
| 2.0 | 0.006 | 0.390 | 0.012 | 0.020 | 0.088 | 0.010 | 0.010 | 0.012 | 0.335 | 0.005 | 356 | 2.62 |
| 2.2 | 0.006 | 0.371 | 0.011 | 0.021 | 0.102 | 0.008 | 0.008 | 0.012 | 0.399 | 0.005 | 400 | 2.78 |
| 2.4 | 0.005 | 0.361 | 0.009 | 0.020 | 0.111 | 0.007 | 0.007 | 0.014 | 0.442 | 0.005 | 440 | 2.87 |
| 2.6 | 0.003 | 0.332 | 0.007 | 0.018 | 0.106 | 0.007 | 0.006 | 0.016 | 0.509 | 0.005 | 470 | 2.94 |
| 2.8 | 0.002 | 0.291 | 0.007 | 0.015 | 0.090 | 0.006 | 0.007 | 0.017 | 0.532 | 0.005 | 484 | 2.98 |
| 3.0 | 0.002 | 0.267 | 0.008 | 0.013 | 0.077 | 0.006 | 0.007 | 0.017 | 0.501 | 0.004 | 493 | 3.06 |
| 3.2 | 0.002 | 0.273 | 0.012 | 0.014 | 0.071 | 0.007 | 0.007 | 0.018 | 0.557 | 0.004 | 514 | 3.26 |
| 3.4 | 0.002 | 0.318 | 0.016 | 0.016 | 0.082 | 0.009 | 0.008 | 0.020 | 0.604 | 0.005 | 532 | 3.45 |
| 3.6 | 0.002 | 0.360 | 0.017 | 0.018 | 0.098 | 0.010 | 0.008 | 0.022 | 0.537 | 0.005 | 525 | 3.49 |
| 3.8 | 0.002 | 0.374 | 0.016 | 0.019 | 0.106 | 0.010 | 0.009 | 0.021 | 0.521 | 0.005 | 504 | 3.42 |
| 4.0 | 0.002 | 0.363 | 0.015 | 0.018 | 0.107 | 0.010 | 0.010 | 0.019 | 0.497 | 0.004 | 474 | 3.26 |
| 4.2 | 0.002 | 0.355 | 0.014 | 0.017 | 0.114 | 0.010 | 0.008 | 0.020 | 0.419 | 0.003 | 437 | 3.05 |
| 4.4 | 0.002 | 0.379 | 0.015 | 0.019 | 0.133 | 0.010 | 0.006 | 0.023 | 0.386 | 0.002 | 410 | 2.92 |
| 4.6 | 0.002 | 0.420 | 0.015 | 0.020 | 0.155 | 0.011 | 0.006 | 0.029 | 0.374 | 0.002 | 384 | 2.82 |
| 4.8 | 0.001 | 0.405 | 0.014 | 0.015 | 0.157 | 0.010 | 0.008 | 0.031 | 0.312 | 0.002 | 340 | 2.61 |
| 5.0 | 0.001 | 0.328 | 0.010 | 0.011 | 0.128 | 0.008 | 0.011 | 0.026 | 0.238 | 0.001 | 277 | 2.3 |
| 5.2 | 0.001 | 0.227 | 0.007 | 0.009 | 0.084 | 0.006 | 0.013 | 0.018 | 0.176 | 0.001 | 219 | 2.08 |
| 5.4 | 0.001 | 0.185 | 0.008 | 0.009 | 0.065 | 0.005 | 0.021 | 0.013 | 0.123 | 0.001 | 185 | 2.2 |
| 5.6 | 0.002 | 0.233 | 0.009 | 0.013 | 0.078 | 0.007 | 0.041 | 0.011 | 0.124 | 0.001 | 175 | 2.49 |
| 5.8 | 0.002 | 0.209 | 0.006 | 0.011 | 0.066 | 0.006 | 0.044 | 0.006 | 0.118 | 0.000 | 172 | 2.54 |
| 6.0 | 0.002 | 0.154 | 0.007 | 0.011 | 0.049 | 0.005 | 0.031 | 0.003 | 0.116 | 0.000 | 184 | 2.37 |
| 6.2 | 0.003 | 0.160 | 0.010 | 0.012 | 0.052 | 0.006 | 0.025 | 0.003 | 0.195 | 0.000 | 222 | 2.22 |
| 6.4 | 0.003 | 0.147 | 0.009 | 0.009 | 0.042 | 0.005 | 0.010 | 0.002 | 0.339 | 0.000 | 247 | 1.92 |
| 6.6 | 0.002 | 0.096 | 0.005 | 0.004 | 0.023 | 0.003 | 0.003 | 0.001 | 0.284 | 0.000 | 200 | 1.31 |
| 6.8 | 0.000 | 0.021 | 0.001 | 0.001 | 0.004 | 0.001 | 0.000 | 0.000 | 0.065 | 0.000 | 103 | 0.613 |
| 7.0 | 0.000 | 0.001 | 0.000 | 0.000 | 0.000 | 0.000 | 0.000 | 0.000 | 0.003 | 0.000 | 31.2 | 0.178 |
| 17.2 | 0.001 | 0.000 | 0.000 | 0.000 | 0.000 | 0.000 | 0.000 | 0.000 | 0.000 | 0.000 | 30 | 0.573 |
| 17.4 | 0.025 | 0.000 | 0.000 | 0.002 | 0.003 | 0.001 | 0.000 | 0.000 | 0.001 | 0.000 | 143 | 2.74 |
| 17.6 | 0.246 | 0.001 | 0.002 | 0.021 | 0.026 | 0.005 | 0.000 | 0.004 | 0.007 | 0.001 | 418 | 8.03 |
| 17.8 | 0.759 | 0.002 | 0.009 | 0.061 | 0.075 | 0.016 | 0.003 | 0.014 | 0.019 | 0.003 | 779 | 15 |
| 18.0 | 1.004 | 0.002 | 0.017 | 0.075 | 0.090 | 0.022 | 0.006 | 0.022 | 0.022 | 0.006 | 983 | 19.1 |
| 18.2 | 0.805 | 0.001 | 0.025 | 0.050 | 0.058 | 0.020 | 0.006 | 0.020 | 0.017 | 0.005 | 921 | 18.2 |
| 18.4 | 0.569 | 0.001 | 0.029 | 0.025 | 0.029 | 0.017 | 0.008 | 0.015 | 0.012 | 0.004 | 724 | 14.6 |
| 18.6 | 0.419 | 0.001 | 0.024 | 0.015 | 0.017 | 0.013 | 0.012 | 0.011 | 0.007 | 0.002 | 532 | 10.9 |
| 18.8 | 0.298 | 0.001 | 0.018 | 0.010 | 0.011 | 0.009 | 0.013 | 0.006 | 0.005 | 0.001 | 378 | 7.91 |
| 19.0 | 0.196 | 0.000 | 0.014 | 0.005 | 0.006 | 0.007 | 0.011 | 0.003 | 0.003 | 0.001 | 250 | 5.32 |
| 19.2 | 0.104 | 0.000 | 0.009 | 0.002 | 0.002 | 0.004 | 0.007 | 0.001 | 0.002 | 0.000 | 142 | 3.08 |
| 19.4 | 0.029 | 0.000 | 0.003 | 0.000 | 0.000 | 0.001 | 0.002 | 0.000 | 0.000 | 0.000 | 62.5 | 1.37 |
| 19.6 | 0.003 | 0.000 | 0.000 | 0.000 | 0.000 | 0.000 | 0.000 | 0.000 | 0.000 | 0.000 | 19.3 | 0.425 |

The peaks at 1.5 keV are below. A peak's place in LAK is the energy that has the same share of the electrons above it.

| Phase | Binding energy (eV) | In LAK (eV) | Height (b/eV per atom) | Made of |
| --- | --- | --- | --- | --- |
| V2Cu3O8 | 3.4 ± 0.1 | 3.5 | 532 | Cu d 85% |
| V2Cu3O8 | 6.4 ± <0.1 | 6.4 | 247 | Cu d 84% |
| V2Cu3O8 | 18.0 ± 0.5 | 18.5 | 983 | O s 91% |

### YVO4, a competing phase

In r²SCAN, on a 6×6×6 mesh, the highest filled level is at 1.6202 eV. The settings and the last cycles are below, and then, as a sample of VASP's projections, those of the highest filled band at the first k-point. The atoms are 8 O, 2 V, 2 Y, in that order.

```
ENCUT = 500
ISMEAR = 0
SIGMA = 0.03
METAGGA = R2SCAN
LORBIT = 1
RWIGS = 0.85 1.45 1.45

       N       E                     dE             d eps       ncg     rms          rms(c)
DAV:   7    -0.160566712516E+03    0.31007E-05   -0.74684E-04  5864   0.211E-01    0.654E-02
DAV:   8    -0.160566708626E+03    0.38902E-05   -0.14959E-05  2920   0.690E-02
   1 F= -.16056671E+03 E0= -.16056671E+03  d E =-.453128E-20

band    48 # energy    1.62020599 # occ.  2.00000000
ion      s     py     pz     px    dxy    dyz    dz2    dxz  x2-y2  fy3x2   fxyz   fyz2    fz3   fxz2   fzx2    fx3    tot
    1  0.000  0.090  0.000  0.000  0.000  0.000  0.000  0.000  0.000  0.000  0.000  0.000  0.000  0.000  0.000  0.000  0.090
    2  0.000  0.000  0.000  0.090  0.000  0.000  0.000  0.000  0.000  0.000  0.000  0.000  0.000  0.000  0.000  0.000  0.090
    3  0.000  0.000  0.000  0.090  0.000  0.000  0.000  0.000  0.000  0.000  0.000  0.000  0.000  0.000  0.000  0.000  0.090
    4  0.000  0.090  0.000  0.000  0.000  0.000  0.000  0.000  0.000  0.000  0.000  0.000  0.000  0.000  0.000  0.000  0.090
    5  0.000  0.000  0.000  0.090  0.000  0.000  0.000  0.000  0.000  0.000  0.000  0.000  0.000  0.000  0.000  0.000  0.090
    6  0.000  0.090  0.000  0.000  0.000  0.000  0.000  0.000  0.000  0.000  0.000  0.000  0.000  0.000  0.000  0.000  0.090
    7  0.000  0.090  0.000  0.000  0.000  0.000  0.000  0.000  0.000  0.000  0.000  0.000  0.000  0.000  0.000  0.000  0.090
    8  0.000  0.000  0.000  0.090  0.000  0.000  0.000  0.000  0.000  0.000  0.000  0.000  0.000  0.000  0.000  0.000  0.090
    9  0.000  0.000  0.000  0.000  0.000  0.000  0.000  0.000  0.000  0.000  0.026  0.000  0.000  0.000  0.000  0.000  0.026
   10  0.000  0.000  0.000  0.000  0.000  0.000  0.000  0.000  0.000  0.000  0.026  0.000  0.000  0.000  0.000  0.000  0.026
   11  0.000  0.000  0.000  0.000  0.000  0.000  0.000  0.000  0.000  0.000  0.000  0.000  0.000  0.000  0.000  0.000  0.000
   12  0.000  0.000  0.000  0.000  0.000  0.000  0.000  0.000  0.000  0.000  0.000  0.000  0.000  0.000  0.000  0.000  0.000
tot    0.000  0.361  0.000  0.361  0.000  0.000  0.000  0.000  0.000  0.000  0.051  0.000  0.000  0.000  0.000  0.000  0.773
```

In LAK, on a 6×6×6 mesh, the highest filled level is at 1.7667 eV. The settings and the last cycles are below, and then, as a sample of VASP's projections, those of the highest filled band at the first k-point. The atoms are 8 O, 2 V, 2 Y, in that order.

```
ENCUT = 500
ISMEAR = 0
SIGMA = 0.03
METAGGA = LAK
LORBIT = 1
RWIGS = 0.85 1.45 1.45

       N       E                     dE             d eps       ncg     rms          rms(c)
DAV:   8    -0.513981307029E+02    0.35045E-04   -0.92158E-05  5080   0.745E-02    0.113E-02
DAV:   9    -0.513981341047E+02   -0.34018E-05   -0.95816E-06  2896   0.548E-02
   1 F= -.51398134E+02 E0= -.51398134E+02  d E =-.348691E-15

band    48 # energy    1.76674413 # occ.  2.00000000
ion      s     py     pz     px    dxy    dyz    dz2    dxz  x2-y2  fy3x2   fxyz   fyz2    fz3   fxz2   fzx2    fx3    tot
    1  0.000  0.090  0.000  0.000  0.000  0.000  0.000  0.000  0.000  0.000  0.000  0.000  0.000  0.000  0.000  0.000  0.090
    2  0.000  0.000  0.000  0.090  0.000  0.000  0.000  0.000  0.000  0.000  0.000  0.000  0.000  0.000  0.000  0.000  0.090
    3  0.000  0.000  0.000  0.090  0.000  0.000  0.000  0.000  0.000  0.000  0.000  0.000  0.000  0.000  0.000  0.000  0.090
    4  0.000  0.090  0.000  0.000  0.000  0.000  0.000  0.000  0.000  0.000  0.000  0.000  0.000  0.000  0.000  0.000  0.090
    5  0.000  0.000  0.000  0.090  0.000  0.000  0.000  0.000  0.000  0.000  0.000  0.000  0.000  0.000  0.000  0.000  0.090
    6  0.000  0.090  0.000  0.000  0.000  0.000  0.000  0.000  0.000  0.000  0.000  0.000  0.000  0.000  0.000  0.000  0.090
    7  0.000  0.090  0.000  0.000  0.000  0.000  0.000  0.000  0.000  0.000  0.000  0.000  0.000  0.000  0.000  0.000  0.090
    8  0.000  0.000  0.000  0.090  0.000  0.000  0.000  0.000  0.000  0.000  0.000  0.000  0.000  0.000  0.000  0.000  0.090
    9  0.000  0.000  0.000  0.000  0.000  0.000  0.000  0.000  0.000  0.000  0.026  0.000  0.000  0.000  0.000  0.000  0.026
   10  0.000  0.000  0.000  0.000  0.000  0.000  0.000  0.000  0.000  0.000  0.026  0.000  0.000  0.000  0.000  0.000  0.026
   11  0.000  0.000  0.000  0.000  0.000  0.000  0.000  0.000  0.000  0.000  0.000  0.000  0.000  0.000  0.000  0.000  0.000
   12  0.000  0.000  0.000  0.000  0.000  0.000  0.000  0.000  0.000  0.000  0.000  0.000  0.000  0.000  0.000  0.000  0.000
tot    0.000  0.360  0.000  0.360  0.000  0.000  0.000  0.000  0.000  0.000  0.052  0.000  0.000  0.000  0.000  0.000  0.772
```

The filled states of r²SCAN, per eV and atom, summed from VASP's projections with a Gaussian of standard deviation 0.15 eV, and the two spectra in barns per eV and atom, are below. Rows with next to no filled states are left out.

| Binding energy (eV) | O s | O p | V s | V p | V d | V f | Y s | Y p | Y d | Y f | At 1.5 keV | At 6 keV |
| --- | --- | --- | --- | --- | --- | --- | --- | --- | --- | --- | --- | --- |
| -0.4 | 0.000 | 0.001 | 0.000 | 0.000 | 0.000 | 0.000 | 0.000 | 0.000 | 0.000 | 0.000 | 1.71 | 0.0137 |
| -0.2 | 0.000 | 0.020 | 0.000 | 0.000 | 0.000 | 0.001 | 0.000 | 0.000 | 0.000 | 0.000 | 7.94 | 0.0678 |
| 0.0 | 0.000 | 0.165 | 0.000 | 0.001 | 0.001 | 0.010 | 0.000 | 0.001 | 0.001 | 0.001 | 23.2 | 0.21 |
| 0.2 | 0.000 | 0.453 | 0.000 | 0.004 | 0.002 | 0.027 | 0.000 | 0.004 | 0.004 | 0.002 | 46 | 0.435 |
| 0.4 | 0.000 | 0.628 | 0.000 | 0.010 | 0.006 | 0.035 | 0.001 | 0.005 | 0.009 | 0.004 | 68.2 | 0.669 |
| 0.6 | 0.001 | 0.684 | 0.000 | 0.019 | 0.010 | 0.034 | 0.001 | 0.005 | 0.014 | 0.006 | 85.5 | 0.873 |
| 0.8 | 0.001 | 0.699 | 0.001 | 0.036 | 0.015 | 0.028 | 0.001 | 0.004 | 0.019 | 0.005 | 98.9 | 1.07 |
| 1.0 | 0.001 | 0.727 | 0.003 | 0.049 | 0.019 | 0.024 | 0.001 | 0.005 | 0.024 | 0.005 | 105 | 1.22 |
| 1.2 | 0.001 | 0.572 | 0.006 | 0.035 | 0.019 | 0.021 | 0.001 | 0.006 | 0.024 | 0.004 | 103 | 1.34 |
| 1.4 | 0.002 | 0.485 | 0.013 | 0.030 | 0.024 | 0.019 | 0.001 | 0.006 | 0.025 | 0.004 | 103 | 1.52 |
| 1.6 | 0.003 | 0.442 | 0.023 | 0.033 | 0.036 | 0.015 | 0.001 | 0.005 | 0.022 | 0.004 | 114 | 1.94 |
| 1.8 | 0.004 | 0.514 | 0.038 | 0.039 | 0.077 | 0.015 | 0.001 | 0.008 | 0.023 | 0.004 | 142 | 2.57 |
| 2.0 | 0.006 | 0.697 | 0.052 | 0.055 | 0.151 | 0.017 | 0.002 | 0.013 | 0.029 | 0.005 | 168 | 3.02 |
| 2.2 | 0.006 | 0.665 | 0.035 | 0.055 | 0.192 | 0.012 | 0.003 | 0.012 | 0.028 | 0.005 | 170 | 2.89 |
| 2.4 | 0.005 | 0.536 | 0.023 | 0.041 | 0.171 | 0.010 | 0.002 | 0.010 | 0.023 | 0.004 | 151 | 2.41 |
| 2.6 | 0.004 | 0.470 | 0.017 | 0.029 | 0.168 | 0.009 | 0.001 | 0.009 | 0.020 | 0.003 | 135 | 2.04 |
| 2.8 | 0.004 | 0.487 | 0.012 | 0.024 | 0.204 | 0.010 | 0.001 | 0.012 | 0.020 | 0.003 | 131 | 1.92 |
| 3.0 | 0.003 | 0.495 | 0.011 | 0.020 | 0.233 | 0.011 | 0.002 | 0.016 | 0.020 | 0.003 | 132 | 1.94 |
| 3.2 | 0.003 | 0.415 | 0.010 | 0.014 | 0.216 | 0.009 | 0.003 | 0.015 | 0.016 | 0.002 | 136 | 2.06 |
| 3.4 | 0.002 | 0.490 | 0.015 | 0.015 | 0.268 | 0.011 | 0.006 | 0.013 | 0.027 | 0.002 | 153 | 2.35 |
| 3.6 | 0.003 | 0.666 | 0.025 | 0.019 | 0.367 | 0.017 | 0.009 | 0.012 | 0.048 | 0.002 | 167 | 2.62 |
| 3.8 | 0.002 | 0.605 | 0.025 | 0.014 | 0.331 | 0.016 | 0.014 | 0.006 | 0.045 | 0.001 | 146 | 2.37 |
| 4.0 | 0.001 | 0.272 | 0.009 | 0.005 | 0.151 | 0.006 | 0.011 | 0.002 | 0.016 | 0.000 | 89.7 | 1.55 |
| 4.2 | 0.000 | 0.054 | 0.001 | 0.001 | 0.029 | 0.001 | 0.003 | 0.000 | 0.002 | 0.000 | 36.8 | 0.68 |
| 4.4 | 0.000 | 0.004 | 0.000 | 0.000 | 0.002 | 0.000 | 0.000 | 0.000 | 0.000 | 0.000 | 9.85 | 0.196 |
| 15.8 | 0.002 | 0.000 | 0.000 | 0.000 | 0.000 | 0.000 | 0.000 | 0.000 | 0.000 | 0.000 | 59.5 | 1.35 |
| 16.0 | 0.050 | 0.000 | 0.000 | 0.005 | 0.005 | 0.001 | 0.000 | 0.011 | 0.000 | 0.000 | 236 | 5.34 |
| 16.2 | 0.344 | 0.002 | 0.002 | 0.033 | 0.036 | 0.007 | 0.000 | 0.074 | 0.001 | 0.001 | 575 | 12.9 |
| 16.4 | 0.691 | 0.004 | 0.008 | 0.064 | 0.071 | 0.015 | 0.001 | 0.130 | 0.002 | 0.001 | 940 | 20.7 |
| 16.6 | 0.866 | 0.005 | 0.015 | 0.072 | 0.087 | 0.021 | 0.001 | 0.103 | 0.006 | 0.002 | 1170 | 25.2 |
| 16.8 | 1.037 | 0.005 | 0.028 | 0.074 | 0.100 | 0.030 | 0.001 | 0.075 | 0.009 | 0.003 | 1180 | 25 |
| 17.0 | 0.772 | 0.003 | 0.039 | 0.043 | 0.061 | 0.027 | 0.002 | 0.044 | 0.008 | 0.002 | 958 | 20.4 |
| 17.2 | 0.432 | 0.002 | 0.038 | 0.017 | 0.020 | 0.019 | 0.003 | 0.025 | 0.004 | 0.001 | 637 | 13.7 |
| 17.4 | 0.242 | 0.001 | 0.027 | 0.006 | 0.007 | 0.012 | 0.002 | 0.013 | 0.002 | 0.000 | 362 | 7.96 |
| 17.6 | 0.097 | 0.000 | 0.012 | 0.002 | 0.002 | 0.005 | 0.001 | 0.005 | 0.000 | 0.000 | 174 | 3.89 |
| 17.8 | 0.023 | 0.000 | 0.003 | 0.000 | 0.000 | 0.001 | 0.000 | 0.001 | 0.000 | 0.000 | 65.8 | 1.48 |
| 18.0 | 0.003 | 0.000 | 0.000 | 0.000 | 0.000 | 0.000 | 0.000 | 0.000 | 0.000 | 0.000 | 18.1 | 0.41 |
| 19.8 | 0.000 | 0.000 | 0.000 | 0.000 | 0.000 | 0.000 | 0.000 | 0.007 | 0.000 | 0.000 | 200 | 6.34 |
| 20.0 | 0.004 | 0.001 | 0.000 | 0.000 | 0.000 | 0.000 | 0.000 | 0.168 | 0.000 | 0.000 | 688 | 21.8 |
| 20.2 | 0.024 | 0.004 | 0.001 | 0.001 | 0.001 | 0.000 | 0.000 | 0.796 | 0.000 | 0.000 | 1440 | 45.5 |
| 20.4 | 0.059 | 0.005 | 0.002 | 0.003 | 0.003 | 0.001 | 0.000 | 1.119 | 0.000 | 0.000 | 2020 | 63.4 |
| 20.6 | 0.105 | 0.004 | 0.005 | 0.005 | 0.004 | 0.002 | 0.000 | 1.116 | 0.000 | 0.000 | 2060 | 64.5 |
| 20.8 | 0.099 | 0.003 | 0.004 | 0.004 | 0.004 | 0.002 | 0.000 | 0.839 | 0.000 | 0.000 | 1540 | 48 |
| 21.0 | 0.025 | 0.001 | 0.001 | 0.001 | 0.001 | 0.001 | 0.000 | 0.201 | 0.000 | 0.000 | 770 | 24 |
| 21.2 | 0.001 | 0.000 | 0.000 | 0.000 | 0.000 | 0.000 | 0.000 | 0.010 | 0.000 | 0.000 | 236 | 7.33 |

The peaks at 1.5 keV are below. A peak's place in LAK is the energy that has the same share of the electrons above it.

| Phase | Binding energy (eV) | In LAK (eV) | Height (b/eV per atom) | Made of |
| --- | --- | --- | --- | --- |
| YVO4 | 2.1 ± <0.1 | 2.1 | 173 | O p 30%, V s 16%, V p 16%, V d 13%, Y p 11% |
| YVO4 | 3.6 ± <0.1 | 3.6 | 167 | O p 28%, V d 27%, Y d 13%, Y p 11% |
| YVO4 | 16.7 ± 0.5 | 17.2 | 1200 | O s 80%, Y p 15% |
| YVO4 | 20.5 ± 0.2 | 20.7 | 2110 | Y p 96% |

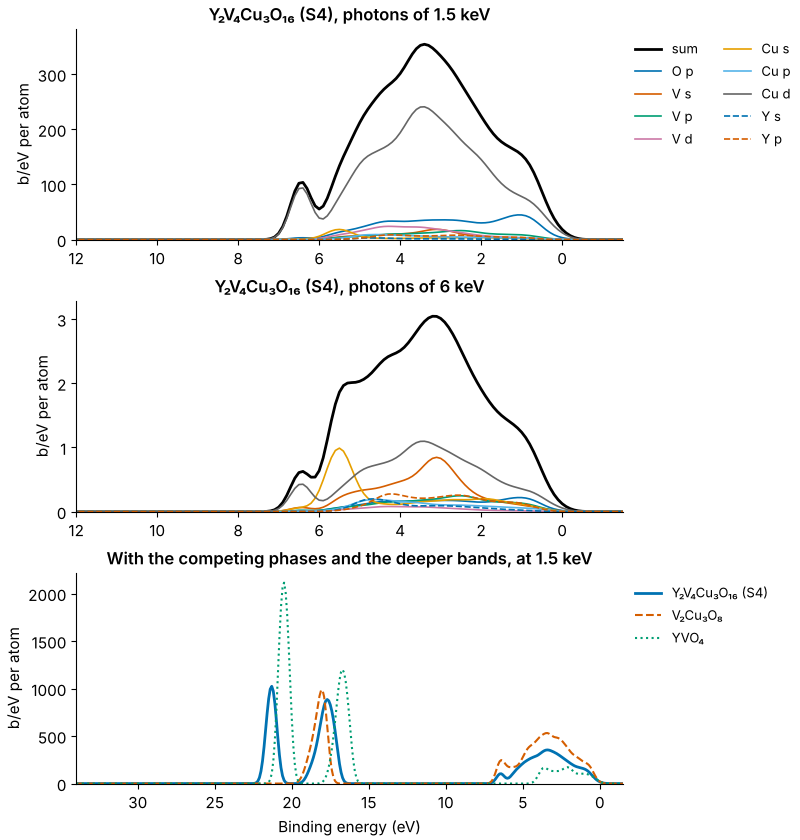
The valence photoemission of Y2V4Cu3O16 (S4) in r²SCAN+U without spin–orbit coupling, by orbital at two photon energies, and beside its competing phases. Each crystal's energies are counted from its own valence top, or Fermi level if it has no gap, and lines are drawn 0.6 eV wide. The first two panels are scaled to the upper band, so a deeper peak may run off them.


Each is the whole time from the start to the converged result. Like runs can differ several times over from one machine to another.

```
```

